# Simulated properties of Tb2H5Cl, polymorph S1 (part 1 of 2)

The nominal charges in Tb2H5Cl are Tb +3, H -1 and Cl -1. A structure search gave the polymorphs and their orderings their names. “The learned potential” is the interatomic potential of that search. PET-MAD and PET-OMat are open learned potentials, and are named wherever they're used. Our DFT code, like VASP, is a plane-wave DFT code. These logs supplement a report on the compound, whose other calculations supply the inputs that aren't derived here.

S1, an ordered state, as relaxed in r²SCAN+rVV10 with no U, in fractional coordinates:
P1; a 6.385, b 6.385, c 16.503, α 93.7, β 93.7, γ 120.0
Tb 0.698 0.198 0.601
Tb 0.563 0.066 0.200
Tb 0.767 0.602 0.800
Tb 0.629 0.462 0.399
Tb 0.369 0.533 0.601
Tb 0.233 0.397 0.200
Tb 0.435 0.933 0.800
Tb 0.299 0.802 0.399
Tb 0.034 0.869 0.601
Tb 0.901 0.735 0.200
Tb 0.099 0.265 0.800
Tb 0.970 0.133 0.399
H 0.034 0.534 0.602
H 0.694 0.541 0.537
H 0.570 0.406 0.261
H 0.291 0.124 0.374
H 0.631 0.115 0.335
H 0.623 0.157 0.463
H 0.751 0.236 0.738
H 0.234 0.067 0.204
H 0.708 0.532 0.665
H 0.094 0.594 0.783
H 0.707 0.873 0.620
H 0.359 0.830 0.537
H 0.256 0.770 0.261
H 0.972 0.472 0.417
H 0.274 0.461 0.335
H 0.318 0.453 0.463
H 0.422 0.594 0.738
H 0.907 0.407 0.222
H 0.380 0.902 0.665
H 0.765 0.931 0.793
H 0.360 0.193 0.579
H 0.983 0.165 0.537
H 0.934 0.084 0.261
H 0.638 0.805 0.416
H 0.928 0.758 0.335
H 0.022 0.852 0.463
H 0.065 0.908 0.738
H 0.573 0.739 0.220
H 0.078 0.230 0.665
H 0.426 0.259 0.778
Cl 0.536 0.369 0.091
Cl 0.802 0.307 0.909
Cl 0.196 0.689 0.091
Cl 0.466 0.631 0.909
Cl 0.856 0.030 0.091
Cl 0.142 0.971 0.909
Tb has 10 or 11 H/Cl at 2.11–2.79 Å (uncounted ones from 2.58).
By those neighbours, the Tb polyhedra share corners, edges and faces with one another and form sheets. All the bonds between cations and anions together form sheets.

A calculation below may use another cell or other axes, or relax the structure again.

## Magnetism of Tb2H5Cl, polymorph S1

The report has this polymorph's magnetic study, which fixed its Hubbard U as follows.

Our DFT code, linear response in r²SCAN+U, polymorph S1, in a first state, with U in = Tb 4.0 eV, cell repeated 2×1×1
Crystal: 96 atoms, lattice volume = 1155.571 Å³
The response gave no U.

Our DFT code, linear response in r²SCAN+U, polymorph S1, in the lowest state of that study, with U in = Tb 3.61 eV, cell repeated 2×1×1
Crystal: 96 atoms, lattice volume = 1155.571 Å³
The response gave no U.

U by element, polymorph S1. The U used comes from the state before the last search, as the mean over that element's sites, and the last column is how far it moves when recalculated in that search's lowest state
element  U used (eV)  from              change (eV)
Tb       3.61         matched to HSE06  0.01

## Charges and bonding of Tb2H5Cl in polymorph S1

It is one ordered structure, in space group P1.

Bader's analysis divides space at the surfaces across which the electron density has no gradient, so that each nucleus has a basin. The basins were found in the density of all electrons, rebuilt from the projector-augmented waves, with the weights of Yu and Trinkle in critic2. The smooth valence density was then added up in them, since a grid can't resolve the cusps at the nuclei.

The cell has 48 atoms, and these vectors in Å, which fix the axes x, y and z and all fractional coordinates: a₁ = (6.3850, 0.0001, -0.0008); a₂ = (3.1926, 5.5298, 0.0004); a₃ = (1.0719, 1.8481, 16.3644). The 4f electrons of Tb are kept in the core, so their levels, moments and transitions are left out. The density is that of r²SCAN+rVV10 in VASP at 600 eV, on a 3×3×1 mesh of k-points, and is tabulated on a grid of 96×96×240 points.

```
       N       E                     dE             d eps       ncg     rms          rms(c)
DAV:   1    -0.561144500912E+03   -0.56114E+03   -0.79445E+00  1456   0.888E+00    0.448E+00
DAV:   2    -0.561134676502E+03    0.98244E-02   -0.17308E-01  1760   0.122E+00    0.309E+00
DAV:   3    -0.561114673784E+03    0.20003E-01   -0.13909E-01  1592   0.870E-01    0.527E-01
DAV:   4    -0.561113133681E+03    0.15401E-02   -0.14662E-02  1608   0.359E-01    0.371E-01
DAV:   5    -0.561112991073E+03    0.14261E-03   -0.53895E-03  1696   0.177E-01    0.122E-01
DAV:   6    -0.561112933618E+03    0.57455E-04   -0.12784E-03  1600   0.103E-01    0.638E-02
DAV:   7    -0.561112923617E+03    0.10001E-04   -0.11190E-04  1352   0.280E-02
   1 F= -.56111292E+03 E0= -.56111292E+03  d E =-.219685E-11
```

This is critic2's table, with the atoms in order of atomic number. Volumes are in bohr³, each of 0.14818 Å³. The last column has the valence electrons in each basin, and the columns cp, ncp and mult, which label the sites, aren't used. Nor are Pop and Lap, the sums of the whole density and its Laplacian, which the cusps spoil.

```
* Integrated atomic properties
# Integrable properties 1 to 4
# Id   cp   ncp   Name  Z   mult     Volume            Pop             Lap          electrons
  1    1    1      H    1   --   5.25605166E+01  1.62863417E+00  6.44402539E+01  1.61009526E+00
  2    2    2      H    1   --   5.25257003E+01  1.61568359E+00 -3.27469538E-01  1.60020509E+00
  3    3    3      H    1   --   4.98303606E+01  1.61665627E+00  5.44230608E-01  1.60093962E+00
  4    4    4      H    1   --   4.99779084E+01  1.61408290E+00  7.63176672E+00  1.59573810E+00
  5    5    5      H    1   --   5.18653614E+01  1.61527478E+00 -3.15662791E+00  1.59937343E+00
  6    6    6      H    1   --   5.18970341E+01  1.61417980E+00 -2.22764191E+00  1.59850299E+00
  7    7    7      H    1   --   5.00460468E+01  1.61649727E+00  3.40536375E-02  1.60085887E+00
  8    8    8      H    1   --   4.61689496E+01  1.60308399E+00  4.90170305E+00  1.58420638E+00
  9    9    9      H    1   --   5.14566610E+01  1.61230090E+00  6.79834809E-01  1.59643989E+00
  10   10   10     H    1   --   4.99357183E+01  1.61238135E+00  1.85299020E+01  1.59455226E+00
  11   11   11     H    1   --   5.14599135E+01  1.62141718E+00  1.62024267E+01  1.60307120E+00
  12   12   12     H    1   --   5.25552001E+01  1.61600881E+00 -1.38708807E+01  1.60052276E+00
  13   13   13     H    1   --   4.98170245E+01  1.61675742E+00 -2.10723302E+00  1.60103613E+00
  14   14   14     H    1   --   5.35084942E+01  1.62837457E+00  1.58627017E+01  1.61028866E+00
  15   15   15     H    1   --   5.18729345E+01  1.61536867E+00 -2.12484504E+00  1.59946499E+00
  16   16   16     H    1   --   5.18751175E+01  1.61383034E+00 -4.58914640E+00  1.59817467E+00
  17   17   17     H    1   --   5.00601048E+01  1.61652947E+00  1.27997885E+00  1.60088918E+00
  18   18   18     H    1   --   5.11941627E+01  1.61442595E+00  1.84613900E+01  1.59704301E+00
  19   19   19     H    1   --   5.14175122E+01  1.61203093E+00 -5.63647304E+00  1.59618178E+00
  20   20   20     H    1   --   4.69009179E+01  1.60553359E+00  3.61081744E+00  1.58683033E+00
  21   21   21     H    1   --   5.19667260E+01  1.62418194E+00  5.61217042E+01  1.60582068E+00
  22   22   22     H    1   --   5.25445798E+01  1.61593735E+00 -8.63288017E+00  1.60045262E+00
  23   23   23     H    1   --   4.98086491E+01  1.61671125E+00  1.80126143E+00  1.60098949E+00
  24   24   24     H    1   --   5.42067597E+01  1.63152398E+00  1.81424602E+01  1.61347507E+00
  25   25   25     H    1   --   5.18423253E+01  1.61500824E+00 -9.55448508E-01  1.59911721E+00
  26   26   26     H    1   --   5.18581970E+01  1.61392305E+00  5.06315948E-01  1.59825586E+00
  27   27   27     H    1   --   5.00710108E+01  1.61684008E+00  1.34438804E+00  1.60116724E+00
  28   28   28     H    1   --   5.09153537E+01  1.61514895E+00  1.52085112E+01  1.59755684E+00
  29   29   29     H    1   --   5.14146756E+01  1.61195614E+00 -2.15648871E+00  1.59611109E+00
  30   30   30     H    1   --   5.08529914E+01  1.61468832E+00  9.84373902E+00  1.59717839E+00
  31   31   31     Cl   17  --   1.89269357E+02  1.76024697E+01 -5.41673089E-01  7.67571812E+00
  32   32   32     Cl   17  --   1.89348649E+02  1.76470464E+01 -4.88723638E-02  7.67624741E+00
  33   33   33     Cl   17  --   1.89679918E+02  1.78099498E+01  5.77937004E-01  7.67571453E+00
  34   34   34     Cl   17  --   1.89512386E+02  1.77844057E+01 -7.05674804E-01  7.67645048E+00
  35   35   35     Cl   17  --   1.90761650E+02  1.79178300E+01 -8.11627617E-01  7.67626104E+00
  36   36   36     Cl   17  --   1.91211392E+02  1.75302877E+01 -2.14640852E-01  7.67712484E+00
  37   37   37     Tb   65  --   1.03916748E+02  8.38080104E+01 -9.35471207E+01  7.18140548E+00
  38   38   38     Tb   65  --   1.00529236E+02  6.40761367E+01 -1.47231932E+01  7.14344680E+00
  39   39   39     Tb   65  --   1.00549650E+02  6.36992846E+01 -1.23942974E+01  7.14255354E+00
  40   40   40     Tb   65  --   1.03886068E+02  6.07232068E+01 -7.99043555E+00  7.18485451E+00
  41   41   41     Tb   65  --   1.03890611E+02  6.24203752E+01 -8.17394541E+00  7.18130300E+00
  42   42   42     Tb   65  --   1.00536474E+02  6.35252478E+01 -1.68231051E+01  7.14348853E+00
  43   43   43     Tb   65  --   1.00572062E+02  6.30843134E+01 -1.35824170E+01  7.14272023E+00
  44   44   44     Tb   65  --   1.03941045E+02  6.10289124E+01 -1.18249328E+01  7.18504171E+00
  45   45   45     Tb   65  --   1.03982823E+02  6.21169024E+01 -1.04397191E+01  7.18174511E+00
  46   46   46     Tb   65  --   1.00555779E+02  6.21239854E+01 -2.88673339E+00  7.14351374E+00
  47   47   47     Tb   65  --   1.00581659E+02  6.23431430E+01 -3.51527611E+00  7.14272821E+00
  48   48   48     Tb   65  --   1.03960947E+02  6.16163241E+01 -1.17165771E+01  7.18514301E+00
------------------------------------------------------------------------------------------------
  Sum                            3.89909336E+03  9.25342803E+02 -3.92734734E-11  1.79999999E+02
```

critic2 took 7.6 s, reading the grids included, with 16 threads (AMD EPYC).

The basins hold 180.000 of the cell's 180 valence electrons, and fill 577.79 of its 577.79 Å³. An atom's charge is the valence count that the calculation gives it, less the electrons N in its basin. Its radius is that of a sphere of the basin's volume.

| Site | Atoms | Fractional position | Valence | N | Charge (e) | Volume (Å³) | Radius (Å) |
| --- | --- | --- | --- | --- | --- | --- | --- |
| Tb1 | 1 | 0.500 0.802 0.601 | 9 | 7.181 | +1.819 | 15.40 | 1.54 |
| Tb2 | 1 | 0.502 0.934 0.200 | 9 | 7.143 | +1.857 | 14.90 | 1.53 |
| Tb3 | 1 | 0.835 0.398 0.800 | 9 | 7.143 | +1.857 | 14.90 | 1.53 |
| Tb4 | 1 | 0.833 0.538 0.399 | 9 | 7.185 | +1.815 | 15.39 | 1.54 |
| Tb5 | 1 | 0.164 0.467 0.601 | 9 | 7.181 | +1.819 | 15.40 | 1.54 |
| Tb6 | 1 | 0.164 0.603 0.200 | 9 | 7.144 | +1.856 | 14.90 | 1.53 |
| Tb7 | 1 | 0.498 0.067 0.800 | 9 | 7.143 | +1.857 | 14.90 | 1.53 |
| Tb8 | 1 | 0.504 0.198 0.399 | 9 | 7.185 | +1.815 | 15.40 | 1.54 |
| Tb9 | 1 | 0.835 0.131 0.601 | 9 | 7.182 | +1.818 | 15.41 | 1.54 |
| Tb10 | 1 | 0.834 0.265 0.200 | 9 | 7.144 | +1.856 | 14.90 | 1.53 |
| Tb11 | 1 | 0.167 0.735 0.800 | 9 | 7.143 | +1.857 | 14.90 | 1.53 |
| Tb12 | 1 | 0.163 0.867 0.399 | 9 | 7.185 | +1.815 | 15.41 | 1.54 |
| H1 | 1 | 0.500 0.466 0.602 | 1 | 1.610 | -0.610 | 7.79 | 1.23 |
| H2 | 1 | 0.847 0.459 0.537 | 1 | 1.600 | -0.600 | 7.78 | 1.23 |
| H3 | 1 | 0.836 0.594 0.261 | 1 | 1.601 | -0.601 | 7.38 | 1.21 |
| H4 | 1 | 0.833 0.876 0.374 | 1 | 1.596 | -0.596 | 7.41 | 1.21 |
| H5 | 1 | 0.483 0.885 0.335 | 1 | 1.599 | -0.599 | 7.69 | 1.22 |
| H6 | 1 | 0.534 0.843 0.463 | 1 | 1.599 | -0.599 | 7.69 | 1.22 |
| H7 | 1 | 0.485 0.764 0.738 | 1 | 1.601 | -0.601 | 7.42 | 1.21 |
| H8 | 1 | 0.833 0.933 0.204 | 1 | 1.584 | -0.584 | 6.84 | 1.18 |
| H9 | 1 | 0.825 0.468 0.665 | 1 | 1.596 | -0.596 | 7.63 | 1.22 |
| H10 | 1 | 0.500 0.406 0.783 | 1 | 1.595 | -0.595 | 7.40 | 1.21 |
| H11 | 1 | 0.167 0.127 0.620 | 1 | 1.603 | -0.603 | 7.63 | 1.22 |
| H12 | 1 | 0.471 0.170 0.537 | 1 | 1.601 | -0.601 | 7.79 | 1.23 |
| H13 | 1 | 0.514 0.230 0.261 | 1 | 1.601 | -0.601 | 7.38 | 1.21 |
| H14 | 1 | 0.500 0.528 0.417 | 1 | 1.610 | -0.610 | 7.93 | 1.24 |
| H15 | 1 | 0.187 0.539 0.335 | 1 | 1.599 | -0.599 | 7.69 | 1.22 |
| H16 | 1 | 0.135 0.547 0.463 | 1 | 1.598 | -0.598 | 7.69 | 1.22 |
| H17 | 1 | 0.172 0.406 0.738 | 1 | 1.601 | -0.601 | 7.42 | 1.21 |
| H18 | 1 | 0.500 0.593 0.222 | 1 | 1.597 | -0.597 | 7.59 | 1.22 |
| H19 | 1 | 0.522 0.098 0.665 | 1 | 1.596 | -0.596 | 7.62 | 1.22 |
| H20 | 1 | 0.166 0.069 0.793 | 1 | 1.587 | -0.587 | 6.95 | 1.18 |
| H21 | 1 | 0.833 0.807 0.579 | 1 | 1.606 | -0.606 | 7.70 | 1.23 |
| H22 | 1 | 0.182 0.835 0.537 | 1 | 1.601 | -0.601 | 7.79 | 1.23 |
| H23 | 1 | 0.150 0.916 0.261 | 1 | 1.601 | -0.601 | 7.38 | 1.21 |
| H24 | 1 | 0.167 0.195 0.416 | 1 | 1.613 | -0.613 | 8.03 | 1.24 |
| H25 | 1 | 0.830 0.242 0.335 | 1 | 1.599 | -0.599 | 7.68 | 1.22 |
| H26 | 1 | 0.830 0.148 0.463 | 1 | 1.598 | -0.598 | 7.68 | 1.22 |
| H27 | 1 | 0.843 0.092 0.738 | 1 | 1.601 | -0.601 | 7.42 | 1.21 |
| H28 | 1 | 0.167 0.261 0.220 | 1 | 1.598 | -0.598 | 7.54 | 1.22 |
| H29 | 1 | 0.152 0.770 0.665 | 1 | 1.596 | -0.596 | 7.62 | 1.22 |
| H30 | 1 | 0.833 0.741 0.778 | 1 | 1.597 | -0.597 | 7.54 | 1.22 |
| Cl1 | 1 | 0.833 0.631 0.091 | 7 | 7.676 | -0.676 | 28.05 | 1.88 |
| Cl2 | 1 | 0.505 0.693 0.909 | 7 | 7.676 | -0.676 | 28.06 | 1.89 |
| Cl3 | 1 | 0.494 0.311 0.091 | 7 | 7.676 | -0.676 | 28.11 | 1.89 |
| Cl4 | 1 | 0.165 0.369 0.909 | 7 | 7.676 | -0.676 | 28.08 | 1.89 |
| Cl5 | 1 | 0.174 0.970 0.091 | 7 | 7.676 | -0.676 | 28.27 | 1.89 |
| Cl6 | 1 | 0.829 0.029 0.909 | 7 | 7.677 | -0.677 | 28.33 | 1.89 |

For an error bar the charges were found again in r²SCAN with lighter settings: 500 eV, a 3×3×1 mesh, a grid of 80×80×200 points and no rVV10.

```
* Integrated atomic properties
# Integrable properties 1 to 4
# Id   cp   ncp   Name  Z   mult     Volume            Pop             Lap          electrons
  1    1    1      H    1   --   5.25160457E+01  1.62755237E+00  1.14929729E+01  1.60901837E+00
  2    2    2      H    1   --   5.25310638E+01  1.61717767E+00 -1.05145591E+00  1.60161231E+00
  3    3    3      H    1   --   4.98656230E+01  1.61821623E+00  4.50118438E+00  1.60240155E+00
  4    4    4      H    1   --   4.98554091E+01  1.61248057E+00 -8.40441941E+00  1.59413421E+00
  5    5    5      H    1   --   5.18682464E+01  1.61672085E+00  3.58311342E+00  1.60070401E+00
  6    6    6      H    1   --   5.19151047E+01  1.61553402E+00 -3.59090955E-01  1.59979117E+00
  7    7    7      H    1   --   5.00863257E+01  1.61829814E+00 -2.10519496E+00  1.60254542E+00
  8    8    8      H    1   --   4.60913269E+01  1.60096822E+00  1.78461936E+01  1.58213973E+00
  9    9    9      H    1   --   5.14695796E+01  1.61381348E+00 -1.00395261E+00  1.59783805E+00
  10   10   10     H    1   --   4.98397691E+01  1.61070218E+00 -3.59679370E+01  1.59291222E+00
  11   11   11     H    1   --   5.13678259E+01  1.62005559E+00 -3.56673347E+00  1.60170171E+00
  12   12   12     H    1   --   5.25610752E+01  1.61749320E+00  2.54177044E+00  1.60191723E+00
  13   13   13     H    1   --   4.98508798E+01  1.61826068E+00 -3.57690920E+00  1.60243709E+00
  14   14   14     H    1   --   5.34664375E+01  1.62755385E+00 -1.50196004E+01  1.60946677E+00
  15   15   15     H    1   --   5.18730064E+01  1.61685751E+00  1.52888368E+00  1.60078106E+00
  16   16   16     H    1   --   5.18944036E+01  1.61521519E+00 -3.80595654E+00  1.59948416E+00
  17   17   17     H    1   --   5.00991055E+01  1.61830538E+00  3.00813748E+00  1.60255956E+00
  18   18   18     H    1   --   5.11189431E+01  1.61313068E+00 -3.44331845E+01  1.59575581E+00
  19   19   19     H    1   --   5.14249113E+01  1.61355480E+00  5.44323080E+00  1.59758068E+00
  20   20   20     H    1   --   4.68127763E+01  1.60337700E+00  1.44666340E+01  1.58471274E+00
  21   21   21     H    1   --   5.18902228E+01  1.62293059E+00 -2.65977873E+01  1.60456873E+00
  22   22   22     H    1   --   5.25464242E+01  1.61741562E+00 -3.44525349E+00  1.60184095E+00
  23   23   23     H    1   --   4.98435201E+01  1.61824654E+00  7.31507947E+00  1.60241465E+00
  24   24   24     H    1   --   5.41769771E+01  1.63075857E+00 -1.06790465E+01  1.61268892E+00
  25   25   25     H    1   --   5.18427045E+01  1.61647906E+00  1.91492088E+00  1.60047577E+00
  26   26   26     H    1   --   5.18727451E+01  1.61529276E+00  9.75688633E-01  1.59955975E+00
  27   27   27     H    1   --   5.01148759E+01  1.61862632E+00  5.58890736E+00  1.60287091E+00
  28   28   28     H    1   --   5.08327349E+01  1.61364377E+00 -3.78240808E+00  1.59605489E+00
  29   29   29     H    1   --   5.14242834E+01  1.61352889E+00  3.32613688E+00  1.59756250E+00
  30   30   30     H    1   --   5.07690510E+01  1.61322058E+00 -1.07548614E+01  1.59571893E+00
  31   31   31     Cl   17  --   1.89291778E+02  1.73128265E+01  3.19376050E-01  7.67660827E+00
  32   32   32     Cl   17  --   1.89373872E+02  1.71649522E+01 -1.86849013E+00  7.67720621E+00
  33   33   33     Cl   17  --   1.89706428E+02  1.73193829E+01 -9.47532342E-01  7.67662574E+00
  34   34   34     Cl   17  --   1.89536581E+02  1.72284547E+01  7.51070333E-01  7.67739749E+00
  35   35   35     Cl   17  --   1.90790012E+02  1.73896510E+01 -4.22605338E-01  7.67718164E+00
  36   36   36     Cl   17  --   1.91240282E+02  1.72148472E+01 -1.40852750E-01  7.67810084E+00
  37   37   37     Tb   65  --   1.03926344E+02  7.09823634E+01  7.52429039E+00  7.17942899E+00
  38   38   38     Tb   65  --   1.00582680E+02  6.83725851E+01  1.20782925E+01  7.14294530E+00
  39   39   39     Tb   65  --   1.00594787E+02  6.51025562E+01  2.10664799E+01  7.14190500E+00
  40   40   40     Tb   65  --   1.03923429E+02  6.08800306E+01  1.30918755E+01  7.18324667E+00
  41   41   41     Tb   65  --   1.03900980E+02  6.12474455E+01  3.41390854E+00  7.17933321E+00
  42   42   42     Tb   65  --   1.00587768E+02  6.41810124E+01  1.07946301E+01  7.14293631E+00
  43   43   43     Tb   65  --   1.00620537E+02  6.60462640E+01  1.11501650E+01  7.14208867E+00
  44   44   44     Tb   65  --   1.03977628E+02  6.28055599E+01  9.12322533E+00  7.18348862E+00
  45   45   45     Tb   65  --   1.03986687E+02  6.16290871E+01  4.57965300E+00  7.17968800E+00
  46   46   46     Tb   65  --   1.00607850E+02  6.62010667E+01 -1.43441779E+01  7.14298441E+00
  47   47   47     Tb   65  --   1.00626091E+02  6.64294949E+01 -8.46650017E+00  7.14203471E+00
  48   48   48     Tb   65  --   1.03998231E+02  6.11378141E+01  1.33181297E+01  7.18354960E+00
------------------------------------------------------------------------------------------------
  Sum                            3.89909336E+03  9.27140804E+02 -1.40829570E-11  1.80000000E+02
```

critic2 took 3.3 s, reading the grids included, with 16 threads (AMD EPYC).

Then they were found with those settings in the hybrid HSE06.

```
       N       E                     dE             d eps       ncg     rms          rms(c)
DAV:   1    -0.241195995474E+03   -0.24120E+03   -0.56188E+00  1120   0.967E+00    0.276E+00
DAV:   2    -0.241225147308E+03   -0.29152E-01   -0.11528E-01  1328   0.109E+00    0.255E+00
DAV:   3    -0.241215608180E+03    0.95391E-02   -0.34496E-03  1280   0.198E-01    0.196E+00
DAV:   4    -0.241210174101E+03    0.54341E-02   -0.34121E-03  1104   0.164E-01    0.147E+00
DAV:   5    -0.241207702921E+03    0.24712E-02   -0.23175E-03  1056   0.133E-01    0.110E+00
DAV:   6    -0.241206562270E+03    0.11407E-02   -0.93763E-04   896   0.911E-02    0.819E-01
DAV:   7    -0.241206008202E+03    0.55407E-03   -0.49327E-04   720   0.718E-02    0.611E-01
DAV:   8    -0.241205738416E+03    0.26979E-03   -0.26639E-04   736   0.550E-02    0.458E-01
DAV:   9    -0.241205606855E+03    0.13156E-03   -0.16028E-04   784   0.433E-02    0.342E-01
DAV:  10    -0.241205543608E+03    0.63247E-04   -0.92444E-05   736   0.332E-02    0.258E-01
DAV:  11    -0.241205513628E+03    0.29980E-04   -0.54165E-05   688   0.256E-02    0.193E-01
DAV:  12    -0.241205499720E+03    0.13908E-04   -0.29596E-05   688   0.190E-02    0.145E-01
DAV:  13    -0.241205493432E+03    0.62874E-05   -0.16423E-05   688   0.142E-02    0.109E-01
DAV:  14    -0.241205490737E+03    0.26952E-05   -0.87174E-06   656   0.105E-02
   1 F= -.24120549E+03 E0= -.24120549E+03  d E =-.304363E-26
```

```
* Integrated atomic properties
# Integrable properties 1 to 4
# Id   cp   ncp   Name  Z   mult     Volume            Pop             Lap          electrons
  1    1    1      H    1   --   5.22568619E+01  1.61920980E+00  8.27133588E+00  1.60090019E+00
  2    2    2      H    1   --   5.22799072E+01  1.60741343E+00 -5.88027478E-01  1.59207232E+00
  3    3    3      H    1   --   4.96477068E+01  1.60859508E+00  4.93007684E+00  1.59297140E+00
  4    4    4      H    1   --   4.95784481E+01  1.60323895E+00 -9.99287719E+00  1.58512771E+00
  5    5    5      H    1   --   5.16088358E+01  1.60657118E+00  3.99437051E+00  1.59076222E+00
  6    6    6      H    1   --   5.16755593E+01  1.60601898E+00 -1.13465771E-01  1.59049591E+00
  7    7    7      H    1   --   4.98581499E+01  1.60854096E+00 -1.66407423E+00  1.59297787E+00
  8    8    8      H    1   --   4.59168596E+01  1.59307769E+00  1.47529444E+01  1.57442851E+00
  9    9    9      H    1   --   5.12164942E+01  1.60388621E+00 -7.68675538E-01  1.58811238E+00
  10   10   10     H    1   --   4.96211566E+01  1.60217770E+00 -3.54845168E+01  1.58456014E+00
  11   11   11     H    1   --   5.10889368E+01  1.61107377E+00 -4.75994171E+00  1.59295049E+00
  12   12   12     H    1   --   5.23101029E+01  1.60773011E+00  3.79450321E+00  1.59237855E+00
  13   13   13     H    1   --   4.96307342E+01  1.60862255E+00 -3.12148590E+00  1.59299031E+00
  14   14   14     H    1   --   5.31863764E+01  1.61873192E+00 -1.59569900E+01  1.60087717E+00
  15   15   15     H    1   --   5.16141160E+01  1.60672059E+00  1.59235494E+00  1.59085421E+00
  16   16   16     H    1   --   5.16542707E+01  1.60568083E+00 -4.06496081E+00  1.59017031E+00
  17   17   17     H    1   --   4.98712597E+01  1.60855168E+00  3.46044391E+00  1.59299557E+00
  18   18   18     H    1   --   5.08828780E+01  1.60416134E+00 -3.32876838E+01  1.58696778E+00
  19   19   19     H    1   --   5.11709810E+01  1.60361363E+00  7.10882388E+00  1.58784145E+00
  20   20   20     H    1   --   4.66324275E+01  1.59538630E+00  1.17441377E+01  1.57689644E+00
  21   21   21     H    1   --   5.16035179E+01  1.61376284E+00 -2.94856713E+01  1.59564099E+00
  22   22   22     H    1   --   5.22953084E+01  1.60765445E+00 -2.93276189E+00  1.59230469E+00
  23   23   23     H    1   --   4.96237574E+01  1.60861726E+00  8.30608159E+00  1.59297744E+00
  24   24   24     H    1   --   5.38855995E+01  1.62166457E+00 -1.15879991E+01  1.60383139E+00
  25   25   25     H    1   --   5.15834569E+01  1.60633003E+00  2.30919082E+00  1.59053980E+00
  26   26   26     H    1   --   5.16325073E+01  1.60577802E+00  1.33214154E+00  1.59026509E+00
  27   27   27     H    1   --   4.98846248E+01  1.60884879E+00  6.42514479E+00  1.59328241E+00
  28   28   28     H    1   --   5.06052934E+01  1.60475861E+00 -6.55640363E+00  1.58735571E+00
  29   29   29     H    1   --   5.11703919E+01  1.60358418E+00  3.45917745E+00  1.58782325E+00
  30   30   30     H    1   --   5.05349441E+01  1.60413731E+00 -1.37337739E+01  1.58681595E+00
  31   31   31     Cl   17  --   1.89184880E+02  1.73114585E+01  3.25804384E-01  7.67573270E+00
  32   32   32     Cl   17  --   1.89266027E+02  1.71635762E+01 -1.78299094E+00  7.67635769E+00
  33   33   33     Cl   17  --   1.89603000E+02  1.73180062E+01 -9.07349519E-01  7.67574520E+00
  34   34   34     Cl   17  --   1.89430899E+02  1.72270912E+01  8.11515187E-01  7.67656652E+00
  35   35   35     Cl   17  --   1.90695535E+02  1.73882838E+01 -3.73475315E-01  7.67631842E+00
  36   36   36     Cl   17  --   1.91149347E+02  1.72134848E+01 -1.27718272E-01  7.67728858E+00
  37   37   37     Tb   65  --   1.04671529E+02  7.10101071E+01  9.35969325E+00  7.20652195E+00
  38   38   38     Tb   65  --   1.01150536E+02  6.83926763E+01  1.19352039E+01  7.16243552E+00
  39   39   39     Tb   65  --   1.01161903E+02  6.51226473E+01  2.17307532E+01  7.16134661E+00
  40   40   40     Tb   65  --   1.04682885E+02  6.09082445E+01  1.33506613E+01  7.21067545E+00
  41   41   41     Tb   65  --   1.04646797E+02  6.12753271E+01  4.02880536E+00  7.20643776E+00
  42   42   42     Tb   65  --   1.01156071E+02  6.42011627E+01  1.13931727E+01  7.16242674E+00
  43   43   43     Tb   65  --   1.01186347E+02  6.60663175E+01  1.13146799E+01  7.16150962E+00
  44   44   44     Tb   65  --   1.04736042E+02  6.28337081E+01  1.05603865E+01  7.21089321E+00
  45   45   45     Tb   65  --   1.04732548E+02  6.16569596E+01  5.95312379E+00  7.20678987E+00
  46   46   46     Tb   65  --   1.01171144E+02  6.62211068E+01 -1.23560001E+01  7.16239485E+00
  47   47   47     Tb   65  --   1.01190272E+02  6.64495275E+01 -6.39402262E+00  7.16143874E+00
  48   48   48     Tb   65  --   1.04756135E+02  6.11659953E+01  1.37963388E+01  7.21095240E+00
------------------------------------------------------------------------------------------------
  Sum                            3.89909336E+03  9.27139819E+02 -2.30926389E-13  1.79999999E+02
```

The error bar is the root of the sum of the squares of the two changes in each element's mean. It covers the settings and the choice between these two functionals, and not the choice of how to divide space. The runs have the same k-points, so it doesn't cover those either.

| Element | First run (e) | Lighter settings (e) | HSE06 (e) | ± |
| --- | --- | --- | --- | --- |
| Tb | +1.837 | +1.838 | +1.815 | 0.023 |
| H | -0.599 | -0.600 | -0.591 | 0.009 |
| Cl | -0.676 | -0.677 | -0.676 | 0.001 |

Hirshfeld's rule divides space otherwise. It shares the density at each point among the atoms in proportion to their free, neutral densities, and usually gives smaller charges. Here it was applied to the smooth valence density of the first run.

```
* Integrated atomic properties
# Integrable properties 1 to 4
# Id   cp   ncp   Name  Z   mult     Volume            Pop             Lap          electrons
  1    1    1      H    1   --   3.06773611E+01  1.19841017E+00  1.90538465E-02  1.16059562E+00
  2    2    2      H    1   --   3.12702900E+01  1.17169906E+00 -6.84394562E-02  1.14160808E+00
  3    3    3      H    1   --   3.05076165E+01  1.18249603E+00 -3.95033597E-02  1.15153031E+00
  4    4    4      H    1   --   2.99480559E+01  1.19111946E+00  1.14208203E-02  1.15361848E+00
  5    5    5      H    1   --   3.08911472E+01  1.17125773E+00 -6.22950400E-02  1.14041889E+00
  6    6    6      H    1   --   3.10881413E+01  1.17320126E+00 -5.53685678E-02  1.14256559E+00
  7    7    7      H    1   --   3.05825631E+01  1.18175511E+00 -3.36593513E-02  1.15099366E+00
  8    8    8      H    1   --   2.96696330E+01  1.22222497E+00  1.07137128E-01  1.18187615E+00
  9    9    9      H    1   --   3.07964383E+01  1.17114772E+00 -5.19709624E-02  1.14025482E+00
  10   10   10     H    1   --   3.08008768E+01  1.20989968E+00  4.72036537E-02  1.17284370E+00
  11   11   11     H    1   --   3.03711423E+01  1.19397284E+00  1.63891271E-02  1.15656116E+00
  12   12   12     H    1   --   3.12685103E+01  1.17169708E+00 -6.62272694E-02  1.14160570E+00
  13   13   13     H    1   --   3.05087901E+01  1.18250489E+00 -3.86478667E-02  1.15154099E+00
  14   14   14     H    1   --   3.10634032E+01  1.19333878E+00 -1.63453748E-02  1.15686870E+00
  15   15   15     H    1   --   3.08939635E+01  1.17125804E+00 -6.34827643E-02  1.14042142E+00
  16   16   16     H    1   --   3.10918849E+01  1.17318812E+00 -6.40720002E-02  1.14256773E+00
  17   17   17     H    1   --   3.05812111E+01  1.18175857E+00 -4.29105580E-02  1.15099294E+00
  18   18   18     H    1   --   3.11631244E+01  1.20379411E+00  2.75525456E-02  1.16803333E+00
  19   19   19     H    1   --   3.07936271E+01  1.17115284E+00 -5.33962675E-02  1.14026069E+00
  20   20   20     H    1   --   2.98757481E+01  1.22068350E+00  9.86616823E-02  1.18086641E+00
  21   21   21     H    1   --   3.05654251E+01  1.19360689E+00  1.14878939E-02  1.15636462E+00
  22   22   22     H    1   --   3.12683103E+01  1.17170789E+00 -6.21469712E-02  1.14161130E+00
  23   23   23     H    1   --   3.05105036E+01  1.18249926E+00 -3.86250331E-02  1.15153368E+00
  24   24   24     H    1   --   3.12558016E+01  1.19368933E+00 -2.16624573E-02  1.15739413E+00
  25   25   25     H    1   --   3.08946615E+01  1.17127381E+00 -6.49295084E-02  1.14043516E+00
  26   26   26     H    1   --   3.10915676E+01  1.17319321E+00 -6.01321946E-02  1.14256108E+00
  27   27   27     H    1   --   3.05844622E+01  1.18179029E+00 -4.20758936E-02  1.15100620E+00
  28   28   28     H    1   --   3.10395530E+01  1.20679034E+00  3.45511261E-02  1.17048272E+00
  29   29   29     H    1   --   3.07955572E+01  1.17114688E+00 -5.60157504E-02  1.14025859E+00
  30   30   30     H    1   --   3.10286029E+01  1.20487632E+00  3.04076393E-02  1.16879456E+00
  31   31   31     Cl   17  --   1.51153730E+02  1.70202466E+01 -1.25186313E+00  7.08880809E+00
  32   32   32     Cl   17  --   1.51205905E+02  1.70652215E+01 -1.25456471E+00  7.08974678E+00
  33   33   33     Cl   17  --   1.51420431E+02  1.72277440E+01 -1.25662346E+00  7.08882810E+00
  34   34   34     Cl   17  --   1.51300475E+02  1.72023956E+01 -1.25703834E+00  7.08977686E+00
  35   35   35     Cl   17  --   1.52067765E+02  1.73350639E+01 -1.26041020E+00  7.08885986E+00
  36   36   36     Cl   17  --   1.52330940E+02  1.69476261E+01 -1.25477912E+00  7.08986180E+00
  37   37   37     Tb   65  --   1.67434282E+02  8.51281151E+01 -5.26970389E-02  8.55001703E+00
  38   38   38     Tb   65  --   1.76974683E+02  6.54881667E+01  1.19879508E+00  8.59509088E+00
  39   39   39     Tb   65  --   1.77016341E+02  6.51113836E+01  1.21902855E+00  8.59430998E+00
  40   40   40     Tb   65  --   1.67488483E+02  6.20432445E+01  1.75357355E-01  8.55315535E+00
  41   41   41     Tb   65  --   1.67435384E+02  6.37405806E+01  1.88944649E-01  8.55000984E+00
  42   42   42     Tb   65  --   1.76981447E+02  6.49372477E+01  1.21446403E+00  8.59510447E+00
  43   43   43     Tb   65  --   1.77001924E+02  6.44962582E+01  1.21797899E+00  8.59433602E+00
  44   44   44     Tb   65  --   1.67487735E+02  6.23487417E+01  1.67338677E-01  8.55313980E+00
  45   45   45     Tb   65  --   1.67434742E+02  6.34366159E+01  1.85977455E-01  8.54997277E+00
  46   46   46     Tb   65  --   1.76982586E+02  6.35359226E+01  1.23096794E+00  8.59506495E+00
  47   47   47     Tb   65  --   1.77011770E+02  6.37550738E+01  1.23469592E+00  8.59433238E+00
  48   48   48     Tb   65  --   1.67486767E+02  6.29360205E+01  1.52468542E-01  8.55311798E+00
------------------------------------------------------------------------------------------------
  Sum                            3.89909336E+03  9.25342803E+02  4.58761668E-10  1.79999999E+02
```

critic2 took 20.6 s, reading the grids included, with 16 threads (AMD EPYC).

| Element | Valence | Mean N | Hirshfeld charge (e) | Bader charge (e) |
| --- | --- | --- | --- | --- |
| Tb | 9 | 8.573 | +0.427 | +1.837 |
| H | 1 | 1.153 | -0.153 | -0.599 |
| Cl | 7 | 7.089 | -0.089 | -0.676 |

The nominal charges are oxidation states that were assumed with the composition, and not calculated, so they need not be this structure's. Against them the mean Bader charges are Tb +1.84 for +3 (61%), H -0.60 for -1 (60%) and Cl -0.68 for -1 (68%).

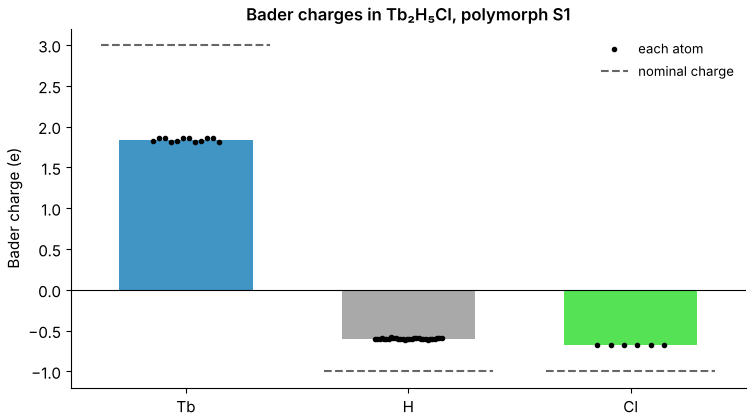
The Bader charge of each atom (dots) and each element's mean (bars), with the assumed nominal charges (dashed).

Neighbours are pairs with no third atom in the sphere that they span, and within 1.2 times either atom's nearest distance, with each distance scaled by the two covalent radii. A contact with under a fifth of the density of the densest one between the same elements is left out, as is one whose line dips twice. Along each pair's straight line the density of all electrons was interpolated, and its least value found. That lies close to the bond critical point of an unbent bond. It is low where closed shells touch, and higher where electrons are shared. Its place divides the distance into two radii.

| Pair | Distance (Å) | In the cell | Least density (e/Å³) | First radius (Å) | Second radius (Å) |
| --- | --- | --- | --- | --- | --- |
| Tb6–Cl3 | 2.751 | 1 | 0.272 | 1.35 | 1.40 |
| Tb10–Cl1 | 2.751 | 1 | 0.272 | 1.35 | 1.40 |
| Tb2–Cl5 | 2.752 | 1 | 0.272 | 1.35 | 1.40 |
| Tb3–Cl2 | 2.757 | 1 | 0.269 | 1.35 | 1.41 |
| Tb11–Cl4 | 2.758 | 1 | 0.268 | 1.35 | 1.41 |
| Tb7–Cl6 | 2.759 | 1 | 0.267 | 1.35 | 1.41 |
| Tb3–Cl4 | 2.774 | 1 | 0.259 | 1.36 | 1.41 |
| Tb7–Cl2 | 2.774 | 1 | 0.259 | 1.36 | 1.41 |
| Tb11–Cl6 | 2.776 | 1 | 0.257 | 1.36 | 1.42 |
| Tb2–Cl1 | 2.780 | 1 | 0.255 | 1.36 | 1.42 |
| Tb10–Cl3 | 2.781 | 1 | 0.255 | 1.36 | 1.42 |
| Tb6–Cl5 | 2.782 | 1 | 0.254 | 1.36 | 1.42 |
| Tb6–Cl1 | 2.783 | 1 | 0.254 | 1.36 | 1.42 |
| Tb2–Cl3 | 2.784 | 1 | 0.253 | 1.36 | 1.42 |
| Tb7–Cl4 | 2.785 | 1 | 0.253 | 1.36 | 1.42 |
| Tb10–Cl5 | 2.785 | 1 | 0.253 | 1.36 | 1.42 |
| Tb11–Cl2 | 2.785 | 1 | 0.253 | 1.36 | 1.42 |
| Tb3–Cl6 | 2.787 | 1 | 0.251 | 1.37 | 1.42 |
| Tb2–H8 | 2.114 | 1 | 0.347 | 1.31 | 0.80 |
| Tb6–H8 | 2.114 | 1 | 0.347 | 1.31 | 0.80 |
| Tb10–H8 | 2.114 | 1 | 0.347 | 1.31 | 0.80 |
| Tb3–H20 | 2.120 | 1 | 0.343 | 1.31 | 0.81 |
| Tb7–H20 | 2.120 | 1 | 0.343 | 1.31 | 0.81 |
| Tb11–H20 | 2.120 | 1 | 0.343 | 1.31 | 0.81 |
| Tb1–H1 | 2.142 | 1 | 0.325 | 1.31 | 0.84 |
| Tb5–H1 | 2.142 | 1 | 0.325 | 1.31 | 0.84 |
| Tb9–H1 | 2.142 | 1 | 0.325 | 1.31 | 0.84 |
| Tb4–H4 | 2.145 | 1 | 0.323 | 1.31 | 0.84 |
| Tb8–H4 | 2.145 | 1 | 0.323 | 1.31 | 0.84 |
| Tb12–H4 | 2.145 | 1 | 0.323 | 1.31 | 0.84 |
| Tb5–H11 | 2.146 | 1 | 0.322 | 1.31 | 0.84 |
| Tb1–H11 | 2.147 | 1 | 0.322 | 1.31 | 0.84 |
| Tb9–H11 | 2.147 | 1 | 0.322 | 1.31 | 0.84 |
| Tb1–H21 | 2.149 | 1 | 0.320 | 1.31 | 0.84 |
| Tb5–H21 | 2.149 | 1 | 0.320 | 1.31 | 0.84 |
| Tb9–H21 | 2.149 | 1 | 0.320 | 1.31 | 0.84 |
| Tb3–H10 | 2.153 | 1 | 0.321 | 1.31 | 0.84 |
| Tb7–H10 | 2.153 | 1 | 0.321 | 1.31 | 0.84 |
| Tb11–H10 | 2.153 | 1 | 0.321 | 1.31 | 0.84 |
| Tb4–H14 | 2.158 | 1 | 0.314 | 1.32 | 0.84 |
| Tb8–H14 | 2.158 | 1 | 0.314 | 1.32 | 0.84 |
| Tb12–H14 | 2.158 | 1 | 0.314 | 1.32 | 0.84 |
| Tb4–H24 | 2.161 | 1 | 0.313 | 1.32 | 0.84 |
| Tb8–H24 | 2.161 | 1 | 0.313 | 1.32 | 0.84 |
| Tb12–H24 | 2.161 | 1 | 0.313 | 1.32 | 0.84 |
| Tb2–H28 | 2.162 | 1 | 0.315 | 1.32 | 0.84 |
| Tb6–H28 | 2.162 | 1 | 0.315 | 1.32 | 0.84 |
| Tb10–H28 | 2.162 | 1 | 0.315 | 1.32 | 0.84 |
| Tb3–H30 | 2.165 | 1 | 0.313 | 1.32 | 0.84 |
| Tb7–H30 | 2.165 | 1 | 0.313 | 1.32 | 0.84 |
| Tb11–H30 | 2.165 | 1 | 0.313 | 1.32 | 0.84 |
| Tb2–H18 | 2.169 | 1 | 0.310 | 1.32 | 0.85 |
| Tb6–H18 | 2.169 | 1 | 0.310 | 1.32 | 0.85 |
| Tb10–H18 | 2.169 | 1 | 0.310 | 1.32 | 0.85 |
| Tb3–H9 | 2.219 | 1 | 0.277 | 1.35 | 0.87 |
| Tb2–H5 | 2.220 | 1 | 0.277 | 1.35 | 0.87 |
| Tb6–H15 | 2.220 | 1 | 0.277 | 1.35 | 0.87 |
| Tb7–H19 | 2.220 | 1 | 0.277 | 1.35 | 0.87 |
| Tb10–H25 | 2.220 | 1 | 0.277 | 1.35 | 0.87 |
| Tb11–H29 | 2.220 | 1 | 0.277 | 1.35 | 0.87 |
| Tb4–H3 | 2.251 | 1 | 0.259 | 1.35 | 0.90 |
| Tb8–H13 | 2.252 | 1 | 0.259 | 1.35 | 0.90 |
| Tb12–H23 | 2.252 | 1 | 0.258 | 1.35 | 0.90 |
| Tb1–H7 | 2.253 | 1 | 0.258 | 1.35 | 0.90 |
| Tb5–H17 | 2.253 | 1 | 0.258 | 1.35 | 0.90 |
| Tb9–H27 | 2.254 | 1 | 0.258 | 1.35 | 0.90 |
| Tb1–H22 | 2.256 | 1 | 0.257 | 1.35 | 0.90 |
| Tb5–H12 | 2.256 | 1 | 0.257 | 1.35 | 0.90 |
| Tb9–H2 | 2.256 | 1 | 0.257 | 1.35 | 0.90 |
| Tb4–H6 | 2.258 | 1 | 0.255 | 1.35 | 0.90 |
| Tb8–H26 | 2.258 | 1 | 0.255 | 1.35 | 0.90 |
| Tb12–H16 | 2.258 | 1 | 0.255 | 1.35 | 0.90 |
| Tb12–H22 | 2.261 | 1 | 0.253 | 1.36 | 0.90 |
| Tb4–H2 | 2.262 | 1 | 0.253 | 1.36 | 0.90 |
| Tb8–H12 | 2.262 | 1 | 0.253 | 1.36 | 0.90 |
| Tb1–H6 | 2.264 | 1 | 0.250 | 1.36 | 0.91 |
| Tb5–H16 | 2.264 | 1 | 0.250 | 1.36 | 0.91 |
| Tb9–H26 | 2.264 | 1 | 0.250 | 1.36 | 0.91 |
| Tb4–H25 | 2.286 | 1 | 0.239 | 1.37 | 0.91 |
| Tb12–H5 | 2.286 | 1 | 0.239 | 1.37 | 0.91 |
| Tb8–H15 | 2.287 | 1 | 0.239 | 1.37 | 0.91 |
| Tb1–H9 | 2.289 | 1 | 0.237 | 1.37 | 0.92 |
| Tb5–H29 | 2.289 | 1 | 0.237 | 1.37 | 0.92 |
| Tb9–H19 | 2.289 | 1 | 0.238 | 1.37 | 0.92 |
| Tb4–H16 | 2.290 | 1 | 0.237 | 1.37 | 0.92 |
| Tb12–H26 | 2.290 | 1 | 0.237 | 1.37 | 0.92 |
| Tb8–H6 | 2.291 | 1 | 0.237 | 1.37 | 0.92 |
| Tb2–H13 | 2.294 | 1 | 0.237 | 1.38 | 0.92 |
| Tb3–H27 | 2.294 | 1 | 0.237 | 1.38 | 0.92 |
| Tb7–H17 | 2.294 | 1 | 0.237 | 1.38 | 0.92 |
| Tb11–H7 | 2.294 | 1 | 0.237 | 1.38 | 0.92 |
| Tb6–H3 | 2.295 | 1 | 0.237 | 1.38 | 0.92 |
| Tb10–H23 | 2.295 | 1 | 0.237 | 1.38 | 0.92 |
| Tb6–H23 | 2.317 | 1 | 0.226 | 1.39 | 0.93 |
| Tb2–H3 | 2.318 | 1 | 0.225 | 1.39 | 0.93 |
| Tb10–H13 | 2.318 | 1 | 0.225 | 1.39 | 0.93 |
| Tb11–H27 | 2.340 | 1 | 0.215 | 1.38 | 0.96 |
| Tb3–H17 | 2.341 | 1 | 0.214 | 1.38 | 0.96 |
| Tb7–H7 | 2.341 | 1 | 0.215 | 1.38 | 0.96 |
| Tb1–H19 | 2.348 | 1 | 0.208 | 1.39 | 0.96 |
| Tb5–H9 | 2.348 | 1 | 0.208 | 1.39 | 0.96 |
| Tb9–H29 | 2.348 | 1 | 0.208 | 1.39 | 0.96 |
| Tb1–H12 | 2.372 | 1 | 0.199 | 1.40 | 0.97 |
| Tb5–H2 | 2.372 | 1 | 0.199 | 1.40 | 0.97 |
| Tb9–H22 | 2.372 | 1 | 0.199 | 1.40 | 0.97 |
| Tb4–H5 | 2.398 | 1 | 0.187 | 1.41 | 0.98 |
| Tb8–H25 | 2.398 | 1 | 0.187 | 1.41 | 0.98 |
| Tb12–H15 | 2.398 | 1 | 0.187 | 1.41 | 0.98 |
| Tb8–H5 | 2.434 | 1 | 0.174 | 1.44 | 1.00 |
| Tb12–H25 | 2.434 | 1 | 0.174 | 1.44 | 1.00 |
| Tb4–H15 | 2.435 | 1 | 0.174 | 1.44 | 1.00 |
| Tb7–H27 | 2.438 | 1 | 0.176 | 1.44 | 1.00 |
| Tb11–H17 | 2.438 | 1 | 0.176 | 1.44 | 1.00 |
| Tb3–H7 | 2.439 | 1 | 0.175 | 1.44 | 1.00 |
| Tb2–H23 | 2.458 | 1 | 0.169 | 1.45 | 1.01 |
| Tb6–H13 | 2.458 | 1 | 0.169 | 1.45 | 1.01 |
| Tb10–H3 | 2.458 | 1 | 0.169 | 1.45 | 1.01 |
| Tb1–H29 | 2.487 | 1 | 0.156 | 1.44 | 1.04 |
| Tb5–H19 | 2.487 | 1 | 0.156 | 1.44 | 1.04 |
| Tb9–H9 | 2.487 | 1 | 0.156 | 1.44 | 1.04 |
| Tb9–H12 | 2.500 | 1 | 0.153 | 1.45 | 1.05 |
| Tb1–H2 | 2.501 | 1 | 0.153 | 1.45 | 1.05 |
| Tb5–H22 | 2.501 | 1 | 0.153 | 1.45 | 1.05 |
| Tb12–H6 | 2.583 | 1 | 0.131 | 1.50 | 1.08 |
| Tb8–H16 | 2.584 | 1 | 0.131 | 1.50 | 1.09 |
| Tb4–H26 | 2.585 | 1 | 0.131 | 1.50 | 1.09 |

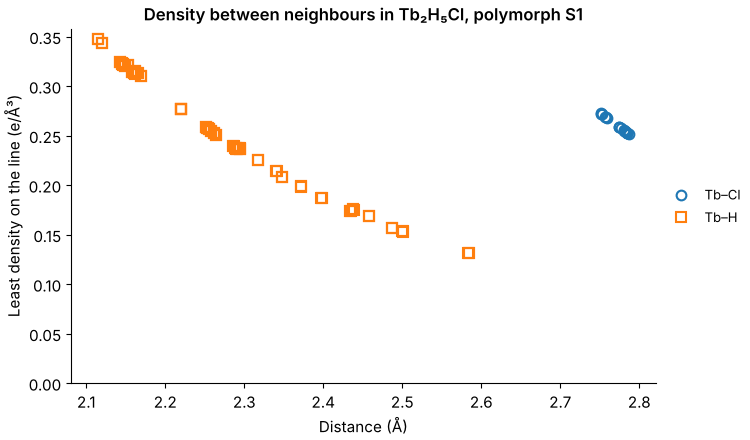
The least electron density on the straight line between each pair of neighbours, against their distance.

This is the density in e/Å³ along the densest contact of each pair of elements, against the share of the way from the first atom to the second.

| Share | Tb–Cl, 2.75 Å | Tb–H, 2.11 Å |
| --- | --- | --- |
| 0.15 | 24.1 | 69.9 |
| 0.20 | 7.36 | 21.6 |
| 0.25 | 3.52 | 8.48 |
| 0.30 | 1.76 | 4.57 |
| 0.35 | 0.866 | 2.69 |
| 0.40 | 0.456 | 1.58 |
| 0.45 | 0.299 | 0.931 |
| 0.50 | 0.275 | 0.58 |
| 0.55 | 0.338 | 0.411 |
| 0.60 | 0.48 | 0.351 |
| 0.65 | 0.723 | 0.359 |
| 0.70 | 1.09 | 0.418 |
| 0.75 | 1.57 | 0.532 |
| 0.80 | 2.05 | 0.721 |
| 0.85 | 3.61 | 1 |

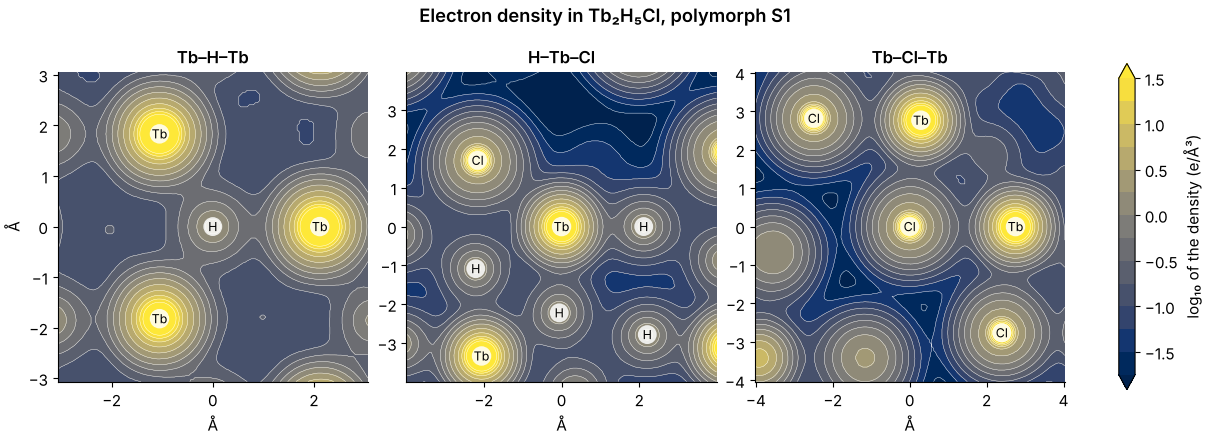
The density of all electrons in planes through Tb–H–Tb, H–Tb–Cl and Tb–Cl–Tb, with contours a quarter of a decade apart. Atoms within 0.35 Å of a plane are labelled.

The electron localisation function, ELF, is near 1 where electrons pair, 0.5 in a uniform gas, and near 0 between closed shells. It was found from the smooth valence orbitals on a grid of 40×40×100 points, so it is only qualitative near a nucleus, and means nothing inside the cores. These are its values along the same lines.

| Share | Tb–Cl | Tb–H |
| --- | --- | --- |
| 0.25 | 0.39 | 0.19 |
| 0.30 | 0.44 | 0.31 |
| 0.35 | 0.37 | 0.38 |
| 0.40 | 0.23 | 0.40 |
| 0.45 | 0.15 | 0.35 |
| 0.50 | 0.22 | 0.28 |
| 0.55 | 0.51 | 0.25 |
| 0.60 | 0.76 | 0.30 |
| 0.65 | 0.85 | 0.52 |
| 0.70 | 0.87 | 0.81 |
| 0.75 | 0.86 | 0.95 |

| Pair | Mean ELF where the density is least |
| --- | --- |
| Tb–Cl | 0.18 |
| Tb–H | 0.24 |

Its maxima above 0.6 that lie over 0.45 Å from every nucleus mark bonding pairs, lone pairs, or the closed outer shell of an anion or a cation. One this close to a heavy atom can lie inside its core. In a void with almost no density the function is unreliable. Those over 0.5 Å beyond the nearest atom's covalent radius aren't listed. This is the highest beside each site.

| Nearest site | ELF | Fractional position | Distance (Å) | Next nearest | Its distance (Å) |
| --- | --- | --- | --- | --- | --- |
| Cl3 | 0.90 | 0.500 0.325 0.040 | 0.84 | Cl2 | 3.00 |
| Cl1 | 0.90 | 0.825 0.650 0.040 | 0.84 | Cl2 | 2.97 |
| Cl5 | 0.90 | 0.175 0.975 0.040 | 0.84 | Cl2 | 3.00 |
| Cl2 | 0.90 | 0.500 0.675 0.960 | 0.84 | Cl3 | 2.98 |
| Cl6 | 0.90 | 0.825 0.025 0.960 | 0.84 | Cl3 | 3.01 |
| Cl4 | 0.90 | 0.175 0.350 0.960 | 0.84 | Cl3 | 2.97 |

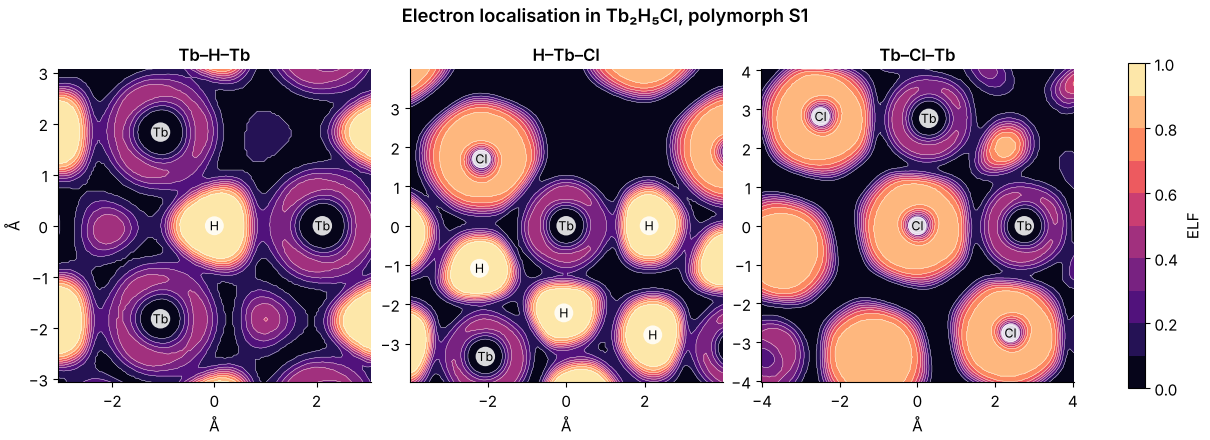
The electron localisation function of the valence electrons in planes through Tb–H–Tb, H–Tb–Cl and Tb–Cl–Tb. Atoms within 0.35 Å of a plane are labelled, and values inside their cores mean nothing. Any specks or ragged edges where the density is low are numerical noise.

VASP averages an electron's electrostatic energy in the smooth density over a small sphere round each nucleus. Between atoms of one element, a lower energy tends to bind the core electrons more tightly. It isn't a core level, which also feels exchange and correlation, and the true shape of the atom's own shells inside its sphere. So calculated core levels can split by more or less. These are VASP's values in eV, with the atoms in order of atomic number.

```
 average (electrostatic) potential at core
       1 -32.5665       2 -32.4052       3 -32.3408       4 -32.6007       5 -32.5000
       6 -32.4311       7 -32.2953       8 -32.5113       9 -32.4577      10 -32.4134
      11 -32.5593      12 -32.4059      13 -32.3410      14 -32.5678      15 -32.4995
      16 -32.4302      17 -32.2961      18 -32.4491      19 -32.4577      20 -32.4625
      21 -32.5903      22 -32.4060      23 -32.3421      24 -32.5561      25 -32.4998
      26 -32.4305      27 -32.2974      28 -32.4479      29 -32.4573      30 -32.4193
      31-151.3594      32-151.3317      33-151.3601      34-151.3315      35-151.3606
      36-151.3326      37 -40.4458      38 -40.4679      39 -40.4343      40 -40.4585
      41 -40.4459      42 -40.4678      43 -40.4342      44 -40.4588      45 -40.4463
      46 -40.4681      47 -40.4341      48 -40.4590
```

| Site | Energy at the core (eV) | Below the element's mean (eV) | Madelung potential of the Bader charges (V) | Of the nominal charges (V) |
| --- | --- | --- | --- | --- |
| Tb1 | -40.446 | -0.01 | -16.34 | -28.48 |
| Tb2 | -40.468 | +0.02 | -16.86 | -27.05 |
| Tb3 | -40.434 | -0.02 | -16.97 | -27.36 |
| Tb4 | -40.459 | +0.01 | -16.21 | -28.19 |
| Tb5 | -40.446 | -0.01 | -16.34 | -28.48 |
| Tb6 | -40.468 | +0.02 | -16.86 | -27.05 |
| Tb7 | -40.434 | -0.02 | -16.97 | -27.36 |
| Tb8 | -40.459 | +0.01 | -16.21 | -28.19 |
| Tb9 | -40.446 | -0.01 | -16.33 | -28.48 |
| Tb10 | -40.468 | +0.02 | -16.86 | -27.05 |
| Tb11 | -40.434 | -0.02 | -16.97 | -27.36 |
| Tb12 | -40.459 | +0.01 | -16.21 | -28.19 |
| H1 | -32.566 | +0.12 | +9.21 | +13.65 |
| H2 | -32.405 | -0.04 | +8.45 | +12.45 |
| H3 | -32.341 | -0.11 | +8.68 | +13.74 |
| H4 | -32.601 | +0.15 | +9.08 | +13.77 |
| H5 | -32.500 | +0.05 | +8.67 | +13.23 |
| H6 | -32.431 | -0.02 | +8.50 | +12.61 |
| H7 | -32.295 | -0.15 | +8.54 | +13.34 |
| H8 | -32.511 | +0.06 | +8.76 | +14.77 |
| H9 | -32.458 | +0.01 | +8.48 | +12.80 |
| H10 | -32.413 | -0.03 | +8.79 | +14.42 |
| H11 | -32.559 | +0.11 | +9.11 | +13.57 |
| H12 | -32.406 | -0.04 | +8.46 | +12.46 |
| H13 | -32.341 | -0.11 | +8.68 | +13.74 |
| H14 | -32.568 | +0.12 | +9.23 | +13.76 |
| H15 | -32.499 | +0.05 | +8.67 | +13.23 |
| H16 | -32.430 | -0.02 | +8.49 | +12.61 |
| H17 | -32.296 | -0.15 | +8.54 | +13.34 |
| H18 | -32.449 | 0.00 | +8.95 | +14.72 |
| H19 | -32.458 | +0.01 | +8.48 | +12.80 |
| H20 | -32.462 | +0.01 | +8.70 | +14.49 |
| H21 | -32.590 | +0.14 | +9.26 | +13.71 |
| H22 | -32.406 | -0.04 | +8.46 | +12.46 |
| H23 | -32.342 | -0.11 | +8.68 | +13.74 |
| H24 | -32.556 | +0.11 | +9.34 | +13.91 |
| H25 | -32.500 | +0.05 | +8.67 | +13.23 |
| H26 | -32.431 | -0.02 | +8.49 | +12.60 |
| H27 | -32.297 | -0.15 | +8.54 | +13.34 |
| H28 | -32.448 | 0.00 | +8.97 | +14.78 |
| H29 | -32.457 | +0.01 | +8.48 | +12.80 |
| H30 | -32.419 | -0.03 | +8.89 | +14.48 |
| Cl1 | -151.359 | +0.01 | +2.46 | +4.96 |
| Cl2 | -151.332 | -0.01 | +2.40 | +4.80 |
| Cl3 | -151.360 | +0.01 | +2.46 | +4.96 |
| Cl4 | -151.332 | -0.01 | +2.40 | +4.80 |
| Cl5 | -151.361 | +0.01 | +2.47 | +4.97 |
| Cl6 | -151.333 | -0.01 | +2.41 | +4.81 |

The Madelung potentials are Ewald sums over point charges at the other nuclei. A higher one binds electrons more tightly, but it leaves out the atom's own charge and the shapes of its neighbours, so it need not follow small shifts. Their energy, E = ½ Σ qV, is -5.55 eV per atom with the Bader charges and -14.93 with the nominal ones.

## Elastic constants of Tb2H5Cl, polymorph S1

The elastic tensor says how hard the crystal is to deform in each way, and so whether it is mechanically stable, how stiff a polycrystal or a film of it would be, and how fast sound travels in it. It is found here by straining the cell a little, relaxing the atoms and reading the stress.

### The set-up

The calculations are in VASP, with the projector augmented-wave method, plane waves up to 600 eV and r²SCAN+rVV10. The cell has 48 atoms, and its k-mesh is 4×4×1, centred on Γ. There is no spin polarisation or spin–orbit coupling. The 4f electrons of Tb are frozen in the core, as in the trivalent ion, so any moment of theirs, its coupling to strain and any change of valence are left out. Every distorted cell keeps that mesh and the same Fourier grids, of which the finer is 96×96×240, so that the errors of the grids cancel between cells. VASP calculates one fixed geometry at a time, which is called a point, and a quasi-Newton optimiser outside it moves the atoms between points, with a first guess at the curvatures that it corrects as it goes. The first point of a run starts from rough orbitals in PBE.

These settings move the minimum a little, so the cell was relaxed again, from where an earlier relaxation had ended, and then the atoms alone. The points' volumes were 577.79, 567.92, 577.03, 576.55, 576.75, 576.75, 576.75, 576.75, 576.75, 576.75, 576.75, 576.75 and 576.75 Å³. A soft crystal's stress depends strongly on where its atoms sit, so the limit on forces is 3 meV/Å, or 6 after eight points. VASP's input for the last of these points was:

```
ENCUT = 600
PREC = Normal
LASPH = True
GGA_COMPAT = False
LMAXMIX = 6
LREAL = False
ISIF = 2
ALGO = Normal
EDIFF = 2.4e-06
NELM = 100
NELMIN = 14
NBANDS = 134
ISMEAR = 0
SIGMA = 0.03
NGXF = 96
NGYF = 96
NGZF = 240
NGX = 40
NGY = 40
NGZ = 108
AMIX = 0.4
AMIX_MAG = 0.6
BMIX_MAG = 0.3
AMIN = 0.1
METAGGA = R2SCAN
LUSE_VDW = True
IVDW_NL = 2
BPARAM = 11.95
CPARAM = 0.0093
```

At the first point the electrons settled in these cycles, whose columns are the step, the energy in eV, its change, the change of the band energy, the number of evaluations, and the residuals of the orbitals and of the density:

```
DAV:   1    -0.561160081973E+03   -0.56116E+03   -0.80639E+00  2888   0.902E+00    0.448E+00
DAV:   2    -0.561149392757E+03    0.10689E-01   -0.17275E-01  3392   0.123E+00    0.309E+00
DAV:   3    -0.561128987323E+03    0.20405E-01   -0.14651E-01  3184   0.884E-01    0.532E-01
DAV:   4    -0.561127103326E+03    0.18840E-02   -0.14635E-02  3200   0.362E-01    0.377E-01
DAV:   5    -0.561127037364E+03    0.65962E-04   -0.62958E-03  3376   0.188E-01    0.124E-01
DAV:   6    -0.561126912073E+03    0.12529E-03   -0.15445E-03  3152   0.115E-01    0.665E-02
DAV:   7    -0.561126907710E+03    0.43624E-05   -0.16530E-04  3056   0.307E-02    0.194E-02
DAV:   8    -0.561126906140E+03    0.15700E-05   -0.70941E-06  2928   0.102E-02
```

For each point the next listing has VASP's last cycle, its energy in eV and its stress, and then the largest force. The stress is in kbar, in the order xx, yy, zz, xy, yz, zx, and is positive in compression. Below, stresses are multiplied by −0.1, to be in GPa and positive in tension, and are put in the order xx, yy, zz, yz, xz, xy.

```
point 1
DAV:   8    -0.561126906140E+03    0.15700E-05   -0.70941E-06  2928   0.102E-02
   1 F= -.56112691E+03 E0= -.56112691E+03  d E =-.999460E-16
  in kB      -2.68954    -2.69391    -2.78520    -0.00155     0.00894    -0.01203
  largest force 27.4 meV/Å
point 2
DAV:   9    -0.561103923310E+03    0.23976E-06   -0.15190E-05  2672   0.902E-03
   1 F= -.56110392E+03 E0= -.56110392E+03  d E =-.136840E-23
  in kB       5.49815     5.50348     5.59114    -0.00270     0.00746    -0.02163
  largest force 28.6 meV/Å
point 3
DAV:   9    -0.561129298262E+03   -0.17497E-06   -0.12366E-05  2888   0.934E-03
   1 F= -.56112930E+03 E0= -.56112930E+03  d E =-.858860E-16
  in kB      -2.06143    -2.06467    -2.08983     0.00165     0.01531     0.00702
  largest force 12.1 meV/Å
point 4
DAV:   6    -0.561131233121E+03   -0.18393E-05   -0.11042E-05  2992   0.987E-03
   1 F= -.56113123E+03 E0= -.56113123E+03  d E =-.105578E-14
  in kB      -1.84157    -1.84327    -1.95382     0.00087    -0.00063     0.02485
  largest force 28.0 meV/Å
point 5
DAV:   6    -0.561131833663E+03   -0.16065E-06   -0.86550E-07  1672   0.303E-03
   1 F= -.56113183E+03 E0= -.56113183E+03  d E =-.116810E-14
  in kB      -1.84243    -1.84888    -1.87952    -0.00023     0.00234     0.01221
  largest force 12.6 meV/Å
point 6
DAV:   5    -0.561131833819E+03   -0.50986E-08   -0.15122E-08  1520   0.425E-04
   1 F= -.56113183E+03 E0= -.56113183E+03  d E =-.132756E-14
  in kB      -1.85969    -1.86663    -1.88802    -0.00024     0.00239     0.01196
  largest force 13.6 meV/Å
point 7
DAV:   6    -0.561132197118E+03    0.24118E-07   -0.63769E-07  1752   0.247E-03
   1 F= -.56113220E+03 E0= -.56113220E+03  d E =-.406374E-16
  in kB      -1.90542    -1.91209    -1.92493    -0.00054     0.00068     0.00760
  largest force 13.6 meV/Å
point 8
DAV:   5    -0.561132481347E+03   -0.21411E-05   -0.71500E-06  2848   0.801E-03
   1 F= -.56113248E+03 E0= -.56113248E+03  d E =-.311526E-16
  in kB      -1.82638    -1.83357    -1.84981     0.00076     0.00269     0.00829
  largest force 5.5 meV/Å
point 9
DAV:   5    -0.561132610328E+03   -0.15572E-05   -0.62869E-06  2480   0.733E-03
   1 F= -.56113261E+03 E0= -.56113261E+03  d E =-.462392E-16
  in kB      -1.81216    -1.82002    -1.82398     0.00124     0.00312     0.00692
  largest force 3.8 meV/Å
point 10
DAV:  14    -0.561132659956E+03   -0.41837E-10   -0.56047E-11  1520   0.304E-05
   1 F= -.56113266E+03 E0= -.56113266E+03  d E =-.677172E-16
  in kB      -1.82134    -1.82903    -1.84948     0.00146     0.00125     0.00458
  largest force 1.6 meV/Å
point 11
DAV:  14    -0.561132655203E+03    0.12187E-09   -0.11188E-10  1520   0.385E-05
   1 F= -.56113266E+03 E0= -.56113266E+03  d E =-.759769E-16
  in kB      -1.82978    -1.83769    -1.87045     0.00198     0.00161     0.00321
  largest force 1.9 meV/Å
point 12
DAV:  14    -0.561132676284E+03   -0.46384E-09   -0.54810E-11  1466   0.285E-05
   1 F= -.56113268E+03 E0= -.56113268E+03  d E =-.812763E-16
  in kB      -1.82762    -1.83551    -1.85159     0.00161     0.00206     0.00470
  largest force 0.8 meV/Å
point 13
DAV:  14    -0.561132676284E+03   -0.32742E-10    0.47455E-12  1394   0.219E-06
   1 F= -.56113268E+03 E0= -.56113268E+03  d E =-.812758E-16
  in kB      -1.82762    -1.83551    -1.85159     0.00161     0.00206     0.00470
  largest force 0.8 meV/Å
```

The last point's cell, and its atoms' positions in Å and forces in eV/Å, follow. The atoms are in the order 30 H, 6 Cl and 12 Tb.

```
  volume of cell :      576.75
      direct lattice vectors                 reciprocal lattice vectors
    -6.383384237  0.000004793 -0.000000753    -0.156656646  0.090445560 -0.000014328
    -3.191810236 -5.528389535  0.000056427    -0.000000133 -0.180884636 -0.020477048
    -1.069669903 -1.850137644 16.343255247    -0.000000007  0.000000629  0.061187391

 POSITION                                       TOTAL-FORCE (eV/Angst)
 -----------------------------------------------------------------------------------
     -5.32277     -3.69075      9.61484        -0.000011      0.000004     -0.000368
     -7.51384     -3.48733      8.76843        -0.000066     -0.000304      0.000031
     -7.49955     -3.76160      4.26881        -0.000047     -0.000114     -0.000073
     -8.51466     -5.53386      6.12540        -0.000012      0.000011     -0.000061
     -6.27853     -5.53420      5.47703         0.000078      0.000002      0.000034
     -6.59456     -5.48672      7.57489        -0.000043      0.000112     -0.000140
     -6.35030     -5.61198     12.07435         0.000301      0.000031      0.000295
     -8.51456     -5.53376      3.34878        -0.000018      0.000011      0.000016
     -7.39631     -3.78424     10.86631        -0.000156      0.000019     -0.000114
     -5.32290     -3.69088     12.72812        -0.000001      0.000006     -0.000142
     -2.13110     -1.84787     10.21792        -0.000010      0.000006     -0.000028
     -4.05122     -1.89515      8.76843        -0.000255      0.000198      0.000029
     -4.29577     -1.76984      4.26891        -0.000063      0.000104     -0.000084
     -5.32299     -3.69099      6.72856        -0.000029     -0.000001     -0.000003
     -3.24923     -3.59743      5.47701        -0.000040      0.000082      0.000025
     -3.13178     -3.89436      7.57488        -0.000073     -0.000101     -0.000142
     -3.14601     -3.62037     12.07445        -0.000158      0.000252      0.000305
     -5.32287     -3.69087      3.61500        -0.000003     -0.000009      0.000154
     -4.36728     -1.84780     10.86629         0.000078      0.000162     -0.000134
     -2.13120     -1.84800     12.99434        -0.000011     -0.000009      0.000058
     -8.51461     -5.53343      9.53855         0.000005      0.000021      0.000013
     -4.40394     -5.69046      8.76818         0.000324      0.000095      0.000055
     -4.17316     -5.54050      4.26803         0.000123      0.000010     -0.000071
     -2.13115     -1.84831      6.80485         0.000012      0.000005      0.000201
     -6.44131     -1.94183      5.47712        -0.000053     -0.000075      0.000028
     -6.24195     -1.69119      7.57512         0.000115      0.000003     -0.000119
     -6.47251     -1.84095     12.07522        -0.000123     -0.000290      0.000292
     -2.13116     -1.84824      3.59916         0.000003     -0.000010     -0.000018
     -4.20465     -5.43975     10.86619         0.000100     -0.000156     -0.000124
     -8.51460     -5.53352     12.74485        -0.000007      0.000012     -0.000568
     -7.43090     -3.65952      1.48545        -0.000004      0.000012      0.000012
     -6.40424     -5.50060     14.85770        -0.000024      0.000046     -0.000005
     -4.24141     -1.88118      1.48561        -0.000001     -0.000007      0.000036
     -3.21491     -3.72217     14.85787        -0.000040     -0.000039      0.000008
     -4.29618     -5.53258      1.48239        -0.000006     -0.000005      0.000036
     -6.34966     -1.84925     14.86092         0.000050     -0.000009      0.000003
     -6.37777     -5.55241      9.82545        -0.000236     -0.000680      0.000269
     -6.39943     -5.53485      3.26019        -0.000314     -0.000173      0.000039
     -7.45806     -3.68025     13.08307        -0.000045      0.000791      0.000069
     -7.46287     -3.70847      6.51774         0.000091     -0.000124     -0.000188
     -3.18300     -3.67325      9.82556         0.000707      0.000131      0.000295
     -3.18772     -3.70156      3.26024         0.000309     -0.000190      0.000029
     -4.24638     -1.84686     13.08312         0.000727     -0.000379      0.000051
     -4.26794     -1.82923      6.51785        -0.000118      0.000003     -0.000149
     -6.40757     -1.84620      9.82534        -0.000435      0.000513      0.000275
     -6.38124     -1.83657      3.26025         0.000019      0.000374      0.000028
     -4.26446     -5.54518     13.08305        -0.000706     -0.000433      0.000042
     -4.23815     -5.53563      6.51796         0.000070      0.000093     -0.000201
 -----------------------------------------------------------------------------------
    total drift:                               -0.000083     -0.000156      0.000128
```

This is the unstrained structure of polymorph S1. Reduced by its symmetry, with the conventional cell in Å and degrees and one atom of each site, it is:

```
P-1; a 6.383, b 6.384, c 16.482, α 93.7, β 93.7, γ 120.0
Tb 2i 0.700 0.197 0.601
Tb 2i 0.564 0.066 0.199
Tb 2i 0.767 0.602 0.801
Tb 2i 0.629 0.463 0.399
Tb 2i 0.031 0.867 0.601
Tb 2i 0.901 0.735 0.199
H 2i 0.029 0.529 0.588
H 2i 0.687 0.549 0.537
H 2i 0.572 0.407 0.261
H 2i 0.291 0.124 0.375
H 2i 0.628 0.111 0.335
H 2i 0.626 0.163 0.463
H 2i 0.745 0.232 0.739
H 2i 0.234 0.068 0.205
H 2i 0.722 0.538 0.665
H 2i 0.093 0.593 0.779
H 2i 0.361 0.194 0.584
H 2i 0.975 0.150 0.537
H 2i 0.933 0.085 0.261
H 2i 0.928 0.761 0.335
H 2i 0.573 0.739 0.220
Cl 2i 0.535 0.368 0.091
Cl 2i 0.804 0.309 0.909
Cl 2i 0.857 0.030 0.091
Tb has 10 H/Cl at 2.12–2.78 Å.
```

Tensors and directions refer to the frame that has x along a and y in the plane of a and b. In it the conventional cell's vectors, in Å, are:

```
a = 6.3834 0.0000 0.0000
b = -3.1916 5.5284 -0.0001
c = -1.0697 -1.8501 16.3433
```

### The strained cells

Hooke's law in Voigt's notation is σ = C ε, where the indices 1 to 6 stand for xx, yy, zz, yz, xz and xy, and a shear is the engineering strain, twice the tensor's entry. The symmetry of this cell leaves 21 independent constants. Each strain gives six stresses, and 6 strains fix them all. Each is taken with both signs, and half the difference of the two stresses is used, which cancels the stress at rest and the term of second order. In each run the first point has the atoms carried along by the strain, and the later ones relax them at a fixed cell. The last geometry is calculated again, from its own orbitals, since the stress settles later than the energy. The forces' change between such repeats is their noise, and can take them a little over the limit.

Strain 1 is ε₁ = 1%.

```
point 1
DAV:   8    -0.561101730143E+03    0.21008E-05   -0.59671E-06  2856   0.935E-03
   1 F= -.56110173E+03 E0= -.56110173E+03  d E =-.129691E-12
  in kB     -19.58929    -6.06540    -4.70334     0.00247     0.00680     0.62911
  largest force 60.5 meV/Å
point 2
DAV:   6    -0.561104258399E+03   -0.32153E-06   -0.81698E-06  2928   0.779E-03
   1 F= -.56110426E+03 E0= -.56110426E+03  d E =-.469944E-15
  in kB     -17.73220    -6.02318    -2.87482     0.00362     0.01450     0.23571
  largest force 24.7 meV/Å
point 3
DAV:   6    -0.561102827398E+03   -0.65865E-06   -0.58690E-06  2744   0.736E-03
   1 F= -.56110283E+03 E0= -.56110283E+03  d E =-.600443E-16
  in kB     -17.37587    -6.37034    -2.18176    -0.00365     0.02811     0.07994
  largest force 41.6 meV/Å
point 4
DAV:   6    -0.561104717158E+03    0.18489E-05   -0.57126E-06  2856   0.661E-03
   1 F= -.56110472E+03 E0= -.56110472E+03  d E =-.843231E-15
  in kB     -17.97404    -6.25129    -3.02291     0.00114     0.01086     0.24923
  largest force 5.6 meV/Å
point 5
DAV:  14    -0.561104699201E+03    0.44110E-08   -0.26214E-10  1502   0.573E-05
   1 F= -.56110470E+03 E0= -.56110470E+03  d E =-.451990E-15
  in kB     -17.91868    -6.19567    -2.86469    -0.00090     0.00726     0.31612
  largest force 3.3 meV/Å
point 6
DAV:  14    -0.561104729488E+03   -0.63301E-09   -0.83947E-11  1484   0.336E-05
   1 F= -.56110473E+03 E0= -.56110473E+03  d E =-.706027E-15
  in kB     -17.90782    -6.20344    -2.87107     0.00035     0.00603     0.28317
  largest force 0.9 meV/Å
point 7
DAV:  14    -0.561104729487E+03   -0.67303E-10    0.32982E-12  1466   0.514E-06
   1 F= -.56110473E+03 E0= -.56110473E+03  d E =-.707369E-15
  in kB     -17.90783    -6.20343    -2.87107     0.00035     0.00603     0.28317
  largest force 0.9 meV/Å
```

The last point's cell, positions and forces are:

```
  volume of cell :      582.52
      direct lattice vectors                 reciprocal lattice vectors
    -6.447218000  0.000004800 -0.000000800    -0.155105592  0.090445560 -0.000014328
    -3.223728300 -5.528389500  0.000056400    -0.000000132 -0.180884637 -0.020477047
    -1.080366600 -1.850137600 16.343255200    -0.000000008  0.000000629  0.061187392

 POSITION                                       TOTAL-FORCE (eV/Angst)
 -----------------------------------------------------------------------------------
     -5.37583     -3.68848      9.61654        -0.000085     -0.000057     -0.000300
     -7.59287     -3.48463      8.76928        -0.000134     -0.000176     -0.000113
     -7.57368     -3.76111      4.27099        -0.000036     -0.000006     -0.000141
     -8.59898     -5.53388      6.13106         0.000060      0.000006     -0.000280
     -6.33719     -5.53256      5.47902        -0.000207      0.000238     -0.000206
     -6.67032     -5.48590      7.57710         0.000171     -0.000234      0.000044
     -6.41684     -5.61202     12.07225        -0.000117      0.000025      0.000151
     -8.59534     -5.53405      3.34766        -0.000087      0.000003      0.000095
     -7.47264     -3.78246     10.86463         0.000138      0.000218      0.000167
     -5.38026     -3.68926     12.72936         0.000091     -0.000028      0.000041
     -2.15329     -1.84780     10.21225        -0.000060     -0.000006      0.000280
     -4.08195     -1.89579      8.76621        -0.000171      0.000234     -0.000044
     -4.33543     -1.76966      4.27106         0.000117     -0.000025     -0.000151
     -5.37644     -3.69321      6.72677         0.000085      0.000057      0.000300
     -3.27963     -3.59923      5.47868        -0.000138     -0.000218     -0.000167
     -3.15940     -3.89705      7.57403         0.000134      0.000176      0.000113
     -3.17859     -3.62058     12.07232         0.000036      0.000006      0.000141
     -5.37201     -3.69242      3.61395        -0.000091      0.000028     -0.000041
     -4.41509     -1.84912     10.86429         0.000207     -0.000238      0.000206
     -2.15693     -1.84763     12.99565         0.000087     -0.000003     -0.000095
     -8.59929     -5.53458      9.54762        -0.000057      0.000023      0.000913
     -4.45446     -5.69198      8.76691         0.000322     -0.000122     -0.000051
     -4.20583     -5.54188      4.27060        -0.000225      0.000044     -0.000155
     -2.15298     -1.84711      6.79569         0.000057     -0.000023     -0.000913
     -6.49960     -1.94250      5.47897         0.000189     -0.000017     -0.000177
     -6.29781     -1.68971      7.57640        -0.000322      0.000122      0.000051
     -6.54644     -1.83980     12.07271         0.000225     -0.000044      0.000155
     -2.14820     -1.84701      3.59584        -0.000068     -0.000029      0.000082
     -4.25267     -5.43919     10.86434        -0.000189      0.000017      0.000177
     -8.60407     -5.53467     12.74747         0.000068      0.000029     -0.000082
     -7.50772     -3.65835      1.49223        -0.000064      0.000028     -0.000246
     -6.46556     -5.49855     14.85094         0.000095      0.000078      0.000239
     -4.28671     -1.88313      1.49237        -0.000095     -0.000078     -0.000239
     -3.24456     -3.72334     14.85108         0.000064     -0.000028      0.000246
     -4.34293     -5.53238      1.49154        -0.000135      0.000021     -0.000279
     -6.40934     -1.84931     14.85178         0.000135     -0.000021      0.000279
     -6.44603     -5.55220      9.82298        -0.000257     -0.000243     -0.000387
     -6.46754     -5.53524      3.26218        -0.000315      0.000208      0.000128
     -7.53241     -3.67992     13.07993         0.000146      0.000263     -0.000205
     -7.53141     -3.70895      6.51923        -0.000258     -0.000007      0.000338
     -3.22086     -3.67273      9.82408         0.000258      0.000007     -0.000338
     -3.21987     -3.70177      3.26338        -0.000146     -0.000263      0.000205
     -4.28473     -1.84644     13.08114         0.000315     -0.000208     -0.000128
     -4.30624     -1.82949      6.52033         0.000257      0.000243      0.000387
     -6.48153     -1.84602      9.82827        -0.000247      0.000226     -0.000166
     -6.44555     -1.83657      3.26309         0.000268      0.000003      0.000210
     -4.30672     -5.54511     13.08022        -0.000268     -0.000003     -0.000210
     -4.27074     -5.53566      6.51504         0.000247     -0.000226      0.000166
 -----------------------------------------------------------------------------------
    total drift:                               -0.000009     -0.000008      0.000008
```

Strain 1 reversed is ε₁ = −1%.

```
point 1
DAV:  13    -0.561097208862E+03    0.79100E-06   -0.48831E-07  1592   0.224E-03
   1 F= -.56109721E+03 E0= -.56109721E+03  d E =-.174804E-23
  in kB      17.16362     2.33105     1.06292     0.00264    -0.00081    -0.69687
  largest force 64.3 meV/Å
point 2
DAV:   6    -0.561100096033E+03    0.18705E-05   -0.12725E-05  2952   0.927E-03
   1 F= -.56110010E+03 E0= -.56110010E+03  d E =-.123764E-19
  in kB      15.21640     2.44233    -1.02136     0.00047    -0.01536    -0.25031
  largest force 24.4 meV/Å
point 3
DAV:   6    -0.561098904560E+03    0.88997E-06   -0.55962E-06  2656   0.669E-03
   1 F= -.56109890E+03 E0= -.56109890E+03  d E =-.121897E-17
  in kB      15.01720     2.98128    -1.33166    -0.00254     0.00921    -0.04193
  largest force 36.1 meV/Å
point 4
DAV:   6    -0.561100552752E+03   -0.88727E-07   -0.45202E-06  2584   0.630E-03
   1 F= -.56110055E+03 E0= -.56110055E+03  d E =-.318629E-19
  in kB      15.52994     2.77612    -0.58214     0.00194    -0.00518    -0.24502
  largest force 4.3 meV/Å
point 5
DAV:  14    -0.561100556495E+03   -0.28631E-08   -0.18125E-10  1520   0.522E-05
   1 F= -.56110056E+03 E0= -.56110056E+03  d E =-.382240E-19
  in kB      15.47077     2.72841    -0.69752     0.00073     0.00197    -0.32303
  largest force 2.2 meV/Å
point 6
DAV:  14    -0.561100556494E+03   -0.10368E-09    0.44703E-12  1484   0.526E-06
   1 F= -.56110056E+03 E0= -.56110056E+03  d E =-.385838E-19
  in kB      15.47075     2.72843    -0.69753     0.00073     0.00197    -0.32302
  largest force 2.2 meV/Å
```

The last point's cell, positions and forces are:

```
  volume of cell :      570.98
      direct lattice vectors                 reciprocal lattice vectors
    -6.319550400  0.000004800 -0.000000800    -0.158239036  0.090445559 -0.000014328
    -3.159892100 -5.528389500  0.000056400    -0.000000135 -0.180884637 -0.020477047
    -1.058973200 -1.850137600 16.343255200    -0.000000008  0.000000629  0.061187392

 POSITION                                       TOTAL-FORCE (eV/Angst)
 -----------------------------------------------------------------------------------
     -5.27070     -3.69272      9.61098         0.000128      0.000084      0.000567
     -7.43506     -3.48991      8.76738        -0.000071      0.000673      0.000092
     -7.42644     -3.76210      4.26680        -0.000013     -0.000191      0.000262
     -8.42950     -5.53369      6.11848         0.000062     -0.000043      0.000101
     -6.22025     -5.53486      5.47475         0.000091     -0.000397      0.000435
     -6.52149     -5.48755      7.57324        -0.000806      0.000457     -0.000040
     -6.28281     -5.61235     12.07637        -0.000567     -0.000214     -0.000141
     -8.43564     -5.53332      3.34922         0.000572      0.000034     -0.000138
     -7.31842     -3.78577     10.86839        -0.000384     -0.000421     -0.000391
     -5.26374     -3.69236     12.72592        -0.000062      0.000048     -0.000521
     -2.10985     -1.84800     10.22483        -0.000062      0.000043     -0.000101
     -4.01787     -1.89413      8.77007         0.000806     -0.000457      0.000040
     -4.25654     -1.76934      4.26694         0.000567      0.000214      0.000141
     -5.26865     -3.68896      6.73233        -0.000128     -0.000084     -0.000567
     -3.22093     -3.59592      5.47492         0.000384      0.000421      0.000391
     -3.10429     -3.89178      7.57593         0.000071     -0.000673     -0.000092
     -3.11292     -3.61958     12.07651         0.000013      0.000191     -0.000262
     -5.27562     -3.68933      3.61739         0.000062     -0.000048      0.000521
     -4.31911     -1.84682     10.86856        -0.000091      0.000397     -0.000435
     -2.10372     -1.84836     12.99409        -0.000572     -0.000034      0.000138
     -8.43085     -5.53238      9.53013        -0.000192     -0.000012     -0.002200
     -4.35335     -5.68922      8.76909        -0.000980     -0.000140      0.000090
     -4.13910     -5.53932      4.26568         0.000612     -0.000065      0.000383
     -2.10850     -1.84931      6.81318         0.000192      0.000012      0.002200
     -6.38312     -1.94150      5.47495        -0.000942     -0.000146      0.000384
     -6.18601     -1.69247      7.57422         0.000980      0.000140     -0.000090
     -6.40026     -1.84237     12.07763        -0.000612      0.000065     -0.000383
     -2.11600     -1.84910      3.60340         0.000099      0.000008     -0.000272
     -4.15624     -5.44018     10.86836         0.000942      0.000146     -0.000384
     -8.42335     -5.53259     12.73991        -0.000099     -0.000008      0.000272
     -7.35506     -3.66029      1.47854         0.000298     -0.000199      0.000282
     -6.34213     -5.50231     14.86457        -0.000372     -0.000401     -0.000183
     -4.19722     -1.87938      1.47874         0.000372      0.000401      0.000183
     -3.18430     -3.72140     14.86477        -0.000298      0.000199     -0.000282
     -4.25087     -5.53255      1.47329         0.000604     -0.000017      0.000345
     -6.28848     -1.84913     14.87002        -0.000604      0.000017     -0.000345
     -6.31015     -5.55278      9.82795         0.001122      0.000353      0.001093
     -6.33348     -5.53430      3.25812         0.000706     -0.000586     -0.000293
     -7.38230     -3.68044     13.08626        -0.000339     -0.000766      0.000281
     -7.39344     -3.70801      6.51624         0.000106     -0.000148     -0.000977
     -3.14592     -3.67367      9.82707        -0.000106      0.000148      0.000977
     -3.15706     -3.70125      3.25705         0.000339      0.000766     -0.000281
     -4.20587     -1.84739     13.08519        -0.000706      0.000586      0.000293
     -4.22920     -1.82891      6.51536        -0.001122     -0.000353     -0.001093
     -6.33526     -1.84626      9.82271         0.001009     -0.000816     -0.000589
     -6.31849     -1.83631      3.25731        -0.000619     -0.000236     -0.000400
     -4.22087     -5.54538     13.08600         0.000619      0.000236      0.000400
     -4.20409     -5.53543      6.52060        -0.001009      0.000816      0.000589
 -----------------------------------------------------------------------------------
    total drift:                                0.000004     -0.000008      0.000009
```

Strain 2 is ε₂ = 1%.

```
point 1
DAV:  10    -0.561101840081E+03    0.19216E-05   -0.49842E-07  1704   0.231E-03
   1 F= -.56110184E+03 E0= -.56110184E+03  d E =-.643693E-15
  in kB      -5.99273   -19.67692    -4.71392     0.00190     0.00086    -0.63120
  largest force 47.4 meV/Å
point 2
DAV:   6    -0.561104428329E+03   -0.36414E-06   -0.82909E-06  2960   0.782E-03
   1 F= -.56110443E+03 E0= -.56110443E+03  d E =-.119420E-14
  in kB      -5.93337   -17.79786    -2.82038    -0.00149    -0.00742    -0.21379
  largest force 23.6 meV/Å
point 3
DAV:   6    -0.561103177294E+03   -0.84889E-06   -0.52893E-06  2608   0.689E-03
   1 F= -.56110318E+03 E0= -.56110318E+03  d E =-.287951E-14
  in kB      -6.28721   -17.51100    -2.22400     0.00290    -0.00745    -0.07095
  largest force 39.4 meV/Å
point 4
DAV:   6    -0.561104849935E+03    0.17094E-05   -0.53086E-06  2760   0.631E-03
   1 F= -.56110485E+03 E0= -.56110485E+03  d E =-.350326E-13
  in kB      -6.17786   -18.03918    -3.01680    -0.00030    -0.00093    -0.23072
  largest force 5.3 meV/Å
point 5
DAV:  14    -0.561104839200E+03    0.49877E-08   -0.20118E-10  1520   0.529E-05
   1 F= -.56110484E+03 E0= -.56110484E+03  d E =-.295952E-13
  in kB      -6.12834   -17.98450    -2.87875     0.00102     0.00416    -0.29175
  largest force 2.9 meV/Å
point 6
DAV:  14    -0.561104862184E+03    0.52023E-09   -0.71876E-11  1502   0.299E-05
   1 F= -.56110486E+03 E0= -.56110486E+03  d E =-.464844E-13
  in kB      -6.13380   -17.97788    -2.88524     0.00007     0.00306    -0.26167
  largest force 0.8 meV/Å
point 7
DAV:  14    -0.561104862185E+03   -0.48203E-09    0.18963E-12  1430   0.560E-06
   1 F= -.56110486E+03 E0= -.56110486E+03  d E =-.466767E-13
  in kB      -6.13380   -17.97789    -2.88524     0.00007     0.00306    -0.26167
  largest force 0.8 meV/Å
```

The last point's cell, positions and forces are:

```
  volume of cell :      582.52
      direct lattice vectors                 reciprocal lattice vectors
    -6.383384200  0.000004800 -0.000000800    -0.156656648  0.089550060 -0.000014328
    -3.191810200 -5.583673400  0.000056400    -0.000000132 -0.179093701 -0.020477048
    -1.069669900 -1.868639000 16.343255200    -0.000000008  0.000000622  0.061187392

 POSITION                                       TOTAL-FORCE (eV/Angst)
 -----------------------------------------------------------------------------------
     -5.32334     -3.72982      9.61640         0.000072      0.000033     -0.000283
     -7.51414     -3.51294      8.76583        -0.000207     -0.000237     -0.000011
     -7.50443     -3.80214      4.27120         0.000034      0.000133     -0.000134
     -8.51519     -5.58908      6.13096        -0.000038     -0.000016     -0.000255
     -6.28333     -5.58677      5.47881        -0.000042      0.000192     -0.000153
     -6.59754     -5.53975      7.57458        -0.000021     -0.000227      0.000081
     -6.34716     -5.67312     12.07203        -0.000021      0.000090      0.000125
     -8.51902     -5.58863      3.34742         0.000073     -0.000008      0.000068
     -7.39109     -3.82140     10.86438         0.000095      0.000209      0.000169
     -5.31883     -3.72938     12.72928        -0.000071      0.000033      0.000035
     -2.13062     -1.86643     10.21235         0.000038      0.000016      0.000255
     -4.04828     -1.91576      8.76873         0.000021      0.000227     -0.000081
     -4.29865     -1.78238      4.27128         0.000021     -0.000090     -0.000125
     -5.32248     -3.72568      6.72691        -0.000072     -0.000033      0.000283
     -3.25472     -3.63411      5.47893        -0.000095     -0.000209     -0.000169
     -3.13167     -3.94257      7.57748         0.000207      0.000237      0.000011
     -3.14138     -3.65336     12.07211        -0.000034     -0.000133      0.000134
     -5.32698     -3.72613      3.61403         0.000071     -0.000033     -0.000035
     -4.36248     -1.86873     10.86451         0.000042     -0.000192      0.000153
     -2.12679     -1.86687     12.99589        -0.000073      0.000008     -0.000068
     -8.51545     -5.58764      9.54776         0.000048     -0.000046      0.000809
     -4.40553     -5.75532      8.76778         0.000199     -0.000009     -0.000074
     -4.17710     -5.59695      4.27008         0.000033     -0.000062     -0.000138
     -2.13037     -1.86786      6.79555        -0.000048      0.000046     -0.000809
     -6.44332     -1.96212      5.47886         0.000274      0.000031     -0.000155
     -6.24028     -1.70018      7.57553        -0.000199      0.000009      0.000074
     -6.46871     -1.85855     12.07323        -0.000033      0.000062      0.000138
     -2.13547     -1.86772      3.59590         0.000057      0.000027      0.000053
     -4.20249     -5.49339     10.86445        -0.000274     -0.000031      0.000155
     -8.51034     -5.58778     12.74741        -0.000057     -0.000027     -0.000053
     -7.42651     -3.69509      1.49372         0.000117      0.000028     -0.000244
     -6.40808     -5.55504     14.84940        -0.000074      0.000044      0.000257
     -4.23774     -1.90046      1.49391         0.000074     -0.000044     -0.000257
     -3.21930     -3.76041     14.84959        -0.000117     -0.000028      0.000244
     -4.29510     -5.58735      1.48835         0.000021      0.000015     -0.000206
     -6.35071     -1.86815     14.85496        -0.000021     -0.000015      0.000206
     -6.37123     -5.61043      9.82729        -0.000082     -0.000234     -0.000188
     -6.39817     -5.58995      3.26353        -0.000108      0.000224      0.000211
     -7.45982     -3.71526     13.08097         0.000028      0.000291     -0.000146
     -7.46906     -3.74831      6.51696        -0.000302      0.000031      0.000219
     -3.17675     -3.70720      9.82635         0.000302     -0.000031     -0.000219
     -3.18599     -3.74024      3.26234        -0.000028     -0.000291      0.000146
     -4.24764     -1.86556     13.07978         0.000108     -0.000224     -0.000211
     -4.27458     -1.84507      6.51602         0.000082      0.000234      0.000188
     -6.40154     -1.86583      9.82173        -0.000094      0.000268     -0.000418
     -6.37984     -1.85241      3.26267         0.000316      0.000083      0.000151
     -4.26597     -5.60310     13.08064        -0.000316     -0.000083     -0.000151
     -4.24428     -5.58967      6.52158         0.000094     -0.000268      0.000418
 -----------------------------------------------------------------------------------
    total drift:                               -0.000006     -0.000016      0.000011
```

Strain 2 reversed is ε₂ = −1%.

```
point 1
DAV:  13    -0.561097469314E+03    0.10162E-05   -0.55267E-07  1592   0.242E-03
   1 F= -.56109747E+03 E0= -.56109747E+03  d E =-.356186E-24
  in kB       2.41612    17.07341     1.05929     0.00611     0.00986     0.69526
  largest force 52.2 meV/Å
point 2
DAV:   6    -0.561100393973E+03    0.19971E-05   -0.12615E-05  3000   0.919E-03
   1 F= -.56110039E+03 E0= -.56110039E+03  d E =-.126449E-21
  in kB       2.51894    15.16550    -1.03255     0.00275     0.03622     0.26767
  largest force 22.6 meV/Å
point 3
DAV:   6    -0.561099399174E+03    0.57777E-06   -0.40171E-06  2328   0.587E-03
   1 F= -.56109940E+03 E0= -.56109940E+03  d E =-.453194E-20
  in kB       3.03491    15.03305    -1.22443     0.01535     0.02114     0.08815
  largest force 33.0 meV/Å
point 4
DAV:   6    -0.561100787251E+03   -0.19887E-06   -0.40522E-06  2448   0.586E-03
   1 F= -.56110079E+03 E0= -.56110079E+03  d E =-.183919E-21
  in kB       2.83590    15.47267    -0.57572     0.00556     0.02689     0.27117
  largest force 3.8 meV/Å
point 5
DAV:  14    -0.561100789647E+03   -0.23429E-08   -0.15018E-10  1502   0.473E-05
   1 F= -.56110079E+03 E0= -.56110079E+03  d E =-.306041E-21
  in kB       2.79273    15.41453    -0.69032     0.00593     0.01650     0.33405
  largest force 2.0 meV/Å
point 6
DAV:  14    -0.561100789646E+03    0.29286E-09   -0.49337E-12  1466   0.410E-06
   1 F= -.56110079E+03 E0= -.56110079E+03  d E =-.308110E-21
  in kB       2.79274    15.41451    -0.69033     0.00593     0.01650     0.33404
  largest force 2.0 meV/Å
```

The last point's cell, positions and forces are:

```
  volume of cell :      570.98
      direct lattice vectors                 reciprocal lattice vectors
    -6.383384200  0.000004800 -0.000000800    -0.156656646  0.091359151 -0.000014328
    -3.191810200 -5.473105600  0.000056400    -0.000000135 -0.182711754 -0.020477047
    -1.069669900 -1.831636200 16.343255200    -0.000000008  0.000000635  0.061187392

 POSITION                                       TOTAL-FORCE (eV/Angst)
 -----------------------------------------------------------------------------------
     -5.32190     -3.65188      9.61107        -0.000117     -0.000049      0.000568
     -7.51463     -3.46029      8.77050         0.000278      0.000901      0.000040
     -7.49442     -3.72156      4.26657        -0.000503     -0.000265      0.000259
     -8.51450     -5.47852      6.11859        -0.000084      0.000048      0.000120
     -6.27307     -5.48030      5.47508         0.000406     -0.000630      0.000326
     -6.59162     -5.43338      7.57567        -0.000470      0.000485     -0.000154
     -6.35387     -5.55199     12.07673         0.000510     -0.000410     -0.000370
     -8.50859     -5.47856      3.34973        -0.000574     -0.000020     -0.000263
     -7.40209     -3.74726     10.86857        -0.000320     -0.000549     -0.000384
     -5.32866     -3.65261     12.72604         0.000041     -0.000040     -0.000514
     -2.13131     -1.82935     10.22472         0.000084     -0.000048     -0.000120
     -4.05420     -1.87449      8.76764         0.000470     -0.000485      0.000154
     -4.29194     -1.75588      4.26658        -0.000510      0.000410      0.000370
     -5.32391     -3.65598      6.73224         0.000117      0.000049     -0.000568
     -3.24372     -3.56061      5.47474         0.000320      0.000549      0.000384
     -3.13118     -3.84758      7.57281        -0.000278     -0.000901     -0.000040
     -3.15139     -3.58631     12.07674         0.000503      0.000265     -0.000259
     -5.31715     -3.65526      3.61727        -0.000041      0.000040      0.000514
     -4.37275     -1.82756     10.86823        -0.000406      0.000630     -0.000326
     -2.13723     -1.82931     12.99358         0.000574      0.000020      0.000263
     -8.51347     -5.47926      9.52991         0.000133      0.000070     -0.001957
     -4.40269     -5.62704      8.76840        -0.000517     -0.000480      0.000068
     -4.16802     -5.48426      4.26630        -0.000083     -0.000106      0.000177
     -2.13234     -1.82861      6.81340        -0.000133     -0.000070      0.001957
     -6.43768     -1.92236      5.47491        -0.000284      0.000121      0.000418
     -6.24313     -1.68083      7.57491         0.000517      0.000480     -0.000068
     -6.47779     -1.82361     12.07701         0.000083      0.000106     -0.000177
     -2.12528     -1.82859      3.60309        -0.000082     -0.000031     -0.000157
     -4.20813     -5.38551     10.86840         0.000284     -0.000121     -0.000418
     -8.52053     -5.47928     12.74022         0.000082      0.000031      0.000157
     -7.43411     -3.62347      1.47714        -0.000459     -0.000088      0.000371
     -6.40165     -5.44610     14.86611         0.000340     -0.000175     -0.000429
     -4.24416     -1.86177      1.47720        -0.000340      0.000175      0.000429
     -3.21170     -3.68440     14.86617         0.000459      0.000088     -0.000371
     -4.29656     -5.47748      1.47630        -0.000104     -0.000008      0.000269
     -6.34925     -1.83039     14.86701         0.000104      0.000008     -0.000269
     -6.38410     -5.49494      9.82390        -0.000090      0.000618     -0.000154
     -6.39964     -5.47948      3.25682         0.000503     -0.000453     -0.000406
     -7.45768     -3.64504     13.08535        -0.000068     -0.000709      0.000245
     -7.45683     -3.66895      6.51839         0.001226     -0.000103     -0.000045
     -3.18899     -3.63892      9.82492        -0.001226      0.000103      0.000045
     -3.18813     -3.66283      3.25796         0.000068      0.000709     -0.000245
     -4.24618     -1.82838     13.08649        -0.000503      0.000453      0.000406
     -4.26171     -1.81293      6.51941         0.000090     -0.000618      0.000154
     -6.41372     -1.82669      9.82883        -0.000708     -0.000508      0.001515
     -6.38135     -1.82015      3.25773        -0.000885     -0.000175     -0.000200
     -4.26446     -5.48771     13.08558         0.000885      0.000175      0.000200
     -4.23209     -5.48117      6.51448         0.000708      0.000508     -0.001515
 -----------------------------------------------------------------------------------
    total drift:                                0.000001     -0.000002      0.000010
```

Strain 3 is ε₃ = 1%.

```
point 1
DAV:  10    -0.561106216225E+03    0.18099E-05   -0.47280E-07  1672   0.219E-03
   1 F= -.56110622E+03 E0= -.56110622E+03  d E =-.913191E-23
  in kB      -4.72703    -4.73227   -17.47646     0.00387     0.00067     0.00338
  largest force 130.8 meV/Å
point 2
DAV:   8    -0.561122976609E+03    0.11468E-05   -0.22464E-05  3184   0.110E-02
   1 F= -.56112298E+03 E0= -.56112298E+03  d E =-.142938E-12
  in kB      -2.77945    -2.80204    -7.19595     0.00900    -0.00748    -0.01068
  largest force 30.5 meV/Å
point 3
DAV:   8    -0.561121294910E+03   -0.12527E-05   -0.10703E-05  2168   0.789E-03
   1 F= -.56112129E+03 E0= -.56112129E+03  d E =-.170945E-17
  in kB      -2.67197    -2.68347    -6.01623    -0.01099    -0.01451    -0.00903
  largest force 38.1 meV/Å
point 4
DAV:   8    -0.561123895467E+03   -0.51714E-07   -0.57547E-06  2040   0.573E-03
   1 F= -.56112390E+03 E0= -.56112390E+03  d E =-.975099E-14
  in kB      -2.67015    -2.69071    -6.99157     0.00119    -0.00753    -0.00701
  largest force 8.2 meV/Å
point 5
DAV:  14    -0.561124072780E+03   -0.56225E-08   -0.58121E-10  1520   0.890E-05
   1 F= -.56112407E+03 E0= -.56112407E+03  d E =-.985389E-15
  in kB      -2.77177    -2.79423    -7.18019     0.00036    -0.00518    -0.00755
  largest force 5.8 meV/Å
point 6
DAV:  14    -0.561124104013E+03   -0.10914E-10   -0.15902E-11  1502   0.183E-05
   1 F= -.56112410E+03 E0= -.56112410E+03  d E =-.563665E-15
  in kB      -2.72626    -2.74444    -7.11369    -0.00024    -0.00804    -0.00665
  largest force 1.5 meV/Å
point 7
DAV:  14    -0.561124104013E+03   -0.10186E-09   -0.21110E-13  1430   0.460E-06
   1 F= -.56112410E+03 E0= -.56112410E+03  d E =-.564716E-15
  in kB      -2.72628    -2.74445    -7.11369    -0.00024    -0.00804    -0.00665
  largest force 1.5 meV/Å
```

The last point's cell, positions and forces are:

```
  volume of cell :      582.52
      direct lattice vectors                 reciprocal lattice vectors
    -6.383384200  0.000004800 -0.000000800    -0.156656647  0.090445560 -0.000014186
    -3.191810200 -5.528389500  0.000057000    -0.000000133 -0.180884637 -0.020274304
    -1.069669900 -1.850137600 16.506687800    -0.000000008  0.000000629  0.060581576

 POSITION                                       TOTAL-FORCE (eV/Angst)
 -----------------------------------------------------------------------------------
     -5.32274     -3.69073      9.70010        -0.000001      0.000030      0.000516
     -7.51424     -3.48674      8.85079        -0.000207      0.000277     -0.000006
     -7.50036     -3.76150      4.34032         0.000469     -0.000263     -0.000314
     -8.51475     -5.53383      6.20254         0.000005     -0.000031     -0.000529
     -6.27832     -5.53325      5.55042         0.000032      0.000228     -0.000264
     -6.59526     -5.48661      7.65596        -0.000336     -0.000078     -0.000016
     -6.35037     -5.61229     12.16632         0.000523      0.000248      0.000312
     -8.51472     -5.53377      3.41635        -0.000039      0.000025      0.001500
     -7.39553     -3.78416     10.95634         0.000216      0.000103      0.000266
     -5.32281     -3.69074     12.82485         0.000011      0.000000      0.000556
     -2.13106     -1.84786     10.30421        -0.000005      0.000031      0.000529
     -4.05055     -1.89507      8.85079         0.000336      0.000078      0.000016
     -4.29545     -1.76939      4.34042        -0.000523     -0.000248     -0.000312
     -5.32307     -3.69096      6.80664         0.000001     -0.000030     -0.000516
     -3.25029     -3.59753      5.55040        -0.000216     -0.000103     -0.000266
     -3.13158     -3.89494      7.65596         0.000207     -0.000277      0.000006
     -3.14546     -3.62018     12.16642        -0.000469      0.000263      0.000314
     -5.32300     -3.69094      3.68190        -0.000011     -0.000000     -0.000556
     -4.36749     -1.84843     10.95632        -0.000032     -0.000228      0.000264
     -2.13109     -1.84791     13.09039         0.000039     -0.000025     -0.001500
     -8.51457     -5.53342      9.62809        -0.000046      0.000058     -0.001292
     -4.40420     -5.69105      8.85058        -0.000133     -0.000304     -0.000002
     -4.17300     -5.54119      4.33978         0.000013      0.000590     -0.000310
     -2.13124     -1.84827      6.87866         0.000046     -0.000058      0.001292
     -6.44075     -1.94260      5.55052         0.000210     -0.000155     -0.000225
     -6.24161     -1.69064      7.65616         0.000133      0.000304      0.000002
     -6.47281     -1.84049     12.16697        -0.000013     -0.000590      0.000310
     -2.13131     -1.84823      3.66442         0.000018      0.000007     -0.000252
     -4.20507     -5.43908     10.95622        -0.000210      0.000155      0.000225
     -8.51450     -5.53346     12.84232        -0.000018     -0.000007      0.000252
     -7.43103     -3.65974      1.54813        -0.000082     -0.000210      0.000121
     -6.40394     -5.50056     14.95853         0.000176     -0.000222     -0.000121
     -4.24187     -1.88112      1.54822        -0.000176      0.000222      0.000121
     -3.21479     -3.72195     14.95862         0.000082      0.000210     -0.000121
     -4.29617     -5.53252      1.54596         0.000274      0.000028      0.000238
     -6.34965     -1.84917     14.96079        -0.000274     -0.000028     -0.000238
     -6.37760     -5.55258      9.91183        -0.000267      0.000577     -0.000635
     -6.39947     -5.53487      3.32781        -0.000360     -0.000174      0.000348
     -7.45788     -3.68030     13.17891        -0.000258      0.000266     -0.000369
     -7.46292     -3.70863      6.59480         0.000377      0.000404      0.000735
     -3.18289     -3.67306      9.91194        -0.000377     -0.000404     -0.000735
     -3.18794     -3.70138      3.32783         0.000258     -0.000266      0.000369
     -4.24634     -1.84681     13.17894         0.000360      0.000174     -0.000348
     -4.26821     -1.82911      6.59492         0.000267     -0.000577      0.000635
     -6.40774     -1.84622      9.91173         0.000498     -0.000123     -0.000640
     -6.38148     -1.83676      3.32791         0.000059      0.000412      0.000267
     -4.26433     -5.54493     13.17884        -0.000059     -0.000412     -0.000267
     -4.23808     -5.53547      6.59501        -0.000498      0.000123      0.000640
 -----------------------------------------------------------------------------------
    total drift:                                0.000016      0.000020     -0.000006
```

Strain 3 reversed is ε₃ = −1%.

```
point 1
DAV:  13    -0.561100955665E+03    0.16425E-05   -0.61518E-07  1616   0.268E-03
   1 F= -.56110096E+03 E0= -.56110096E+03  d E =-.300430E-15
  in kB       0.92283     0.91525    14.87753     0.00099     0.00503     0.00650
  largest force 137.0 meV/Å
point 2
DAV:   9    -0.561118127599E+03   -0.49844E-06   -0.22166E-06  1856   0.548E-03
   1 F= -.56111813E+03 E0= -.56111813E+03  d E =-.107673E-20
  in kB      -0.65767    -0.65275     5.00674     0.00497     0.02525     0.01700
  largest force 8.3 meV/Å
point 3
DAV:   6    -0.561118126025E+03   -0.42156E-06   -0.12670E-06  1688   0.361E-03
   1 F= -.56111813E+03 E0= -.56111813E+03  d E =-.174748E-20
  in kB      -0.46369    -0.45256     5.53941     0.00738     0.03703     0.02197
  largest force 11.1 meV/Å
point 4
DAV:   6    -0.561118231255E+03   -0.32696E-06   -0.84290E-07  1640   0.294E-03
   1 F= -.56111823E+03 E0= -.56111823E+03  d E =-.480033E-21
  in kB      -0.48962    -0.47708     5.82770     0.00730     0.04406     0.02338
  largest force 4.9 meV/Å
point 5
DAV:  14    -0.561118277566E+03   -0.13357E-07   -0.44240E-10  1502   0.955E-05
   1 F= -.56111828E+03 E0= -.56111828E+03  d E =-.953287E-21
  in kB      -0.56030    -0.55150     5.48153     0.00611     0.03717     0.02093
  largest force 1.4 meV/Å
point 6
DAV:  14    -0.561118277553E+03   -0.19099E-09    0.33068E-12  1454   0.380E-06
   1 F= -.56111828E+03 E0= -.56111828E+03  d E =-.967500E-21
  in kB      -0.56020    -0.55141     5.48152     0.00611     0.03717     0.02093
  largest force 1.4 meV/Å
```

The last point's cell, positions and forces are:

```
  volume of cell :      570.98
      direct lattice vectors                 reciprocal lattice vectors
    -6.383384200  0.000004800 -0.000000800    -0.156656647  0.090445560 -0.000014473
    -3.191810200 -5.528389500  0.000055800    -0.000000133 -0.180884637 -0.020683886
    -1.069669900 -1.850137600 16.179822600    -0.000000008  0.000000628  0.061805446

 POSITION                                       TOTAL-FORCE (eV/Angst)
 -----------------------------------------------------------------------------------
     -5.32288     -3.69090      9.52490        -0.000039      0.000010      0.001111
     -7.51406     -3.48820      8.68571         0.000259     -0.000207      0.000673
     -7.49937     -3.76141      4.20176        -0.000273     -0.000119      0.000144
     -8.51461     -5.53367      6.05027        -0.000020      0.000027      0.001410
     -6.27870     -5.53422      5.40745        -0.000089      0.000444      0.000902
     -6.59388     -5.48697      7.49419         0.000351      0.000099     -0.000701
     -6.35004     -5.61239     11.97802        -0.000003     -0.000324     -0.000150
     -8.51434     -5.53328      3.28586         0.000016      0.000009     -0.000107
     -7.39711     -3.78439     10.77244         0.000375      0.000277     -0.000910
     -5.32312     -3.69135     12.62428        -0.000001     -0.000033     -0.000264
     -2.13120     -1.84802     10.12961         0.000020     -0.000027     -0.001410
     -4.05193     -1.89472      8.68568        -0.000351     -0.000099      0.000701
     -4.29577     -1.76929      4.20185         0.000003      0.000324      0.000150
     -5.32294     -3.69079      6.65497         0.000039     -0.000010     -0.001111
     -3.24870     -3.59729      5.40744        -0.000375     -0.000277      0.000910
     -3.13175     -3.89349      7.49417        -0.000259      0.000207     -0.000673
     -3.14644     -3.62027     11.97812         0.000273      0.000119     -0.000144
     -5.32269     -3.69034      3.55560         0.000001      0.000033      0.000264
     -4.36712     -1.84746     10.77242         0.000089     -0.000444     -0.000902
     -2.13147     -1.84840     12.89402        -0.000016     -0.000009      0.000107
     -8.51470     -5.53358      9.44811         0.000008      0.000052     -0.001042
     -4.40318     -5.69017      8.68542         0.000056      0.000343      0.000677
     -4.17295     -5.53995      4.20070         0.000307     -0.000111      0.000132
     -2.13111     -1.84811      6.73177        -0.000008     -0.000052      0.001042
     -6.44140     -1.94104      5.40756         0.000392     -0.000227      0.000844
     -6.24263     -1.69152      7.49446        -0.000056     -0.000343     -0.000677
     -6.47286     -1.84174     11.97918        -0.000307      0.000111     -0.000132
     -2.13096     -1.84782      3.54023        -0.000006      0.000039     -0.000438
     -4.20442     -5.44065     10.77232        -0.000392      0.000227     -0.000844
     -8.51485     -5.53387     12.63965         0.000006     -0.000039      0.000438
     -7.43042     -3.65848      1.42986        -0.000083     -0.000210      0.000902
     -6.40498     -5.50062     14.74987         0.000048     -0.000182     -0.000866
     -4.24084     -1.88107      1.43001        -0.000048      0.000182      0.000866
     -3.21539     -3.72320     14.75002         0.000083      0.000210     -0.000902
     -4.29648     -5.53201      1.42561         0.000169      0.000036      0.000658
     -6.34933     -1.84967     14.75427        -0.000169     -0.000036     -0.000658
     -6.37787     -5.55248      9.73688        -0.000041      0.000128     -0.000275
     -6.39945     -5.53438      3.19824         0.000374     -0.000151     -0.000161
     -7.45845     -3.68031     12.98156         0.000046     -0.000432      0.000184
     -7.46264     -3.70822      6.44289         0.000064      0.000044      0.000378
     -3.18318     -3.67347      9.73699        -0.000064     -0.000044     -0.000378
     -3.18736     -3.70138      3.19832        -0.000046      0.000432     -0.000184
     -4.24636     -1.84730     12.98163        -0.000374      0.000151      0.000161
     -4.26794     -1.82921      6.44300         0.000041     -0.000128      0.000275
     -6.40759     -1.84637      9.73677         0.000185      0.000082     -0.000353
     -6.38091     -1.83574      3.19832        -0.000327     -0.000245     -0.000193
     -4.26490     -5.54594     12.98155         0.000327      0.000245      0.000193
     -4.23823     -5.53531      6.44310        -0.000185     -0.000082      0.000353
 -----------------------------------------------------------------------------------
    total drift:                                0.000004      0.000001     -0.000009
```

Strain 4 is ε₄ = 1.5%.

```
point 1
DAV:  13    -0.561114969589E+03    0.12575E-05   -0.71981E-07  1608   0.275E-03
   1 F= -.56111497E+03 E0= -.56111497E+03  d E =-.431744E-18
  in kB      -2.01964    -1.89979    -1.85950    -0.99044    -6.58625     0.02162
  largest force 82.0 meV/Å
point 2
DAV:   9    -0.561126212773E+03   -0.52975E-06   -0.97333E-06  2224   0.752E-03
   1 F= -.56112621E+03 E0= -.56112621E+03  d E =-.228992E-19
  in kB      -1.83519    -1.81322    -1.65746    -0.33987    -2.37971     0.14447
  largest force 13.3 meV/Å
point 3
DAV:   6    -0.561126481622E+03    0.16885E-06   -0.21018E-06  1888   0.462E-03
   1 F= -.56112648E+03 E0= -.56112648E+03  d E =-.314966E-20
  in kB      -1.76041    -1.77473    -1.41409    -0.39885    -2.27681     0.23138
  largest force 3.7 meV/Å
point 4
DAV:   5    -0.561126494718E+03   -0.66272E-06   -0.50676E-06  2088   0.653E-03
   1 F= -.56112649E+03 E0= -.56112649E+03  d E =-.532374E-19
  in kB      -1.76859    -1.76892    -1.35347    -0.40953    -2.31906     0.25968
  largest force 1.4 meV/Å
point 5
DAV:  14    -0.561126494955E+03    0.10496E-08    0.10791E-12  1520   0.927E-06
   1 F= -.56112649E+03 E0= -.56112649E+03  d E =-.655493E-18
  in kB      -1.77752    -1.78034    -1.35858    -0.40888    -2.31879     0.25851
  largest force 1.3 meV/Å
```

The last point's cell, positions and forces are:

```
  volume of cell :      576.72
      direct lattice vectors                 reciprocal lattice vectors
    -6.383384200  0.000004800 -0.000000800    -0.156656647  0.090450755 -0.000692709
    -3.191810200 -5.528389100 -0.041406500    -0.000000134 -0.180741225 -0.019121488
    -1.069669900 -1.727563200 16.329379200    -0.000000008 -0.000458302  0.061190829

 POSITION                                       TOTAL-FORCE (eV/Angst)
 -----------------------------------------------------------------------------------
     -5.32269     -3.63016      9.58850        -0.000205     -0.000193     -0.000723
     -7.51152     -3.43000      8.74280        -0.000239      0.000292      0.000069
     -7.49600     -3.69465      4.24156        -0.000169      0.000370     -0.000047
     -8.51359     -5.46749      6.08635         0.000218     -0.000047     -0.001026
     -6.27714     -5.47117      5.43623         0.000523     -0.000090      0.000128
     -6.59323     -5.42604      7.53302        -0.000597      0.000026      0.000135
     -6.35174     -5.55615     12.03100        -0.000022     -0.000788     -0.000173
     -8.51149     -5.46440      3.30927         0.000139      0.000136     -0.000321
     -7.39796     -3.72735     10.83753        -0.000251     -0.000414     -0.000080
     -5.32630     -3.63559     12.69960        -0.000061     -0.000105     -0.000458
     -2.13222     -1.79162     10.20160        -0.000218      0.000047      0.001026
     -4.05259     -1.83308      8.75493         0.000597     -0.000026     -0.000135
     -4.29408     -1.70296      4.25695         0.000022      0.000788      0.000173
     -5.32312     -3.62895      6.69945         0.000205      0.000193      0.000723
     -3.24785     -3.53176      5.45042         0.000251      0.000414      0.000080
     -3.13429     -3.82911      7.54515         0.000239     -0.000292     -0.000069
     -3.14981     -3.56446     12.04639         0.000169     -0.000370      0.000047
     -5.31951     -3.62352      3.58835         0.000061      0.000105      0.000458
     -4.36867     -1.78794     10.85172        -0.000523      0.000090     -0.000128
     -2.13432     -1.79471     12.97868        -0.000139     -0.000136      0.000321
     -8.51636     -5.47254      9.49484        -0.000061     -0.000593      0.000447
     -4.40535     -5.63009      8.72487        -0.000328     -0.000688     -0.000127
     -4.17088     -5.47418      4.22733         0.000304      0.000412      0.000077
     -2.12945     -1.78657      6.79310         0.000061      0.000593     -0.000447
     -6.43922     -1.87583      5.46384        -0.000056     -0.000017      0.000120
     -6.24046     -1.62902      7.56308         0.000328      0.000688      0.000127
     -6.47493     -1.78493     12.06062        -0.000304     -0.000412     -0.000077
     -2.12847     -1.78080      3.58690         0.000223      0.000200      0.000527
     -4.20659     -5.38328     10.82411         0.000056      0.000017     -0.000120
     -8.51734     -5.47831     12.70105        -0.000223     -0.000200     -0.000527
     -7.42669     -3.58205      1.45989         0.000282      0.000528      0.000035
     -6.40748     -5.45538     14.81472        -0.000130     -0.000268     -0.000106
     -4.23833     -1.80373      1.47323         0.000130      0.000268      0.000106
     -3.21913     -3.67706     14.82806        -0.000282     -0.000528     -0.000035
     -4.29232     -5.45620      1.44268        -0.000101      0.000224      0.000019
     -6.35349     -1.80291     14.84526         0.000101     -0.000224     -0.000019
     -6.37970     -5.49274      9.78249         0.000059     -0.000177     -0.000100
     -6.39625     -5.46488      3.22007        -0.000127     -0.000286     -0.000484
     -7.46142     -3.62716     13.05426         0.000336      0.000778      0.000290
     -7.46289     -3.64466      6.48994        -0.000613     -0.000725     -0.000852
     -3.18292     -3.61445      9.79801         0.000613      0.000725      0.000852
     -3.18439     -3.63195      3.23369        -0.000336     -0.000778     -0.000290
     -4.24956     -1.79424     13.06788         0.000127      0.000286      0.000484
     -4.26611     -1.76637      6.50546        -0.000059      0.000177      0.000100
     -6.40861     -1.78822      9.81104        -0.000225      0.000282      0.000216
     -6.37831     -1.76682      3.24814        -0.000234     -0.000875     -0.000900
     -4.26751     -5.49229     13.03981         0.000234      0.000875      0.000900
     -4.23721     -5.47089      6.47691         0.000225     -0.000282     -0.000216
 -----------------------------------------------------------------------------------
    total drift:                                0.000004      0.000001      0.000001
```

Strain 4 reversed is ε₄ = −1.5%.

```
point 1
DAV:   8    -0.561115015528E+03    0.19421E-05   -0.66286E-06  2960   0.991E-03
   1 F= -.56111502E+03 E0= -.56111502E+03  d E =-.617823E-17
  in kB      -1.78726    -1.64532    -1.72072     0.99774     6.59681     0.02114
  largest force 82.0 meV/Å
point 2
DAV:   9    -0.561126174713E+03   -0.54673E-06   -0.98729E-06  2224   0.758E-03
   1 F= -.56112617E+03 E0= -.56112617E+03  d E =-.704149E-19
  in kB      -1.83861    -1.73092    -1.47420     0.34650     2.39658     0.18635
  largest force 14.9 meV/Å
point 3
DAV:   6    -0.561126423593E+03    0.36011E-06   -0.27731E-06  1960   0.505E-03
   1 F= -.56112642E+03 E0= -.56112642E+03  d E =-.102449E-18
  in kB      -1.80478    -1.78016    -1.34583     0.40545     2.28213     0.26562
  largest force 4.9 meV/Å
point 4
DAV:   5    -0.561126438868E+03   -0.72039E-06   -0.61155E-06  2232   0.728E-03
   1 F= -.56112644E+03 E0= -.56112644E+03  d E =-.664086E-17
  in kB      -1.77105    -1.73761    -1.32117     0.42055     2.34680     0.29606
  largest force 5.2 meV/Å
point 5
DAV:  14    -0.561126461095E+03    0.34561E-10   -0.39387E-11  1520   0.253E-05
   1 F= -.56112646E+03 E0= -.56112646E+03  d E =-.491265E-15
  in kB      -1.79705    -1.75430    -1.31209     0.41098     2.35324     0.31070
  largest force 1.4 meV/Å
point 6
DAV:  14    -0.561126461095E+03   -0.40382E-09   -0.91935E-12  1448   0.395E-06
   1 F= -.56112646E+03 E0= -.56112646E+03  d E =-.112173E-14
  in kB      -1.79704    -1.75429    -1.31209     0.41098     2.35324     0.31070
  largest force 1.4 meV/Å
```

The last point's cell, positions and forces are:

```
  volume of cell :      576.72
      direct lattice vectors                 reciprocal lattice vectors
    -6.383384200  0.000004800 -0.000000800    -0.156656647  0.090450541  0.000664051
    -3.191810200 -5.528389900  0.041519300    -0.000000133 -0.181048400 -0.021834910
    -1.069669900 -1.972712000 16.357131200    -0.000000007  0.000459560  0.061190838

 POSITION                                       TOTAL-FORCE (eV/Angst)
 -----------------------------------------------------------------------------------
     -5.32516     -3.75146      9.64288         0.000053      0.000246     -0.000336
     -7.51637     -3.54644      8.79436         0.000104     -0.000052      0.000014
     -7.49684     -3.82853      4.29833        -0.000064     -0.000098      0.000043
     -8.51362     -5.59968      6.16770         0.000108     -0.000447      0.000098
     -6.27671     -5.59795      5.51955         0.000054     -0.000402      0.000100
     -6.59370     -5.54684      7.61672         0.000004     -0.000214     -0.000158
     -6.35365     -5.66759     12.11576        -0.000203      0.000120     -0.000158
     -8.51077     -5.60273      3.39259        -0.000342      0.000733     -0.001031
     -7.40013     -3.84248     10.89341        -0.000358      0.000547      0.000006
     -5.32634     -3.74656     12.75466        -0.000114     -0.000034     -0.000280
     -2.13219     -1.90458     10.23097        -0.000108      0.000447     -0.000098
     -4.05211     -1.95742      8.78196        -0.000004      0.000214      0.000158
     -4.29217     -1.83667      4.28291         0.000203     -0.000120      0.000158
     -5.32065     -3.75280      6.75579        -0.000053     -0.000246      0.000336
     -3.24568     -3.66179      5.50526         0.000358     -0.000547     -0.000006
     -3.12945     -3.95782      7.60431        -0.000104      0.000052     -0.000014
     -3.14897     -3.67573     12.10034         0.000064      0.000098     -0.000043
     -5.31947     -3.75770      3.64402         0.000114      0.000034      0.000280
     -4.36910     -1.90631     10.87912        -0.000054      0.000402     -0.000100
     -2.13504     -1.90153     13.00609         0.000342     -0.000733      0.001031
     -8.51494     -5.59471      9.57803        -0.000255      0.000206      0.000676
     -4.40235     -5.74871      8.81176        -0.000013      0.000081     -0.000028
     -4.17032     -5.60594      4.31082         0.000068     -0.000145      0.000070
     -2.13087     -1.90955      6.82065         0.000255     -0.000206     -0.000676
     -6.44055     -2.00681      5.49210         0.000243     -0.000025     -0.000063
     -6.24346     -1.75555      7.58691         0.000013     -0.000081      0.000028
     -6.47549     -1.89832     12.08785        -0.000068      0.000145     -0.000070
     -2.12713     -1.91530      3.61470         0.000029      0.000027      0.000338
     -4.20526     -5.49746     10.90657        -0.000243      0.000025      0.000063
     -8.51868     -5.58897     12.78397        -0.000029     -0.000027     -0.000338
     -7.42699     -3.73649      1.51487        -0.000003     -0.000354     -0.000025
     -6.40938     -5.54647     14.89700        -0.000389      0.001328     -0.000008
     -4.23644     -1.95779      1.50167         0.000389     -0.001328      0.000008
     -3.21883     -3.76777     14.88380         0.000003      0.000354      0.000025
     -4.29151     -5.60846      1.52590        -0.000567     -0.000570     -0.000027
     -6.35430     -1.89580     14.87277         0.000567      0.000570      0.000027
     -6.37818     -5.61232      9.86735        -0.000443      0.000503     -0.000294
     -6.39560     -5.60433      3.30322        -0.000126      0.000587     -0.000095
     -7.46176     -3.73353     13.10893         0.000479     -0.000604      0.000035
     -7.46073     -3.77124      6.54690        -0.000203     -0.000079     -0.000012
     -3.18508     -3.73302      9.85178         0.000203      0.000079      0.000012
     -3.18406     -3.77073      3.28974        -0.000479      0.000604     -0.000035
     -4.25021     -1.89993     13.09546         0.000126     -0.000587      0.000095
     -4.26763     -1.89194      6.53133         0.000443     -0.000503      0.000294
     -6.40866     -1.90410      9.83865        -0.000094      0.000281      0.000228
     -6.37725     -1.90565      3.27539         0.000157      0.000282      0.000120
     -4.26856     -5.59861     13.12329        -0.000157     -0.000282     -0.000120
     -4.23716     -5.60016      6.56002         0.000094     -0.000281     -0.000228
 -----------------------------------------------------------------------------------
    total drift:                               -0.000003     -0.000005     -0.000008
```

Strain 5 is ε₅ = 1.5%.

```
point 1
DAV:   8    -0.561114789913E+03    0.20255E-05   -0.64172E-06  2936   0.984E-03
   1 F= -.56111479E+03 E0= -.56111479E+03  d E =-.564055E-16
  in kB      -0.65267    -2.78839    -1.72208     0.01013     0.00451    -6.59979
  largest force 86.5 meV/Å
point 2
DAV:   9    -0.561125726656E+03   -0.41751E-06   -0.97750E-06  2224   0.784E-03
   1 F= -.56112573E+03 E0= -.56112573E+03  d E =-.183727E-16
  in kB      -1.42785    -2.16919    -1.54477     0.01356    -0.02489    -2.54695
  largest force 6.1 meV/Å
point 3
DAV:   6    -0.561125886910E+03    0.31539E-07   -0.10390E-06  1712   0.377E-03
   1 F= -.56112589E+03 E0= -.56112589E+03  d E =-.206361E-17
  in kB      -1.35620    -2.18929    -1.38494     0.01214    -0.01845    -2.53572
  largest force 2.6 meV/Å
point 4
DAV:   5    -0.561125896366E+03   -0.54389E-06   -0.31414E-06  1818   0.542E-03
   1 F= -.56112590E+03 E0= -.56112590E+03  d E =-.656098E-17
  in kB      -1.33304    -2.18802    -1.35041     0.01166    -0.01913    -2.56234
  largest force 2.2 meV/Å
point 5
DAV:  14    -0.561125896463E+03    0.48385E-09   -0.34065E-12  1484   0.732E-06
   1 F= -.56112590E+03 E0= -.56112590E+03  d E =-.690718E-17
  in kB      -1.33708    -2.19267    -1.34887     0.01166    -0.01913    -2.56251
  largest force 2.1 meV/Å
```

The last point's cell, positions and forces are:

```
  volume of cell :      576.72
      direct lattice vectors                 reciprocal lattice vectors
    -6.383384200  0.000004800 -0.047876200    -0.156665352  0.090445561  0.001160662
    -3.191809800 -5.528389500 -0.023882200     0.000153453 -0.180884637 -0.020478198
    -0.947095500 -1.850137600 16.335232700    -0.000458939  0.000000628  0.061190833

 POSITION                                       TOTAL-FORCE (eV/Angst)
 -----------------------------------------------------------------------------------
     -5.26167     -3.69173      9.57511         0.000033     -0.000107     -0.000242
     -7.45214     -3.48685      8.71139        -0.000328      0.000925     -0.000109
     -7.43549     -3.76095      4.21328         0.000322     -0.000155     -0.000184
     -8.44902     -5.53405      6.06400        -0.000250     -0.000113     -0.001318
     -6.21410     -5.53431      5.43016         0.000081      0.000180      0.000118
     -6.52850     -5.48679      7.52465        -0.000400      0.000134     -0.000139
     -6.29142     -5.61070     12.02578        -0.000646     -0.000369      0.000218
     -8.44812     -5.53404      3.28680         0.000158      0.000018      0.000032
     -7.33724     -3.78268     10.80975         0.000600     -0.000259     -0.000097
     -5.26479     -3.69018     12.68714        -0.000070     -0.000040     -0.000421
     -2.07421     -1.84764     10.19946         0.000250      0.000113      0.001318
     -3.99474     -1.89490      8.73881         0.000400     -0.000134      0.000139
     -4.23182     -1.77099      4.23769         0.000646      0.000369     -0.000218
     -5.26157     -3.68996      6.68836        -0.000033      0.000107      0.000242
     -3.18600     -3.59900      5.45372        -0.000600      0.000259      0.000097
     -3.07109     -3.89484      7.55208         0.000328     -0.000925      0.000109
     -3.08775     -3.62073     12.05019        -0.000322      0.000155      0.000184
     -5.25845     -3.69150      3.57633         0.000070      0.000040      0.000421
     -4.30914     -1.84737     10.83331        -0.000081     -0.000180     -0.000118
     -2.07512     -1.84764     12.97667        -0.000158     -0.000018     -0.000032
     -8.45324     -5.53249      9.47535         0.000433      0.000139     -0.002030
     -4.34201     -5.69158      8.73551        -0.000386     -0.000843     -0.000163
     -4.10818     -5.54063      4.23804         0.000835     -0.000231     -0.000012
     -2.07000     -1.84920      6.78812        -0.000433     -0.000139      0.002030
     -6.37827     -1.94063      5.42971        -0.000361     -0.000330      0.000202
     -6.18122     -1.69011      7.52795         0.000386      0.000843      0.000163
     -6.41505     -1.84105     12.02543        -0.000835      0.000231      0.000012
     -2.06660     -1.84813      3.58451         0.000095     -0.000056      0.000175
     -4.14497     -5.44106     10.83376         0.000361      0.000330     -0.000202
     -8.45664     -5.53356     12.67895        -0.000095      0.000056     -0.000175
     -7.35787     -3.65926      1.43146         0.000114     -0.000064     -0.000009
     -6.35496     -5.49958     14.80785        -0.000073     -0.000053     -0.000009
     -4.16827     -1.88210      1.45562         0.000073      0.000053      0.000009
     -3.16537     -3.72242     14.83201        -0.000114      0.000064      0.000009
     -4.22183     -5.53287      1.45189         0.000408     -0.000015      0.000236
     -6.30141     -1.84882     14.81158        -0.000408      0.000015     -0.000236
     -6.31918     -5.55301      9.77756         0.000269     -0.000401     -0.000147
     -6.33292     -5.53508      3.21333        -0.000290     -0.000269     -0.000479
     -7.40245     -3.68002     13.02566         0.000296     -0.000555      0.000570
     -7.39919     -3.70946      6.46173        -0.000380     -0.000551      0.000333
     -3.12405     -3.67222      9.80173         0.000380      0.000551     -0.000333
     -3.12078     -3.70167      3.23781        -0.000296      0.000555     -0.000570
     -4.19031     -1.84660     13.05014         0.000290      0.000269      0.000479
     -4.20406     -1.82867      6.48591        -0.000269      0.000401      0.000147
     -6.34694     -1.84630      9.77589         0.000580     -0.000151      0.000390
     -6.31437     -1.83703      3.21389        -0.000585     -0.000379     -0.000560
     -4.20887     -5.54466     13.04958         0.000585      0.000379      0.000560
     -4.17630     -5.53538      6.48757        -0.000580      0.000151     -0.000390
 -----------------------------------------------------------------------------------
    total drift:                               -0.000003     -0.000013      0.000011
```

Strain 5 reversed is ε₅ = −1.5%.

```
point 1
DAV:   8    -0.561114919606E+03    0.20174E-05   -0.65526E-06  2936   0.996E-03
   1 F= -.56111492E+03 E0= -.56111492E+03  d E =-.149549E-15
  in kB      -2.63859    -0.79626    -1.72294    -0.00480     0.00307     6.58149
  largest force 84.1 meV/Å
point 2
DAV:   9    -0.561126634850E+03   -0.47915E-06   -0.90583E-06  2216   0.729E-03
   1 F= -.56112663E+03 E0= -.56112663E+03  d E =-.147244E-14
  in kB      -2.12629    -1.46399    -1.51613    -0.00919     0.02720     2.26014
  largest force 10.2 meV/Å
point 3
DAV:   6    -0.561126921603E+03   -0.73440E-06   -0.63310E-06  2232   0.680E-03
   1 F= -.56112692E+03 E0= -.56112692E+03  d E =-.294060E-15
  in kB      -2.16677    -1.39156    -1.36805    -0.00411     0.02461     2.01145
  largest force 2.6 meV/Å
point 4
DAV:   5    -0.561126921247E+03   -0.33033E-08   -0.32224E-08  1520   0.608E-04
   1 F= -.56112692E+03 E0= -.56112692E+03  d E =-.330316E-15
  in kB      -2.17505    -1.38751    -1.36949    -0.00406     0.02480     2.01699
  largest force 1.8 meV/Å
```

The last point's cell, positions and forces are:

```
  volume of cell :      576.72
      direct lattice vectors                 reciprocal lattice vectors
    -6.383384200  0.000004800  0.047874600    -0.156665567  0.090445559 -0.001189320
    -3.191810600 -5.528389500  0.023995000    -0.000153720 -0.180884637 -0.020478200
    -1.192244300 -1.850137600 16.351277700     0.000458924  0.000000629  0.061190834

 POSITION                                       TOTAL-FORCE (eV/Angst)
 -----------------------------------------------------------------------------------
     -5.38204     -3.68988      9.65430         0.000750      0.000336      0.000112
     -7.57412     -3.48912      8.82558        -0.000590     -0.000117     -0.000227
     -7.56870     -3.76222      4.32631        -0.000170     -0.000099      0.000132
     -8.58257     -5.53367      6.18987         0.001226      0.000103     -0.000109
     -6.34636     -5.53414      5.52547         0.000072      0.000094     -0.000323
     -6.65964     -5.48668      7.62499         0.000235     -0.000136      0.000057
     -6.40348     -5.61309     12.12102         0.000345      0.000167     -0.000148
     -8.58677     -5.53339      3.41310        -0.001183      0.000023      0.000748
     -7.45310     -3.78548     10.92130         0.000953     -0.000094     -0.000017
     -5.37537     -3.69151     12.76601         0.000902      0.000004      0.000348
     -2.18581     -1.84802     10.23329        -0.001226     -0.000103      0.000109
     -4.10875     -1.89501      8.79817        -0.000235      0.000136     -0.000057
     -4.36491     -1.76860      4.30214        -0.000345     -0.000167      0.000148
     -5.38635     -3.69181      6.76886        -0.000750     -0.000336     -0.000112
     -3.31529     -3.59621      5.50185        -0.000953      0.000094      0.000017
     -3.19427     -3.89256      7.59757         0.000590      0.000117      0.000227
     -3.19969     -3.61947     12.09685         0.000170      0.000099     -0.000132
     -5.39302     -3.69018      3.65715        -0.000902     -0.000004     -0.000348
     -4.42203     -1.84755     10.89768        -0.000072     -0.000094      0.000323
     -2.18162     -1.84829     13.01006         0.001183     -0.000023     -0.000748
     -8.57421     -5.53415      9.60180         0.000516     -0.000362     -0.000523
     -4.46379     -5.68842      8.80123        -0.000559      0.000269     -0.000661
     -4.24293     -5.54029      4.30013         0.000122      0.000252     -0.000212
     -2.19417     -1.84754      6.82135        -0.000516      0.000362      0.000523
     -6.50752     -1.94245      5.52612        -0.000484     -0.000274     -0.000416
     -6.30460     -1.69327      7.62193         0.000559     -0.000269      0.000661
     -6.52546     -1.84140     12.12302        -0.000122     -0.000252      0.000212
     -2.20148     -1.84825      3.61721        -0.000848      0.000034     -0.000341
     -4.26087     -5.43924     10.89703         0.000484      0.000274      0.000416
     -8.56691     -5.53343     12.80594         0.000848     -0.000034      0.000341
     -7.51143     -3.65949      1.54302         0.000604     -0.000064      0.000613
     -6.44631     -5.50129     14.90397        -0.000940      0.000011     -0.000621
     -4.32207     -1.88040      1.51919         0.000940     -0.000011      0.000621
     -3.25695     -3.72220     14.88013        -0.000604      0.000064     -0.000613
     -4.37849     -5.53223      1.51641         0.001708     -0.000041      0.000680
     -6.38990     -1.84946     14.90675        -0.001708      0.000041     -0.000680
     -6.43470     -5.55174      9.87252        -0.001215     -0.000748     -0.000004
     -6.47197     -5.53452      3.30988        -0.001684     -0.000147     -0.000216
     -7.50787     -3.68022     13.13767         0.000371     -0.000476      0.000983
     -7.52827     -3.70741      6.57460         0.001006     -0.000696     -0.000108
     -3.24012     -3.67428      9.84856        -0.001006      0.000696      0.000108
     -3.26052     -3.70147      3.28549        -0.000371      0.000476     -0.000983
     -4.29642     -1.84717     13.11328         0.001684      0.000147      0.000216
     -4.33369     -1.82994      6.55064         0.001215      0.000748      0.000004
     -6.46595     -1.84597      9.87376        -0.000898     -0.000247     -0.000723
     -6.45399     -1.83591      3.30943        -0.000924     -0.000396     -0.000682
     -4.31440     -5.54578     13.11372         0.000924      0.000396      0.000682
     -4.30244     -5.53571      6.54939         0.000898      0.000247      0.000723
 -----------------------------------------------------------------------------------
    total drift:                                0.000090      0.000650      0.000011
```

Strain 6 is ε₆ = 1.5%.

```
point 1
DAV:   8    -0.561104305274E+03    0.21027E-05   -0.64835E-06  2928   0.982E-03
   1 F= -.56110431E+03 E0= -.56110431E+03  d E =-.157448E-16
  in kB      -1.65934    -1.48618    -1.80370   -10.62189    -0.98950     0.02877
  largest force 72.3 meV/Å
point 2
DAV:   6    -0.561108208688E+03    0.10952E-05   -0.22848E-06  1904   0.506E-03
   1 F= -.56110821E+03 E0= -.56110821E+03  d E =-.130234E-14
  in kB      -1.69338    -1.56240    -1.88420    -9.17676    -0.33766     0.02164
  largest force 5.0 meV/Å
point 3
DAV:   5    -0.561108214922E+03   -0.61822E-07   -0.22560E-06  1680   0.458E-03
   1 F= -.56110821E+03 E0= -.56110821E+03  d E =-.140060E-14
  in kB      -1.68855    -1.55879    -1.80452    -9.17126    -0.38573     0.01263
  largest force 3.1 meV/Å
point 4
DAV:   5    -0.561108217660E+03   -0.17805E-06   -0.13489E-06  1624   0.360E-03
   1 F= -.56110822E+03 E0= -.56110822E+03  d E =-.158171E-14
  in kB      -1.67758    -1.54528    -1.80856    -9.16508    -0.40464     0.00892
  largest force 2.8 meV/Å
point 5
DAV:  14    -0.561108217596E+03   -0.12915E-09   -0.10592E-11  1520   0.787E-06
   1 F= -.56110822E+03 E0= -.56110822E+03  d E =-.178586E-14
  in kB      -1.67474    -1.54203    -1.80533    -9.16333    -0.40326     0.00905
  largest force 2.6 meV/Å
```

The last point's cell, positions and forces are:

```
  volume of cell :      576.72
      direct lattice vectors                 reciprocal lattice vectors
    -6.383384200 -0.047870600 -0.000000800    -0.157343839  0.091625637 -0.000014328
    -3.233273100 -5.552328100  0.000056400     0.001356578 -0.180894811 -0.020477047
    -1.083545900 -1.858160100 16.343255200    -0.000000012  0.000000629  0.061187392

 POSITION                                       TOTAL-FORCE (eV/Angst)
 -----------------------------------------------------------------------------------
     -5.34718     -3.73227      9.61396         0.000380      0.000368      0.000289
     -7.53604     -3.54482      8.76905         0.000507      0.000369     -0.000158
     -7.53158     -3.82516      4.26929        -0.000543      0.000106     -0.000553
     -8.55671     -5.59766      6.12562         0.000189     -0.000735     -0.000328
     -6.32024     -5.58594      5.47653         0.000324     -0.000420      0.000168
     -6.63509     -5.54164      7.57328        -0.000234     -0.000892     -0.000422
     -6.39407     -5.65330     12.07470        -0.000271     -0.000551     -0.000250
     -8.55638     -5.60392      3.34841         0.000092      0.000795      0.000348
     -7.42431     -3.83352     10.86652         0.000236      0.000897      0.000229
     -5.34853     -3.72501     12.72773         0.000133      0.000482      0.000110
     -2.14447     -1.86387     10.21769        -0.000189      0.000735      0.000328
     -4.06608     -1.91989      8.77003         0.000234      0.000892      0.000422
     -4.30710     -1.80823      4.26861         0.000271      0.000551      0.000250
     -5.35400     -3.72926      6.72935        -0.000380     -0.000368     -0.000289
     -3.27687     -3.62801      5.47679        -0.000236     -0.000897     -0.000229
     -3.16513     -3.91671      7.57426        -0.000507     -0.000369      0.000158
     -3.16960     -3.63637     12.07402         0.000543     -0.000106      0.000553
     -5.35265     -3.73652      3.61558        -0.000133     -0.000482     -0.000110
     -4.38093     -1.87559     10.86678        -0.000324      0.000420     -0.000168
     -2.14480     -1.85761     12.99490        -0.000092     -0.000795     -0.000348
     -8.55717     -5.59911      9.54045        -0.001014     -0.000303     -0.002371
     -4.45010     -5.72549      8.76569        -0.000691     -0.000766     -0.000493
     -4.21550     -5.57390      4.26792         0.000200      0.000635      0.000040
     -2.14400     -1.86242      6.80286         0.001014      0.000303      0.002371
     -6.45649     -1.99591      5.47707         0.000063     -0.000961      0.000010
     -6.25108     -1.73604      7.57762         0.000691      0.000766      0.000493
     -6.48567     -1.88763     12.07539        -0.000200     -0.000635     -0.000040
     -2.14322     -1.87039      3.59957        -0.000003     -0.000075     -0.000380
     -4.24468     -5.46562     10.86624        -0.000063      0.000961     -0.000010
     -8.55796     -5.59114     12.74374         0.000003      0.000075      0.000380
     -7.45920     -3.71043      1.48728        -0.000174      0.000938      0.000123
     -6.44632     -5.55330     14.85973        -0.000036     -0.001068      0.000855
     -4.25486     -1.90823      1.48358         0.000036      0.001068     -0.000855
     -3.24197     -3.75110     14.85603         0.000174     -0.000938     -0.000123
     -4.33809     -5.55888      1.48215         0.000105      0.001292     -0.000413
     -6.36308     -1.90265     14.86116        -0.000105     -0.001292      0.000413
     -6.41985     -5.58996      9.82180         0.000084     -0.000792      0.000374
     -6.44103     -5.58162      3.26022        -0.000189     -0.000864      0.000256
     -7.48414     -3.73961     13.08233        -0.000996      0.001639     -0.000165
     -7.49336     -3.77394      6.51306        -0.000369      0.000226     -0.000260
     -3.20781     -3.68759      9.83026         0.000369     -0.000226      0.000260
     -3.21703     -3.72192      3.26098         0.000996     -0.001639      0.000165
     -4.26014     -1.87991     13.08309         0.000189      0.000864     -0.000256
     -4.28133     -1.87157      6.52151        -0.000084      0.000792     -0.000374
     -6.42103     -1.88721      9.82466        -0.000356     -0.001191     -0.000053
     -6.39364     -1.88047      3.25901        -0.001029     -0.002059      0.000122
     -4.30753     -5.58106     13.08430         0.001029      0.002059     -0.000122
     -4.28014     -5.57432      6.51865         0.000356      0.001191      0.000053
 -----------------------------------------------------------------------------------
    total drift:                               -0.000011     -0.000015      0.000013
```

Strain 6 reversed is ε₆ = −1.5%.

```
point 1
DAV:   8    -0.561104016526E+03    0.16481E-05   -0.66156E-06  2944   0.975E-03
   1 F= -.56110402E+03 E0= -.56110402E+03  d E =-.126606E-16
  in kB      -1.66181    -1.48319    -1.80683    10.62946     0.99732     0.01319
  largest force 72.5 meV/Å
point 2
DAV:   6    -0.561107909572E+03    0.10690E-05   -0.21796E-06  1896   0.506E-03
   1 F= -.56110791E+03 E0= -.56110791E+03  d E =-.223232E-17
  in kB      -1.69267    -1.54302    -1.87225     9.18654     0.35573    -0.00912
  largest force 5.0 meV/Å
point 3
DAV:   5    -0.561107891562E+03   -0.35875E-06   -0.44953E-06  1952   0.641E-03
   1 F= -.56110789E+03 E0= -.56110789E+03  d E =-.340793E-17
  in kB      -1.69807    -1.56161    -1.78059     9.17986     0.40623    -0.01840
  largest force 6.4 meV/Å
point 4
DAV:   5    -0.561107922762E+03   -0.22620E-06   -0.13529E-06  1624   0.374E-03
   1 F= -.56110792E+03 E0= -.56110792E+03  d E =-.398255E-17
  in kB      -1.67873    -1.54660    -1.78138     9.18060     0.42608    -0.01353
  largest force 1.9 meV/Å
point 5
DAV:  14    -0.561107922806E+03    0.21646E-09   -0.70807E-13  1502   0.590E-06
   1 F= -.56110792E+03 E0= -.56110792E+03  d E =-.446697E-17
  in kB      -1.67664    -1.54491    -1.77852     9.17910     0.42488    -0.01371
  largest force 1.9 meV/Å
```

The last point's cell, positions and forces are:

```
  volume of cell :      576.72
      direct lattice vectors                 reciprocal lattice vectors
    -6.383384200  0.047880200 -0.000000800    -0.155987080  0.089275658 -0.000014328
    -3.150347300 -5.504450900  0.000056400    -0.001356845 -0.180894814 -0.020477048
    -1.055793900 -1.842115100 16.343255200    -0.000000003  0.000000629  0.061187392

 POSITION                                       TOTAL-FORCE (eV/Angst)
 -----------------------------------------------------------------------------------
     -5.29772     -3.64930      9.61448        -0.000556     -0.000412      0.000105
     -7.49211     -3.43016      8.76770        -0.001106      0.000301     -0.000079
     -7.46910     -3.69866      4.26861         0.000237     -0.000385      0.000394
     -8.47339     -5.47003      6.12595         0.000208      0.000678     -0.000390
     -6.23671     -5.48170      5.47687         0.000140      0.000766     -0.000166
     -6.55300     -5.43192      7.57635        -0.000631      0.000893      0.000478
     -6.30489     -5.57124     12.07380         0.000476     -0.000485      0.000304
     -8.47254     -5.46343      3.34865         0.000146     -0.000441      0.000332
     -7.36824     -3.73478     10.86640         0.000076     -0.000935     -0.000156
     -5.29757     -3.65693     12.72753        -0.000060     -0.000337      0.000071
     -2.11706     -1.83182     10.21736        -0.000208     -0.000678      0.000390
     -4.03745     -1.86992      8.76696         0.000631     -0.000893     -0.000478
     -4.28556     -1.73060      4.26951        -0.000476      0.000485     -0.000304
     -5.29273     -3.65254      6.72883         0.000556      0.000412     -0.000105
     -3.22221     -3.56707      5.47691        -0.000076      0.000935      0.000156
     -3.09834     -3.87168      7.57561         0.001106     -0.000301      0.000079
     -3.12135     -3.60318     12.07470        -0.000237      0.000385     -0.000394
     -5.29288     -3.64491      3.61578         0.000060      0.000337     -0.000071
     -4.35374     -1.82014     10.86644        -0.000140     -0.000766      0.000166
     -2.11791     -1.83841     12.99467        -0.000146      0.000441     -0.000332
     -8.47136     -5.46760      9.53899         0.000495      0.000277     -0.001130
     -4.35758     -5.65552      8.77034         0.000152      0.000117      0.000309
     -4.13135     -5.50719      4.26811         0.000341     -0.000631     -0.000152
     -2.11909     -1.83425      6.80432        -0.000495     -0.000277      0.001130
     -6.42583     -1.88790      5.47693         0.000148      0.000577      0.000033
     -6.23287     -1.64632      7.57297        -0.000152     -0.000117     -0.000309
     -6.45910     -1.79466     12.07520        -0.000341      0.000631      0.000152
     -2.11886     -1.82603      3.59954        -0.000123      0.000365     -0.000091
     -4.16462     -5.41394     10.86638        -0.000148     -0.000577     -0.000033
     -8.47159     -5.47582     12.74377         0.000123     -0.000365      0.000091
     -7.40228     -3.60812      1.48358         0.000140     -0.001052     -0.000846
     -6.36266     -5.44774     14.85574         0.000080      0.000997     -0.000077
     -4.22779     -1.85410      1.48757        -0.000080     -0.000997      0.000077
     -3.18817     -3.69373     14.85973        -0.000140      0.001052      0.000846
     -4.25436     -5.50600      1.48238         0.000269     -0.001198     -0.000371
     -6.33609     -1.79584     14.86093        -0.000269      0.001198      0.000371
     -6.33483     -5.51492      9.82906         0.000536      0.000107      0.000622
     -6.35750     -5.48785      3.25990         0.000055      0.000440      0.000401
     -7.43255     -3.62061     13.08395         0.000787     -0.001706      0.000023
     -7.43313     -3.64304      6.52240        -0.000026     -0.001372     -0.000833
     -3.15732     -3.65880      9.82091         0.000026      0.001372      0.000833
     -3.15790     -3.68123      3.25936        -0.000787      0.001706     -0.000023
     -4.23295     -1.81399     13.08341        -0.000055     -0.000440     -0.000401
     -4.25562     -1.78693      6.51425        -0.000536     -0.000107     -0.000622
     -6.39316     -1.80519      9.82630         0.000153      0.000862     -0.000193
     -6.36831     -1.79211      3.26143         0.000501      0.001644     -0.000314
     -4.22214     -5.50973     13.08188        -0.000501     -0.001644      0.000314
     -4.19729     -5.49665      6.51702        -0.000153     -0.000862      0.000193
 -----------------------------------------------------------------------------------
    total drift:                                0.000002     -0.000009      0.000009
```

### From the stresses to their changes

With a finite basis, VASP's normal stresses carry an offset, which its energies don't, and which falls as one over the volume. It can be read from any strain that changes the volume, provided that both its cells settled and stayed in the same state. Between the two signs, Simpson's rule gives the work per volume as (σ₊ + 4σ₀ + σ₋)·ε/3, and the excess of that over the rise in energy per volume, divided by the change in relative volume, is the offset.

| strain | work (MPa) | rise in energy (MPa) | change in relative volume | offset (GPa) |
| --- | --- | --- | --- | --- |
| 1 | 3.25 | -1.16 | 0.020 | 0.220 |
| 2 | 3.30 | -1.13 | 0.020 | 0.222 |
| 3 | 3.01 | -1.62 | 0.020 | 0.232 |

Their median, 0.222 GPa, times the unstrained volume over the cell's own, is taken off every normal stress from here on. The values span 0.011 GPa. That leaves the unstrained cell with a stress of -0.039 -0.038 -0.036 0.000 0.000 0.000 GPa.

Strain 1. Less the offset, the relaxed stress is 1.571 0.401 0.068 -0.001 -0.028 0.000 GPa, and the opposite strain's -1.771 -0.497 -0.154 0.000 0.032 0.000. Half their difference is 1.671 0.449 0.111 0.000 -0.030 0.000 GPa. From the first points, with the atoms clamped, it is 1.840 0.422 0.291 0.000 -0.066 0.000 GPa. The atoms relaxed away from where the strain put them. Taking half the difference between the two signs, the root mean square and the largest shift of each element are, in mÅ: H 6.1 and 8.9; Cl 8.2 and 9.6; Tb 5.5 and 9.5.

Strain 2. Less the offset, the relaxed stress is 0.394 1.578 0.069 0.000 0.026 0.000 GPa, and the opposite strain's -0.503 -1.765 -0.155 -0.002 -0.033 -0.001. Half their difference is 0.449 1.672 0.112 0.001 0.030 0.000 GPa. From the first points, with the atoms clamped, it is 0.423 1.840 0.291 0.000 0.066 0.000 GPa. The atoms relaxed away from where the strain put them. Taking half the difference between the two signs, the root mean square and the largest shift of each element are, in mÅ: H 6.1 and 9.0; Cl 8.2 and 9.2; Tb 5.4 and 7.1.

Strain 3. Less the offset, the relaxed stress is 0.053 0.055 0.492 0.001 0.001 0.000 GPa, and the opposite strain's -0.168 -0.169 -0.772 -0.004 -0.002 -0.001. Half their difference is 0.111 0.112 0.632 0.002 0.001 0.000 GPa. From the first points, with the atoms clamped, it is 0.285 0.285 1.620 0.000 0.000 0.000 GPa. The atoms relaxed away from where the strain put them. Taking half the difference between the two signs, the root mean square and the largest shift of each element are, in mÅ: H 19.7 and 31.8; Cl 44.6 and 45.3; Tb 24.0 and 32.2.

Strain 4. Less the offset, the relaxed stress is -0.044 -0.044 -0.086 0.232 -0.026 0.041 GPa, and the opposite strain's -0.042 -0.046 -0.090 -0.235 -0.031 -0.041. Half their difference is -0.001 0.001 0.002 0.234 0.003 0.041 GPa. From the first points, with the atoms clamped, it is 0.012 0.013 0.007 0.659 0.000 0.099 GPa. The atoms relaxed away from where the strain put them. Taking half the difference between the two signs, the root mean square and the largest shift of each element are, in mÅ: H 27.3 and 44.1; Cl 65.7 and 66.1; Tb 33.5 and 45.3.

Strain 5. Less the offset, the relaxed stress is -0.088 -0.002 -0.087 0.002 0.256 -0.001 GPa, and the opposite strain's -0.004 -0.083 -0.085 -0.002 -0.202 0.000. Half their difference is -0.042 0.040 -0.001 0.002 0.229 -0.001 GPa. From the first points, with the atoms clamped, it is -0.099 0.100 0.000 0.000 0.659 -0.001 GPa. The atoms relaxed away from where the strain put them. Taking half the difference between the two signs, the root mean square and the largest shift of each element are, in mÅ: H 27.6 and 44.2; Cl 66.2 and 67.2; Tb 33.8 and 45.4.

Strain 6. Less the offset, the relaxed stress is -0.054 -0.067 -0.041 0.040 -0.001 0.916 GPa, and the opposite strain's -0.054 -0.067 -0.044 -0.042 0.001 -0.918. Half their difference is 0.000 0.000 0.001 0.041 -0.001 0.917 GPa. From the first points, with the atoms clamped, it is 0.000 0.000 0.000 0.099 -0.001 1.063 GPa. The atoms relaxed away from where the strain put them. Taking half the difference between the two signs, the root mean square and the largest shift of each element are, in mÅ: H 5.3 and 7.6; Cl 5.3 and 5.8; Tb 7.3 and 11.0.

### Checks

The energies give a second estimate of each strain's stiffness, ε·Cε/|ε|², which owes nothing to the stresses. It can be much noisier, since the number of plane waves changes in steps with the cell, and so is only a check against gross errors. The sag is the work done on a cell, by the trapezoid rule, less its rise in energy, as a mean over the two signs. It is near zero if the response is linear, and large if the atoms or electrons fell into another state.

| strain | stiffness from the stresses (GPa) | from the energies (GPa) | mean sag (meV/atom) | largest shift of an atom (mÅ) | largest stress that the fit misses (GPa) |
| --- | --- | --- | --- | --- | --- |
| 1 | 167.1 | 166.9 | 0.001 | 10.3 | 0.002 |
| 2 | 167.2 | 165.8 | 0.005 | 9.7 | 0.002 |
| 3 | 63.2 | 63.8 | -0.002 | 48.7 | 0.001 |
| 4 | 15.6 | 15.3 | 0.002 | 66.5 | 0.000 |
| 5 | 15.3 | 15.5 | -0.002 | 71.3 | 0.001 |
| 6 | 61.1 | 60.8 | 0.003 | 11.1 | 0.000 |

To test the k-mesh, strain 1's relaxed cells were calculated again on a 5×5×2 mesh, without relaxing further. Less the offset, the stress came out, in GPa, as:

```
strain 1          1.5742 0.4038 0.0811 -0.0013 -0.0283 0.0003
strain 1 reversed -1.7687 -0.4938 -0.1387 -0.0007 0.0321 0.0003
```

Divided by the strain's smallest component, 1%, the change in half their difference moves a constant by at most 0.10 GPa.

To test the strain's size, strain 6 was repeated at half of it.

For ε₆ = 0.75%, the points were:

```
point 1
DAV:   8    -0.561125390477E+03    0.20783E-05   -0.65437E-06  2952   0.993E-03
   1 F= -.56112539E+03 E0= -.56112539E+03  d E =-.888446E-20
  in kB      -1.79523    -1.75483    -1.84568    -5.30987    -0.49378     0.01319
  largest force 35.8 meV/Å
point 2
DAV:   6    -0.561126364232E+03    0.38378E-06   -0.55148E-07  1728   0.254E-03
   1 F= -.56112636E+03 E0= -.56112636E+03  d E =-.253000E-17
  in kB      -1.81349    -1.78325    -1.92555    -4.59053    -0.17106     0.01674
  largest force 2.5 meV/Å
point 3
DAV:   5    -0.561126364093E+03   -0.15312E-07   -0.16558E-08  1584   0.433E-04
   1 F= -.56112636E+03 E0= -.56112636E+03  d E =-.278032E-16
  in kB      -1.80757    -1.77746    -1.91928    -4.59001    -0.17056     0.01665
  largest force 2.2 meV/Å
```

For ε₆ = −0.75%, the points were:

```
point 1
DAV:   8    -0.561125642671E+03    0.19736E-05   -0.66721E-06  2936   0.100E-02
   1 F= -.56112564E+03 E0= -.56112564E+03  d E =-.615262E-17
  in kB      -1.79197    -1.75117    -1.84738     5.31558     0.49980     0.00526
  largest force 36.5 meV/Å
point 2
DAV:   6    -0.561126613971E+03    0.37201E-06   -0.55409E-07  1744   0.254E-03
   1 F= -.56112661E+03 E0= -.56112661E+03  d E =-.840397E-17
  in kB      -1.80968    -1.77264    -1.91873     4.59554     0.17920    -0.00095
  largest force 2.4 meV/Å
point 3
DAV:   5    -0.561126613917E+03    0.18588E-07   -0.12371E-08  1576   0.362E-04
   1 F= -.56112661E+03 E0= -.56112661E+03  d E =-.129820E-16
  in kB      -1.80466    -1.76807    -1.91425     4.59499     0.17870    -0.00094
  largest force 2.2 meV/Å
```

Less the offset, the relaxed stress is -0.041 -0.044 -0.030 0.017 -0.002 0.459 GPa, and the opposite strain's -0.041 -0.045 -0.030 -0.018 0.000 -0.459. Half their difference is 0.000 0.000 0.000 0.017 -0.001 0.459 GPa. Doubled, that is 0.000 0.001 0.001 0.035 -0.002 0.919 GPa, against the whole strain's 0.000 0.000 0.001 0.041 -0.001 0.917. The difference has a part of 0.0002 GPa that is common to the three normal stresses, and at most 0.0065 GPa besides. The first is read as noise in the pressure, which any strain would have, and over a normal strain of 1% it is 0.02 GPa in a constant. The second holds noise as well as any curvature, and over the whole strain's smallest component, 1.5%, it is 0.43 GPa.

### The tensor

A least-squares fit of a tensor with the crystal's symmetry to all these stresses has 15 to spare. It leaves at most 0.20 GPa unexplained in a constant, and a standard deviation of 0.09 GPa. With the atoms relaxed it is, in GPa:

```
   167.1     44.9     11.1     -0.1     -2.9      0.0
    44.9    167.2     11.2      0.1      2.8      0.0
    11.1     11.2     63.2      0.2      0.0      0.1
    -0.1      0.1      0.2     15.6      0.2      2.7
    -2.9      2.8      0.0      0.2     15.3     -0.1
     0.0      0.0      0.1      2.7     -0.1     61.1
```

With the atoms clamped it is:

```
   184.0     42.2     28.8      0.5     -6.6      0.0
    42.2    184.0     28.8      0.6      6.6      0.0
    28.8     28.8    162.0      0.3      0.0      0.0
     0.5      0.6      0.3     43.9      0.0      6.6
    -6.6      6.6      0.0      0.0     43.9     -0.1
     0.0      0.0      0.0      6.6     -0.1     70.8
```

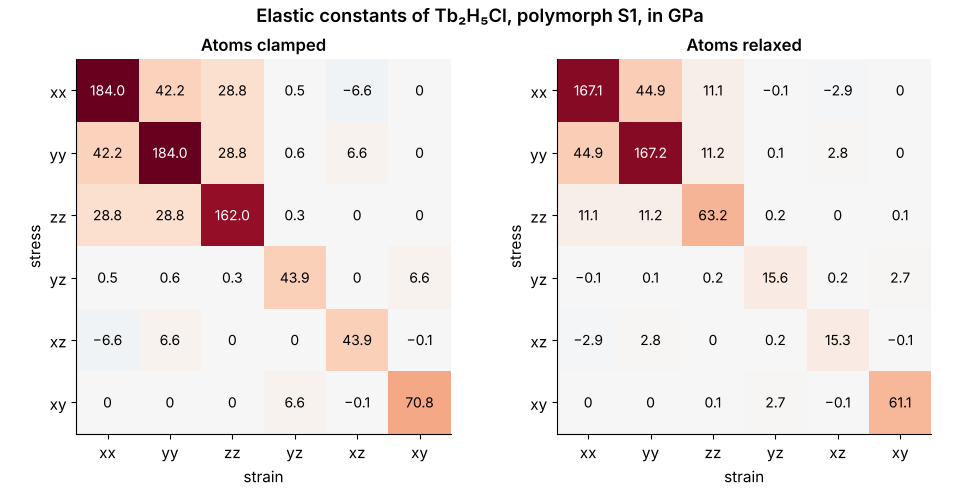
The elastic constants of polymorph S1 in GPa, with the atoms carried along by the strain (left) and after they relax (right). The atoms' own relaxation lowers the six diagonal constants by 9 to 65%.

The error bar of a constant is taken as the root of the summed squares of the fit's scatter, the change with the mesh and the change with the size of the strain, which is √(0.09² + 0.10² + 0.43²) = 0.45 GPa. A constant with an index of 1, 2 or 3 also has the noise in the pressure, which makes √(0.45² + 0.02²) = 0.45 GPa. It covers those alone, as far as the runs here test them. It leaves out the cutoff, the Fourier grids, the limit on forces, the stress left in the unstrained cell, the functional's error and the effect of temperature.

A crystal is mechanically stable if every strain costs energy, which needs all six eigenvalues to be positive in Kelvin's form, where each shear's row and column is multiplied by √2. They are 30.1, 30.9, 61.6, 122.6, 122.6 and 213.7 GPa. It is mechanically stable, since the tensor's least eigenvalue is 30.1 GPa, for a strain in the proportions ε₄ = −0.42, ε₅ = 1. This tests uniform strains only. The atoms relax within each strained cell's own size and symmetry, so an unstable vibration need not show.

### A polycrystal's moduli

The compliance is the tensor's inverse. In 1/TPa it is:

```
    6.53    -1.72    -0.84     0.02     1.54     0.00
   -1.72     6.53    -0.85    -0.01    -1.51     0.00
   -0.84    -0.85    16.12    -0.18     0.01    -0.01
    0.02    -0.01    -0.18    64.73    -0.68    -2.91
    1.54    -1.51     0.01    -0.68    66.08     0.10
    0.00     0.00    -0.01    -2.91     0.10    16.49
```

Voigt's bound gives every grain the same strain. With A = C₁₁ + C₂₂ + C₃₃ = 397.5, B = C₁₂ + C₁₃ + C₂₃ = 67.1 and D = C₄₄ + C₅₅ + C₆₆ = 92.0 GPa, the bulk modulus is (A + 2B)/9 = 59.1 GPa and the shear modulus (A − B + 3D)/15 = 40.4 GPa. Reuss's bound gives every grain the same stress. The same sums of the compliance are A′ = 29.18, B′ = -3.41 and D′ = 147.30 per TPa, so the bulk modulus is 1/(A′ + 2B′) = 44.7 GPa and the shear modulus 15/(4A′ − 4B′ + 3D′) = 26.2 GPa.

Hill's means of the two bounds are K = 51.9 GPa and G = 33.3 GPa. Young's modulus is then 9KG/(3K + G) = 82.3 GPa, and Poisson's ratio (3K − 2G)/(6K + 2G) = 0.236. The universal index of anisotropy comes from the ratios of the bounds, as 5 × 40.420/26.212 + 59.084/44.748 − 6 = 3.03, where an isotropic solid has 0. The bounds are so far apart that the means are only a rough guide.

Pugh's ratio K/G is 1.56. The larger it is, the more easily the crystal shears for its resistance to compression.

### How it depends on direction

Written with four indices, C_ijkl is the entry of Voigt's matrix, and S_ijkl is that of the compliance above, halved for each of its two pairs of indices that is a shear. Along a unit vector n, Young's modulus is 1/(S_ijkl n_i n_j n_k n_l), and the linear compressibility, by which a pressure shortens that direction, is S_ijkk n_i n_j. The shear modulus and Poisson's ratio also depend on a second direction at right angles, so the table has their ranges. The squares of the three sound speeds are the eigenvalues of C_ijkl n_j n_l over the density. The directions are those of the conventional cell.

| direction | Young's modulus (GPa) | linear compressibility (1/TPa) | shear modulus (GPa) | Poisson's ratio | sound speeds (km/s) |
| --- | --- | --- | --- | --- | --- |
| [1 0 0] | 153.2 | 3.97 | 15.1 to 60.7 | 0.13 to 0.26 | 1.57, 3.14, 5.20 |
| [0 1 0] | 153.3 | 3.96 | 15.2 to 60.6 | 0.13 to 0.26 | 1.57, 3.14, 5.20 |
| [0 0 1] | 60.0 | 14.27 | 15.4 to 16.0 | 0.06 to 0.08 | 1.64, 1.67, 3.18 |
| [1 1 0] | 153.3 | 3.95 | 15.5 to 60.6 | 0.13 to 0.26 | 1.59, 3.14, 5.20 |
| [1 −1 0] | 153.3 | 3.97 | 15.0 to 61.3 | 0.06 to 0.33 | 1.56, 3.15, 5.20 |
| [1 0 1] | 52.1 | 13.35 | 17.0 to 19.7 | 0.06 to 0.24 | 1.84, 2.15, 3.12 |
| [1 0 −1] | 49.1 | 12.54 | 17.2 to 25.0 | 0.03 to 0.36 | 1.89, 2.47, 3.14 |
| [0 1 1] | 52.5 | 13.28 | 17.1 to 19.6 | 0.06 to 0.24 | 1.85, 2.15, 3.12 |
| [0 1 −1] | 49.0 | 12.60 | 17.1 to 25.2 | 0.03 to 0.35 | 1.89, 2.47, 3.14 |
| [1 1 1] | 56.3 | 13.73 | 15.5 to 18.6 | 0.03 to 0.20 | 1.64, 2.02, 3.15 |
| [1 1 −1] | 47.2 | 12.24 | 18.8 to 25.8 | 0.08 to 0.34 | 2.10, 2.49, 3.12 |
| [1 −1 1] | 45.5 | 11.12 | 19.7 to 34.6 | 0.03 to 0.46 | 2.15, 2.58, 3.42 |
| [1 −1 −1] | 45.6 | 11.02 | 19.8 to 34.5 | 0.03 to 0.46 | 2.16, 2.58, 3.42 |

Over all directions, given as Cartesian unit vectors, Young's modulus runs from 43.6 GPa along (0.64, -0.04, 0.77) to 154.3 GPa along (-0.51, 0.86, -0.03), and the linear compressibility runs from 3.95 per TPa along (0.22, 0.98, 0.01) to 14.43 per TPa along (0.00, -0.01, 1.00). The shear modulus runs from 15.0 to 61.3 GPa, and Poisson's ratio from 0.02 to 0.55.

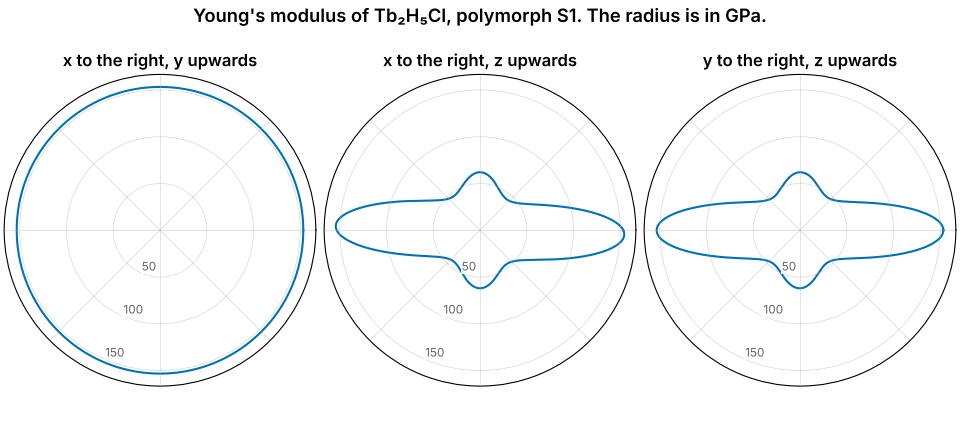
Young's modulus of polymorph S1 along each direction in the three Cartesian planes. An isotropic solid would give three equal circles. Over all directions, in these planes or not, it runs from 43.6 to 154.3 GPa.

### Sound and the Debye temperature

With the standard atomic masses, the cell's 2150.04 u in 576.75 Å³ make a density ρ of 6.190 g/cm³. In a polycrystal the longitudinal speed is √((K + 4G/3)/ρ) = 3.945 km/s and the transverse √(G/ρ) = 2.320 km/s. With these as v_l and v_t, Debye's mean speed is v = [(2/v_t³ + 1/v_l³)/3]^(−1/3) = 2.571 km/s. Averaging the single crystal's own 1/v³ over directions gives 2.387 km/s instead. With 48 atoms in the cell, Debye's wave number is k_D = (6π² N/V)^(1/3) = 1.7018 per Å, and the Debye temperature is ħ k_D v/k_B = 334 K. It governs the lattice's heat capacity at low temperatures, and ignores the optical branches.

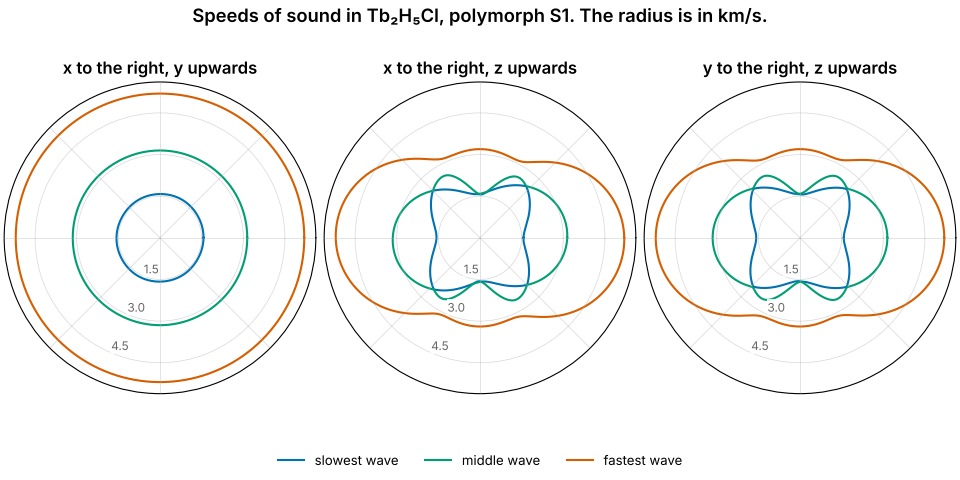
The phase speeds of the three sound waves of polymorph S1 along each direction in the three Cartesian planes. In these planes the slowest falls to 1.56 km/s, and the fastest reaches 5.20 km/s.

For error bars, the working above was repeated on 1,000 tensors. In each, every independent constant was shifted by a Gaussian draw with a standard deviation of 0.45 GPa. The noise in the pressure, 0.02 GPa, was drawn once for all the constants whose indices are both at most 3, and separately for each that has one such index. Half the range that holds the middle 68% of the results gives K = 51.9 ± 0.2 GPa, G = 33.3 ± 0.3 GPa, a Young's modulus of 82.3 ± 0.5 GPa, a Poisson's ratio of 0.236 ± 0.002, a longitudinal speed of 3.94 ± 0.01 km/s, a transverse speed of 2.32 ± 0.01 km/s and a Debye temperature of 334 ± 1 K. These leave out the uncertainty of Hill's mean itself, which the bounds put within ±7.2 GPa for K and ±7.1 GPa for G.

### Films

A film that is held to a substrate has an equal strain e in its plane and no stress on its faces. Its energy per volume is M e², where M is the plane's biaxial modulus, and its strain along the normal is proportional to e. The tensor gives these for the low-index planes:

| plane | biaxial modulus (GPa) | normal strain over e | energy at a misfit of 2% (meV/atom) |
| --- | --- | --- | --- |
| (1 0 0) | 116.0 | -0.37 | 3.5 |
| (0 1 0) | 116.0 | -0.37 | 3.5 |
| (0 0 1) | 208.1 | -0.35 | 6.2 |
| (1 1 0) | 117.4 | -0.34 | 3.5 |
| (1 0 1) | 109.7 | -0.63 | 3.3 |
| (1 0 −1) | 114.2 | -0.44 | 3.4 |
| (1 −1 0) | 117.1 | -0.33 | 3.5 |
| (0 1 1) | 109.9 | -0.63 | 3.3 |
| (0 1 −1) | 114.1 | -0.45 | 3.4 |
| (1 1 1) | 115.9 | -0.46 | 3.5 |
| (1 1 −1) | 115.1 | -0.37 | 3.5 |
| (1 −1 1) | 111.9 | -0.55 | 3.4 |
| (1 −1 −1) | 111.5 | -0.55 | 3.3 |

### How far to trust it

These are the constants of a perfect crystal at 0 K without vibrations. Warming usually softens a crystal, and pores soften a polycrystal much more. No error bar here covers the functional's own error.

## Ideal strength of Tb2H5Cl, polymorph S1

The ideal strength is the highest stress that a perfect crystal bears before it gives way. A real one fails at its flaws far sooner, but the ideal strength sets the limit, and shows which bonds go first and whether shear or tension is the easier way to fail.

The settings and the unstrained structure are those of the elastic constants: VASP with plane waves up to 600 eV and r²SCAN+rVV10, in a cell of 48 atoms with a 4×4×1 k-mesh. There is no spin polarisation or spin–orbit coupling. The 4f electrons of Tb are frozen in the core, as in the trivalent ion, so any moment of theirs, its coupling to strain and any change of valence are left out. A load is applied in steps, each to the last one's relaxed cell. One strain is imposed, and the other five and the atoms relax until those stresses match the unstrained cell's, to forces under 10 meV/Å, or 20 after eight points. A relaxation starts from a guess in the open learned potential PET-OMat, where that stays near the start. That guess could break a bond too soon, so where the stress falls by over 3% straight after its highest, the step is done again without it. A load ends once its stress has fallen by about 2% from its highest, or after twelve steps, or at a step that doesn't settle. So only the first peak is found, which may be a slip or a change of structure rather than a fracture. The first pull is across the most widely spaced planes. The shear slides the most widely spaced planes along their shortest repeat, in one sense only. The cell keeps whatever symmetry the load leaves it, so a weaker way of failing that breaks that symmetry, or needs a larger cell, would be missed. The numbers of k-points and of points in the Fourier grids stay as they were, so along a stretch the k-mesh gets finer and the grids coarser.

For each point the listings have VASP's last cycle, its energy in eV and its stress, and then the largest force. The stress is in kbar, in the order xx, yy, zz, xy, yz, zx, and is positive in compression. In the tables it is multiplied by −0.1 and resolved on the load. It is the true stress, and the strain is the engineering one. Normal stresses first have the finite basis's offset taken off, which is 0.222 GPa, with tension positive, times the unstrained volume over the cell's own. The unstrained cell keeps a stress of -0.039 -0.038 -0.036 0.000 0.000 0.000 GPa, with tension positive and in the order xx, yy, zz, yz, xz, xy. Indices are the conventional cell's, and Cartesian directions refer to the frame that has x along a and y in the plane of a and b. The unstrained cell's last point was:

```
DAV:  14    -0.561132676284E+03   -0.32742E-10    0.47455E-12  1394   0.219E-06
   1 F= -.56113268E+03 E0= -.56113268E+03  d E =-.812758E-16
  in kB      -1.82762    -1.83551    -1.85159     0.00161     0.00206     0.00470
```

Gaps are followed on the k-mesh alone, whose points are in the calculated cell's reciprocal vectors, so the true one may be smaller.

The levels, in eV, are:

```
on the mesh  k = 0.0000 0.0000 0.0000  highest filled 2.8262  lowest empty 3.6424
```

The gap is 3.6424 − 2.8262 = 0.8162 eV.

### The pull along [1 1 3]

In Cartesian axes the pull is along (0.00, 0.00, 1.00). Each step adds a strain of 4% to the last cell. At step 2 the stress fell when the relaxation started from the guess, so that run is set aside, and from that step on the listings are of runs without one.

Step 1:

```
point 1
DAV:  10    -0.561022503818E+03    0.19118E-05   -0.82618E-07  1688   0.281E-03
   1 F= -.56102250E+03 E0= -.56102250E+03  d E =-.624070E-11
  in kB      -0.99683    -0.97722   -18.09185    -0.01609    -0.02634     0.00152
  largest force 37.4 meV/Å
point 2
DAV:   8    -0.561025731734E+03    0.21404E-05   -0.68335E-06  2728   0.776E-03
   1 F= -.56102573E+03 E0= -.56102573E+03  d E =-.252271E-11
  in kB      -2.00411    -2.02528   -13.29587     0.00853     0.02585     0.02134
  largest force 25.2 meV/Å
point 3
DAV:   6    -0.561025892346E+03    0.14154E-05   -0.76722E-06  2872   0.783E-03
   1 F= -.56102589E+03 E0= -.56102589E+03  d E =-.110486E-15
  in kB      -1.66961    -1.68602   -12.58450     0.00095    -0.00553    -0.00132
  largest force 20.7 meV/Å
point 4
DAV:   6    -0.561026314681E+03    0.10785E-05   -0.22223E-06  1768   0.465E-03
   1 F= -.56102631E+03 E0= -.56102631E+03  d E =-.558318E-13
  in kB      -1.79205    -1.79971   -13.24672     0.00030    -0.00475     0.00505
  largest force 1.8 meV/Å
```

The last point's cell, positions and forces are:

```
  volume of cell :      598.65
      direct lattice vectors                 reciprocal lattice vectors
    -6.377252396  0.000068516  0.002380158    -0.156806396  0.090533296 -0.000069089
    -3.188688879 -5.522904080  0.001445124    -0.000009296 -0.181063949 -0.019695916
    -1.074968625 -1.848906680 16.997449758     0.000021958  0.000002717  0.058834039

 POSITION                                       TOTAL-FORCE (eV/Angst)
 -----------------------------------------------------------------------------------
     -5.32043     -3.68744      9.95295         0.000004      0.000037     -0.000279
     -7.50999     -3.48356      9.09975        -0.000177      0.000455      0.000264
     -7.49681     -3.75678      4.57486        -0.000440     -0.001228      0.000028
     -8.51028     -5.52844      6.44372         0.000023     -0.000042     -0.000750
     -6.27627     -5.52754      5.78745         0.000740     -0.000153      0.000647
     -6.59227     -5.48139      7.90293        -0.000474      0.000104     -0.000291
     -6.34675     -5.60572     12.42766         0.000797     -0.000885     -0.000041
     -8.51127     -5.52849      3.65037        -0.000052      0.000163     -0.001031
     -7.39055     -3.78078     11.21506         0.000295     -0.000593     -0.000639
     -5.31936     -3.68736     13.09201         0.000024      0.000025     -0.000855
     -2.13157     -1.84647     10.55755        -0.000023      0.000042      0.000750
     -4.04959     -1.89352      9.09834         0.000474     -0.000104      0.000291
     -4.29510     -1.76919      4.57362        -0.000797      0.000885      0.000041
     -5.32142     -3.68747      7.04832        -0.000004     -0.000037      0.000279
     -3.25130     -3.59412      5.78621        -0.000295      0.000593      0.000639
     -3.13187     -3.89134      7.90153         0.000177     -0.000455     -0.000264
     -3.14505     -3.61813     12.42642         0.000440      0.001228     -0.000028
     -5.32250     -3.68754      3.90926        -0.000024     -0.000025      0.000855
     -4.36559     -1.84737     11.21383        -0.000740      0.000153     -0.000647
     -2.13059     -1.84642     13.35091         0.000052     -0.000163      0.001031
     -8.50913     -5.52834      9.88294        -0.000009      0.000026     -0.001351
     -4.40285     -5.68552      9.09857        -0.000279     -0.000338      0.000284
     -4.17468     -5.53591      4.57356         0.001243      0.000232      0.000008
     -2.13272     -1.84656      7.11833         0.000009     -0.000026      0.001351
     -6.43815     -1.94103      5.78739        -0.000460     -0.000639      0.000681
     -6.23901     -1.68938      7.90270         0.000279      0.000338     -0.000284
     -6.46718     -1.83899     12.42772        -0.001243     -0.000232     -0.000008
     -2.13389     -1.84657      3.89054        -0.000043     -0.000008      0.000820
     -4.20371     -5.43387     11.21388         0.000460      0.000639     -0.000681
     -8.50797     -5.52834     13.11074         0.000043      0.000008     -0.000820
     -7.42964     -3.65696      1.77077        -0.000798     -0.001470     -0.000595
     -6.39824     -5.49594     15.23173         0.000719     -0.001281      0.000608
     -4.24361     -1.87896      1.76954        -0.000719      0.001281     -0.000608
     -3.21221     -3.71794     15.23051         0.000798      0.001470      0.000595
     -4.29675     -5.52736      1.76920         0.001579     -0.000178     -0.000698
     -6.34511     -1.84755     15.23207        -0.001579      0.000178      0.000698
     -6.37427     -5.54740     10.16547        -0.000296     -0.000836     -0.000127
     -6.39765     -5.52963      3.55755         0.001004      0.000672     -0.000642
     -7.45199     -3.67745     13.44499         0.001148     -0.000460      0.000636
     -7.45924     -3.70480      6.83708        -0.001080     -0.000409     -0.000267
     -3.18262     -3.67010     10.16419         0.001080      0.000409      0.000267
     -3.18987     -3.69746      3.55629        -0.001148      0.000460     -0.000636
     -4.24421     -1.84528     13.44373        -0.001004     -0.000672      0.000642
     -4.26759     -1.82751      6.83581         0.000296      0.000836      0.000127
     -6.40416     -1.84469     10.16526        -0.000677      0.000729      0.000056
     -6.38041     -1.83560      3.55745         0.000115     -0.001382     -0.000634
     -4.26145     -5.53930     13.44383        -0.000115      0.001382      0.000634
     -4.23770     -5.53021      6.83602         0.000677     -0.000729     -0.000056
 -----------------------------------------------------------------------------------
    total drift:                               -0.000204      0.000027     -0.000002
```

The levels, in eV, are:

```
on the mesh  k = 0.0000 0.0000 0.0000  highest filled 2.5272  lowest empty 3.3331
```

The gap is 3.3331 − 2.5272 = 0.8059 eV.

Step 2:

```
point 1
DAV:   9    -0.560463680381E+03   -0.93353E-06   -0.21221E-06  2032   0.462E-03
   1 F= -.56046368E+03 E0= -.56046368E+03  d E =-.258949E-13
  in kB     -11.78424   -11.78665   -64.01515     0.00473     0.00196     0.00117
  largest force 537.1 meV/Å
point 2
DAV:  10    -0.560768324861E+03   -0.20235E-05   -0.65444E-06  2504   0.647E-03
   1 F= -.56076832E+03 E0= -.56076832E+03  d E =-.271657E-15
  in kB      -1.63521    -1.62307   -34.80521    -0.01135     0.00300    -0.07688
  largest force 92.2 meV/Å
point 3
DAV:  10    -0.560869269449E+03   -0.15454E-07   -0.53754E-06  2192   0.664E-03
   1 F= -.56086927E+03 E0= -.56086927E+03  d E =-.191626E-18
  in kB      -1.41492    -1.43001    -7.20313     0.02404    -0.09139    -0.05352
  largest force 62.6 meV/Å
point 4
DAV:   8    -0.560871994984E+03   -0.12385E-06   -0.53752E-06  2432   0.673E-03
   1 F= -.56087199E+03 E0= -.56087199E+03  d E =-.305985E-15
  in kB      -1.64994    -1.64881   -10.10202    -0.02863     0.07244    -0.03072
  largest force 47.1 meV/Å
point 5
DAV:   6    -0.560874555592E+03    0.20672E-05   -0.11397E-05  3104   0.970E-03
   1 F= -.56087456E+03 E0= -.56087456E+03  d E =-.539352E-15
  in kB      -1.66828    -1.69473   -11.41188     0.01241    -0.00927     0.05275
  largest force 20.3 meV/Å
point 6
DAV:   6    -0.560874991749E+03    0.45162E-06   -0.52399E-06  2744   0.748E-03
   1 F= -.56087499E+03 E0= -.56087499E+03  d E =-.263637E-15
  in kB      -1.64603    -1.64590    -9.98080     0.00012    -0.00517    -0.01530
  largest force 8.4 meV/Å
```

The last point's cell, positions and forces are:

```
  volume of cell :      622.90
      direct lattice vectors                 reciprocal lattice vectors
    -6.378855666  0.000091092  0.002361383    -0.156766658  0.090511211 -0.000054757
    -3.189470781 -5.524205907  0.001987269    -0.000009602 -0.181022768 -0.018956125
    -1.074916314 -1.851075270 17.677509790     0.000020942  0.000008260  0.056571192

 POSITION                                       TOTAL-FORCE (eV/Angst)
 -----------------------------------------------------------------------------------
     -5.32126     -3.68902     10.28975        -0.000146      0.000236      0.000390
     -7.51127     -3.48617      9.43849         0.000210      0.001683      0.006701
     -7.49877     -3.75913      4.92205        -0.000407     -0.000521     -0.003246
     -8.51260     -5.53076      6.78953         0.000252     -0.000035     -0.001003
     -6.27831     -5.52943      6.13338         0.000470     -0.001841      0.002297
     -6.59272     -5.48407      8.24478        -0.001216      0.001155     -0.006059
     -6.34747     -5.60732     12.76121         0.000038     -0.000664      0.003592
     -8.51367     -5.53108      4.00027         0.000023     -0.000086     -0.000635
     -7.39160     -3.78188     11.54981        -0.001386     -0.001186     -0.002166
     -5.32010     -3.68869     13.42268        -0.000093      0.000079     -0.001251
     -2.13159     -1.84759     10.89233        -0.000252      0.000035      0.001003
     -4.05147     -1.89428      9.43708         0.001216     -0.001155      0.006059
     -4.29672     -1.77103      4.92065        -0.000038      0.000664     -0.003592
     -5.32293     -3.68933      7.39211         0.000146     -0.000236     -0.000390
     -3.25259     -3.59647      6.13205         0.001386      0.001186      0.002166
     -3.13292     -3.89218      8.24337        -0.000210     -0.001683     -0.006701
     -3.14542     -3.61922     12.75981         0.000407      0.000521      0.003246
     -5.32409     -3.68967      4.25918         0.000093     -0.000079      0.001251
     -4.36588     -1.84893     11.54848        -0.000470      0.001841     -0.002297
     -2.13052     -1.84727     13.68159        -0.000023      0.000086      0.000635
     -8.51054     -5.53034     10.22174        -0.001096     -0.000043     -0.005543
     -4.40252     -5.68696      9.43781        -0.001834     -0.000150      0.005592
     -4.17595     -5.53821      4.92116         0.000917     -0.000346     -0.004198
     -2.13365     -1.84801      7.46012         0.001096      0.000043      0.005543
     -6.43954     -1.94263      6.13297        -0.001509      0.000497      0.002122
     -6.24167     -1.69139      8.24405         0.001834      0.000150     -0.005592
     -6.46824     -1.84014     12.76070        -0.000917      0.000346      0.004198
     -2.13466     -1.84826      4.24133         0.000056     -0.000010      0.000187
     -4.20465     -5.43572     11.54889         0.001509     -0.000497     -0.002122
     -8.50953     -5.53009     13.44053        -0.000056      0.000010     -0.000187
     -7.43182     -3.65929      2.12213        -0.000106      0.000136      0.002450
     -6.39948     -5.49741     15.56105         0.000205      0.000148     -0.002417
     -4.24471     -1.88094      2.12081        -0.000205     -0.000148      0.002417
     -3.21237     -3.71906     15.55973         0.000106     -0.000136     -0.002450
     -4.29821     -5.53010      2.12137        -0.000199     -0.000095      0.002231
     -6.34598     -1.84826     15.56049         0.000199      0.000095     -0.002231
     -6.37532     -5.54929     10.50234         0.002349      0.000082      0.006442
     -6.39958     -5.53214      3.90736        -0.000290     -0.000629     -0.004576
     -7.45321     -3.67860     13.77591        -0.000893     -0.000383      0.004568
     -7.46117     -3.70654      7.18116         0.001365     -0.002122     -0.008035
     -3.18302     -3.67181     10.50070        -0.001365      0.002122      0.008035
     -3.19098     -3.69975      3.90595         0.000893      0.000383     -0.004568
     -4.24461     -1.84621     13.77450         0.000290      0.000629      0.004576
     -4.26887     -1.82907      7.17952        -0.002349     -0.000082     -0.006442
     -6.40506     -1.84581     10.50206        -0.001710     -0.002229      0.003701
     -6.38217     -1.83734      3.90679        -0.000526      0.000128     -0.004301
     -4.26202     -5.54101     13.77507         0.000526     -0.000128      0.004301
     -4.23913     -5.53255      7.17979         0.001710      0.002229     -0.003701
 -----------------------------------------------------------------------------------
    total drift:                                0.000079     -0.000052      0.000007
```

The levels, in eV, are:

```
on the mesh  k = 0.0000 0.0000 0.0000  highest filled 2.2106  lowest empty 3.0155
```

The gap is 3.0155 − 2.2106 = 0.8049 eV.

The table follows the longest of each kind of bond that the unstrained crystal has, which are the contacts within 1.2 times an atom's nearest distance and under 1 Å longer than the sum of the covalent radii, or else under 1.1 times that sum, counting only a cation's distances to anions. Together, the steps are:

| strain (%) | stress (GPa) | energy (meV/atom) | volume (Å³/atom) | space group | gap on the mesh (eV) | longest Tb–Cl (Å) | longest Tb–H (Å) |
| --- | --- | --- | --- | --- | --- | --- | --- |
| 0.00 | -0.036 | 0.00 | 12.016 | P-1 | 0.816 | 2.783 | 2.445 |
| 4.00 | 1.111 | 2.22 | 12.472 | P-1 | 0.806 | 2.787 | 2.444 |
| 8.16 | 0.793 | 5.37 | 12.977 | P-1 | 0.805 | 2.786 | 2.444 |

In the relaxed steps the other five stresses stay within 0.005 GPa of the unstrained cell's. The first step's rise in stress over its strain is 28.7 GPa, where the elastic tensor, calculated separately, gives 62.0 for a very small one. The work of a step is the mean of stress times volume at its two ends, times its logarithmic strain, summed over the components. Up to step 1 that comes to 1.6 meV per atom, against a rise in energy of 2.2.

The highest stress is 1.11 GPa, at step 1, so the peak lies at a strain between 0.0 and 8.2%. If the curve bends downwards, no step rises by more than the one before it, so the peak is at most 2 × 1.111 − (-0.036) = 2.26 GPa. The strength is then 1.11 to 2.26 GPa. At step 2 the bond that has stretched most in proportion, which need not be the longest, is Tb–H, from 2.25 Å at rest to 2.26.

### The shear on (0 0 1) along [−1 0 0]

In Cartesian axes the plane's normal is (0.00, 0.00, 1.00), and the side that it faces slides along (-1.00, 0.00, 0.00). Each step adds a strain of 5.3% to the last cell. At step 2 the stress fell when the relaxation started from the guess, so that run is set aside, and from that step on the listings are of runs without one.

Step 1:

```
point 1
DAV:   8    -0.561094996855E+03    0.15776E-05   -0.70480E-06  2936   0.100E-02
   1 F= -.56109500E+03 E0= -.56109500E+03  d E =-.346948E-22
  in kB      -1.74241    -1.82589    -1.54041     0.01156    -0.00397     1.76816
  largest force 19.3 meV/Å
point 2
DAV:   9    -0.561094239751E+03    0.18145E-05   -0.44099E-06  2264   0.477E-03
   1 F= -.56109424E+03 E0= -.56109424E+03  d E =-.515504E-18
  in kB      -1.73056    -1.75024    -2.07854    -0.00851     0.02586     1.45296
  largest force 44.0 meV/Å
point 3
DAV:   6    -0.561096199701E+03    0.21042E-06   -0.33373E-06  2224   0.568E-03
   1 F= -.56109620E+03 E0= -.56109620E+03  d E =-.286305E-17
  in kB      -1.84057    -1.83954    -1.65751     0.00257    -0.00176     1.59349
  largest force 4.7 meV/Å
```

The last point's cell, positions and forces are:

```
  volume of cell :      580.05
      direct lattice vectors                 reciprocal lattice vectors
    -6.378663228  0.000057215 -0.000000801    -0.156771848  0.090395063 -0.008330080
    -3.189404298 -5.531424030 -0.000554473    -0.000001619 -0.180782300 -0.020336870
    -1.939858261 -1.849342055 16.439670591    -0.000000008 -0.000006093  0.060827783

 POSITION                                       TOTAL-FORCE (eV/Angst)
 -----------------------------------------------------------------------------------
     -5.76205     -3.69134      9.66660         0.000279      0.000007     -0.001457
     -7.94551     -3.49025      8.81729        -0.000886     -0.000611     -0.000679
     -7.91096     -3.76401      4.31683        -0.000446      0.000510      0.001655
     -8.93600     -5.53564      6.17314         0.000162     -0.000014      0.002022
     -6.69773     -5.53872      5.52511        -0.001540      0.001379      0.001019
     -7.02290     -5.48816      7.62258         0.000087     -0.000738      0.000481
     -6.79728     -5.61483     12.12223        -0.000141     -0.000099     -0.001619
     -8.92364     -5.53530      3.39599        -0.000220     -0.000032      0.001297
     -7.84090     -3.78821     10.91478         0.001531      0.001164     -0.000836
     -5.77495     -3.69293     12.77784         0.000758     -0.000076     -0.001399
     -2.57287     -1.84824     10.26597        -0.000162      0.000014     -0.002022
     -4.48597     -1.89572      8.81653        -0.000087      0.000738     -0.000481
     -4.71159     -1.76904      4.31688         0.000141      0.000099      0.001619
     -5.74682     -3.69253      6.77251        -0.000279     -0.000007      0.001457
     -3.66797     -3.59567      5.52434        -0.001531     -0.001164      0.000836
     -3.56336     -3.89362      7.62182         0.000886      0.000611      0.000679
     -3.59792     -3.61986     12.12228         0.000446     -0.000510     -0.001655
     -5.73393     -3.69094      3.66128        -0.000758      0.000076      0.001399
     -4.81115     -1.84516     10.91401         0.001540     -0.001379     -0.001019
     -2.58524     -1.84858     13.04312         0.000220      0.000032     -0.001297
     -8.95123     -5.53604      9.58015        -0.000606     -0.000113      0.004688
     -4.83852     -5.69002      8.81625         0.000596     -0.000063     -0.000633
     -4.58872     -5.54106      4.31537        -0.000482     -0.000495      0.001646
     -2.55764     -1.84784      6.85897         0.000606      0.000113     -0.004688
     -6.86221     -1.94137      5.52477         0.000798     -0.000170      0.000812
     -6.67035     -1.69386      7.62286        -0.000596      0.000063      0.000633
     -6.92015     -1.84281     12.12374         0.000482      0.000495     -0.001646
     -2.54465     -1.84839      3.64828        -0.000663     -0.000022      0.001069
     -4.64666     -5.44250     10.91434        -0.000798      0.000170     -0.000812
     -8.96423     -5.53548     12.79084         0.000663      0.000022     -0.001069
     -7.83428     -3.66096      1.53324        -0.000379      0.000109      0.001304
     -6.86205     -5.50462     14.90568         0.000467     -0.000008     -0.001249
     -4.64683     -1.87925      1.53343        -0.000467      0.000008      0.001249
     -3.67459     -3.72292     14.90588         0.000379     -0.000109     -0.001304
     -4.70375     -5.53438      1.52996        -0.000658      0.000019      0.001834
     -6.80512     -1.84949     14.90916         0.000658     -0.000019     -0.001834
     -6.81556     -5.55434      9.87290         0.000879      0.000572      0.000642
     -6.80872     -5.53644      3.30844        -0.000702      0.000401      0.000447
     -7.90905     -3.68140     13.13137         0.000325     -0.000033     -0.000793
     -7.88663     -3.70824      6.56614        -0.000127      0.000138     -0.000616
     -3.62224     -3.67564      9.87297         0.000127     -0.000138      0.000616
     -3.59982     -3.70248      3.30775        -0.000325      0.000033      0.000793
     -4.70015     -1.84744     13.13068         0.000702     -0.000401     -0.000447
     -4.69331     -1.82954      6.56622        -0.000879     -0.000572     -0.000642
     -6.84554     -1.84561      9.87360         0.000358     -0.000670     -0.000893
     -6.79095     -1.83574      3.30802         0.000273     -0.000367      0.000608
     -4.71792     -5.54813     13.13110        -0.000273      0.000367     -0.000608
     -4.66333     -5.53826      6.56551        -0.000358      0.000670      0.000893
 -----------------------------------------------------------------------------------
    total drift:                               -0.000035      0.000025     -0.000006
```

The levels, in eV, are:

```
on the mesh  k = 0.0000 0.0000 0.0000  highest filled 2.7808  lowest empty 3.5865
```

The gap is 3.5865 − 2.7808 = 0.8057 eV.

Step 2:

```
point 1
DAV:   8    -0.560846667950E+03    0.68474E-06   -0.80800E-06  3008   0.102E-02
   1 F= -.56084667E+03 E0= -.56084667E+03  d E =-.479851E-25
  in kB      -3.53385     2.12098    -0.30468    -0.02723    -0.01085    24.24024
  largest force 308.6 meV/Å
point 2
DAV:   9    -0.561002595591E+03   -0.13383E-05   -0.12478E-05  2336   0.832E-03
   1 F= -.56100260E+03 E0= -.56100260E+03  d E =-.128069E-15
  in kB      -1.16436    -1.54340    -0.82274    -0.01077    -0.01272    11.69627
  largest force 75.9 meV/Å
point 3
DAV:  12    -0.561088997501E+03   -0.50598E-06   -0.13274E-06  1776   0.317E-03
   1 F= -.56108900E+03 E0= -.56108900E+03  d E =-.154613E-20
  in kB      -1.38840    -2.39276    -1.90109     0.02638    -0.04852     3.40290
  largest force 39.2 meV/Å
point 4
DAV:  11    -0.561118654291E+03    0.61245E-06   -0.20176E-06  1832   0.411E-03
   1 F= -.56111865E+03 E0= -.56111865E+03  d E =-.194513E-24
  in kB      -1.44301    -2.29665    -2.47548    -0.01796    -0.03887    -3.27934
  largest force 19.9 meV/Å
point 5
DAV:   7    -0.561119716605E+03   -0.79897E-06   -0.19033E-05  2792   0.122E-02
   1 F= -.56111972E+03 E0= -.56111972E+03  d E =-.625506E-24
  in kB      -1.82576    -1.88868    -1.95877     0.00620    -0.00221    -2.31309
  largest force 7.2 meV/Å
```

The last point's cell, positions and forces are:

```
  volume of cell :      578.76
      direct lattice vectors                 reciprocal lattice vectors
    -6.382238690 -0.000017831 -0.000000796    -0.156685083  0.090437568 -0.016737000
    -3.191224511 -5.529042478 -0.000948613     0.000000508 -0.180859941 -0.020371839
    -2.818240278 -1.847390556 16.400950140    -0.000000008 -0.000010456  0.060970898

 POSITION                                       TOTAL-FORCE (eV/Angst)
 -----------------------------------------------------------------------------------
     -6.18663     -3.69066      9.64530         0.000683     -0.000203     -0.001437
     -8.38284     -3.48398      8.79590         0.000869      0.000629      0.001012
     -8.39552     -3.75999      4.29702        -0.000148      0.001194     -0.000113
     -9.39722     -5.53274      6.15020        -0.001564     -0.000097      0.004044
     -7.16629     -5.53448      5.50580        -0.001720      0.000070     -0.002120
     -7.47223     -5.48506      7.60324         0.005508      0.000231     -0.002070
     -7.19942     -5.61096     12.10261         0.000647      0.001207     -0.000548
     -9.41521     -5.53207      3.37821        -0.001370     -0.000130      0.000094
     -8.25410     -3.78412     10.89417         0.000426      0.000463      0.000170
     -6.16876     -3.69056     12.75656         0.000613      0.000256      0.000569
     -2.99543     -1.84687     10.24980         0.001564      0.000097     -0.004044
     -4.92042     -1.89455      8.79676        -0.005508     -0.000231      0.002070
     -5.19323     -1.76865      4.29739        -0.000647     -0.001207      0.000548
     -6.20602     -3.68895      6.75470        -0.000683      0.000203      0.001437
     -4.13855     -3.59550      5.50583        -0.000426     -0.000463     -0.000170
     -4.00981     -3.89564      7.60410        -0.000869     -0.000629     -0.001012
     -3.99713     -3.61963     12.10298         0.000148     -0.001194      0.000113
     -6.22389     -3.68906      3.64344        -0.000613     -0.000256     -0.000569
     -5.22636     -1.84514     10.89420         0.001720     -0.000070      0.002120
     -2.97744     -1.84755     13.02179         0.001370      0.000130     -0.000094
     -9.37806     -5.53237      9.56063         0.000465      0.000156      0.004902
     -5.27449     -5.69171      8.79581         0.001109     -0.000716      0.001286
     -5.06990     -5.53839      4.29657         0.001400     -0.000039      0.000548
     -3.01459     -1.84725      6.83937        -0.000465     -0.000156     -0.004902
     -7.33259     -1.93896      5.50633        -0.002036      0.001004     -0.000565
     -7.11816     -1.68791      7.60419        -0.001109      0.000716     -0.001286
     -7.32275     -1.84122     12.10343        -0.001400      0.000039     -0.000548
     -3.03261     -1.84614      3.62916        -0.001032      0.000184      0.000110
     -5.06006     -5.44065     10.89367         0.002036     -0.001004      0.000565
     -9.36005     -5.53348     12.77084         0.001032     -0.000184     -0.000110
     -8.33736     -3.65829      1.51320        -0.002179     -0.000208      0.001368
     -7.24460     -5.50200     14.88661         0.002827      0.000004     -0.002900
     -5.14805     -1.87762      1.51339        -0.002827     -0.000004      0.002900
     -4.05529     -3.72132     14.88680         0.002179      0.000208     -0.001368
     -5.20214     -5.53080      1.51136        -0.001202      0.000186      0.002457
     -7.19052     -1.84881     14.88864         0.001202     -0.000186     -0.002457
     -7.24220     -5.55302      9.85376        -0.002063     -0.000762     -0.001641
     -7.30082     -5.53316      3.28901         0.000149      0.000443     -0.004886
     -8.30313     -3.68007     13.11108        -0.002482     -0.000948      0.005239
     -8.34606     -3.70772      6.54594         0.002858     -0.002678     -0.000618
     -4.04660     -3.67190      9.85406        -0.002858      0.002678      0.000618
     -4.08953     -3.69954      3.28892         0.002482      0.000948     -0.005239
     -5.09183     -1.84645     13.11099        -0.000149     -0.000443      0.004886
     -5.15045     -1.82659      6.54624         0.002063      0.000762      0.001641
     -7.27056     -1.84481      9.85333         0.001320     -0.001685     -0.002654
     -7.28246     -1.83450      3.28943         0.002647     -0.001589     -0.006543
     -5.11019     -5.54512     13.11057        -0.002647      0.001589      0.006543
     -5.12209     -5.53480      6.54667        -0.001320      0.001685      0.002654
 -----------------------------------------------------------------------------------
    total drift:                                0.000041      0.000020      0.000003
```

The levels, in eV, are:

```
on the mesh  k = 0.0000 0.0000 0.0000  highest filled 2.7985  lowest empty 3.6135
```

The gap is 3.6135 − 2.7985 = 0.8150 eV.

The table follows the longest of each kind of bond that the unstrained crystal has, which are the contacts within 1.2 times an atom's nearest distance and under 1 Å longer than the sum of the covalent radii, or else under 1.1 times that sum, counting only a cation's distances to anions. Together, the steps are:

| strain (%) | stress (GPa) | energy (meV/atom) | volume (Å³/atom) | space group | gap on the mesh (eV) | longest Tb–Cl (Å) | longest Tb–H (Å) |
| --- | --- | --- | --- | --- | --- | --- | --- |
| 0.00 | 0.000 | 0.00 | 12.016 | P-1 | 0.816 | 2.783 | 2.445 |
| 5.33 | 0.159 | 0.76 | 12.084 | P-1 | 0.806 | 2.784 | 2.448 |
| 10.70 | -0.231 | 0.27 | 12.058 | P-1 | 0.815 | 2.784 | 2.448 |

In the relaxed steps the other five stresses stay within 0.018 GPa of the unstrained cell's. The first step's rise in stress over its strain is 3.0 GPa, where the elastic tensor, calculated separately, gives 15.1 for a very small one. The work of a step is the mean of stress times volume at its two ends, times its logarithmic strain, summed over the components. Up to step 1 that comes to 0.3 meV per atom, against a rise in energy of 0.8.

The highest stress is 0.16 GPa, at step 1, so the peak lies at a strain between 0.0 and 10.7%. If the curve bends downwards, no step rises by more than the one before it, so the peak is at most 2 × 0.159 − 0.000 = 0.32 GPa. The strength is then 0.16 to 0.32 GPa. At step 2 the bond that has stretched most in proportion, which need not be the longest, is Tb–H, from 2.41 Å at rest to 2.42.

### All the loads

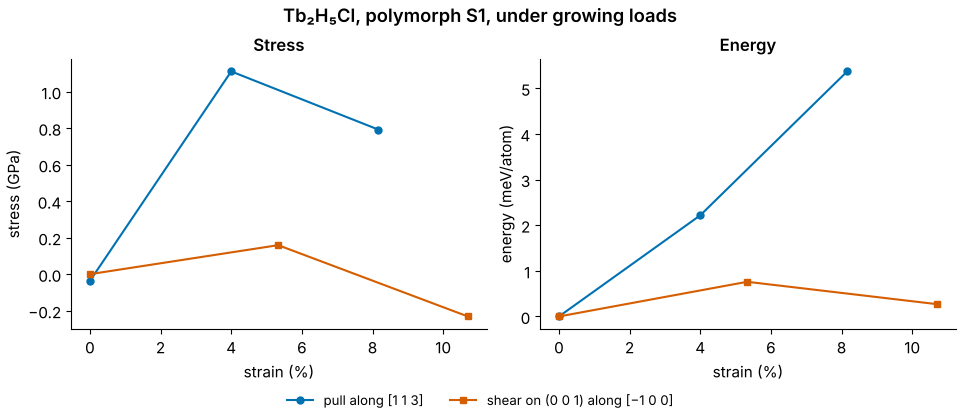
The stress (left) and the energy (right) of polymorph S1 along each load, with the other strains and the atoms relaxed at every step. A curve's peak, which lies near its highest point, is its ideal strength.

These strengths are for a perfect crystal at 0 K, with its symmetry kept, and along these loads alone. The weakest direction may be another, and vibrations and flaws would lower them all. Their ranges come from the steps' size alone, and leave out the k-mesh and the functional's error.

## Vibrations at the zone centre, in DFT: polymorph S1 of Tb2H5Cl

### The relaxed cell

Frequencies are curvatures of the energy at its minimum, and a low one moves a lot with a small error in the structure. So the cell and the atoms were relaxed again with the settings that give the forces: r²SCAN+rVV10 in our DFT code, with projector-augmented waves up to 500 eV and a mesh of 7×7×2 k-points through Γ. All the runs here are without spin polarisation or spin–orbit coupling. Our DFT code's steps follow, between which the energy can also shift slightly as the basis follows the cell. The aim was forces under 0.004 eV/Å and stresses under 0.01 GPa.

| Step | Energy above the lowest (meV/atom) | Largest force component (eV/Å) | Pressure (GPa) |
| --- | --- | --- | --- |
| 1 | 0.120 | 0.0244 | -0.143 |
| 2 | 0.069 | 0.0456 | -0.040 |
| 3 | 0.018 | 0.0270 | 0.105 |
| 4 | 0.000 | 0.0048 | 0.005 |
| 5 | 0.000 | 0.0008 | -0.001 |

The volume went from 12.037 to 12.010 Å³ per atom. The total energy at rest is -2094.1461 eV per atom, which compares only with runs of the same build and settings. The space group is P-1 and the point group -1. The gap on this mesh is 0.75 eV. The primitive cell that it returned, averaged over that symmetry, has these vectors, as rows in Å. They fix the Cartesian axes x, y and z of every tensor below:

```
 6.3818  -0.0001   0.0010
-3.1908   5.5270   0.0008
-1.0669  -1.8458  16.3430
```

| Atom | Fractional coordinates in the primitive cell |
| --- | --- |
| H1 | 0.02939 0.52930 0.58876 |
| H2 | 0.68716 0.54754 0.53664 |
| H3 | 0.57368 0.40757 0.26123 |
| H4 | 0.29144 0.12472 0.37506 |
| H5 | 0.62752 0.11015 0.33531 |
| H6 | 0.62709 0.16263 0.46336 |
| H7 | 0.74549 0.23282 0.73878 |
| H8 | 0.23494 0.06824 0.20557 |
| H9 | 0.72008 0.53733 0.66470 |
| H10 | 0.09274 0.59261 0.77878 |
| H11 | 0.70812 0.87469 0.62495 |
| H12 | 0.37247 0.83679 0.53664 |
| H13 | 0.25407 0.76660 0.26123 |
| H14 | 0.97018 0.47012 0.41124 |
| H15 | 0.27949 0.46209 0.33531 |
| H16 | 0.31241 0.45188 0.46337 |
| H17 | 0.42588 0.59185 0.73878 |
| H18 | 0.90682 0.40680 0.22123 |
| H19 | 0.37204 0.88926 0.66470 |
| H20 | 0.76463 0.93118 0.79443 |
| H21 | 0.36068 0.19392 0.58262 |
| H22 | 0.97640 0.15145 0.53664 |
| H23 | 0.93265 0.08619 0.26118 |
| H24 | 0.63889 0.80550 0.41738 |
| H25 | 0.92756 0.76219 0.33531 |
| H26 | 0.02317 0.84796 0.46337 |
| H27 | 0.06692 0.91323 0.73882 |
| H28 | 0.57333 0.73997 0.22080 |
| H29 | 0.07200 0.23723 0.66470 |
| H30 | 0.42623 0.25945 0.77920 |
| Cl1 | 0.53573 0.36897 0.09113 |
| Cl2 | 0.80285 0.30826 0.90887 |
| Cl3 | 0.19672 0.69115 0.09113 |
| Cl4 | 0.46383 0.63045 0.90887 |
| Cl5 | 0.85786 0.03011 0.09095 |
| Cl6 | 0.14171 0.96931 0.90905 |
| Tb1 | 0.69958 0.19667 0.60110 |
| Tb2 | 0.56439 0.06610 0.19965 |
| Tb3 | 0.76645 0.60159 0.80035 |
| Tb4 | 0.62933 0.46319 0.39891 |
| Tb5 | 0.37024 0.53622 0.60110 |
| Tb6 | 0.23311 0.39782 0.19965 |
| Tb7 | 0.43518 0.93331 0.80036 |
| Tb8 | 0.29999 0.80275 0.39891 |
| Tb9 | 0.03069 0.86733 0.60110 |
| Tb10 | 0.90140 0.73486 0.19965 |
| Tb11 | 0.09817 0.26456 0.80035 |
| Tb12 | 0.96888 0.13209 0.39891 |

The PAW data set of Tb is a trivalent one, with the 4f shell in the core. That fixes the shell's number of electrons, and leaves it with no bands and no magnetic moment in this calculation. So transitions from or to 4f levels are in none of the results, and nor is any coupling of those transitions to the vibrations.

### Displaced cells and force constants

Each atom that symmetry doesn't relate to an earlier one was moved by 0.015 Å, in as many directions as its site's symmetry needs, and in both senses unless symmetry turns one into the other. That takes 144 cells, where there would be 288 without symmetry. Our DFT code returned these energies in eV (at zero smearing) and forces along x, y and z in eV/Å, with the shifts in Å:

```
at rest; energy -100519.015102
H1 -0.00002 -0.00003 -0.00016
H2 -0.00008 0.00006 0.00016
H3 0.00004 -0.00002 -0.00005
H4 0.00006 0.00002 0.00006
H5 -0.00015 -0.00014 0.00009
H6 -0.00001 0.00015 -0.00009
H7 -0.00013 -0.00007 0.00005
H8 0.00000 -0.00004 -0.00002
H9 -0.00004 -0.00004 -0.00011
H10 0.00002 -0.00001 -0.00050
H11 -0.00006 -0.00002 -0.00006
H12 0.00001 -0.00015 0.00009
H13 0.00013 0.00007 -0.00005
H14 0.00002 0.00003 0.00016
H15 0.00004 0.00004 0.00011
H16 0.00008 -0.00006 -0.00016
H17 -0.00004 0.00002 0.00005
H18 -0.00002 0.00001 0.00050
H19 0.00015 0.00014 -0.00009
H20 0.00000 0.00004 0.00002
H21 -0.00002 -0.00001 -0.00008
H22 -0.00026 -0.00008 0.00000
H23 0.00008 -0.00009 -0.00001
H24 0.00002 0.00001 0.00008
H25 -0.00030 0.00012 0.00010
H26 0.00026 0.00008 0.00000
H27 -0.00008 0.00009 0.00001
H28 -0.00002 -0.00004 0.00023
H29 0.00030 -0.00012 -0.00010
H30 0.00002 0.00004 -0.00023
Cl1 0.00007 0.00009 0.00013
Cl2 0.00004 0.00024 -0.00016
Cl3 -0.00004 -0.00024 0.00016
Cl4 -0.00007 -0.00009 -0.00013
Cl5 -0.00023 -0.00004 0.00015
Cl6 0.00023 0.00004 -0.00015
Tb1 0.00026 -0.00016 0.00051
Tb2 0.00017 -0.00015 -0.00015
Tb3 -0.00038 -0.00036 0.00010
Tb4 -0.00026 -0.00032 -0.00048
Tb5 0.00026 0.00032 0.00048
Tb6 0.00038 0.00036 -0.00010
Tb7 -0.00017 0.00015 0.00015
Tb8 -0.00026 0.00016 -0.00051
Tb9 -0.00041 -0.00007 0.00028
Tb10 -0.00013 0.00006 -0.00015
Tb11 0.00013 -0.00006 0.00015
Tb12 0.00041 0.00007 -0.00028

H1 moved by 0.01500 0.00000 0.00000; energy -100519.014372
H1 -0.09786 -0.00006 -0.00043
H2 0.00836 -0.00087 -0.00113
H3 0.00006 -0.00004 -0.00007
H4 0.00007 0.00000 0.00006
H5 -0.00017 -0.00012 0.00016
H6 0.00024 0.00062 0.00035
H7 -0.00006 -0.00002 -0.00049
H8 0.00000 -0.00004 -0.00002
H9 0.00785 0.00006 0.00061
H10 -0.00037 0.00001 -0.00051
H11 0.00172 0.00058 -0.00007
H12 0.00224 0.00336 0.00090
H13 0.00014 0.00008 -0.00007
H14 -0.00060 0.00003 0.00017
H15 0.00003 0.00007 0.00007
H16 0.00068 0.00000 -0.00105
H17 0.00018 -0.00002 0.00116
H18 0.00001 0.00000 0.00050
H19 0.00189 0.00365 -0.00021
H20 0.00001 0.00007 0.00002
H21 0.00199 -0.00098 -0.00008
H22 0.00122 -0.00414 0.00046
H23 0.00007 -0.00009 0.00003
H24 0.00012 -0.00003 0.00008
H25 -0.00031 0.00015 0.00006
H26 0.00033 0.00002 0.00044
H27 -0.00001 -0.00003 -0.00055
H28 -0.00003 -0.00003 0.00023
H29 0.00211 -0.00358 -0.00067
H30 0.00005 0.00003 -0.00023
Cl1 0.00008 0.00009 0.00014
Cl2 0.00003 0.00022 -0.00017
Cl3 -0.00004 -0.00023 0.00015
Cl4 -0.00011 -0.00010 -0.00008
Cl5 -0.00023 -0.00004 0.00015
Cl6 0.00021 0.00005 -0.00019
Tb1 0.01481 0.01420 -0.00278
Tb2 0.00013 -0.00014 -0.00017
Tb3 -0.00048 -0.00031 0.00030
Tb4 -0.00081 -0.00041 -0.00167
Tb5 0.04107 0.00075 0.00505
Tb6 0.00038 0.00038 -0.00011
Tb7 0.00009 -0.00005 0.00012
Tb8 -0.00001 -0.00034 0.00027
Tb9 0.01400 -0.01339 -0.00074
Tb10 -0.00015 0.00004 -0.00015
Tb11 0.00043 0.00016 0.00000
Tb12 0.00063 0.00045 0.00013

H1 moved by -0.01500 0.00000 0.00000; energy -100519.014387
H1 0.09491 -0.00006 -0.00039
H2 -0.00857 0.00102 0.00140
H3 0.00003 0.00000 -0.00003
H4 0.00004 0.00003 0.00006
H5 -0.00014 -0.00017 0.00002
H6 -0.00025 -0.00031 -0.00053
H7 -0.00021 -0.00013 0.00059
H8 0.00000 -0.00003 -0.00002
H9 -0.00788 -0.00014 -0.00077
H10 0.00041 -0.00002 -0.00051
H11 -0.00183 -0.00057 -0.00007
H12 -0.00226 -0.00369 -0.00072
H13 0.00012 0.00006 -0.00004
H14 0.00065 0.00003 0.00017
H15 0.00005 0.00000 0.00015
H16 -0.00053 -0.00012 0.00071
H17 -0.00027 0.00006 -0.00104
H18 -0.00005 0.00001 0.00050
H19 -0.00160 -0.00342 0.00002
H20 0.00000 0.00000 0.00002
H21 -0.00203 0.00091 -0.00008
H22 -0.00174 0.00404 -0.00045
H23 0.00010 -0.00008 -0.00005
H24 -0.00007 0.00006 0.00008
H25 -0.00029 0.00009 0.00013
H26 0.00018 0.00013 -0.00044
H27 -0.00015 0.00021 0.00057
H28 -0.00001 -0.00004 0.00023
H29 -0.00156 0.00339 0.00047
H30 -0.00001 0.00005 -0.00023
Cl1 0.00005 0.00009 0.00013
Cl2 0.00005 0.00025 -0.00015
Cl3 -0.00004 -0.00024 0.00017
Cl4 -0.00002 -0.00008 -0.00019
Cl5 -0.00023 -0.00003 0.00015
Cl6 0.00025 0.00002 -0.00010
Tb1 -0.01448 -0.01511 0.00389
Tb2 0.00022 -0.00017 -0.00015
Tb3 -0.00030 -0.00041 -0.00010
Tb4 0.00026 -0.00024 0.00071
Tb5 -0.03713 -0.00008 -0.00372
Tb6 0.00039 0.00034 -0.00011
Tb7 -0.00042 0.00035 0.00020
Tb8 -0.00050 0.00067 -0.00129
Tb9 -0.01503 0.01383 0.00134
Tb10 -0.00012 0.00008 -0.00016
Tb11 -0.00016 -0.00028 0.00031
Tb12 0.00019 -0.00031 -0.00070

H1 moved by -0.00750 0.01299 0.00000; energy -100519.014372
H1 0.04891 -0.08474 -0.00043
H2 -0.00423 0.00023 0.00097
H3 0.00003 -0.00002 -0.00006
H4 0.00006 0.00003 0.00006
H5 -0.00017 -0.00016 0.00006
H6 0.00000 0.00025 0.00035
H7 -0.00006 0.00005 -0.00051
H8 0.00000 -0.00003 -0.00002
H9 -0.00394 -0.00028 -0.00024
H10 0.00020 -0.00035 -0.00051
H11 -0.00147 0.00122 -0.00007
H12 0.00279 0.00317 0.00055
H13 0.00014 0.00006 -0.00002
H14 0.00034 -0.00051 0.00017
H15 0.00003 0.00001 0.00018
H16 -0.00045 -0.00008 0.00028
H17 -0.00013 0.00006 -0.00050
H18 -0.00003 0.00004 0.00050
H19 0.00224 0.00344 -0.00067
H20 -0.00003 0.00002 0.00002
H21 -0.00019 0.00222 -0.00008
H22 -0.00367 0.00770 -0.00128
H23 0.00009 -0.00007 -0.00003
H24 0.00001 0.00012 0.00008
H25 -0.00032 0.00009 0.00006
H26 -0.00009 0.00057 -0.00089
H27 -0.00016 0.00030 0.00113
H28 -0.00002 -0.00005 0.00023
H29 -0.00373 0.00667 0.00062
H30 0.00002 0.00007 -0.00023
Cl1 0.00006 0.00009 0.00012
Cl2 0.00003 0.00021 -0.00020
Cl3 -0.00003 -0.00023 0.00016
Cl4 -0.00005 -0.00009 -0.00014
Cl5 -0.00023 -0.00002 0.00015
Cl6 0.00026 0.00000 -0.00009
Tb1 0.00459 0.01897 -0.00051
Tb2 0.00019 -0.00016 -0.00015
Tb3 -0.00034 -0.00003 0.00007
Tb4 0.00005 0.00015 0.00029
Tb5 -0.01945 0.00574 -0.00281
Tb6 0.00039 0.00032 -0.00012
Tb7 -0.00052 0.00030 0.00000
Tb8 -0.00071 0.00017 -0.00010
Tb9 -0.02118 0.03504 0.00485
Tb10 -0.00015 0.00005 -0.00015
Tb11 0.00014 -0.00017 0.00034
Tb12 0.00075 -0.00036 -0.00146

H1 moved by 0.00750 -0.01299 0.00000; energy -100519.014387
H1 -0.04746 0.08218 -0.00039
H2 0.00412 -0.00014 -0.00065
H3 0.00006 -0.00002 -0.00003
H4 0.00005 0.00000 0.00006
H5 -0.00013 -0.00012 0.00012
H6 -0.00002 0.00006 -0.00053
H7 -0.00020 -0.00020 0.00061
H8 -0.00001 -0.00004 -0.00002
H9 0.00392 0.00023 0.00000
H10 -0.00016 0.00034 -0.00051
H11 0.00130 -0.00127 -0.00007
H12 -0.00282 -0.00350 -0.00037
H13 0.00012 0.00008 -0.00009
H14 -0.00029 0.00058 0.00017
H15 0.00006 0.00006 0.00004
H16 0.00060 -0.00004 -0.00060
H17 0.00004 -0.00002 0.00059
H18 -0.00001 -0.00002 0.00050
H19 -0.00196 -0.00322 0.00048
H20 0.00003 0.00005 0.00002
H21 0.00018 -0.00221 -0.00008
H22 0.00315 -0.00791 0.00124
H23 0.00007 -0.00011 0.00001
H24 0.00003 -0.00009 0.00008
H25 -0.00028 0.00015 0.00013
H26 0.00062 -0.00042 0.00087
H27 0.00000 -0.00013 -0.00108
H28 -0.00002 -0.00003 0.00023
H29 0.00431 -0.00686 -0.00076
H30 0.00003 0.00001 -0.00023
Cl1 0.00007 0.00009 0.00014
Cl2 0.00004 0.00026 -0.00011
Cl3 -0.00005 -0.00024 0.00016
Cl4 -0.00009 -0.00009 -0.00012
Cl5 -0.00022 -0.00005 0.00014
Cl6 0.00020 0.00007 -0.00020
Tb1 -0.00446 -0.01978 0.00156
Tb2 0.00015 -0.00015 -0.00017
Tb3 -0.00043 -0.00068 0.00016
Tb4 -0.00058 -0.00078 -0.00126
Tb5 0.02058 -0.00497 0.00387
Tb6 0.00037 0.00040 -0.00010
Tb7 0.00017 0.00001 0.00032
Tb8 0.00017 0.00017 -0.00092
Tb9 0.01863 -0.03224 -0.00393
Tb10 -0.00011 0.00007 -0.00016
Tb11 0.00013 0.00003 -0.00005
Tb12 0.00007 0.00048 0.00091

H1 moved by -0.00097 -0.00168 0.01487; energy -100519.014955
H1 0.00624 0.01081 -0.01794
H2 0.00554 -0.00087 -0.00138
H3 0.00008 -0.00001 0.00011
H4 0.00006 0.00002 0.00007
H5 -0.00008 0.00018 0.00040
H6 -0.00011 -0.00007 -0.00088
H7 0.00039 0.00034 -0.00004
H8 0.00000 -0.00004 0.00011
H9 -0.00619 -0.00089 -0.00063
H10 0.00005 0.00004 0.00195
H11 -0.00011 -0.00025 -0.00073
H12 -0.00461 -0.00586 -0.00168
H13 0.00011 0.00003 0.00009
H14 0.00006 0.00010 0.00394
H15 -0.00027 -0.00006 0.00042
H16 0.00024 -0.00005 -0.00078
H17 -0.00071 0.00026 -0.00027
H18 -0.00002 0.00000 0.00072
H19 0.00171 0.00457 -0.00045
H20 0.00000 0.00003 0.00002
H21 -0.00026 -0.00018 -0.00129
H22 -0.00220 0.00530 -0.00149
H23 0.00006 -0.00006 0.00014
H24 0.00001 0.00000 0.00056
H25 -0.00006 -0.00010 0.00042
H26 0.00020 0.00016 -0.00062
H27 0.00003 -0.00061 -0.00030
H28 -0.00002 -0.00004 0.00045
H29 0.00416 -0.00499 -0.00056
H30 0.00002 0.00004 -0.00021
Cl1 0.00007 0.00009 0.00054
Cl2 -0.00009 0.00003 0.00018
Cl3 -0.00004 -0.00024 0.00057
Cl4 0.00019 -0.00009 0.00020
Cl5 -0.00023 -0.00003 0.00056
Cl6 0.00011 0.00025 0.00019
Tb1 -0.00555 -0.00605 0.00956
Tb2 0.00015 -0.00013 -0.00107
Tb3 0.00054 -0.00036 -0.00071
Tb4 -0.00180 -0.00076 -0.00135
Tb5 0.00068 -0.00256 0.00888
Tb6 0.00038 0.00033 -0.00102
Tb7 -0.00059 -0.00066 -0.00061
Tb8 0.00021 0.00178 -0.00158
Tb9 0.00069 0.00091 0.00838
Tb10 -0.00010 0.00007 -0.00107
Tb11 -0.00040 0.00070 -0.00065
Tb12 0.00146 -0.00109 -0.00110

H1 moved by 0.00097 0.00168 -0.01487; energy -100519.014959
H1 -0.00620 -0.01073 0.01787
H2 -0.00570 0.00098 0.00173
H3 0.00001 -0.00003 -0.00020
H4 0.00006 0.00002 0.00006
H5 -0.00023 -0.00048 -0.00023
H6 0.00009 0.00036 0.00071
H7 -0.00064 -0.00047 0.00014
H8 0.00000 -0.00004 -0.00016
H9 0.00603 0.00081 0.00039
H10 -0.00001 -0.00005 -0.00288
H11 -0.00001 0.00022 0.00060
H12 0.00464 0.00557 0.00188
H13 0.00014 0.00011 -0.00020
H14 -0.00002 -0.00004 -0.00370
H15 0.00036 0.00014 -0.00021
H16 -0.00006 -0.00006 0.00047
H17 0.00061 -0.00023 0.00035
H18 -0.00002 0.00001 0.00028
H19 -0.00138 -0.00423 0.00025
H20 0.00000 0.00004 0.00002
H21 0.00021 0.00015 0.00113
H22 0.00169 -0.00545 0.00153
H23 0.00011 -0.00011 -0.00016
H24 0.00004 0.00002 -0.00039
H25 -0.00056 0.00035 -0.00023
H26 0.00030 0.00001 0.00063
H27 -0.00018 0.00077 0.00031
H28 -0.00002 -0.00004 0.00000
H29 -0.00351 0.00468 0.00035
H30 0.00002 0.00004 -0.00024
Cl1 0.00006 0.00008 -0.00028
Cl2 0.00016 0.00044 -0.00050
Cl3 -0.00004 -0.00023 -0.00025
Cl4 -0.00031 -0.00009 -0.00046
Cl5 -0.00022 -0.00004 -0.00027
Cl6 0.00035 -0.00018 -0.00048
Tb1 0.00608 0.00577 -0.00869
Tb2 0.00019 -0.00017 0.00076
Tb3 -0.00129 -0.00036 0.00093
Tb4 0.00130 0.00012 0.00039
Tb5 -0.00037 0.00320 -0.00797
Tb6 0.00039 0.00038 0.00081
Tb7 0.00023 0.00095 0.00094
Tb8 -0.00074 -0.00148 0.00057
Tb9 -0.00139 -0.00123 -0.00788
Tb10 -0.00016 0.00005 0.00076
Tb11 0.00066 -0.00080 0.00096
Tb12 -0.00066 0.00124 0.00054

H2 moved by 0.01500 0.00000 0.00000; energy -100519.014762
H1 0.00848 0.00003 0.00609
H2 -0.04516 -0.01212 -0.00054
H3 0.00049 -0.00003 -0.00045
H4 0.00002 0.00008 -0.00014
H5 -0.00021 -0.00069 -0.00026
H6 -0.00020 -0.00271 -0.00165
H7 -0.00024 -0.00044 0.00023
H8 -0.00001 -0.00002 -0.00002
H9 -0.00012 -0.00010 0.00033
H10 0.00014 -0.00005 -0.00029
H11 0.00119 -0.00326 -0.00286
H12 0.00094 -0.00239 0.00042
H13 0.00008 -0.00023 -0.00006
H14 0.00063 -0.00022 0.00031
H15 0.00074 0.00008 0.00080
H16 0.00653 0.00172 0.00318
H17 0.00041 0.00008 -0.00090
H18 0.00004 0.00001 0.00032
H19 0.00046 -0.00051 -0.00015
H20 -0.00005 0.00008 -0.00008
H21 0.00136 0.00285 -0.00210
H22 0.00017 0.00188 -0.00038
H23 0.00013 0.00024 -0.00003
H24 0.00029 -0.00030 0.00128
H25 -0.00054 0.00053 -0.00014
H26 0.00120 0.00360 -0.00126
H27 -0.00036 0.00030 0.00046
H28 0.00000 -0.00005 0.00040
H29 0.00002 0.00147 -0.00027
H30 0.00005 0.00009 -0.00019
Cl1 0.00000 0.00010 0.00009
Cl2 0.00005 0.00021 -0.00014
Cl3 0.00001 -0.00028 0.00015
Cl4 -0.00006 -0.00007 -0.00029
Cl5 -0.00020 0.00000 0.00013
Cl6 0.00020 0.00004 -0.00011
Tb1 0.00171 0.00861 -0.00184
Tb2 0.00013 0.00026 0.00015
Tb3 0.00033 -0.00034 0.00017
Tb4 0.00476 -0.00158 -0.00116
Tb5 0.00466 0.00024 -0.00404
Tb6 0.00016 0.00029 -0.00052
Tb7 -0.00058 0.00048 0.00028
Tb8 -0.00091 0.00305 -0.00052
Tb9 0.01255 0.00241 0.00559
Tb10 -0.00003 -0.00026 0.00011
Tb11 0.00002 -0.00045 0.00041
Tb12 0.00076 -0.00260 -0.00051

H2 moved by -0.01500 0.00000 0.00000; energy -100519.014759
H1 -0.00845 -0.00009 -0.00636
H2 0.04595 0.01207 -0.00024
H3 -0.00040 -0.00001 0.00042
H4 0.00011 -0.00003 0.00027
H5 -0.00010 0.00040 0.00043
H6 0.00016 0.00303 0.00147
H7 -0.00002 0.00030 -0.00013
H8 0.00001 -0.00005 -0.00003
H9 0.00003 0.00004 -0.00068
H10 -0.00010 0.00004 -0.00069
H11 -0.00130 0.00320 0.00269
H12 -0.00093 0.00211 -0.00027
H13 0.00018 0.00038 -0.00005
H14 -0.00059 0.00029 -0.00001
H15 -0.00065 -0.00001 -0.00058
H16 -0.00642 -0.00185 -0.00353
H17 -0.00049 -0.00004 0.00100
H18 -0.00008 0.00000 0.00068
H19 -0.00018 0.00083 -0.00003
H20 0.00005 0.00000 0.00013
H21 -0.00138 -0.00285 0.00189
H22 -0.00069 -0.00204 0.00037
H23 0.00003 -0.00041 0.00001
H24 -0.00023 0.00032 -0.00111
H25 -0.00007 -0.00029 0.00033
H26 -0.00072 -0.00346 0.00126
H27 0.00018 -0.00014 -0.00044
H28 -0.00004 -0.00003 0.00006
H29 0.00058 -0.00175 0.00009
H30 -0.00001 -0.00002 -0.00026
Cl1 0.00014 0.00008 0.00019
Cl2 0.00002 0.00026 -0.00017
Cl3 -0.00008 -0.00020 0.00018
Cl4 -0.00007 -0.00010 0.00003
Cl5 -0.00025 -0.00007 0.00017
Cl6 0.00026 0.00003 -0.00017
Tb1 -0.00105 -0.00904 0.00293
Tb2 0.00023 -0.00058 -0.00048
Tb3 -0.00110 -0.00037 0.00005
Tb4 -0.00529 0.00095 0.00032
Tb5 -0.00542 0.00026 0.00576
Tb6 0.00058 0.00043 0.00029
Tb7 0.00024 -0.00018 0.00002
Tb8 0.00039 -0.00273 -0.00047
Tb9 -0.01312 -0.00217 -0.00475
Tb10 -0.00023 0.00040 -0.00043
Tb11 0.00024 0.00034 -0.00012
Tb12 0.00005 0.00275 -0.00003

H2 moved by -0.00750 0.01299 0.00000; energy -100519.014879
H1 -0.00506 -0.00036 -0.00417
H2 0.01210 -0.02745 -0.01028
H3 -0.00017 0.00017 0.00111
H4 0.00018 0.00017 0.00004
H5 -0.00046 0.00046 0.00066
H6 -0.00183 0.00525 0.00376
H7 -0.00038 0.00046 -0.00045
H8 0.00003 -0.00001 0.00001
H9 -0.00010 -0.00007 -0.00238
H10 -0.00003 -0.00001 -0.00062
H11 -0.00342 0.00588 0.00464
H12 0.00049 0.00176 -0.00023
H13 0.00033 0.00032 -0.00006
H14 -0.00023 0.00017 0.00009
H15 -0.00040 -0.00032 -0.00031
H16 -0.00159 -0.00150 -0.00105
H17 -0.00011 -0.00026 0.00046
H18 -0.00006 0.00001 0.00058
H19 0.00124 -0.00021 0.00022
H20 0.00004 -0.00006 0.00029
H21 0.00249 0.00368 -0.00263
H22 -0.00166 0.00018 -0.00017
H23 -0.00010 -0.00021 -0.00003
H24 -0.00076 0.00073 -0.00281
H25 0.00016 -0.00005 -0.00024
H26 0.00226 0.00101 -0.00070
H27 0.00016 -0.00004 0.00051
H28 -0.00004 0.00001 0.00001
H29 -0.00010 -0.00087 0.00020
H30 0.00004 0.00011 -0.00027
Cl1 0.00010 0.00003 0.00032
Cl2 0.00001 0.00031 -0.00019
Cl3 -0.00004 -0.00020 0.00023
Cl4 -0.00003 -0.00012 0.00000
Cl5 -0.00027 -0.00001 0.00021
Cl6 0.00024 -0.00003 0.00000
Tb1 0.00679 -0.01293 0.00573
Tb2 0.00047 -0.00076 -0.00072
Tb3 -0.00078 0.00026 0.00026
Tb4 -0.00381 0.00627 0.00198
Tb5 -0.00232 0.00790 0.00273
Tb6 0.00026 0.00050 0.00002
Tb7 -0.00021 -0.00007 -0.00035
Tb8 -0.00141 -0.00131 -0.00067
Tb9 -0.00412 0.01075 0.00489
Tb10 -0.00022 0.00028 -0.00008
Tb11 0.00037 -0.00022 -0.00034
Tb12 0.00192 0.00038 -0.00016

H2 moved by 0.00750 -0.01299 0.00000; energy -100519.014874
H1 0.00504 0.00028 0.00384
H2 -0.01250 0.02787 0.01010
H3 0.00026 -0.00021 -0.00115
H4 -0.00006 -0.00013 0.00009
H5 0.00015 -0.00075 -0.00049
H6 0.00184 -0.00502 -0.00400
H7 0.00012 -0.00060 0.00057
H8 -0.00003 -0.00006 -0.00006
H9 0.00002 -0.00001 0.00205
H10 0.00007 -0.00001 -0.00037
H11 0.00333 -0.00595 -0.00470
H12 -0.00049 -0.00210 0.00040
H13 -0.00007 -0.00018 -0.00005
H14 0.00027 -0.00010 0.00024
H15 0.00049 0.00039 0.00054
H16 0.00180 0.00139 0.00075
H17 0.00003 0.00029 -0.00036
H18 0.00002 0.00000 0.00042
H19 -0.00094 0.00048 -0.00039
H20 -0.00004 0.00014 -0.00023
H21 -0.00254 -0.00373 0.00246
H22 0.00118 -0.00033 0.00016
H23 0.00026 0.00003 0.00001
H24 0.00081 -0.00070 0.00291
H25 -0.00077 0.00030 0.00043
H26 -0.00176 -0.00090 0.00070
H27 -0.00033 0.00021 -0.00049
H28 0.00000 -0.00009 0.00045
H29 0.00072 0.00061 -0.00039
H30 0.00000 -0.00003 -0.00018
Cl1 0.00003 0.00014 -0.00004
Cl2 0.00007 0.00017 -0.00012
Cl3 -0.00004 -0.00028 0.00009
Cl4 -0.00010 -0.00005 -0.00026
Cl5 -0.00019 -0.00006 0.00008
Cl6 0.00022 0.00010 -0.00028
Tb1 -0.00611 0.01229 -0.00451
Tb2 -0.00012 0.00044 0.00040
Tb3 0.00001 -0.00098 -0.00004
Tb4 0.00327 -0.00688 -0.00285
Tb5 0.00265 -0.00724 -0.00164
Tb6 0.00049 0.00022 -0.00025
Tb7 -0.00013 0.00038 0.00064
Tb8 0.00092 0.00165 -0.00033
Tb9 0.00344 -0.01069 -0.00416
Tb10 -0.00004 -0.00014 -0.00023
Tb11 -0.00011 0.00009 0.00063
Tb12 -0.00113 -0.00026 -0.00038

H2 moved by -0.00097 -0.00168 0.01487; energy -100519.014567
H1 -0.00176 0.00020 -0.00208
H2 0.00418 -0.00644 -0.07224
H3 0.00024 -0.00026 0.00616
H4 0.00058 0.00095 0.00013
H5 -0.00037 0.00029 0.00005
H6 -0.00045 0.00172 -0.00112
H7 0.00015 -0.00051 0.00019
H8 0.00002 0.00000 0.00016
H9 0.00049 -0.00074 0.01012
H10 0.00001 0.00001 -0.00011
H11 0.00011 -0.00010 0.00009
H12 -0.00034 0.00042 -0.00218
H13 0.00003 0.00007 -0.00017
H14 -0.00088 0.00005 -0.00052
H15 0.00081 0.00022 0.00027
H16 0.00281 0.00079 -0.00076
H17 -0.00069 -0.00002 0.00041
H18 -0.00008 0.00000 0.00061
H19 0.00019 0.00021 -0.00039
H20 -0.00003 0.00010 0.00019
H21 0.00008 0.00043 -0.00138
H22 -0.00016 0.00002 -0.00220
H23 0.00014 -0.00005 -0.00012
H24 0.00056 -0.00066 0.00007
H25 -0.00093 -0.00061 0.00049
H26 -0.00242 -0.00361 -0.00050
H27 0.00027 0.00055 0.00014
H28 0.00005 -0.00017 0.00050
H29 0.00026 -0.00036 -0.00040
H30 0.00001 0.00005 0.00017
Cl1 0.00005 0.00008 0.00160
Cl2 0.00017 -0.00001 0.00085
Cl3 -0.00002 -0.00025 0.00101
Cl4 -0.00031 -0.00008 0.00086
Cl5 -0.00023 -0.00004 0.00100
Cl6 0.00035 0.00026 0.00080
Tb1 -0.00295 0.00402 0.00833
Tb2 0.00093 -0.00135 -0.00181
Tb3 -0.00030 -0.00066 -0.00252
Tb4 -0.00038 0.00167 0.02201
Tb5 -0.00211 -0.00113 0.01546
Tb6 -0.00128 0.00032 -0.00194
Tb7 -0.00025 0.00005 -0.00140
Tb8 0.00060 -0.00035 0.00270
Tb9 0.00220 0.00357 0.01810
Tb10 0.00075 0.00140 -0.00206
Tb11 0.00030 0.00005 -0.00141
Tb12 -0.00037 -0.00008 0.00286

H2 moved by 0.00097 0.00168 -0.01487; energy -100519.014553
H1 0.00164 -0.00027 0.00173
H2 -0.00413 0.00678 0.07441
H3 -0.00015 0.00023 -0.00636
H4 -0.00048 -0.00094 0.00000
H5 0.00007 -0.00059 0.00015
H6 0.00042 -0.00138 0.00100
H7 -0.00041 0.00037 -0.00008
H8 -0.00002 -0.00007 -0.00021
H9 -0.00056 0.00067 -0.01021
H10 0.00003 -0.00002 -0.00089
H11 -0.00022 0.00005 -0.00025
H12 0.00035 -0.00072 0.00239
H13 0.00023 0.00008 0.00007
H14 0.00095 0.00002 0.00086
H15 -0.00074 -0.00015 -0.00004
H16 -0.00260 -0.00090 0.00050
H17 0.00060 0.00005 -0.00033
H18 0.00004 0.00001 0.00038
H19 0.00011 0.00008 0.00021
H20 0.00004 -0.00003 -0.00015
H21 -0.00011 -0.00043 0.00121
H22 -0.00035 -0.00017 0.00222
H23 0.00002 -0.00012 0.00011
H24 -0.00051 0.00069 0.00011
H25 0.00034 0.00087 -0.00030
H26 0.00294 0.00377 0.00052
H27 -0.00043 -0.00037 -0.00013
H28 -0.00009 0.00009 -0.00005
H29 0.00034 0.00011 0.00020
H30 0.00003 0.00003 -0.00063
Cl1 0.00008 0.00010 -0.00135
Cl2 -0.00009 0.00048 -0.00117
Cl3 -0.00005 -0.00022 -0.00070
Cl4 0.00018 -0.00009 -0.00113
Cl5 -0.00023 -0.00003 -0.00071
Cl6 0.00011 -0.00019 -0.00110
Tb1 0.00355 -0.00451 -0.00723
Tb2 -0.00060 0.00106 0.00150
Tb3 -0.00047 -0.00007 0.00281
Tb4 -0.00013 -0.00261 -0.02515
Tb5 0.00220 0.00172 -0.01434
Tb6 0.00208 0.00040 0.00173
Tb7 -0.00010 0.00026 0.00174
Tb8 -0.00113 0.00069 -0.00377
Tb9 -0.00288 -0.00351 -0.01757
Tb10 -0.00103 -0.00130 0.00176
Tb11 -0.00003 -0.00016 0.00174
Tb12 0.00120 0.00021 -0.00348

H3 moved by 0.01500 0.00000 0.00000; energy -100519.014758
H1 -0.00001 -0.00004 -0.00012
H2 0.00037 0.00007 0.00036
H3 -0.04570 0.00376 -0.00269
H4 0.00030 0.00048 -0.00044
H5 0.00099 -0.00368 0.00170
H6 -0.00025 -0.00008 0.00015
H7 -0.00016 -0.00013 0.00010
H8 0.00298 0.00482 0.00327
H9 0.00001 -0.00003 -0.00009
H10 0.00003 -0.00001 -0.00054
H11 -0.00006 -0.00003 -0.00007
H12 -0.00001 -0.00044 0.00012
H13 0.00180 -0.00184 0.00010
H14 0.00024 0.00007 -0.00048
H15 0.00617 -0.00037 -0.00247
H16 0.00053 0.00012 -0.00076
H17 0.00003 0.00001 -0.00006
H18 0.01148 0.00001 -0.00605
H19 0.00013 0.00005 -0.00008
H20 0.00000 0.00003 0.00002
H21 -0.00003 -0.00002 -0.00009
H22 -0.00023 0.00027 0.00005
H23 0.00199 0.00196 -0.00025
H24 0.00011 -0.00014 0.00056
H25 -0.00004 0.00347 0.00202
H26 0.00022 0.00049 0.00024
H27 -0.00010 0.00015 0.00006
H28 0.00284 -0.00460 0.00340
H29 0.00026 -0.00004 -0.00009
H30 0.00002 0.00005 -0.00020
Cl1 -0.00101 0.00028 -0.00054
Cl2 0.00004 0.00024 -0.00018
Cl3 0.00054 -0.00152 0.00037
Cl4 -0.00007 -0.00008 -0.00014
Cl5 0.00131 0.00093 0.00024
Cl6 0.00023 0.00002 -0.00013
Tb1 0.00026 0.00010 0.00028
Tb2 0.00717 0.00337 -0.00096
Tb3 -0.00037 -0.00038 0.00013
Tb4 0.00350 0.00039 0.00020
Tb5 -0.00005 0.00032 0.00097
Tb6 0.00198 0.00008 0.00203
Tb7 -0.00018 0.00024 0.00017
Tb8 -0.00016 0.00308 -0.00051
Tb9 -0.00036 -0.00030 -0.00001
Tb10 0.00319 -0.00778 0.00104
Tb11 0.00013 -0.00013 0.00017
Tb12 -0.00007 -0.00320 -0.00079

H3 moved by -0.01500 0.00000 0.00000; energy -100519.014752
H1 -0.00004 -0.00002 -0.00020
H2 -0.00052 0.00004 -0.00010
H3 0.04676 -0.00372 0.00364
H4 -0.00018 -0.00044 0.00057
H5 -0.00133 0.00340 -0.00152
H6 0.00022 0.00039 -0.00033
H7 -0.00010 -0.00002 0.00001
H8 -0.00294 -0.00484 -0.00325
H9 -0.00010 -0.00004 -0.00013
H10 0.00001 -0.00001 -0.00046
H11 -0.00005 0.00000 -0.00006
H12 0.00002 0.00014 0.00006
H13 -0.00155 0.00200 -0.00019
H14 -0.00021 0.00000 0.00081
H15 -0.00614 0.00045 0.00272
H16 -0.00037 -0.00023 0.00044
H17 -0.00012 0.00002 0.00015
H18 -0.01141 0.00000 0.00699
H19 0.00017 0.00024 -0.00011
H20 0.00000 0.00004 0.00002
H21 -0.00002 -0.00001 -0.00007
H22 -0.00028 -0.00043 -0.00005
H23 -0.00184 -0.00215 0.00025
H24 -0.00006 0.00015 -0.00039
H25 -0.00060 -0.00324 -0.00184
H26 0.00030 -0.00033 -0.00025
H27 -0.00007 0.00002 -0.00004
H28 -0.00284 0.00448 -0.00290
H29 0.00035 -0.00021 -0.00010
H30 0.00002 0.00003 -0.00025
Cl1 0.00117 -0.00011 0.00095
Cl2 0.00003 0.00023 -0.00014
Cl3 -0.00062 0.00111 -0.00007
Cl4 -0.00006 -0.00010 -0.00013
Cl5 -0.00177 -0.00106 0.00005
Cl6 0.00022 0.00005 -0.00016
Tb1 0.00027 -0.00044 0.00073
Tb2 -0.00660 -0.00397 0.00042
Tb3 -0.00040 -0.00033 0.00011
Tb4 -0.00407 -0.00102 -0.00130
Tb5 0.00057 0.00032 0.00000
Tb6 -0.00261 0.00070 -0.00295
Tb7 -0.00016 0.00007 0.00016
Tb8 -0.00035 -0.00277 -0.00051
Tb9 -0.00045 0.00018 0.00057
Tb10 -0.00330 0.00808 -0.00150
Tb11 0.00013 0.00001 0.00015
Tb12 0.00090 0.00335 0.00022

H3 moved by -0.00750 0.01299 0.00000; energy -100519.014760
H1 -0.00005 -0.00004 -0.00017
H2 -0.00031 0.00023 -0.00018
H3 0.02620 -0.03723 -0.00183
H4 0.00036 0.00048 -0.00053
H5 -0.00341 0.00472 -0.00242
H6 -0.00002 0.00022 -0.00068
H7 -0.00013 -0.00002 -0.00005
H8 0.00277 0.00502 0.00339
H9 -0.00009 -0.00003 -0.00013
H10 0.00002 -0.00001 -0.00047
H11 -0.00007 0.00000 -0.00008
H12 0.00020 0.00009 0.00001
H13 0.00091 0.00277 -0.00030
H14 -0.00013 0.00003 0.00070
H15 -0.00381 -0.00076 0.00174
H16 -0.00008 -0.00039 0.00008
H17 -0.00008 0.00001 0.00008
H18 -0.00537 0.00016 0.00360
H19 0.00020 0.00019 -0.00009
H20 0.00000 0.00004 0.00002
H21 -0.00002 0.00000 -0.00006
H22 -0.00041 -0.00022 -0.00007
H23 -0.00237 0.00043 0.00013
H24 -0.00009 0.00023 -0.00057
H25 0.00252 0.00199 0.00201
H26 0.00061 0.00016 0.00024
H27 -0.00005 0.00007 0.00005
H28 -0.00586 0.01003 -0.00653
H29 0.00029 -0.00017 -0.00009
H30 0.00003 0.00004 -0.00024
Cl1 0.00077 -0.00073 -0.00044
Cl2 0.00004 0.00023 -0.00017
Cl3 -0.00004 0.00159 0.00022
Cl4 -0.00007 -0.00009 -0.00016
Cl5 -0.00154 -0.00017 0.00032
Cl6 0.00022 0.00004 -0.00014
Tb1 0.00039 -0.00046 0.00096
Tb2 -0.00037 0.00036 0.00190
Tb3 -0.00039 -0.00031 0.00013
Tb4 -0.00146 0.00394 0.00034
Tb5 0.00036 0.00035 0.00029
Tb6 -0.00061 0.00833 -0.00099
Tb7 -0.00020 0.00008 0.00017
Tb8 -0.00255 -0.00194 -0.00087
Tb9 -0.00047 0.00001 0.00007
Tb10 -0.00857 -0.00084 0.00097
Tb11 0.00016 -0.00003 0.00016
Tb12 0.00258 0.00160 -0.00031

H3 moved by 0.00750 -0.01299 0.00000; energy -100519.014757
H1 0.00000 -0.00003 -0.00015
H2 0.00016 -0.00013 0.00044
H3 -0.02651 0.03806 0.00277
H4 -0.00024 -0.00044 0.00067
H5 0.00314 -0.00506 0.00263
H6 0.00000 0.00008 0.00050
H7 -0.00013 -0.00012 0.00016
H8 -0.00275 -0.00504 -0.00338
H9 0.00000 -0.00004 -0.00010
H10 0.00002 0.00000 -0.00053
H11 -0.00005 -0.00003 -0.00005
H12 -0.00019 -0.00039 0.00017
H13 -0.00066 -0.00265 0.00021
H14 0.00017 0.00003 -0.00038
H15 0.00392 0.00081 -0.00153
H16 0.00025 0.00027 -0.00040
H17 0.00000 0.00002 0.00001
H18 0.00528 -0.00013 -0.00256
H19 0.00010 0.00010 -0.00009
H20 0.00000 0.00003 0.00003
H21 -0.00003 -0.00003 -0.00010
H22 -0.00010 0.00007 0.00008
H23 0.00255 -0.00061 -0.00014
H24 0.00015 -0.00023 0.00074
H25 -0.00312 -0.00178 -0.00183
H26 -0.00010 0.00000 -0.00024
H27 -0.00011 0.00011 -0.00003
H28 0.00576 -0.01002 0.00693
H29 0.00031 -0.00007 -0.00010
H30 0.00002 0.00004 -0.00022
Cl1 -0.00066 0.00092 0.00084
Cl2 0.00003 0.00024 -0.00015
Cl3 -0.00008 -0.00209 0.00009
Cl4 -0.00007 -0.00009 -0.00011
Cl5 0.00115 0.00012 -0.00004
Cl6 0.00024 0.00003 -0.00016
Tb1 0.00014 0.00013 0.00006
Tb2 0.00143 -0.00180 -0.00289
Tb3 -0.00037 -0.00041 0.00011
Tb4 0.00094 -0.00460 -0.00143
Tb5 0.00015 0.00029 0.00068
Tb6 0.00100 -0.00757 0.00054
Tb7 -0.00014 0.00023 0.00016
Tb8 0.00204 0.00228 -0.00016
Tb9 -0.00034 -0.00014 0.00050
Tb10 0.00839 0.00119 -0.00142
Tb11 0.00010 -0.00009 0.00016
Tb12 -0.00178 -0.00147 -0.00026

H3 moved by -0.00097 -0.00168 0.01487; energy -100519.014535
H1 -0.00004 -0.00006 -0.00002
H2 -0.00054 0.00108 0.00658
H3 -0.00055 -0.00013 -0.07658
H4 -0.00041 -0.00081 -0.00038
H5 0.00215 -0.00322 -0.00035
H6 0.00052 -0.00064 0.00021
H7 -0.00009 -0.00015 0.00095
H8 -0.00044 -0.00080 -0.00144
H9 -0.00004 -0.00009 0.00120
H10 0.00001 -0.00001 -0.00012
H11 -0.00009 0.00005 0.00030
H12 -0.00004 -0.00011 -0.00003
H13 -0.00005 0.00018 -0.00275
H14 0.00112 0.00004 -0.00006
H15 -0.00414 0.00044 -0.00026
H16 -0.00090 -0.00011 0.00018
H17 -0.00015 0.00000 0.00097
H18 -0.00059 0.00006 -0.00081
H19 0.00022 0.00015 0.00056
H20 0.00000 0.00004 0.00036
H21 0.00001 -0.00001 0.00004
H22 -0.00023 -0.00010 -0.00012
H23 0.00026 -0.00019 -0.00270
H24 -0.00056 0.00103 -0.00010
H25 0.00094 0.00216 -0.00072
H26 0.00054 0.00041 0.00002
H27 -0.00002 0.00017 0.00089
H28 0.00033 -0.00054 -0.00100
H29 0.00028 -0.00019 0.00055
H30 0.00002 0.00004 0.00013
Cl1 -0.00005 -0.00013 0.01357
Cl2 -0.00002 0.00021 0.00099
Cl3 0.00003 -0.00030 0.00013
Cl4 -0.00006 -0.00015 0.00102
Cl5 -0.00031 -0.00001 0.00012
Cl6 0.00028 0.00012 0.00099
Tb1 -0.00039 0.00089 -0.00118
Tb2 -0.00030 -0.00136 0.01320
Tb3 -0.00038 -0.00037 -0.00243
Tb4 0.00048 -0.00127 0.02605
Tb5 0.00192 0.00048 -0.00124
Tb6 -0.00029 -0.00069 0.01356
Tb7 -0.00017 0.00014 -0.00214
Tb8 0.00021 -0.00028 0.00291
Tb9 -0.00134 -0.00130 -0.00118
Tb10 0.00288 0.00518 0.00908
Tb11 0.00014 -0.00006 -0.00214
Tb12 -0.00012 0.00020 0.00322

H3 moved by 0.00097 0.00168 -0.01487; energy -100519.014545
H1 -0.00001 -0.00001 -0.00031
H2 0.00037 -0.00095 -0.00614
H3 0.00054 -0.00007 0.07464
H4 0.00052 0.00083 0.00049
H5 -0.00247 0.00295 0.00050
H6 -0.00053 0.00093 -0.00040
H7 -0.00017 0.00000 -0.00084
H8 0.00048 0.00080 0.00144
H9 -0.00004 0.00001 -0.00140
H10 0.00003 -0.00001 -0.00087
H11 -0.00002 -0.00008 -0.00042
H12 0.00005 -0.00019 0.00020
H13 0.00031 -0.00003 0.00261
H14 -0.00105 0.00003 0.00038
H15 0.00426 -0.00037 0.00044
H16 0.00105 -0.00001 -0.00051
H17 0.00006 0.00003 -0.00087
H18 0.00050 -0.00005 0.00184
H19 0.00008 0.00014 -0.00073
H20 0.00001 0.00003 -0.00031
H21 -0.00006 -0.00002 -0.00020
H22 -0.00028 -0.00005 0.00011
H23 -0.00010 0.00002 0.00266
H24 0.00059 -0.00098 0.00025
H25 -0.00158 -0.00197 0.00085
H26 -0.00002 -0.00025 -0.00004
H27 -0.00014 0.00001 -0.00086
H28 -0.00035 0.00042 0.00149
H29 0.00032 -0.00006 -0.00074
H30 0.00002 0.00003 -0.00058
Cl1 0.00018 0.00031 -0.01370
Cl2 0.00010 0.00026 -0.00130
Cl3 -0.00010 -0.00017 0.00020
Cl4 -0.00007 -0.00002 -0.00128
Cl5 -0.00015 -0.00006 0.00018
Cl6 0.00018 -0.00004 -0.00127
Tb1 0.00090 -0.00119 0.00218
Tb2 0.00076 0.00087 -0.01354
Tb3 -0.00039 -0.00034 0.00262
Tb4 -0.00093 0.00070 -0.02468
Tb5 -0.00136 0.00016 0.00220
Tb6 0.00084 0.00142 -0.01380
Tb7 -0.00017 0.00017 0.00243
Tb8 -0.00072 0.00060 -0.00385
Tb9 0.00051 0.00114 0.00175
Tb10 -0.00301 -0.00483 -0.00951
Tb11 0.00012 -0.00006 0.00242
Tb12 0.00092 -0.00006 -0.00371

H4 moved by 0.01500 0.00000 0.00000; energy -100519.014399
H1 -0.00001 -0.00002 -0.00016
H2 -0.00012 0.00018 0.00070
H3 0.00028 0.00046 -0.00044
H4 -0.09331 0.00003 -0.00041
H5 0.00854 -0.00029 0.00159
H6 0.00676 0.00017 0.00022
H7 -0.00011 -0.00007 0.00013
H8 -0.00076 -0.00003 -0.00001
H9 -0.00005 -0.00005 -0.00007
H10 0.00002 -0.00001 -0.00050
H11 -0.00003 -0.00002 -0.00006
H12 0.00007 -0.00027 0.00066
H13 0.00037 -0.00039 -0.00047
H14 0.00179 -0.00052 0.00016
H15 0.00203 -0.00391 -0.00060
H16 0.00135 -0.00326 -0.00028
H17 -0.00005 0.00000 0.00001
H18 0.00014 -0.00008 0.00050
H19 0.00014 0.00015 -0.00004
H20 0.00000 0.00004 0.00002
H21 -0.00009 -0.00001 -0.00008
H22 -0.00005 0.00002 -0.00110
H23 0.00115 -0.00007 0.00080
H24 0.00145 0.00073 0.00008
H25 0.00175 0.00389 -0.00070
H26 0.00153 0.00335 -0.00019
H27 -0.00009 0.00010 -0.00002
H28 0.00017 0.00005 0.00023
H29 0.00027 -0.00013 -0.00019
H30 0.00003 0.00004 -0.00023
Cl1 0.00006 0.00011 0.00007
Cl2 0.00005 0.00023 -0.00015
Cl3 -0.00004 -0.00025 0.00010
Cl4 -0.00007 -0.00009 -0.00014
Cl5 -0.00020 -0.00003 0.00027
Cl6 0.00023 0.00004 -0.00015
Tb1 0.00017 -0.00015 0.00043
Tb2 -0.00100 -0.00017 0.00185
Tb3 -0.00038 -0.00039 0.00010
Tb4 0.01465 0.01357 0.00410
Tb5 0.00053 0.00056 0.00057
Tb6 0.00066 0.00121 -0.00110
Tb7 -0.00017 0.00018 0.00015
Tb8 0.01484 -0.01389 0.00373
Tb9 -0.00014 -0.00026 0.00028
Tb10 0.00016 -0.00079 -0.00118
Tb11 0.00009 -0.00006 0.00017
Tb12 0.03738 0.00013 -0.00862

H4 moved by -0.01500 0.00000 0.00000; energy -100519.014383
H1 -0.00004 -0.00005 -0.00016
H2 -0.00003 -0.00006 -0.00039
H3 -0.00020 -0.00051 0.00036
H4 0.09624 0.00002 -0.00040
H5 -0.00877 0.00000 -0.00144
H6 -0.00686 0.00013 -0.00037
H7 -0.00015 -0.00007 -0.00002
H8 0.00075 -0.00004 -0.00001
H9 -0.00003 -0.00002 -0.00015
H10 0.00002 0.00000 -0.00050
H11 -0.00009 -0.00002 -0.00006
H12 -0.00006 -0.00004 -0.00048
H13 -0.00012 0.00054 0.00037
H14 -0.00175 0.00064 0.00016
H15 -0.00193 0.00395 0.00082
H16 -0.00114 0.00309 -0.00006
H17 -0.00004 0.00003 0.00008
H18 -0.00018 0.00010 0.00050
H19 0.00016 0.00014 -0.00014
H20 0.00000 0.00003 0.00002
H21 0.00004 -0.00001 -0.00008
H22 -0.00047 -0.00017 0.00113
H23 -0.00097 -0.00010 -0.00083
H24 -0.00141 -0.00076 0.00008
H25 -0.00233 -0.00361 0.00090
H26 -0.00099 -0.00312 0.00016
H27 -0.00007 0.00007 0.00005
H28 -0.00021 -0.00013 0.00023
H29 0.00033 -0.00011 0.00000
H30 0.00001 0.00004 -0.00023
Cl1 0.00007 0.00006 0.00020
Cl2 0.00003 0.00024 -0.00017
Cl3 -0.00003 -0.00021 0.00022
Cl4 -0.00007 -0.00008 -0.00013
Cl5 -0.00026 -0.00004 0.00002
Cl6 0.00023 0.00003 -0.00014
Tb1 0.00037 -0.00018 0.00057
Tb2 0.00137 -0.00014 -0.00215
Tb3 -0.00038 -0.00033 0.00011
Tb4 -0.01498 -0.01365 -0.00494
Tb5 -0.00001 0.00008 0.00040
Tb6 0.00010 -0.00050 0.00088
Tb7 -0.00017 0.00013 0.00016
Tb8 -0.01512 0.01365 -0.00462
Tb9 -0.00069 0.00013 0.00029
Tb10 -0.00044 0.00092 0.00087
Tb11 0.00018 -0.00006 0.00013
Tb12 -0.03992 -0.00001 0.00876

H4 moved by -0.00750 0.01299 0.00000; energy -100519.014398
H1 -0.00004 -0.00003 -0.00016
H2 -0.00001 0.00017 0.00073
H3 0.00032 0.00042 -0.00046
H4 0.04673 -0.08085 -0.00041
H5 -0.00444 -0.00025 -0.00071
H6 -0.00348 -0.00038 -0.00028
H7 -0.00014 -0.00009 0.00002
H8 0.00037 -0.00069 -0.00001
H9 -0.00004 -0.00005 -0.00006
H10 0.00002 0.00000 -0.00050
H11 -0.00007 0.00001 -0.00006
H12 -0.00018 -0.00001 -0.00102
H13 -0.00042 0.00099 0.00075
H14 -0.00038 0.00184 0.00016
H15 -0.00418 0.00764 0.00161
H16 -0.00333 0.00580 0.00015
H17 -0.00005 0.00003 0.00012
H18 -0.00003 0.00019 0.00050
H19 0.00017 0.00013 -0.00018
H20 0.00000 0.00004 0.00002
H21 0.00001 -0.00007 -0.00008
H22 -0.00034 -0.00017 0.00055
H23 -0.00045 -0.00012 -0.00041
H24 -0.00131 0.00089 0.00008
H25 0.00212 0.00382 -0.00062
H26 0.00240 0.00278 -0.00012
H27 -0.00007 0.00009 -0.00003
H28 -0.00019 0.00009 0.00023
H29 0.00032 -0.00012 -0.00005
H30 0.00002 0.00005 -0.00023
Cl1 0.00009 0.00009 0.00008
Cl2 0.00004 0.00023 -0.00016
Cl3 -0.00006 -0.00021 0.00028
Cl4 -0.00007 -0.00008 -0.00012
Cl5 -0.00024 -0.00005 0.00008
Cl6 0.00023 0.00004 -0.00015
Tb1 0.00029 0.00017 0.00050
Tb2 0.00076 0.00052 -0.00118
Tb3 -0.00040 -0.00037 0.00010
Tb4 0.00436 0.01978 0.00376
Tb5 0.00030 0.00023 0.00040
Tb6 0.00098 -0.00065 0.00190
Tb7 -0.00015 0.00012 0.00017
Tb8 -0.01879 0.03215 -0.00885
Tb9 -0.00074 0.00004 0.00036
Tb10 -0.00101 -0.00013 -0.00115
Tb11 0.00016 -0.00005 0.00014
Tb12 -0.01909 0.00604 0.00429

H4 moved by 0.00750 -0.01299 0.00000; energy -100519.014384
H1 -0.00001 -0.00004 -0.00016
H2 -0.00015 -0.00006 -0.00041
H3 -0.00024 -0.00047 0.00037
H4 -0.04804 0.08331 -0.00040
H5 0.00409 -0.00004 0.00089
H6 0.00339 0.00067 0.00008
H7 -0.00012 -0.00006 0.00009
H8 -0.00038 0.00062 -0.00001
H9 -0.00004 -0.00003 -0.00016
H10 0.00002 -0.00001 -0.00050
H11 -0.00004 -0.00004 -0.00006
H12 0.00020 -0.00029 0.00122
H13 0.00067 -0.00083 -0.00088
H14 0.00039 -0.00181 0.00016
H15 0.00423 -0.00750 -0.00142
H16 0.00352 -0.00598 -0.00044
H17 -0.00003 0.00000 -0.00002
H18 -0.00002 -0.00018 0.00050
H19 0.00013 0.00016 0.00001
H20 0.00001 0.00004 0.00002
H21 -0.00005 0.00004 -0.00008
H22 -0.00018 0.00002 -0.00055
H23 0.00063 -0.00005 0.00039
H24 0.00141 -0.00085 0.00008
H25 -0.00270 -0.00354 0.00081
H26 -0.00185 -0.00255 0.00010
H27 -0.00010 0.00008 0.00005
H28 0.00015 -0.00016 0.00023
H29 0.00028 -0.00013 -0.00013
H30 0.00003 0.00003 -0.00023
Cl1 0.00005 0.00008 0.00019
Cl2 0.00004 0.00024 -0.00015
Cl3 -0.00002 -0.00026 0.00004
Cl4 -0.00006 -0.00009 -0.00014
Cl5 -0.00021 -0.00002 0.00021
Cl6 0.00022 0.00003 -0.00014
Tb1 0.00023 -0.00050 0.00052
Tb2 -0.00042 -0.00084 0.00085
Tb3 -0.00037 -0.00035 0.00012
Tb4 -0.00451 -0.01994 -0.00460
Tb5 0.00022 0.00042 0.00055
Tb6 -0.00023 0.00140 -0.00211
Tb7 -0.00020 0.00019 0.00014
Tb8 0.01996 -0.03472 0.00853
Tb9 -0.00006 -0.00018 0.00020
Tb10 0.00076 0.00024 0.00083
Tb11 0.00011 -0.00007 0.00016
Tb12 0.01931 -0.00601 -0.00473

H4 moved by -0.00097 -0.00168 0.01487; energy -100519.014908
H1 -0.00002 -0.00004 -0.00016
H2 -0.00029 -0.00012 0.00005
H3 -0.00051 -0.00109 -0.00053
H4 0.00623 0.01069 -0.02447
H5 -0.00609 -0.00020 -0.00192
H6 0.00422 0.00072 0.00031
H7 -0.00015 -0.00005 0.00041
H8 0.00005 0.00005 0.00354
H9 -0.00004 0.00000 0.00007
H10 0.00002 -0.00001 -0.00037
H11 -0.00006 -0.00002 0.00008
H12 0.00000 0.00010 0.00019
H13 -0.00042 0.00092 -0.00069
H14 -0.00015 -0.00013 -0.00051
H15 0.00309 -0.00504 -0.00191
H16 -0.00241 0.00338 0.00023
H17 -0.00005 -0.00001 0.00040
H18 -0.00004 -0.00001 0.00103
H19 0.00018 0.00013 0.00011
H20 0.00000 0.00004 0.00014
H21 -0.00002 0.00000 0.00037
H22 -0.00005 -0.00018 0.00011
H23 0.00109 -0.00003 -0.00065
H24 0.00001 -0.00020 -0.00020
H25 0.00174 0.00387 -0.00162
H26 -0.00208 -0.00499 0.00045
H27 -0.00006 0.00009 0.00038
H28 -0.00002 -0.00007 0.00084
H29 0.00028 -0.00014 0.00010
H30 0.00002 0.00004 -0.00009
Cl1 -0.00018 -0.00034 0.00062
Cl2 0.00004 0.00024 0.00024
Cl3 -0.00028 0.00019 0.00062
Cl4 -0.00007 -0.00009 0.00026
Cl5 0.00026 -0.00004 0.00061
Cl6 0.00023 0.00003 0.00025
Tb1 0.00019 -0.00031 -0.00040
Tb2 0.00138 -0.00019 -0.00147
Tb3 -0.00036 -0.00035 -0.00070
Tb4 0.00019 -0.00055 0.00858
Tb5 0.00035 0.00028 -0.00044
Tb6 -0.00034 0.00133 -0.00143
Tb7 -0.00018 0.00014 -0.00066
Tb8 0.00243 -0.00704 0.01023
Tb9 -0.00044 0.00006 -0.00065
Tb10 -0.00058 -0.00081 -0.00109
Tb11 0.00013 -0.00005 -0.00066
Tb12 -0.00721 -0.00022 0.01041

H4 moved by 0.00097 0.00168 -0.01487; energy -100519.014904
H1 -0.00002 -0.00003 -0.00017
H2 0.00012 0.00023 0.00027
H3 0.00062 0.00111 0.00043
H4 -0.00602 -0.01050 0.02503
H5 0.00577 -0.00009 0.00212
H6 -0.00417 -0.00041 -0.00049
H7 -0.00011 -0.00009 -0.00030
H8 -0.00005 -0.00012 -0.00368
H9 -0.00004 -0.00007 -0.00029
H10 0.00002 -0.00001 -0.00063
H11 -0.00006 -0.00001 -0.00021
H12 0.00002 -0.00039 -0.00002
H13 0.00070 -0.00081 0.00057
H14 0.00020 0.00019 0.00083
H15 -0.00300 0.00510 0.00215
H16 0.00253 -0.00344 -0.00055
H17 -0.00004 0.00004 -0.00031
H18 0.00000 0.00002 -0.00004
H19 0.00013 0.00016 -0.00029
H20 0.00000 0.00004 -0.00009
H21 -0.00003 -0.00002 -0.00052
H22 -0.00046 0.00002 -0.00011
H23 -0.00096 -0.00015 0.00062
H24 0.00003 0.00022 0.00036
H25 -0.00233 -0.00360 0.00184
H26 0.00256 0.00506 -0.00045
H27 -0.00011 0.00008 -0.00036
H28 -0.00002 -0.00001 -0.00039
H29 0.00033 -0.00011 -0.00029
H30 0.00002 0.00004 -0.00036
Cl1 0.00032 0.00052 -0.00036
Cl2 0.00004 0.00023 -0.00055
Cl3 0.00021 -0.00067 -0.00031
Cl4 -0.00007 -0.00009 -0.00053
Cl5 -0.00073 -0.00003 -0.00032
Cl6 0.00023 0.00004 -0.00054
Tb1 0.00032 -0.00003 0.00143
Tb2 -0.00106 -0.00012 0.00118
Tb3 -0.00040 -0.00037 0.00092
Tb4 -0.00083 -0.00030 -0.00966
Tb5 0.00019 0.00036 0.00141
Tb6 0.00112 -0.00064 0.00124
Tb7 -0.00016 0.00017 0.00097
Tb8 -0.00298 0.00741 -0.01140
Tb9 -0.00037 -0.00019 0.00122
Tb10 0.00032 0.00095 0.00079
Tb11 0.00014 -0.00007 0.00097
Tb12 0.00807 0.00038 -0.01113

H5 moved by 0.01500 0.00000 0.00000; energy -100519.014726
H1 -0.00004 -0.00007 -0.00009
H2 -0.00013 -0.00033 -0.00011
H3 0.00122 -0.00314 0.00200
H4 0.00867 0.00009 -0.00532
H5 -0.05019 -0.00087 -0.00632
H6 0.00000 0.00017 -0.00103
H7 -0.00010 -0.00006 0.00001
H8 0.00062 -0.00003 -0.00096
H9 -0.00010 -0.00010 -0.00013
H10 0.00002 0.00000 -0.00047
H11 -0.00007 0.00000 -0.00004
H12 -0.00007 0.00026 -0.00020
H13 0.00140 0.00332 0.00214
H14 0.00175 0.00345 0.00220
H15 0.00097 0.00161 -0.00008
H16 0.00040 0.00141 0.00006
H17 -0.00007 0.00006 0.00012
H18 0.00017 0.00030 0.00004
H19 0.00014 0.00023 -0.00011
H20 0.00000 0.00003 0.00004
H21 0.00009 0.00000 -0.00025
H22 0.00005 -0.00017 0.00094
H23 0.00619 -0.00009 -0.00327
H24 0.00173 -0.00344 0.00195
H25 0.00071 -0.00150 -0.00011
H26 0.00068 -0.00115 0.00017
H27 -0.00008 0.00003 0.00008
H28 0.00015 -0.00033 -0.00031
H29 0.00038 -0.00014 0.00004
H30 0.00002 0.00004 -0.00024
Cl1 0.00011 0.00026 0.00039
Cl2 0.00002 0.00024 -0.00013
Cl3 0.00000 -0.00040 0.00043
Cl4 -0.00007 -0.00009 -0.00008
Cl5 -0.00103 -0.00004 -0.00061
Cl6 0.00024 0.00003 -0.00010
Tb1 0.00075 -0.00021 0.00077
Tb2 0.00817 -0.00017 0.00241
Tb3 -0.00037 -0.00030 0.00003
Tb4 0.00361 0.00569 0.00021
Tb5 0.00011 -0.00001 0.00012
Tb6 -0.00010 -0.00243 -0.00037
Tb7 -0.00017 0.00009 0.00008
Tb8 0.00413 -0.00543 -0.00045
Tb9 -0.00064 0.00030 -0.00002
Tb10 -0.00071 0.00284 -0.00039
Tb11 0.00013 -0.00005 0.00002
Tb12 0.01132 0.00008 0.00693

H5 moved by -0.01500 0.00000 0.00000; energy -100519.014736
H1 -0.00001 0.00000 -0.00024
H2 -0.00002 0.00044 0.00043
H3 -0.00110 0.00309 -0.00210
H4 -0.00865 -0.00006 0.00549
H5 0.04878 0.00059 0.00535
H6 0.00000 0.00013 0.00074
H7 -0.00016 -0.00009 0.00010
H8 -0.00060 -0.00005 0.00090
H9 0.00002 0.00003 -0.00009
H10 0.00002 -0.00001 -0.00053
H11 -0.00005 -0.00004 -0.00009
H12 0.00010 -0.00055 0.00037
H13 -0.00111 -0.00316 -0.00225
H14 -0.00174 -0.00342 -0.00193
H15 -0.00088 -0.00153 0.00027
H16 -0.00024 -0.00148 -0.00038
H17 -0.00002 -0.00003 -0.00003
H18 -0.00022 -0.00030 0.00095
H19 0.00016 0.00006 -0.00006
H20 0.00000 0.00004 0.00001
H21 -0.00013 -0.00003 0.00009
H22 -0.00058 0.00001 -0.00092
H23 -0.00598 -0.00008 0.00321
H24 -0.00171 0.00350 -0.00183
H25 -0.00131 0.00174 0.00028
H26 -0.00015 0.00127 -0.00017
H27 -0.00008 0.00014 -0.00005
H28 -0.00020 0.00026 0.00075
H29 0.00022 -0.00011 -0.00023
H30 0.00002 0.00004 -0.00021
Cl1 0.00004 -0.00010 -0.00012
Cl2 0.00005 0.00023 -0.00018
Cl3 -0.00006 -0.00005 -0.00011
Cl4 -0.00006 -0.00008 -0.00018
Cl5 0.00057 -0.00003 0.00089
Cl6 0.00022 0.00004 -0.00018
Tb1 -0.00023 -0.00012 0.00024
Tb2 -0.00780 -0.00014 -0.00255
Tb3 -0.00040 -0.00042 0.00017
Tb4 -0.00431 -0.00613 -0.00101
Tb5 0.00042 0.00065 0.00082
Tb6 0.00086 0.00314 0.00017
Tb7 -0.00017 0.00022 0.00022
Tb8 -0.00483 0.00555 -0.00038
Tb9 -0.00018 -0.00043 0.00056
Tb10 0.00044 -0.00271 0.00010
Tb11 0.00013 -0.00007 0.00027
Tb12 -0.00907 0.00005 -0.00662

H5 moved by -0.00750 0.01299 0.00000; energy -100519.014821
H1 0.00001 -0.00002 0.00009
H2 -0.00052 0.00058 0.00069
H3 -0.00362 0.00468 -0.00363
H4 -0.00438 -0.00020 0.00267
H5 0.02411 -0.02940 0.00282
H6 0.00006 0.00000 0.00022
H7 -0.00011 -0.00005 0.00009
H8 -0.00031 -0.00002 0.00046
H9 -0.00012 0.00001 -0.00002
H10 0.00003 0.00000 -0.00045
H11 -0.00005 -0.00004 -0.00009
H12 0.00054 0.00000 -0.00044
H13 0.00274 0.00173 0.00170
H14 0.00221 0.00341 0.00374
H15 -0.00224 -0.00010 0.00040
H16 -0.00067 -0.00145 -0.00032
H17 -0.00011 0.00000 0.00001
H18 0.00007 0.00041 0.00011
H19 0.00023 0.00021 -0.00018
H20 0.00000 0.00004 0.00002
H21 -0.00011 0.00000 0.00002
H22 -0.00049 -0.00048 -0.00061
H23 -0.00304 -0.00154 0.00167
H24 -0.00378 0.00675 -0.00501
H25 0.00096 0.00152 -0.00004
H26 0.00094 0.00016 -0.00013
H27 -0.00003 0.00007 -0.00002
H28 -0.00025 0.00062 0.00108
H29 0.00030 -0.00023 -0.00017
H30 0.00002 0.00003 -0.00023
Cl1 0.00022 -0.00042 -0.00042
Cl2 0.00005 0.00023 -0.00015
Cl3 -0.00023 -0.00056 0.00052
Cl4 -0.00007 -0.00008 -0.00015
Cl5 0.00018 -0.00011 0.00054
Cl6 0.00022 0.00003 -0.00015
Tb1 0.00003 0.00025 0.00039
Tb2 -0.00377 0.00882 -0.00154
Tb3 -0.00033 -0.00039 0.00007
Tb4 0.00243 -0.00510 -0.00093
Tb5 0.00061 0.00033 0.00070
Tb6 0.00290 0.00141 0.00010
Tb7 -0.00019 0.00014 0.00018
Tb8 -0.00711 0.00179 -0.00074
Tb9 -0.00055 -0.00041 0.00051
Tb10 -0.00219 -0.00171 -0.00016
Tb11 0.00010 -0.00003 0.00017
Tb12 -0.00468 0.00914 -0.00341

H5 moved by 0.00750 -0.01299 0.00000; energy -100519.014826
H1 -0.00005 -0.00004 -0.00041
H2 0.00037 -0.00047 -0.00036
H3 0.00367 -0.00467 0.00350
H4 0.00452 0.00023 -0.00258
H5 -0.02411 0.02845 -0.00345
H6 -0.00006 0.00029 -0.00052
H7 -0.00015 -0.00010 0.00001
H8 0.00032 -0.00004 -0.00051
H9 0.00004 -0.00008 -0.00020
H10 0.00001 -0.00001 -0.00054
H11 -0.00007 0.00001 -0.00004
H12 -0.00052 -0.00029 0.00062
H13 -0.00248 -0.00154 -0.00180
H14 -0.00216 -0.00334 -0.00344
H15 0.00230 0.00018 -0.00019
H16 0.00082 0.00135 0.00001
H17 0.00003 0.00004 0.00009
H18 -0.00012 -0.00040 0.00087
H19 0.00007 0.00008 0.00000
H20 0.00000 0.00003 0.00003
H21 0.00006 -0.00002 -0.00018
H22 -0.00003 0.00033 0.00061
H23 0.00316 0.00139 -0.00169
H24 0.00383 -0.00671 0.00522
H25 -0.00155 -0.00125 0.00021
H26 -0.00043 0.00002 0.00013
H27 -0.00014 0.00011 0.00004
H28 0.00020 -0.00069 -0.00069
H29 0.00030 -0.00002 -0.00002
H30 0.00002 0.00005 -0.00022
Cl1 -0.00008 0.00058 0.00068
Cl2 0.00003 0.00024 -0.00016
Cl3 0.00015 0.00011 -0.00020
Cl4 -0.00006 -0.00009 -0.00011
Cl5 -0.00065 0.00004 -0.00025
Cl6 0.00023 0.00004 -0.00014
Tb1 0.00049 -0.00058 0.00062
Tb2 0.00413 -0.00914 0.00142
Tb3 -0.00044 -0.00033 0.00014
Tb4 -0.00345 0.00517 0.00047
Tb5 -0.00008 0.00031 0.00024
Tb6 -0.00212 -0.00068 -0.00031
Tb7 -0.00016 0.00017 0.00012
Tb8 0.00653 -0.00166 -0.00014
Tb9 -0.00027 0.00027 0.00003
Tb10 0.00191 0.00181 -0.00015
Tb11 0.00017 -0.00009 0.00012
Tb12 0.00579 -0.00903 0.00307

H5 moved by -0.00097 -0.00168 0.01487; energy -100519.014530
H1 0.00004 -0.00003 0.00011
H2 -0.00036 0.00051 0.00010
H3 0.00197 -0.00220 -0.00037
H4 0.00105 -0.00002 -0.00151
H5 -0.00255 0.00405 -0.07642
H6 -0.00223 0.00086 0.00997
H7 -0.00015 -0.00009 0.00135
H8 0.00155 -0.00004 -0.00038
H9 -0.00008 0.00009 0.00055
H10 0.00003 0.00001 -0.00021
H11 -0.00001 -0.00009 0.00012
H12 -0.00047 -0.00077 0.00038
H13 0.00127 0.00150 -0.00100
H14 -0.00061 -0.00159 -0.00102
H15 0.00053 -0.00020 -0.00229
H16 0.00008 0.00025 -0.00044
H17 -0.00002 0.00002 0.00069
H18 -0.00049 -0.00081 -0.00044
H19 0.00012 0.00001 0.00062
H20 0.00001 0.00002 0.00031
H21 -0.00008 -0.00008 0.00039
H22 0.00030 0.00004 0.00028
H23 -0.00413 0.00011 -0.00007
H24 0.00027 0.00009 0.00023
H25 -0.00030 0.00019 -0.00225
H26 0.00000 -0.00005 -0.00029
H27 -0.00010 0.00009 0.00065
H28 -0.00044 0.00064 -0.00078
H29 0.00038 -0.00014 0.00057
H30 0.00000 0.00004 0.00008
Cl1 0.00106 -0.00184 0.00061
Cl2 0.00004 0.00024 0.00084
Cl3 0.00100 0.00178 0.00052
Cl4 -0.00007 -0.00009 0.00080
Cl5 -0.00208 -0.00003 0.00079
Cl6 0.00023 0.00003 0.00080
Tb1 -0.00022 -0.00004 -0.00236
Tb2 0.00043 -0.00120 0.03269
Tb3 -0.00030 -0.00052 -0.00183
Tb4 -0.00013 -0.00249 0.01155
Tb5 0.00015 0.00023 -0.00073
Tb6 -0.00021 0.00115 0.00254
Tb7 -0.00006 0.00033 -0.00181
Tb8 0.00078 0.00197 0.01149
Tb9 -0.00026 0.00006 -0.00092
Tb10 -0.00012 -0.00070 0.00251
Tb11 -0.00005 -0.00007 -0.00180
Tb12 0.00427 -0.00124 0.01537

H5 moved by 0.00097 0.00168 -0.01487; energy -100519.014515
H1 -0.00009 -0.00004 -0.00044
H2 0.00020 -0.00039 0.00021
H3 -0.00186 0.00214 0.00033
H4 -0.00088 0.00005 0.00162
H5 0.00243 -0.00416 0.07882
H6 0.00218 -0.00055 -0.01004
H7 -0.00011 -0.00005 -0.00125
H8 -0.00159 -0.00003 0.00035
H9 0.00000 -0.00016 -0.00078
H10 0.00001 -0.00002 -0.00080
H11 -0.00011 0.00006 -0.00026
H12 0.00049 0.00047 -0.00021
H13 -0.00098 -0.00131 0.00096
H14 0.00063 0.00161 0.00132
H15 -0.00044 0.00025 0.00253
H16 0.00008 -0.00037 0.00011
H17 -0.00007 0.00001 -0.00060
H18 0.00046 0.00084 0.00146
H19 0.00019 0.00028 -0.00080
H20 -0.00001 0.00005 -0.00027
H21 0.00004 0.00005 -0.00056
H22 -0.00082 -0.00020 -0.00028
H23 0.00426 -0.00029 0.00009
H24 -0.00022 -0.00006 -0.00008
H25 -0.00030 0.00006 0.00246
H26 0.00052 0.00020 0.00028
H27 -0.00007 0.00008 -0.00063
H28 0.00041 -0.00074 0.00126
H29 0.00022 -0.00011 -0.00076
H30 0.00005 0.00004 -0.00054
Cl1 -0.00094 0.00205 -0.00032
Cl2 0.00004 0.00023 -0.00116
Cl3 -0.00110 -0.00230 -0.00019
Cl4 -0.00007 -0.00009 -0.00107
Cl5 0.00167 -0.00004 -0.00049
Cl6 0.00023 0.00004 -0.00109
Tb1 0.00073 -0.00028 0.00344
Tb2 -0.00024 0.00088 -0.03569
Tb3 -0.00047 -0.00020 0.00207
Tb4 -0.00050 0.00202 -0.01248
Tb5 0.00038 0.00041 0.00171
Tb6 0.00098 -0.00042 -0.00283
Tb7 -0.00028 -0.00002 0.00215
Tb8 -0.00152 -0.00195 -0.01237
Tb9 -0.00055 -0.00020 0.00150
Tb10 -0.00015 0.00082 -0.00289
Tb11 0.00032 -0.00005 0.00213
Tb12 -0.00315 0.00138 -0.01592

H6 moved by 0.01500 0.00000 0.00000; energy -100519.014875
H1 0.00022 0.00011 -0.00024
H2 -0.00024 -0.00218 -0.00054
H3 -0.00019 -0.00017 0.00045
H4 0.00689 -0.00002 0.00470
H5 -0.00015 -0.00008 -0.00207
H6 -0.03031 0.00330 -0.01003
H7 0.00015 0.00001 0.00115
H8 -0.00011 -0.00002 0.00023
H9 -0.00043 -0.00035 -0.00045
H10 0.00004 0.00002 -0.00042
H11 0.00001 -0.00019 -0.00009
H12 -0.00038 0.00206 -0.00082
H13 -0.00007 0.00028 0.00036
H14 0.00228 0.00458 -0.00384
H15 -0.00038 0.00076 0.00040
H16 0.00102 0.00106 -0.00032
H17 -0.00006 0.00023 0.00003
H18 0.00000 0.00005 0.00037
H19 0.00007 0.00071 -0.00052
H20 0.00001 0.00000 0.00006
H21 0.00098 0.00031 -0.00291
H22 0.00515 -0.00107 0.00391
H23 0.00066 -0.00014 -0.00052
H24 0.00198 -0.00402 -0.00246
H25 -0.00113 -0.00065 0.00039
H26 0.00169 -0.00133 -0.00031
H27 0.00003 -0.00021 0.00001
H28 0.00003 -0.00009 0.00018
H29 0.00098 -0.00016 0.00049
H30 0.00007 0.00003 -0.00045
Cl1 0.00001 0.00011 0.00027
Cl2 -0.00003 0.00023 0.00002
Cl3 -0.00008 -0.00025 0.00029
Cl4 -0.00003 -0.00007 -0.00007
Cl5 -0.00015 -0.00005 0.00011
Cl6 0.00027 0.00001 -0.00009
Tb1 0.00771 -0.00038 0.00287
Tb2 0.00091 -0.00013 0.00000
Tb3 -0.00016 -0.00038 0.00018
Tb4 0.01086 -0.00230 0.00396
Tb5 -0.00022 -0.00118 0.00058
Tb6 0.00013 0.00023 -0.00058
Tb7 0.00000 0.00017 0.00029
Tb8 0.00749 -0.00155 0.00161
Tb9 -0.00111 0.00169 0.00010
Tb10 -0.00031 0.00021 -0.00063
Tb11 -0.00053 -0.00001 -0.00041
Tb12 -0.01356 0.00078 0.00474

H6 moved by -0.01500 0.00000 0.00000; energy -100519.014877
H1 -0.00027 -0.00019 -0.00009
H2 0.00011 0.00226 0.00086
H3 0.00028 0.00013 -0.00054
H4 -0.00673 0.00006 -0.00464
H5 -0.00016 -0.00021 0.00236
H6 0.02991 -0.00306 0.01035
H7 -0.00040 -0.00016 -0.00110
H8 0.00011 -0.00005 -0.00029
H9 0.00034 0.00028 0.00023
H10 0.00000 -0.00004 -0.00058
H11 -0.00012 0.00017 -0.00004
H12 0.00042 -0.00231 0.00098
H13 0.00033 -0.00013 -0.00046
H14 -0.00222 -0.00450 0.00417
H15 0.00049 -0.00068 -0.00019
H16 -0.00085 -0.00115 0.00001
H17 -0.00003 -0.00020 0.00007
H18 -0.00005 -0.00003 0.00063
H19 0.00024 -0.00041 0.00033
H20 0.00000 0.00008 -0.00001
H21 -0.00104 -0.00034 0.00281
H22 -0.00559 0.00090 -0.00384
H23 -0.00050 -0.00004 0.00049
H24 -0.00192 0.00403 0.00263
H25 0.00055 0.00089 -0.00021
H26 -0.00116 0.00145 0.00032
H27 -0.00019 0.00038 0.00002
H28 -0.00007 0.00001 0.00027
H29 -0.00038 -0.00008 -0.00067
H30 -0.00003 0.00004 -0.00001
Cl1 0.00013 0.00006 -0.00001
Cl2 0.00010 0.00024 -0.00034
Cl3 0.00001 -0.00022 0.00002
Cl4 -0.00010 -0.00011 -0.00020
Cl5 -0.00031 -0.00002 0.00017
Cl6 0.00019 0.00006 -0.00021
Tb1 -0.00722 0.00007 -0.00195
Tb2 -0.00057 -0.00018 -0.00031
Tb3 -0.00062 -0.00033 0.00004
Tb4 -0.01149 0.00188 -0.00509
Tb5 0.00075 0.00178 0.00037
Tb6 0.00064 0.00048 0.00039
Tb7 -0.00035 0.00012 0.00003
Tb8 -0.00811 0.00172 -0.00275
Tb9 0.00029 -0.00180 0.00044
Tb10 0.00005 -0.00008 0.00035
Tb11 0.00080 -0.00011 0.00071
Tb12 0.01472 -0.00066 -0.00550

H6 moved by -0.00750 0.01299 0.00000; energy -100519.014718
H1 0.00026 0.00021 -0.00025
H2 -0.00249 0.00488 0.00213
H3 -0.00004 0.00000 -0.00101
H4 -0.00330 -0.00049 -0.00180
H5 -0.00014 -0.00032 0.00187
H6 0.01816 -0.04904 0.01088
H7 -0.00017 0.00022 -0.00067
H8 0.00004 -0.00008 -0.00018
H9 -0.00013 0.00027 0.00046
H10 0.00002 0.00002 -0.00040
H11 -0.00020 0.00016 0.00016
H12 0.00209 0.00417 -0.00236
H13 0.00050 0.00030 0.00048
H14 0.00194 0.00283 -0.00202
H15 -0.00108 -0.00012 -0.00001
H16 -0.00234 0.00019 0.00039
H17 -0.00029 0.00001 0.00009
H18 0.00006 0.00004 0.00043
H19 0.00054 0.00021 -0.00035
H20 -0.00003 0.00007 -0.00002
H21 -0.00063 -0.00027 0.00158
H22 -0.00323 -0.00067 -0.00231
H23 -0.00024 -0.00031 0.00032
H24 -0.00369 0.00661 0.00460
H25 0.00129 0.00085 -0.00015
H26 0.00125 0.00115 -0.00002
H27 0.00005 0.00019 0.00002
H28 -0.00010 0.00006 0.00023
H29 0.00007 -0.00041 -0.00033
H30 -0.00001 0.00006 -0.00017
Cl1 0.00010 0.00004 -0.00004
Cl2 0.00006 0.00018 -0.00029
Cl3 -0.00001 -0.00021 0.00018
Cl4 -0.00012 -0.00007 -0.00019
Cl5 -0.00028 -0.00002 0.00016
Cl6 0.00025 0.00007 -0.00020
Tb1 -0.00361 0.00381 -0.00121
Tb2 -0.00022 0.00044 -0.00037
Tb3 -0.00028 -0.00040 -0.00023
Tb4 -0.00737 0.01480 -0.01069
Tb5 0.00324 0.00076 0.00060
Tb6 0.00093 0.00020 0.00012
Tb7 -0.00040 -0.00010 0.00043
Tb8 -0.00560 0.00595 0.00208
Tb9 -0.00254 -0.00093 0.00046
Tb10 -0.00045 -0.00028 0.00022
Tb11 0.00042 0.00006 0.00040
Tb12 0.00768 0.00492 -0.00305

H6 moved by 0.00750 -0.01299 0.00000; energy -100519.014720
H1 -0.00031 -0.00029 -0.00007
H2 0.00231 -0.00474 -0.00179
H3 0.00014 -0.00005 0.00090
H4 0.00346 0.00051 0.00199
H5 -0.00017 0.00002 -0.00156
H6 -0.01746 0.04831 -0.00980
H7 -0.00009 -0.00037 0.00071
H8 -0.00005 0.00000 0.00013
H9 0.00004 -0.00035 -0.00069
H10 0.00002 -0.00003 -0.00060
H11 0.00007 -0.00018 -0.00029
H12 -0.00210 -0.00445 0.00255
H13 -0.00024 -0.00014 -0.00059
H14 -0.00191 -0.00283 0.00241
H15 0.00113 0.00019 0.00023
H16 0.00249 -0.00031 -0.00069
H17 0.00020 0.00003 0.00001
H18 -0.00009 -0.00003 0.00057
H19 -0.00024 0.00008 0.00017
H20 0.00003 0.00000 0.00006
H21 0.00060 0.00024 -0.00175
H22 0.00270 0.00054 0.00232
H23 0.00040 0.00014 -0.00034
H24 0.00378 -0.00667 -0.00448
H25 -0.00187 -0.00058 0.00034
H26 -0.00073 -0.00099 0.00004
H27 -0.00021 -0.00002 0.00000
H28 0.00006 -0.00014 0.00021
H29 0.00053 0.00016 0.00014
H30 0.00006 0.00002 -0.00028
Cl1 0.00003 0.00013 0.00030
Cl2 0.00001 0.00029 -0.00004
Cl3 -0.00007 -0.00026 0.00013
Cl4 -0.00001 -0.00010 -0.00009
Cl5 -0.00018 -0.00005 0.00013
Cl6 0.00021 0.00000 -0.00010
Tb1 0.00410 -0.00407 0.00213
Tb2 0.00056 -0.00075 0.00006
Tb3 -0.00050 -0.00030 0.00046
Tb4 0.00612 -0.01393 0.00871
Tb5 -0.00271 -0.00013 0.00033
Tb6 -0.00015 0.00052 -0.00031
Tb7 0.00005 0.00039 -0.00011
Tb8 0.00495 -0.00600 -0.00334
Tb9 0.00172 0.00080 0.00007
Tb10 0.00018 0.00040 -0.00050
Tb11 -0.00014 -0.00018 -0.00009
Tb12 -0.00671 -0.00486 0.00241

H6 moved by -0.00097 -0.00168 0.01487; energy -100519.014535
H1 0.00035 0.00068 -0.00083
H2 -0.00128 0.00325 -0.00078
H3 0.00032 -0.00053 0.00027
H4 -0.00008 0.00005 0.00013
H5 -0.00103 -0.00021 0.01003
H6 -0.00854 0.01189 -0.07569
H7 -0.00047 -0.00021 0.00641
H8 0.00007 -0.00003 0.00016
H9 -0.00030 0.00085 0.00018
H10 0.00004 0.00004 -0.00042
H11 0.00052 -0.00098 -0.00006
H12 -0.00110 -0.00431 0.00019
H13 0.00035 0.00057 0.00013
H14 0.00028 0.00006 -0.00065
H15 0.00020 0.00013 -0.00019
H16 0.00061 -0.00039 -0.00250
H17 0.00002 -0.00008 -0.00008
H18 -0.00002 -0.00001 0.00092
H19 -0.00017 -0.00072 0.00018
H20 0.00003 0.00000 0.00021
H21 -0.00085 -0.00011 -0.00017
H22 0.00136 -0.00019 -0.00099
H23 -0.00043 -0.00005 0.00011
H24 0.00105 -0.00145 -0.00204
H25 -0.00056 -0.00003 -0.00018
H26 0.00048 0.00000 -0.00225
H27 -0.00009 0.00019 -0.00011
H28 0.00001 -0.00005 0.00063
H29 0.00077 -0.00007 -0.00017
H30 -0.00012 0.00004 0.00006
Cl1 0.00019 -0.00011 0.00111
Cl2 0.00004 0.00027 0.00134
Cl3 0.00010 -0.00002 0.00113
Cl4 -0.00006 -0.00009 0.00073
Cl5 -0.00050 -0.00004 0.00116
Cl6 0.00019 0.00002 0.00072
Tb1 0.00234 -0.00215 0.02531
Tb2 -0.00012 -0.00024 -0.00282
Tb3 0.00029 -0.00180 -0.00173
Tb4 0.00170 -0.00748 0.01917
Tb5 -0.00018 0.00115 0.00364
Tb6 0.00029 0.00023 -0.00169
Tb7 0.00067 0.00171 -0.00177
Tb8 -0.00010 0.00132 0.01342
Tb9 -0.00065 -0.00056 0.00352
Tb10 -0.00008 0.00024 -0.00177
Tb11 -0.00129 -0.00016 -0.00149
Tb12 0.00579 -0.00061 0.00750

H6 moved by 0.00097 0.00168 -0.01487; energy -100519.014547
H1 -0.00039 -0.00073 0.00049
H2 0.00114 -0.00317 0.00106
H3 -0.00023 0.00050 -0.00035
H4 0.00022 -0.00001 0.00002
H5 0.00073 -0.00007 -0.00998
H6 0.00847 -0.01189 0.07366
H7 0.00020 0.00006 -0.00618
H8 -0.00007 -0.00004 -0.00020
H9 0.00021 -0.00091 -0.00040
H10 0.00000 -0.00005 -0.00058
H11 -0.00063 0.00092 -0.00007
H12 0.00112 0.00402 -0.00004
H13 -0.00009 -0.00042 -0.00023
H14 -0.00025 -0.00002 0.00098
H15 -0.00012 -0.00006 0.00042
H16 -0.00046 0.00029 0.00216
H17 -0.00011 0.00011 0.00016
H18 -0.00002 0.00002 0.00008
H19 0.00047 0.00099 -0.00037
H20 -0.00003 0.00007 -0.00017
H21 0.00079 0.00009 -0.00001
H22 -0.00191 0.00004 0.00094
H23 0.00059 -0.00013 -0.00012
H24 -0.00103 0.00153 0.00223
H25 -0.00004 0.00027 0.00038
H26 0.00003 0.00016 0.00222
H27 -0.00008 -0.00001 0.00013
H28 -0.00005 -0.00002 -0.00018
H29 -0.00016 -0.00017 -0.00004
H30 0.00016 0.00004 -0.00052
Cl1 -0.00006 0.00029 -0.00084
Cl2 0.00004 0.00020 -0.00163
Cl3 -0.00017 -0.00045 -0.00080
Cl4 -0.00007 -0.00009 -0.00099
Cl5 0.00005 -0.00003 -0.00086
Cl6 0.00026 0.00005 -0.00100
Tb1 -0.00155 0.00177 -0.02208
Tb2 0.00048 -0.00007 0.00243
Tb3 -0.00105 0.00106 0.00193
Tb4 -0.00249 0.00735 -0.02033
Tb5 0.00070 -0.00051 -0.00261
Tb6 0.00048 0.00050 0.00145
Tb7 -0.00100 -0.00137 0.00207
Tb8 -0.00050 -0.00117 -0.01442
Tb9 -0.00017 0.00042 -0.00290
Tb10 -0.00019 -0.00012 0.00144
Tb11 0.00153 0.00004 0.00179
Tb12 -0.00479 0.00074 -0.00815

H7 moved by 0.01500 0.00000 0.00000; energy -100519.014754
H1 0.00005 0.00009 0.00038
H2 -0.00019 -0.00029 0.00040
H3 0.00001 -0.00003 -0.00001
H4 0.00007 0.00002 0.00005
H5 -0.00012 -0.00011 0.00008
H6 0.00027 0.00026 -0.00037
H7 -0.04639 -0.00402 -0.00277
H8 0.00001 -0.00004 -0.00003
H9 0.00019 -0.00343 0.00181
H10 0.00279 0.00451 0.00256
H11 0.00018 -0.00050 -0.00067
H12 -0.00019 0.00016 0.00033
H13 0.00014 0.00011 -0.00001
H14 0.00003 0.00006 0.00015
H15 0.00000 0.00007 0.00012
H16 0.00003 0.00015 -0.00024
H17 0.00163 0.00189 0.00017
H18 -0.00002 0.00001 0.00053
H19 0.00142 0.00389 0.00155
H20 0.00296 -0.00484 0.00338
H21 0.00025 -0.00002 -0.00074
H22 -0.00020 -0.00010 -0.00058
H23 0.00012 -0.00012 -0.00011
H24 0.00004 0.00000 0.00010
H25 -0.00029 0.00006 0.00010
H26 0.00037 -0.00021 -0.00008
H27 0.00188 -0.00195 -0.00026
H28 -0.00002 -0.00004 0.00022
H29 0.00620 0.00027 -0.00264
H30 0.01156 0.00006 -0.00693
Cl1 0.00007 0.00009 0.00011
Cl2 -0.00104 0.00002 -0.00087
Cl3 -0.00004 -0.00024 0.00017
Cl4 0.00049 0.00119 0.00005
Cl5 -0.00023 -0.00003 0.00014
Cl6 0.00180 -0.00093 -0.00008
Tb1 0.00456 -0.00126 0.00146
Tb2 0.00022 -0.00018 -0.00015
Tb3 0.00290 0.00758 0.00138
Tb4 -0.00017 -0.00029 -0.00070
Tb5 0.00050 -0.00234 0.00046
Tb6 0.00038 0.00032 -0.00011
Tb7 0.00701 -0.00328 -0.00050
Tb8 -0.00029 0.00005 -0.00070
Tb9 -0.00109 0.00299 -0.00007
Tb10 -0.00017 0.00013 -0.00015
Tb11 0.00221 0.00019 0.00289
Tb12 0.00009 0.00011 0.00017

H7 moved by -0.01500 0.00000 0.00000; energy -100519.014763
H1 -0.00010 -0.00017 -0.00070
H2 0.00003 0.00041 -0.00008
H3 0.00008 0.00000 -0.00008
H4 0.00004 0.00001 0.00008
H5 -0.00018 -0.00018 0.00011
H6 -0.00028 0.00004 0.00025
H7 0.04519 0.00396 0.00185
H8 -0.00001 -0.00004 -0.00002
H9 -0.00024 0.00334 -0.00202
H10 -0.00278 -0.00457 -0.00360
H11 -0.00031 0.00047 0.00053
H12 0.00021 -0.00046 -0.00015
H13 0.00012 0.00003 -0.00009
H14 0.00001 0.00001 0.00017
H15 0.00008 0.00000 0.00010
H16 0.00013 -0.00026 -0.00008
H17 -0.00172 -0.00185 -0.00010
H18 -0.00002 0.00000 0.00047
H19 -0.00108 -0.00359 -0.00173
H20 -0.00299 0.00496 -0.00339
H21 -0.00027 0.00000 0.00057
H22 -0.00032 -0.00006 0.00059
H23 0.00004 -0.00006 0.00010
H24 0.00001 0.00002 0.00007
H25 -0.00032 0.00019 0.00009
H26 0.00015 0.00037 0.00007
H27 -0.00204 0.00211 0.00025
H28 -0.00002 -0.00003 0.00024
H29 -0.00554 -0.00051 0.00241
H30 -0.01162 0.00001 0.00653
Cl1 0.00006 0.00009 0.00016
Cl2 0.00110 0.00044 0.00041
Cl3 -0.00004 -0.00023 0.00015
Cl4 -0.00061 -0.00130 -0.00030
Cl5 -0.00023 -0.00004 0.00015
Cl6 -0.00134 0.00094 -0.00021
Tb1 -0.00403 0.00093 -0.00031
Tb2 0.00013 -0.00013 -0.00017
Tb3 -0.00382 -0.00812 -0.00101
Tb4 -0.00036 -0.00034 -0.00027
Tb5 0.00002 0.00297 0.00052
Tb6 0.00039 0.00040 -0.00012
Tb7 -0.00758 0.00329 0.00104
Tb8 -0.00024 0.00026 -0.00032
Tb9 0.00027 -0.00311 0.00064
Tb10 -0.00010 -0.00001 -0.00017
Tb11 -0.00060 -0.00025 -0.00191
Tb12 0.00073 0.00003 -0.00074

H7 moved by -0.00750 0.01299 0.00000; energy -100519.014806
H1 -0.00002 0.00005 -0.00006
H2 -0.00035 0.00058 -0.00033
H3 0.00001 0.00001 -0.00013
H4 0.00005 0.00000 0.00009
H5 -0.00015 -0.00013 0.00009
H6 -0.00007 0.00043 0.00002
H7 0.01944 -0.03447 0.00512
H8 0.00000 -0.00004 -0.00002
H9 -0.00304 0.00531 -0.00398
H10 0.00295 0.00536 0.00294
H11 -0.00058 0.00091 0.00102
H12 0.00028 0.00001 0.00045
H13 0.00016 0.00009 0.00001
H14 0.00003 0.00002 0.00014
H15 -0.00001 0.00001 0.00010
H16 -0.00016 -0.00007 -0.00013
H17 -0.00256 0.00084 0.00015
H18 -0.00001 0.00001 0.00051
H19 0.00234 0.00155 0.00087
H20 -0.00568 0.00990 -0.00660
H21 -0.00011 0.00001 0.00010
H22 -0.00023 -0.00037 0.00035
H23 0.00007 -0.00011 0.00005
H24 0.00001 0.00002 0.00007
H25 -0.00025 0.00012 0.00008
H26 0.00039 0.00021 0.00004
H27 0.00046 0.00263 0.00011
H28 -0.00003 -0.00003 0.00021
H29 -0.00194 -0.00128 0.00083
H30 -0.00621 0.00020 0.00334
Cl1 0.00006 0.00009 0.00014
Cl2 0.00040 -0.00041 0.00116
Cl3 -0.00004 -0.00023 0.00018
Cl4 -0.00073 0.00050 -0.00041
Cl5 -0.00022 -0.00004 0.00014
Cl6 0.00009 0.00084 -0.00043
Tb1 -0.00276 0.00456 -0.00105
Tb2 0.00014 -0.00013 -0.00018
Tb3 0.00458 -0.00904 -0.00216
Tb4 -0.00013 -0.00042 0.00002
Tb5 0.00264 0.00092 0.00102
Tb6 0.00045 0.00038 -0.00012
Tb7 -0.00612 0.00511 -0.00146
Tb8 -0.00039 0.00000 -0.00081
Tb9 -0.00223 -0.00158 0.00064
Tb10 -0.00017 0.00002 -0.00017
Tb11 -0.00084 0.00751 -0.00145
Tb12 0.00050 0.00016 -0.00051

H7 moved by 0.00750 -0.01299 0.00000; energy -100519.014809
H1 -0.00004 -0.00012 -0.00027
H2 0.00019 -0.00046 0.00064
H3 0.00007 -0.00005 0.00004
H4 0.00007 0.00003 0.00004
H5 -0.00015 -0.00016 0.00010
H6 0.00006 -0.00013 -0.00014
H7 -0.01943 0.03386 -0.00574
H8 0.00000 -0.00004 -0.00003
H9 0.00292 -0.00531 0.00371
H10 -0.00292 -0.00539 -0.00396
H11 0.00047 -0.00094 -0.00119
H12 -0.00027 -0.00031 -0.00027
H13 0.00010 0.00005 -0.00012
H14 0.00002 0.00005 0.00019
H15 0.00010 0.00007 0.00012
H16 0.00032 -0.00005 -0.00019
H17 0.00244 -0.00079 -0.00007
H18 -0.00003 0.00000 0.00049
H19 -0.00202 -0.00122 -0.00104
H20 0.00570 -0.00986 0.00669
H21 0.00007 -0.00003 -0.00026
H22 -0.00029 0.00022 -0.00035
H23 0.00009 -0.00006 -0.00007
H24 0.00004 0.00001 0.00009
H25 -0.00035 0.00012 0.00011
H26 0.00013 -0.00005 -0.00005
H27 -0.00062 -0.00242 -0.00011
H28 -0.00002 -0.00005 0.00024
H29 0.00251 0.00104 -0.00101
H30 0.00627 -0.00013 -0.00382
Cl1 0.00008 0.00009 0.00013
Cl2 -0.00031 0.00086 -0.00161
Cl3 -0.00004 -0.00024 0.00014
Cl4 0.00056 -0.00068 0.00014
Cl5 -0.00023 -0.00003 0.00016
Cl6 0.00039 -0.00073 0.00014
Tb1 0.00327 -0.00489 0.00220
Tb2 0.00020 -0.00018 -0.00015
Tb3 -0.00570 0.00894 0.00277
Tb4 -0.00040 -0.00021 -0.00098
Tb5 -0.00207 -0.00026 -0.00005
Tb6 0.00032 0.00034 -0.00010
Tb7 0.00562 -0.00506 0.00196
Tb8 -0.00013 0.00032 -0.00021
Tb9 0.00139 0.00142 -0.00008
Tb10 -0.00009 0.00010 -0.00014
Tb11 0.00140 -0.00763 0.00194
Tb12 0.00033 -0.00003 -0.00006

H7 moved by -0.00097 -0.00168 0.01487; energy -100519.014528
H1 -0.00056 -0.00100 -0.00048
H2 0.00014 -0.00044 0.00029
H3 0.00009 -0.00011 0.00084
H4 0.00013 0.00002 0.00042
H5 -0.00020 -0.00013 0.00139
H6 0.00107 -0.00005 0.00623
H7 0.00110 0.00990 -0.07573
H8 0.00001 -0.00004 0.00031
H9 0.00186 -0.00311 -0.00013
H10 -0.00080 -0.00157 -0.00313
H11 -0.00043 0.00062 -0.00070
H12 0.00040 0.00063 0.00032
H13 0.00016 0.00016 0.00084
H14 0.00001 0.00007 0.00032
H15 0.00002 0.00009 0.00075
H16 0.00011 -0.00009 -0.00027
H17 0.00020 -0.00054 -0.00267
H18 -0.00002 0.00001 0.00085
H19 0.00190 0.00277 -0.00087
H20 0.00062 -0.00107 -0.00016
H21 0.00111 -0.00002 -0.00022
H22 -0.00120 -0.00006 0.00029
H23 0.00000 -0.00008 0.00088
H24 0.00001 -0.00002 0.00020
H25 -0.00035 0.00007 0.00074
H26 0.00027 0.00010 -0.00011
H27 -0.00029 -0.00020 -0.00265
H28 -0.00002 -0.00004 0.00060
H29 -0.00372 -0.00033 -0.00042
H30 -0.00043 -0.00006 -0.00154
Cl1 0.00001 0.00006 0.00127
Cl2 -0.00005 0.00064 0.01340
Cl3 0.00001 -0.00015 0.00129
Cl4 0.00009 -0.00035 -0.00012
Cl5 -0.00023 -0.00009 0.00128
Cl6 -0.00003 -0.00007 -0.00012
Tb1 -0.00074 -0.00135 0.02498
Tb2 0.00015 -0.00016 -0.00267
Tb3 0.00069 -0.00403 0.00990
Tb4 -0.00090 0.00110 -0.00205
Tb5 0.00000 0.00090 0.00378
Tb6 0.00038 0.00036 -0.00238
Tb7 -0.00036 0.00009 0.01448
Tb8 -0.00090 -0.00127 -0.00212
Tb9 -0.00047 -0.00025 0.00358
Tb10 -0.00014 0.00006 -0.00243
Tb11 -0.00035 -0.00103 0.01367
Tb12 0.00164 0.00008 -0.00196

H7 moved by 0.00097 0.00168 -0.01487; energy -100519.014517
H1 0.00053 0.00096 0.00016
H2 -0.00031 0.00056 0.00004
H3 -0.00001 0.00008 -0.00094
H4 -0.00001 0.00001 -0.00030
H5 -0.00010 -0.00016 -0.00122
H6 -0.00111 0.00035 -0.00653
H7 -0.00119 -0.00982 0.07769
H8 -0.00001 -0.00004 -0.00036
H9 -0.00194 0.00301 -0.00005
H10 0.00079 0.00148 0.00210
H11 0.00032 -0.00066 0.00060
H12 -0.00039 -0.00095 -0.00013
H13 0.00010 -0.00002 -0.00096
H14 0.00004 0.00000 0.00001
H15 0.00007 -0.00002 -0.00054
H16 0.00005 -0.00002 -0.00004
H17 -0.00030 0.00056 0.00278
H18 -0.00002 0.00000 0.00014
H19 -0.00156 -0.00242 0.00074
H20 -0.00063 0.00117 0.00017
H21 -0.00119 0.00000 0.00006
H22 0.00071 -0.00010 -0.00028
H23 0.00017 -0.00010 -0.00090
H24 0.00004 0.00005 -0.00004
H25 -0.00025 0.00018 -0.00056
H26 0.00025 0.00005 0.00012
H27 0.00013 0.00037 0.00270
H28 -0.00003 -0.00003 -0.00015
H29 0.00430 0.00008 0.00026
H30 0.00052 0.00013 0.00106
Cl1 0.00012 0.00012 -0.00101
Cl2 0.00013 -0.00015 -0.01332
Cl3 -0.00009 -0.00032 -0.00099
Cl4 -0.00022 0.00016 -0.00015
Cl5 -0.00023 0.00002 -0.00100
Cl6 0.00048 0.00014 -0.00018
Tb1 0.00122 0.00106 -0.02635
Tb2 0.00020 -0.00015 0.00237
Tb3 -0.00153 0.00345 -0.00966
Tb4 0.00038 -0.00177 0.00109
Tb5 0.00053 -0.00026 -0.00288
Tb6 0.00038 0.00036 0.00218
Tb7 -0.00024 -0.00017 -0.01397
Tb8 0.00039 0.00162 0.00111
Tb9 -0.00035 0.00013 -0.00309
Tb10 -0.00012 0.00006 0.00214
Tb11 0.00083 0.00093 -0.01334
Tb12 -0.00085 0.00006 0.00140

H8 moved by 0.01500 0.00000 0.00000; energy -100519.014308
H1 -0.00002 -0.00003 -0.00016
H2 -0.00009 0.00009 0.00018
H3 0.00298 0.00484 0.00021
H4 -0.00070 0.00001 0.00005
H5 0.00045 -0.00016 0.00172
H6 -0.00012 0.00014 -0.00002
H7 -0.00012 -0.00007 0.00006
H8 -0.10639 -0.00003 0.00012
H9 -0.00004 -0.00003 -0.00010
H10 0.00002 -0.00001 -0.00050
H11 -0.00005 -0.00002 -0.00006
H12 0.00001 -0.00018 0.00012
H13 0.00308 -0.00473 0.00020
H14 0.00003 0.00000 0.00016
H15 0.00020 -0.00023 -0.00070
H16 0.00003 -0.00004 -0.00020
H17 -0.00004 0.00001 0.00004
H18 0.00176 0.00047 0.00051
H19 0.00015 0.00014 -0.00008
H20 0.00001 0.00004 0.00002
H21 -0.00001 -0.00002 -0.00008
H22 -0.00021 -0.00006 -0.00004
H23 0.01148 -0.00005 -0.00053
H24 0.00004 0.00004 0.00008
H25 -0.00013 0.00037 -0.00072
H26 0.00020 0.00003 -0.00003
H27 -0.00008 0.00009 0.00001
H28 0.00179 -0.00047 0.00023
H29 0.00031 -0.00012 -0.00011
H30 0.00002 0.00004 -0.00023
Cl1 0.00123 0.00468 0.00009
Cl2 0.00004 0.00021 -0.00016
Cl3 0.00114 -0.00482 0.00013
Cl4 -0.00007 -0.00006 -0.00013
Cl5 0.00891 -0.00001 0.00018
Cl6 0.00026 0.00004 -0.00014
Tb1 0.00020 -0.00016 0.00046
Tb2 0.04295 -0.00020 -0.00241
Tb3 -0.00038 -0.00036 0.00011
Tb4 0.00025 -0.00063 -0.00080
Tb5 0.00024 0.00035 0.00051
Tb6 0.01553 -0.01411 0.00096
Tb7 -0.00017 0.00016 0.00014
Tb8 0.00023 0.00048 -0.00082
Tb9 -0.00044 -0.00009 0.00029
Tb10 0.01504 0.01448 0.00091
Tb11 0.00013 -0.00006 0.00016
Tb12 0.00036 0.00005 0.00035

H8 moved by -0.01500 0.00000 0.00000; energy -100519.014324
H1 -0.00002 -0.00004 -0.00016
H2 -0.00007 0.00003 0.00014
H3 -0.00293 -0.00495 -0.00034
H4 0.00081 0.00002 0.00005
H5 -0.00077 -0.00013 -0.00151
H6 0.00009 0.00016 -0.00015
H7 -0.00014 -0.00007 0.00005
H8 0.10323 -0.00004 0.00009
H9 -0.00004 -0.00004 -0.00012
H10 0.00002 0.00000 -0.00050
H11 -0.00006 -0.00001 -0.00006
H12 0.00000 -0.00012 0.00006
H13 -0.00287 0.00496 -0.00035
H14 0.00002 0.00007 0.00016
H15 -0.00012 0.00030 0.00091
H16 0.00013 -0.00007 -0.00012
H17 -0.00005 0.00002 0.00005
H18 -0.00179 -0.00040 0.00051
H19 0.00016 0.00015 -0.00010
H20 0.00000 0.00004 0.00002
H21 -0.00004 -0.00001 -0.00008
H22 -0.00030 -0.00009 0.00005
H23 -0.01135 -0.00013 0.00057
H24 0.00000 -0.00002 0.00008
H25 -0.00047 -0.00013 0.00090
H26 0.00032 0.00012 0.00003
H27 -0.00008 0.00008 0.00001
H28 -0.00183 0.00034 0.00024
H29 0.00029 -0.00012 -0.00008
H30 0.00002 0.00004 -0.00023
Cl1 -0.00115 -0.00455 0.00020
Cl2 0.00004 0.00026 -0.00016
Cl3 -0.00128 0.00440 0.00021
Cl4 -0.00006 -0.00011 -0.00013
Cl5 -0.00937 -0.00006 -0.00003
Cl6 0.00019 0.00004 -0.00015
Tb1 0.00033 -0.00017 0.00055
Tb2 -0.03877 -0.00011 0.00197
Tb3 -0.00038 -0.00036 0.00010
Tb4 -0.00076 -0.00003 -0.00015
Tb5 0.00029 0.00030 0.00045
Tb6 -0.01498 0.01549 -0.00121
Tb7 -0.00018 0.00015 0.00018
Tb8 -0.00074 -0.00014 -0.00019
Tb9 -0.00038 -0.00005 0.00027
Tb10 -0.01553 -0.01502 -0.00125
Tb11 0.00014 -0.00006 0.00014
Tb12 0.00042 0.00008 -0.00092

H8 moved by -0.00750 0.01299 0.00000; energy -100519.014307
H1 -0.00003 -0.00004 -0.00016
H2 -0.00006 0.00008 0.00019
H3 0.00272 0.00494 0.00021
H4 0.00044 -0.00064 0.00005
H5 -0.00045 -0.00012 -0.00073
H6 0.00006 0.00012 -0.00012
H7 -0.00013 -0.00007 0.00005
H8 0.05319 -0.09224 0.00008
H9 -0.00004 -0.00004 -0.00010
H10 0.00002 0.00000 -0.00050
H11 -0.00006 -0.00001 -0.00006
H12 -0.00003 -0.00012 0.00004
H13 -0.00559 0.00991 -0.00058
H14 0.00005 0.00005 0.00016
H15 -0.00025 0.00057 0.00175
H16 0.00014 -0.00015 -0.00009
H17 -0.00005 0.00002 0.00006
H18 -0.00131 0.00131 0.00051
H19 0.00015 0.00015 -0.00011
H20 0.00000 0.00004 0.00002
H21 -0.00003 0.00001 -0.00008
H22 -0.00028 -0.00010 0.00002
H23 -0.00559 0.00003 0.00025
H24 -0.00001 0.00001 0.00008
H25 -0.00015 0.00040 -0.00072
H26 0.00027 0.00003 -0.00004
H27 -0.00008 0.00009 0.00001
H28 -0.00056 0.00175 0.00024
H29 0.00030 -0.00013 -0.00009
H30 0.00002 0.00004 -0.00023
Cl1 0.00344 0.00340 0.00011
Cl2 0.00006 0.00024 -0.00016
Cl3 -0.00465 0.00771 0.00018
Cl4 -0.00009 -0.00010 -0.00013
Cl5 -0.00476 -0.00132 0.00010
Cl6 0.00021 0.00007 -0.00015
Tb1 0.00029 -0.00018 0.00052
Tb2 -0.01989 0.00577 0.00091
Tb3 -0.00038 -0.00036 0.00012
Tb4 -0.00078 -0.00005 -0.00079
Tb5 0.00030 0.00027 0.00044
Tb6 -0.02099 0.03746 -0.00232
Tb7 -0.00017 0.00015 0.00017
Tb8 -0.00022 0.00013 0.00013
Tb9 -0.00041 -0.00010 0.00031
Tb10 0.00483 0.02041 0.00092
Tb11 0.00013 -0.00006 0.00014
Tb12 0.00042 0.00066 -0.00060

H8 moved by 0.00750 -0.01299 0.00000; energy -100519.014324
H1 -0.00002 -0.00003 -0.00016
H2 -0.00010 0.00004 0.00013
H3 -0.00269 -0.00505 -0.00034
H4 -0.00032 0.00067 0.00005
H5 0.00015 -0.00017 0.00090
H6 -0.00008 0.00018 -0.00006
H7 -0.00013 -0.00007 0.00006
H8 -0.05162 0.08943 0.00013
H9 -0.00005 -0.00004 -0.00012
H10 0.00002 -0.00001 -0.00050
H11 -0.00006 -0.00002 -0.00006
H12 0.00005 -0.00018 0.00014
H13 0.00587 -0.00980 0.00053
H14 0.00000 0.00001 0.00016
H15 0.00034 -0.00050 -0.00149
H16 0.00002 0.00003 -0.00022
H17 -0.00004 0.00001 0.00004
H18 0.00122 -0.00132 0.00051
H19 0.00016 0.00014 -0.00007
H20 0.00000 0.00004 0.00002
H21 -0.00002 -0.00003 -0.00008
H22 -0.00024 -0.00005 -0.00002
H23 0.00585 -0.00020 -0.00030
H24 0.00006 0.00001 0.00008
H25 -0.00045 -0.00015 0.00090
H26 0.00025 0.00013 0.00003
H27 -0.00008 0.00009 0.00002
H28 0.00056 -0.00179 0.00023
H29 0.00031 -0.00012 -0.00010
H30 0.00002 0.00004 -0.00023
Cl1 -0.00332 -0.00331 0.00018
Cl2 0.00002 0.00023 -0.00016
Cl3 0.00458 -0.00818 -0.00001
Cl4 -0.00005 -0.00007 -0.00014
Cl5 0.00438 0.00122 0.00022
Cl6 0.00024 0.00000 -0.00014
Tb1 0.00023 -0.00015 0.00050
Tb2 0.02091 -0.00595 -0.00126
Tb3 -0.00038 -0.00036 0.00010
Tb4 0.00023 -0.00058 -0.00016
Tb5 0.00023 0.00038 0.00052
Tb6 0.01984 -0.03342 0.00198
Tb7 -0.00017 0.00016 0.00015
Tb8 -0.00028 0.00017 -0.00114
Tb9 -0.00040 -0.00003 0.00025
Tb10 -0.00555 -0.02081 -0.00126
Tb11 0.00013 -0.00006 0.00017
Tb12 0.00041 -0.00051 0.00005

H8 moved by -0.00097 -0.00168 0.01487; energy -100519.014885
H1 -0.00002 -0.00003 -0.00003
H2 -0.00008 0.00009 0.00034
H3 0.00255 0.00446 -0.00072
H4 0.00011 0.00010 0.00373
H5 -0.00112 -0.00012 -0.00045
H6 0.00026 0.00013 0.00010
H7 -0.00013 -0.00007 0.00039
H8 0.00680 0.01168 -0.02745
H9 -0.00005 -0.00002 0.00018
H10 0.00002 -0.00001 -0.00036
H11 -0.00006 -0.00002 0.00005
H12 0.00005 -0.00018 0.00028
H13 0.00385 -0.00627 -0.00062
H14 0.00002 0.00004 0.00016
H15 0.00050 -0.00081 -0.00043
H16 -0.00003 0.00019 0.00003
H17 -0.00005 0.00001 0.00038
H18 -0.00009 -0.00022 -0.00067
H19 0.00017 0.00015 0.00020
H20 0.00000 0.00004 0.00015
H21 -0.00003 -0.00001 0.00004
H22 -0.00030 -0.00009 0.00019
H23 -0.00726 -0.00018 -0.00059
H24 0.00003 0.00001 0.00005
H25 0.00014 0.00085 -0.00013
H26 0.00011 -0.00012 0.00020
H27 -0.00008 0.00009 0.00034
H28 -0.00018 -0.00022 -0.00104
H29 0.00029 -0.00014 0.00020
H30 0.00002 0.00004 -0.00009
Cl1 -0.00433 -0.00754 0.00126
Cl2 0.00003 0.00024 0.00025
Cl3 -0.00343 0.00595 0.00130
Cl4 -0.00006 -0.00009 0.00027
Cl5 0.00679 0.00013 0.00129
Cl6 0.00023 0.00003 0.00018
Tb1 0.00027 -0.00014 -0.00029
Tb2 -0.00225 -0.00102 0.00898
Tb3 -0.00036 -0.00034 -0.00074
Tb4 -0.00093 -0.00150 -0.00072
Tb5 0.00025 0.00032 -0.00032
Tb6 0.00103 -0.00206 0.00902
Tb7 -0.00021 0.00015 -0.00069
Tb8 -0.00101 0.00130 -0.00088
Tb9 -0.00039 -0.00007 -0.00052
Tb10 -0.00299 -0.00464 0.00851
Tb11 0.00015 -0.00008 -0.00069
Tb12 0.00177 0.00000 -0.00065

H8 moved by 0.00097 0.00168 -0.01487; energy -100519.014885
H1 -0.00002 -0.00003 -0.00030
H2 -0.00008 0.00002 -0.00002
H3 -0.00245 -0.00447 0.00059
H4 0.00001 -0.00006 -0.00349
H5 0.00080 -0.00017 0.00061
H6 -0.00027 0.00017 -0.00028
H7 -0.00013 -0.00008 -0.00028
H8 -0.00680 -0.01177 0.02747
H9 -0.00003 -0.00005 -0.00040
H10 0.00002 -0.00001 -0.00064
H11 -0.00006 -0.00002 -0.00018
H12 -0.00003 -0.00013 -0.00010
H13 -0.00356 0.00636 0.00048
H14 0.00003 0.00003 0.00016
H15 -0.00041 0.00087 0.00063
H16 0.00018 -0.00030 -0.00035
H17 -0.00004 0.00002 -0.00029
H18 0.00004 0.00023 0.00165
H19 0.00013 0.00014 -0.00038
H20 0.00000 0.00004 -0.00010
H21 -0.00002 -0.00001 -0.00021
H22 -0.00022 -0.00006 -0.00019
H23 0.00736 0.00000 0.00053
H24 0.00002 0.00002 0.00011
H25 -0.00074 -0.00059 0.00030
H26 0.00040 0.00027 -0.00020
H27 -0.00009 0.00009 -0.00032
H28 0.00014 0.00014 0.00147
H29 0.00031 -0.00011 -0.00039
H30 0.00002 0.00004 -0.00036
Cl1 0.00454 0.00785 -0.00109
Cl2 0.00004 0.00023 -0.00056
Cl3 0.00340 -0.00651 -0.00103
Cl4 -0.00007 -0.00009 -0.00054
Cl5 -0.00735 -0.00020 -0.00104
Cl6 0.00023 0.00004 -0.00047
Tb1 0.00025 -0.00018 0.00130
Tb2 0.00237 0.00071 -0.00919
Tb3 -0.00040 -0.00038 0.00095
Tb4 0.00039 0.00082 -0.00022
Tb5 0.00028 0.00033 0.00128
Tb6 -0.00015 0.00258 -0.00914
Tb7 -0.00014 0.00016 0.00100
Tb8 0.00048 -0.00094 -0.00013
Tb9 -0.00043 -0.00006 0.00108
Tb10 0.00283 0.00495 -0.00882
Tb11 0.00012 -0.00004 0.00099
Tb12 -0.00092 0.00013 0.00010

H9 moved by 0.01500 0.00000 0.00000; energy -100519.014816
H1 0.00784 -0.00003 -0.00583
H2 -0.00016 -0.00007 0.00073
H3 0.00010 -0.00004 -0.00004
H4 0.00005 0.00002 0.00006
H5 -0.00021 -0.00028 0.00003
H6 -0.00040 -0.00016 -0.00040
H7 0.00007 -0.00338 0.00161
H8 0.00000 -0.00003 -0.00004
H9 -0.03803 0.00713 0.00298
H10 0.00078 0.00010 0.00037
H11 0.00193 -0.00374 0.00273
H12 -0.00043 -0.00167 0.00004
H13 0.00009 -0.00001 -0.00010
H14 0.00001 0.00001 -0.00016
H15 0.00021 0.00005 0.00022
H16 0.00078 -0.00017 0.00065
H17 0.00608 -0.00088 -0.00387
H18 -0.00001 0.00001 0.00042
H19 0.00107 -0.00193 0.00024
H20 0.00017 -0.00022 0.00047
H21 0.00176 0.00342 0.00316
H22 -0.00044 0.00030 -0.00005
H23 0.00006 0.00000 -0.00005
H24 0.00006 0.00000 0.00015
H25 -0.00039 0.00024 0.00002
H26 0.00013 0.00058 -0.00026
H27 0.00002 0.00300 0.00153
H28 -0.00003 -0.00004 0.00025
H29 0.00086 0.00174 -0.00020
H30 0.00031 0.00026 -0.00057
Cl1 0.00005 0.00010 0.00011
Cl2 -0.00022 0.00054 0.00020
Cl3 -0.00003 -0.00023 0.00011
Cl4 -0.00058 -0.00020 -0.00076
Cl5 -0.00023 -0.00005 0.00011
Cl6 0.00004 -0.00029 0.00015
Tb1 0.01069 0.00000 -0.00312
Tb2 0.00019 -0.00010 -0.00005
Tb3 0.00941 0.00063 -0.00099
Tb4 0.00018 -0.00037 -0.00063
Tb5 -0.00460 0.00050 0.00055
Tb6 0.00031 0.00034 -0.00006
Tb7 -0.00061 0.00292 0.00040
Tb8 -0.00042 0.00049 -0.00045
Tb9 0.00379 -0.00557 0.00030
Tb10 -0.00007 0.00002 -0.00004
Tb11 -0.00036 -0.00267 0.00021
Tb12 0.00022 -0.00025 -0.00015

H9 moved by -0.01500 0.00000 0.00000; energy -100519.014813
H1 -0.00789 -0.00004 0.00546
H2 0.00000 0.00016 -0.00029
H3 -0.00001 0.00000 -0.00005
H4 0.00007 0.00002 0.00006
H5 -0.00009 -0.00001 0.00015
H6 0.00037 0.00048 0.00023
H7 -0.00037 0.00326 -0.00151
H8 0.00000 -0.00004 -0.00001
H9 0.03871 -0.00714 -0.00235
H10 -0.00074 -0.00011 -0.00130
H11 -0.00203 0.00368 -0.00283
H12 0.00044 0.00138 0.00013
H13 0.00017 0.00016 -0.00002
H14 0.00003 0.00006 0.00048
H15 -0.00013 0.00002 -0.00001
H16 -0.00061 0.00005 -0.00098
H17 -0.00623 0.00093 0.00401
H18 -0.00003 0.00001 0.00058
H19 -0.00078 0.00224 -0.00040
H20 -0.00016 0.00027 -0.00042
H21 -0.00181 -0.00344 -0.00330
H22 -0.00010 -0.00047 0.00006
H23 0.00011 -0.00018 0.00002
H24 -0.00001 0.00002 0.00001
H25 -0.00021 0.00001 0.00016
H26 0.00039 -0.00043 0.00025
H27 -0.00021 -0.00286 -0.00151
H28 -0.00001 -0.00003 0.00020
H29 -0.00027 -0.00201 0.00003
H30 -0.00026 -0.00018 0.00013
Cl1 0.00008 0.00008 0.00015
Cl2 0.00029 -0.00005 -0.00052
Cl3 -0.00005 -0.00024 0.00020
Cl4 0.00047 0.00003 0.00050
Cl5 -0.00023 -0.00002 0.00017
Cl6 0.00040 0.00035 -0.00045
Tb1 -0.01001 -0.00057 0.00391
Tb2 0.00015 -0.00021 -0.00025
Tb3 -0.01016 -0.00135 0.00100
Tb4 -0.00071 -0.00028 -0.00033
Tb5 0.00423 0.00021 -0.00014
Tb6 0.00046 0.00038 -0.00014
Tb7 0.00026 -0.00265 -0.00010
Tb8 -0.00009 -0.00017 -0.00054
Tb9 -0.00446 0.00560 0.00013
Tb10 -0.00019 0.00010 -0.00025
Tb11 0.00063 0.00259 0.00008
Tb12 0.00060 0.00039 -0.00040

H9 moved by -0.00750 0.01299 0.00000; energy -100519.014734
H1 -0.00389 -0.00023 0.00193
H2 -0.00010 0.00004 -0.00066
H3 0.00002 0.00000 -0.00009
H4 0.00005 0.00000 0.00009
H5 -0.00018 -0.00007 0.00022
H6 -0.00009 0.00047 0.00083
H7 -0.00316 0.00518 -0.00316
H8 0.00001 -0.00004 -0.00001
H9 0.02505 -0.04203 -0.00535
H10 -0.00034 0.00001 -0.00095
H11 -0.00448 0.00749 -0.00550
H12 0.00084 0.00080 0.00026
H13 0.00018 0.00010 0.00001
H14 0.00006 0.00004 0.00024
H15 -0.00003 -0.00002 0.00008
H16 -0.00022 -0.00033 -0.00044
H17 -0.00346 -0.00053 0.00224
H18 -0.00002 0.00000 0.00053
H19 0.00105 0.00183 -0.00027
H20 -0.00030 0.00055 -0.00090
H21 0.00213 0.00324 0.00183
H22 -0.00165 -0.00051 0.00022
H23 0.00006 -0.00013 0.00006
H24 -0.00004 0.00010 -0.00009
H25 -0.00021 0.00010 0.00007
H26 0.00062 0.00022 -0.00028
H27 0.00203 0.00263 0.00207
H28 -0.00002 -0.00004 0.00021
H29 -0.00152 -0.00011 -0.00026
H30 0.00019 0.00034 -0.00076
Cl1 0.00008 0.00008 0.00016
Cl2 0.00044 -0.00046 -0.00091
Cl3 -0.00004 -0.00024 0.00020
Cl4 0.00009 0.00002 0.00013
Cl5 -0.00024 -0.00003 0.00018
Cl6 0.00005 -0.00004 0.00010
Tb1 -0.00448 0.00801 0.00683
Tb2 0.00016 -0.00016 -0.00028
Tb3 -0.00436 0.00656 0.00250
Tb4 -0.00047 0.00013 -0.00022
Tb5 0.00264 0.00697 0.00035
Tb6 0.00044 0.00039 -0.00017
Tb7 -0.00229 -0.00173 -0.00010
Tb8 -0.00046 -0.00021 -0.00078
Tb9 -0.00746 0.00054 0.00080
Tb10 -0.00019 0.00004 -0.00022
Tb11 0.00278 0.00092 -0.00012
Tb12 0.00077 0.00010 -0.00062

H9 moved by 0.00750 -0.01299 0.00000; energy -100519.014728
H1 0.00380 0.00018 -0.00219
H2 -0.00006 0.00005 0.00110
H3 0.00007 -0.00004 0.00000
H4 0.00007 0.00004 0.00004
H5 -0.00012 -0.00022 -0.00005
H6 0.00007 -0.00016 -0.00103
H7 0.00292 -0.00537 0.00331
H8 -0.00001 -0.00004 -0.00004
H9 -0.02568 0.04292 0.00628
H10 0.00037 -0.00002 -0.00004
H11 0.00431 -0.00744 0.00532
H12 -0.00085 -0.00113 -0.00008
H13 0.00008 0.00004 -0.00013
H14 -0.00001 0.00003 0.00009
H15 0.00011 0.00009 0.00013
H16 0.00039 0.00022 0.00013
H17 0.00340 0.00054 -0.00214
H18 -0.00002 0.00001 0.00046
H19 -0.00075 -0.00154 0.00012
H20 0.00032 -0.00050 0.00096
H21 -0.00216 -0.00322 -0.00195
H22 0.00117 0.00038 -0.00022
H23 0.00011 -0.00005 -0.00009
H24 0.00009 -0.00008 0.00025
H25 -0.00039 0.00014 0.00011
H26 -0.00011 -0.00007 0.00027
H27 -0.00219 -0.00248 -0.00204
H28 -0.00002 -0.00004 0.00024
H29 0.00213 -0.00014 0.00010
H30 -0.00015 -0.00026 0.00031
Cl1 0.00005 0.00010 0.00010
Cl2 -0.00037 0.00093 0.00060
Cl3 -0.00003 -0.00023 0.00011
Cl4 -0.00019 -0.00020 -0.00040
Cl5 -0.00022 -0.00004 0.00010
Cl6 0.00039 0.00009 -0.00040
Tb1 0.00572 -0.00958 -0.00668
Tb2 0.00018 -0.00015 -0.00002
Tb3 0.00361 -0.00729 -0.00246
Tb4 -0.00006 -0.00077 -0.00075
Tb5 -0.00238 -0.00628 0.00042
Tb6 0.00033 0.00033 -0.00003
Tb7 0.00194 0.00205 0.00039
Tb8 -0.00005 0.00055 -0.00021
Tb9 0.00674 -0.00043 -0.00041
Tb10 -0.00008 0.00008 -0.00008
Tb11 -0.00253 -0.00104 0.00041
Tb12 0.00004 0.00004 0.00008

H9 moved by -0.00097 -0.00168 0.01487; energy -100519.014517
H1 0.00013 0.00025 -0.00013
H2 0.00042 -0.00216 0.01009
H3 0.00006 -0.00002 0.00126
H4 0.00010 0.00010 0.00025
H5 -0.00016 -0.00005 0.00076
H6 -0.00028 0.00062 0.00016
H7 0.00213 -0.00362 -0.00004
H8 0.00001 -0.00002 0.00027
H9 0.00428 -0.00068 -0.07879
H10 0.00083 -0.00003 -0.00162
H11 -0.00044 0.00080 -0.00164
H12 0.00025 -0.00004 -0.00020
H13 0.00014 0.00007 0.00059
H14 -0.00002 0.00009 0.00052
H15 0.00014 0.00008 0.00080
H16 0.00071 -0.00010 -0.00004
H17 -0.00295 0.00059 -0.00023
H18 -0.00004 0.00000 0.00081
H19 -0.00025 0.00043 -0.00251
H20 -0.00079 0.00141 -0.00035
H21 -0.00093 -0.00112 -0.00099
H22 -0.00030 -0.00028 -0.00028
H23 0.00007 -0.00009 0.00064
H24 0.00011 -0.00002 0.00056
H25 -0.00038 0.00000 0.00078
H26 0.00000 -0.00053 0.00005
H27 0.00053 0.00172 -0.00103
H28 -0.00001 -0.00006 0.00053
H29 0.00034 -0.00008 -0.00247
H30 -0.00046 -0.00078 -0.00110
Cl1 0.00006 0.00008 0.00114
Cl2 0.00100 -0.00140 0.00048
Cl3 -0.00004 -0.00023 0.00110
Cl4 -0.00226 -0.00019 0.00034
Cl5 -0.00023 -0.00003 0.00110
Cl6 0.00149 0.00198 0.00020
Tb1 -0.00240 0.00235 0.01618
Tb2 0.00027 -0.00032 -0.00214
Tb3 -0.00171 -0.00061 0.03559
Tb4 -0.00022 -0.00084 -0.00341
Tb5 -0.00131 -0.00055 0.01232
Tb6 0.00020 0.00037 -0.00210
Tb7 0.00086 0.00007 0.00286
Tb8 -0.00038 0.00019 -0.00170
Tb9 0.00137 0.00274 0.01213
Tb10 -0.00005 0.00023 -0.00213
Tb11 -0.00047 -0.00042 0.00289
Tb12 0.00055 0.00009 -0.00150

H9 moved by 0.00097 0.00168 -0.01487; energy -100519.014531
H1 -0.00019 -0.00032 -0.00018
H2 -0.00059 0.00231 -0.00988
H3 0.00003 -0.00001 -0.00135
H4 0.00002 -0.00007 -0.00012
H5 -0.00014 -0.00024 -0.00057
H6 0.00026 -0.00031 -0.00033
H7 -0.00240 0.00350 0.00010
H8 -0.00001 -0.00005 -0.00031
H9 -0.00442 0.00038 0.07634
H10 -0.00077 0.00002 0.00060
H11 0.00035 -0.00088 0.00153
H12 -0.00023 -0.00026 0.00039
H13 0.00012 0.00007 -0.00069
H14 0.00006 -0.00003 -0.00018
H15 -0.00006 -0.00001 -0.00057
H16 -0.00055 -0.00002 -0.00027
H17 0.00290 -0.00056 0.00027
H18 0.00000 0.00001 0.00019
H19 0.00057 -0.00014 0.00231
H20 0.00077 -0.00130 0.00038
H21 0.00091 0.00113 0.00086
H22 -0.00022 0.00012 0.00030
H23 0.00009 -0.00009 -0.00065
H24 -0.00006 0.00004 -0.00040
H25 -0.00023 0.00025 -0.00059
H26 0.00052 0.00069 -0.00005
H27 -0.00071 -0.00159 0.00098
H28 -0.00003 -0.00002 -0.00008
H29 0.00026 -0.00017 0.00225
H30 0.00049 0.00084 0.00062
Cl1 0.00007 0.00009 -0.00086
Cl2 -0.00090 0.00184 -0.00081
Cl3 -0.00004 -0.00024 -0.00078
Cl4 0.00208 0.00001 -0.00062
Cl5 -0.00023 -0.00004 -0.00080
Cl6 -0.00101 -0.00186 -0.00051
Tb1 0.00307 -0.00294 -0.01517
Tb2 0.00008 0.00001 0.00181
Tb3 0.00088 0.00004 -0.03269
Tb4 -0.00031 0.00020 0.00238
Tb5 0.00162 0.00121 -0.01138
Tb6 0.00057 0.00035 0.00186
Tb7 -0.00121 0.00024 -0.00247
Tb8 -0.00015 0.00014 0.00067
Tb9 -0.00204 -0.00257 -0.01172
Tb10 -0.00022 -0.00011 0.00181
Tb11 0.00073 0.00030 -0.00251
Tb12 0.00027 0.00004 0.00091

H10 moved by 0.01500 0.00000 0.00000; energy -100519.014421
H1 -0.00041 -0.00005 -0.00016
H2 0.00004 0.00007 0.00015
H3 0.00006 -0.00002 -0.00005
H4 0.00006 0.00002 0.00006
H5 -0.00015 -0.00014 0.00010
H6 0.00001 0.00017 -0.00006
H7 0.00267 0.00495 0.00001
H8 0.00000 -0.00004 -0.00002
H9 0.00072 -0.00001 0.00074
H10 -0.09036 -0.00003 -0.00089
H11 0.00010 0.00007 -0.00006
H12 0.00003 -0.00005 0.00010
H13 0.00013 0.00008 -0.00005
H14 0.00006 0.00004 0.00016
H15 0.00005 0.00004 0.00009
H16 0.00014 -0.00007 -0.00022
H17 0.01145 0.00048 0.00027
H18 -0.00002 0.00001 0.00050
H19 0.00035 0.00036 -0.00052
H20 0.00177 -0.00038 0.00002
H21 -0.00002 -0.00003 -0.00008
H22 -0.00027 -0.00010 0.00000
H23 0.00008 -0.00009 -0.00001
H24 0.00002 0.00001 0.00008
H25 -0.00030 0.00012 0.00011
H26 0.00028 0.00005 0.00003
H27 0.00313 -0.00472 -0.00017
H28 -0.00001 -0.00004 0.00023
H29 0.00061 -0.00048 -0.00051
H30 0.00188 0.00054 -0.00023
Cl1 0.00007 0.00007 0.00013
Cl2 0.00067 0.00393 0.00062
Cl3 0.00001 -0.00023 0.00016
Cl4 0.00684 0.00005 -0.00159
Cl5 -0.00023 -0.00002 0.00015
Cl6 0.00095 -0.00354 0.00057
Tb1 0.00049 -0.00082 -0.00043
Tb2 0.00017 -0.00015 -0.00016
Tb3 0.03237 -0.00063 -0.00551
Tb4 -0.00032 -0.00033 -0.00046
Tb5 -0.00069 0.00033 0.00256
Tb6 0.00039 0.00036 -0.00010
Tb7 0.01346 0.01198 0.00287
Tb8 -0.00028 0.00014 -0.00050
Tb9 -0.00020 0.00064 -0.00087
Tb10 -0.00014 0.00005 -0.00017
Tb11 0.01394 -0.01270 0.00343
Tb12 0.00038 0.00009 -0.00031

H10 moved by -0.01500 0.00000 0.00000; energy -100519.014407
H1 0.00036 -0.00002 -0.00016
H2 -0.00019 0.00005 0.00016
H3 0.00003 -0.00002 -0.00004
H4 0.00006 0.00001 0.00006
H5 -0.00015 -0.00015 0.00008
H6 -0.00003 0.00014 -0.00012
H7 -0.00290 -0.00503 0.00012
H8 0.00000 -0.00003 -0.00002
H9 -0.00079 -0.00006 -0.00098
H10 0.09304 -0.00001 -0.00084
H11 -0.00022 -0.00010 -0.00006
H12 -0.00002 -0.00025 0.00008
H13 0.00013 0.00007 -0.00006
H14 -0.00001 0.00003 0.00016
H15 0.00003 0.00003 0.00013
H16 0.00002 -0.00005 -0.00010
H17 -0.01144 -0.00044 -0.00023
H18 -0.00002 0.00000 0.00050
H19 -0.00004 -0.00008 0.00035
H20 -0.00178 0.00050 0.00002
H21 -0.00003 0.00001 -0.00008
H22 -0.00025 -0.00005 0.00001
H23 0.00008 -0.00008 -0.00001
H24 0.00003 0.00002 0.00008
H25 -0.00030 0.00013 0.00008
H26 0.00024 0.00011 -0.00003
H27 -0.00325 0.00483 0.00021
H28 -0.00003 -0.00004 0.00023
H29 -0.00001 0.00025 0.00033
H30 -0.00185 -0.00051 -0.00023
Cl1 0.00007 0.00011 0.00013
Cl2 -0.00055 -0.00343 -0.00095
Cl3 -0.00009 -0.00024 0.00016
Cl4 -0.00704 -0.00023 0.00143
Cl5 -0.00022 -0.00005 0.00015
Cl6 -0.00045 0.00357 -0.00088
Tb1 0.00001 0.00050 0.00143
Tb2 0.00018 -0.00016 -0.00016
Tb3 -0.03634 -0.00008 0.00621
Tb4 -0.00021 -0.00031 -0.00050
Tb5 0.00124 0.00031 -0.00159
Tb6 0.00037 0.00036 -0.00012
Tb7 -0.01362 -0.01111 -0.00245
Tb8 -0.00024 0.00019 -0.00051
Tb9 -0.00063 -0.00079 0.00141
Tb10 -0.00013 0.00007 -0.00014
Tb11 -0.01349 0.01201 -0.00300
Tb12 0.00044 0.00005 -0.00026

H10 moved by -0.00750 0.01299 0.00000; energy -100519.014421
H1 0.00018 -0.00036 -0.00016
H2 -0.00018 0.00003 0.00017
H3 0.00004 -0.00002 -0.00004
H4 0.00005 0.00001 0.00006
H5 -0.00015 -0.00014 0.00010
H6 0.00001 0.00018 -0.00006
H7 0.00242 0.00511 -0.00012
H8 0.00000 -0.00003 -0.00002
H9 -0.00032 0.00002 -0.00054
H10 0.04521 -0.07825 -0.00084
H11 -0.00022 0.00008 -0.00006
H12 0.00003 -0.00015 0.00009
H13 0.00013 0.00008 -0.00005
H14 0.00000 0.00006 0.00016
H15 0.00004 0.00003 0.00012
H16 0.00006 -0.00005 -0.00013
H17 -0.00580 -0.00007 0.00000
H18 -0.00002 0.00001 0.00050
H19 0.00031 0.00059 -0.00051
H20 -0.00053 0.00178 0.00002
H21 -0.00001 0.00001 -0.00008
H22 -0.00033 0.00002 0.00000
H23 0.00008 -0.00008 -0.00002
H24 0.00003 0.00001 0.00008
H25 -0.00031 0.00013 0.00007
H26 0.00023 0.00013 -0.00006
H27 -0.00624 0.00982 0.00023
H28 -0.00003 -0.00004 0.00023
H29 -0.00010 0.00053 0.00076
H30 -0.00135 0.00140 -0.00023
Cl1 0.00008 0.00010 0.00013
Cl2 0.00278 0.00266 0.00056
Cl3 -0.00006 -0.00020 0.00016
Cl4 -0.00358 -0.00139 0.00064
Cl5 -0.00024 -0.00005 0.00014
Cl6 -0.00332 0.00591 -0.00160
Tb1 -0.00046 -0.00034 -0.00064
Tb2 0.00018 -0.00016 -0.00015
Tb3 -0.01745 0.00554 0.00282
Tb4 -0.00024 -0.00033 -0.00048
Tb5 0.00072 0.00085 -0.00045
Tb6 0.00038 0.00035 -0.00013
Tb7 0.00387 0.01842 0.00342
Tb8 -0.00026 0.00013 -0.00053
Tb9 0.00006 -0.00090 0.00235
Tb10 -0.00013 0.00007 -0.00015
Tb11 -0.01602 0.02844 -0.00550
Tb12 0.00045 0.00002 -0.00026

H10 moved by 0.00750 -0.01299 0.00000; energy -100519.014408
H1 -0.00023 0.00029 -0.00016
H2 0.00002 0.00009 0.00015
H3 0.00005 -0.00001 -0.00005
H4 0.00006 0.00002 0.00006
H5 -0.00016 -0.00015 0.00008
H6 -0.00003 0.00012 -0.00012
H7 -0.00265 -0.00519 0.00026
H8 0.00000 -0.00004 -0.00002
H9 0.00025 -0.00009 0.00033
H10 -0.04647 0.08054 -0.00089
H11 0.00010 -0.00011 -0.00006
H12 -0.00001 -0.00016 0.00010
H13 0.00012 0.00007 -0.00006
H14 0.00004 0.00001 0.00016
H15 0.00005 0.00004 0.00010
H16 0.00010 -0.00007 -0.00019
H17 0.00564 0.00010 0.00012
H18 -0.00002 0.00001 0.00050
H19 -0.00001 -0.00031 0.00034
H20 0.00049 -0.00174 0.00002
H21 -0.00004 -0.00003 -0.00008
H22 -0.00019 -0.00017 0.00000
H23 0.00009 -0.00010 0.00000
H24 0.00002 0.00001 0.00008
H25 -0.00029 0.00011 0.00012
H26 0.00028 0.00002 0.00006
H27 0.00602 -0.00957 -0.00026
H28 -0.00002 -0.00004 0.00023
H29 0.00070 -0.00076 -0.00096
H30 0.00144 -0.00130 -0.00023
Cl1 0.00005 0.00008 0.00013
Cl2 -0.00270 -0.00213 -0.00090
Cl3 -0.00002 -0.00028 0.00015
Cl4 0.00340 0.00124 -0.00092
Cl5 -0.00021 -0.00002 0.00015
Cl6 0.00382 -0.00590 0.00142
Tb1 0.00100 0.00000 0.00164
Tb2 0.00016 -0.00015 -0.00016
Tb3 0.01610 -0.00638 -0.00250
Tb4 -0.00029 -0.00032 -0.00049
Tb5 -0.00019 -0.00023 0.00140
Tb6 0.00039 0.00036 -0.00009
Tb7 -0.00382 -0.01767 -0.00299
Tb8 -0.00026 0.00020 -0.00048
Tb9 -0.00089 0.00078 -0.00179
Tb10 -0.00013 0.00005 -0.00016
Tb11 0.01788 -0.03134 0.00629
Tb12 0.00037 0.00011 -0.00030

H10 moved by -0.00097 -0.00168 0.01487; energy -100519.014895
H1 0.00000 0.00001 0.00222
H2 0.00011 0.00003 0.00055
H3 0.00000 0.00000 0.00033
H4 0.00006 0.00002 0.00019
H5 -0.00012 -0.00007 0.00039
H6 0.00007 0.00030 0.00001
H7 0.00224 0.00434 -0.00166
H8 0.00000 -0.00004 0.00012
H9 0.00070 -0.00009 -0.00122
H10 0.00597 0.01033 -0.02581
H11 -0.00006 -0.00004 0.00047
H12 -0.00012 -0.00031 0.00048
H13 0.00016 0.00010 0.00031
H14 0.00002 0.00003 0.00038
H15 -0.00004 0.00003 0.00042
H16 -0.00010 -0.00007 -0.00005
H17 -0.00726 -0.00024 -0.00173
H18 -0.00002 0.00001 0.00069
H19 -0.00033 -0.00061 -0.00103
H20 -0.00016 -0.00013 -0.00113
H21 -0.00003 -0.00001 -0.00011
H22 -0.00032 0.00009 0.00040
H23 0.00009 -0.00013 0.00036
H24 0.00002 0.00001 0.00028
H25 -0.00025 0.00006 0.00040
H26 0.00036 -0.00008 0.00010
H27 0.00371 -0.00604 -0.00175
H28 -0.00002 -0.00004 0.00036
H29 -0.00005 0.00056 -0.00121
H30 -0.00004 -0.00020 -0.00182
Cl1 0.00007 0.00009 0.00060
Cl2 -0.00333 -0.00559 0.00032
Cl3 -0.00005 -0.00024 0.00052
Cl4 0.00530 0.00004 0.00062
Cl5 -0.00023 -0.00003 0.00060
Cl6 -0.00227 0.00475 0.00061
Tb1 -0.00096 -0.00175 -0.00063
Tb2 0.00018 -0.00017 -0.00110
Tb3 -0.00474 -0.00136 0.01235
Tb4 -0.00016 -0.00039 -0.00139
Tb5 0.00244 -0.00002 -0.00107
Tb6 0.00044 0.00035 -0.00105
Tb7 -0.00163 -0.00178 0.01125
Tb8 -0.00037 0.00012 -0.00141
Tb9 -0.00132 0.00191 -0.00124
Tb10 -0.00020 0.00008 -0.00109
Tb11 0.00182 -0.00400 0.01233
Tb12 0.00042 0.00019 -0.00118

H10 moved by 0.00097 0.00168 -0.01487; energy -100519.014909
H1 -0.00005 -0.00008 -0.00260
H2 -0.00028 0.00009 -0.00024
H3 0.00009 -0.00003 -0.00042
H4 0.00006 0.00002 -0.00007
H5 -0.00018 -0.00022 -0.00021
H6 -0.00008 0.00000 -0.00018
H7 -0.00249 -0.00446 0.00182
H8 0.00000 -0.00004 -0.00017
H9 -0.00084 0.00002 0.00101
H10 -0.00585 -0.01022 0.02490
H11 -0.00006 0.00001 -0.00060
H12 0.00015 0.00002 -0.00031
H13 0.00010 0.00004 -0.00042
H14 0.00003 0.00004 -0.00006
H15 0.00012 0.00004 -0.00020
H16 0.00026 -0.00005 -0.00026
H17 0.00716 0.00027 0.00187
H18 -0.00002 0.00001 0.00030
H19 0.00067 0.00096 0.00087
H20 0.00017 0.00021 0.00118
H21 -0.00002 -0.00001 -0.00006
H22 -0.00020 -0.00026 -0.00040
H23 0.00007 -0.00004 -0.00038
H24 0.00002 0.00001 -0.00012
H25 -0.00035 0.00019 -0.00021
H26 0.00016 0.00023 -0.00011
H27 -0.00387 0.00621 0.00182
H28 -0.00002 -0.00004 0.00009
H29 0.00068 -0.00085 0.00103
H30 0.00008 0.00028 0.00138
Cl1 0.00006 0.00009 -0.00034
Cl2 0.00334 0.00595 -0.00056
Cl3 -0.00003 -0.00023 -0.00021
Cl4 -0.00534 -0.00021 -0.00085
Cl5 -0.00023 -0.00004 -0.00032
Cl6 0.00268 -0.00460 -0.00087
Tb1 0.00150 0.00144 0.00166
Tb2 0.00017 -0.00014 0.00079
Tb3 0.00403 0.00063 -0.01227
Tb4 -0.00036 -0.00025 0.00044
Tb5 -0.00194 0.00066 0.00205
Tb6 0.00032 0.00037 0.00083
Tb7 0.00118 0.00193 -0.01104
Tb8 -0.00015 0.00020 0.00040
Tb9 0.00052 -0.00207 0.00182
Tb10 -0.00007 0.00004 0.00079
Tb11 -0.00157 0.00394 -0.01217
Tb12 0.00039 -0.00005 0.00063

H21 moved by 0.01500 0.00000 0.00000; energy -100519.014393
H1 0.00199 0.00093 -0.00016
H2 0.00129 0.00374 0.00076
H3 0.00004 -0.00002 -0.00001
H4 0.00000 0.00002 0.00006
H5 -0.00004 -0.00018 0.00003
H6 0.00099 0.00003 -0.00087
H7 0.00013 -0.00003 0.00125
H8 0.00002 -0.00003 -0.00002
H9 0.00172 0.00344 -0.00054
H10 0.00003 0.00002 -0.00050
H11 0.00138 -0.00079 -0.00006
H12 0.00195 -0.00333 0.00091
H13 0.00014 0.00007 -0.00007
H14 0.00012 0.00008 0.00016
H15 0.00008 -0.00002 0.00019
H16 0.00034 -0.00082 0.00031
H17 0.00004 -0.00007 -0.00054
H18 -0.00002 0.00001 0.00050
H19 0.00187 -0.00322 -0.00012
H20 0.00002 0.00000 0.00002
H21 -0.09504 0.00002 -0.00045
H22 0.00733 0.00067 -0.00143
H23 0.00009 -0.00007 -0.00004
H24 0.00027 0.00001 0.00008
H25 -0.00025 0.00014 0.00007
H26 0.00035 0.00030 0.00031
H27 -0.00002 0.00021 -0.00059
H28 -0.00003 -0.00005 0.00023
H29 0.00807 -0.00012 0.00037
H30 -0.00029 0.00002 -0.00023
Cl1 0.00006 0.00009 0.00014
Cl2 -0.00002 0.00024 -0.00010
Cl3 -0.00004 -0.00024 0.00015
Cl4 -0.00007 -0.00006 -0.00015
Cl5 -0.00022 -0.00003 0.00015
Cl6 0.00021 0.00001 -0.00018
Tb1 0.03984 -0.00054 0.00644
Tb2 0.00019 -0.00017 -0.00016
Tb3 -0.00008 -0.00059 0.00006
Tb4 0.00005 -0.00108 0.00003
Tb5 0.01431 -0.01340 -0.00304
Tb6 0.00035 0.00034 -0.00013
Tb7 0.00009 0.00036 0.00016
Tb8 -0.00004 0.00103 0.00032
Tb9 0.01368 0.01306 -0.00177
Tb10 -0.00014 0.00008 -0.00013
Tb11 0.00002 -0.00010 0.00020
Tb12 -0.00073 0.00004 -0.00162

H21 moved by -0.01500 0.00000 0.00000; energy -100519.014407
H1 -0.00203 -0.00096 -0.00016
H2 -0.00145 -0.00365 -0.00044
H3 0.00005 -0.00002 -0.00008
H4 0.00012 0.00002 0.00006
H5 -0.00026 -0.00011 0.00015
H6 -0.00103 0.00028 0.00068
H7 -0.00039 -0.00012 -0.00111
H8 -0.00002 -0.00004 -0.00002
H9 -0.00185 -0.00357 0.00030
H10 0.00001 -0.00003 -0.00050
H11 -0.00148 0.00071 -0.00006
H12 -0.00195 0.00305 -0.00072
H13 0.00012 0.00008 -0.00004
H14 -0.00007 -0.00001 0.00016
H15 0.00001 0.00009 0.00003
H16 -0.00017 0.00069 -0.00062
H17 -0.00014 0.00011 0.00063
H18 -0.00002 0.00000 0.00050
H19 -0.00158 0.00357 -0.00008
H20 -0.00002 0.00007 0.00002
H21 0.09217 0.00001 -0.00041
H22 -0.00791 -0.00084 0.00140
H23 0.00007 -0.00010 0.00001
H24 -0.00022 0.00001 0.00008
H25 -0.00035 0.00010 0.00012
H26 0.00018 -0.00012 -0.00031
H27 -0.00014 -0.00004 0.00061
H28 -0.00001 -0.00003 0.00023
H29 -0.00740 -0.00012 -0.00051
H30 0.00034 0.00005 -0.00024
Cl1 0.00007 0.00008 0.00013
Cl2 0.00009 0.00023 -0.00021
Cl3 -0.00004 -0.00023 0.00016
Cl4 -0.00006 -0.00011 -0.00012
Cl5 -0.00024 -0.00004 0.00014
Cl6 0.00024 0.00006 -0.00010
Tb1 -0.03603 0.00017 -0.00492
Tb2 0.00016 -0.00014 -0.00016
Tb3 -0.00068 -0.00013 0.00017
Tb4 -0.00058 0.00043 -0.00100
Tb5 -0.01395 0.01460 0.00412
Tb6 0.00042 0.00038 -0.00009
Tb7 -0.00042 -0.00005 0.00016
Tb8 -0.00048 -0.00069 -0.00134
Tb9 -0.01472 -0.01375 0.00240
Tb10 -0.00012 0.00004 -0.00017
Tb11 0.00022 -0.00001 0.00009
Tb12 0.00154 0.00010 0.00107

H21 moved by -0.00750 0.01299 0.00000; energy -100519.014393
H1 -0.00187 0.00123 -0.00016
H2 0.00170 0.00332 0.00098
H3 0.00004 0.00000 -0.00006
H4 0.00009 -0.00004 0.00006
H5 -0.00019 -0.00011 0.00007
H6 -0.00025 0.00012 0.00022
H7 -0.00027 -0.00008 -0.00055
H8 -0.00001 -0.00002 -0.00002
H9 0.00201 0.00313 -0.00014
H10 0.00000 -0.00001 -0.00050
H11 -0.00011 0.00161 -0.00006
H12 -0.00443 0.00605 -0.00134
H13 0.00011 0.00007 -0.00008
H14 -0.00006 0.00010 0.00016
H15 0.00001 0.00014 0.00005
H16 -0.00031 0.00087 -0.00094
H17 -0.00021 0.00022 0.00124
H18 -0.00002 0.00000 0.00050
H19 -0.00373 0.00687 0.00038
H20 0.00002 0.00007 0.00002
H21 0.04746 -0.08231 -0.00045
H22 -0.00413 -0.00073 0.00061
H23 0.00008 -0.00009 0.00002
H24 -0.00010 0.00022 0.00008
H25 -0.00027 0.00018 0.00018
H26 0.00079 0.00069 0.00047
H27 -0.00005 0.00020 -0.00057
H28 -0.00001 -0.00004 0.00023
H29 -0.00359 -0.00034 -0.00052
H30 0.00019 -0.00023 -0.00024
Cl1 0.00008 0.00009 0.00013
Cl2 0.00007 0.00023 -0.00020
Cl3 -0.00005 -0.00023 0.00016
Cl4 -0.00005 -0.00014 -0.00008
Cl5 -0.00023 -0.00004 0.00015
Cl6 0.00021 0.00002 -0.00016
Tb1 -0.01816 0.00547 -0.00155
Tb2 0.00016 -0.00018 -0.00014
Tb3 -0.00069 -0.00024 0.00011
Tb4 -0.00112 -0.00057 0.00035
Tb5 -0.01920 0.03478 0.00642
Tb6 0.00039 0.00038 -0.00011
Tb7 -0.00008 0.00008 0.00020
Tb8 0.00034 -0.00080 -0.00185
Tb9 0.00445 0.01895 -0.00324
Tb10 -0.00010 0.00004 -0.00017
Tb11 0.00018 0.00031 0.00010
Tb12 0.00091 0.00072 0.00023

H21 moved by 0.00750 -0.01299 0.00000; energy -100519.014407
H1 0.00178 -0.00131 -0.00016
H2 -0.00187 -0.00324 -0.00065
H3 0.00005 -0.00003 -0.00004
H4 0.00003 0.00007 0.00006
H5 -0.00011 -0.00018 0.00012
H6 0.00020 0.00018 -0.00039
H7 0.00001 -0.00006 0.00065
H8 0.00001 -0.00005 -0.00002
H9 -0.00214 -0.00325 -0.00010
H10 0.00004 0.00000 -0.00050
H11 0.00003 -0.00161 -0.00006
H12 0.00450 -0.00640 0.00149
H13 0.00015 0.00007 -0.00003
H14 0.00011 -0.00003 0.00016
H15 0.00007 -0.00008 0.00017
H16 0.00048 -0.00100 0.00062
H17 0.00013 -0.00018 -0.00112
H18 -0.00002 0.00001 0.00050
H19 0.00400 -0.00652 -0.00051
H20 -0.00002 0.00000 0.00002
H21 -0.04615 0.07981 -0.00042
H22 0.00364 0.00059 -0.00059
H23 0.00008 -0.00008 -0.00004
H24 0.00015 -0.00020 0.00008
H25 -0.00033 0.00006 0.00001
H26 -0.00026 -0.00051 -0.00047
H27 -0.00011 -0.00004 0.00059
H28 -0.00004 -0.00004 0.00023
H29 0.00427 0.00008 0.00032
H30 -0.00015 0.00031 -0.00024
Cl1 0.00006 0.00009 0.00014
Cl2 0.00001 0.00024 -0.00012
Cl3 -0.00003 -0.00024 0.00015
Cl4 -0.00008 -0.00004 -0.00019
Cl5 -0.00022 -0.00003 0.00014
Cl6 0.00025 0.00006 -0.00013
Tb1 0.01927 -0.00572 0.00264
Tb2 0.00019 -0.00013 -0.00018
Tb3 -0.00008 -0.00047 0.00011
Tb4 0.00058 -0.00008 -0.00132
Tb5 0.01812 -0.03127 -0.00494
Tb6 0.00038 0.00034 -0.00011
Tb7 -0.00026 0.00021 0.00009
Tb8 -0.00085 0.00113 0.00085
Tb9 -0.00566 -0.01952 0.00391
Tb10 -0.00017 0.00008 -0.00014
Tb11 0.00008 -0.00043 0.00021
Tb12 -0.00008 -0.00058 -0.00080

H21 moved by -0.00097 -0.00168 0.01487; energy -100519.014937
H1 -0.00005 -0.00032 -0.00137
H2 -0.00247 -0.00490 -0.00190
H3 0.00004 0.00000 0.00007
H4 0.00006 0.00002 0.00050
H5 -0.00033 -0.00013 0.00056
H6 -0.00291 0.00044 -0.00027
H7 -0.00080 -0.00024 -0.00023
H8 0.00000 -0.00004 0.00010
H9 0.00268 0.00314 -0.00033
H10 0.00002 -0.00001 -0.00052
H11 -0.00023 -0.00013 -0.00034
H12 -0.00220 0.00321 -0.00170
H13 0.00015 0.00007 0.00007
H14 0.00002 0.00002 0.00063
H15 0.00011 -0.00012 0.00057
H16 0.00126 -0.00264 -0.00036
H17 0.00044 -0.00048 -0.00024
H18 -0.00002 0.00001 0.00070
H19 0.00232 -0.00510 -0.00041
H20 0.00000 0.00004 -0.00001
H21 0.00608 0.01055 -0.02040
H22 0.00377 0.00023 -0.00176
H23 0.00007 -0.00010 0.00011
H24 0.00001 -0.00001 0.00105
H25 -0.00021 0.00025 0.00055
H26 0.00182 0.00227 -0.00035
H27 0.00009 0.00071 -0.00004
H28 -0.00002 -0.00004 0.00042
H29 -0.00531 0.00067 -0.00037
H30 0.00004 0.00008 0.00173
Cl1 0.00007 0.00009 0.00052
Cl2 0.00025 0.00024 0.00018
Cl3 -0.00004 -0.00024 0.00055
Cl4 -0.00017 0.00009 0.00020
Cl5 -0.00023 -0.00004 0.00054
Cl6 0.00013 -0.00014 0.00020
Tb1 0.00307 0.00033 0.01010
Tb2 0.00009 -0.00016 -0.00105
Tb3 -0.00082 -0.00108 -0.00073
Tb4 0.00009 -0.00025 -0.00185
Tb5 -0.00281 0.00186 0.01027
Tb6 0.00044 0.00029 -0.00099
Tb7 -0.00064 0.00089 -0.00070
Tb8 -0.00056 -0.00005 -0.00164
Tb9 -0.00458 -0.00955 0.01104
Tb10 -0.00010 0.00014 -0.00104
Tb11 0.00100 -0.00011 -0.00069
Tb12 0.00039 0.00027 -0.00137

H21 moved by 0.00097 0.00168 -0.01487; energy -100519.014938
H1 0.00000 0.00025 0.00105
H2 0.00230 0.00501 0.00223
H3 0.00005 -0.00003 -0.00016
H4 0.00005 0.00001 -0.00039
H5 0.00003 -0.00016 -0.00039
H6 0.00297 -0.00014 0.00008
H7 0.00053 0.00010 0.00032
H8 0.00000 -0.00003 -0.00015
H9 -0.00273 -0.00316 0.00008
H10 0.00002 0.00000 -0.00047
H11 0.00012 0.00009 0.00022
H12 0.00220 -0.00349 0.00190
H13 0.00011 0.00007 -0.00018
H14 0.00003 0.00005 -0.00032
H15 -0.00003 0.00020 -0.00036
H16 -0.00114 0.00259 0.00003
H17 -0.00052 0.00051 0.00032
H18 -0.00002 0.00001 0.00030
H19 -0.00198 0.00531 0.00022
H20 0.00001 0.00004 0.00005
H21 -0.00601 -0.01038 0.02059
H22 -0.00427 -0.00038 0.00179
H23 0.00009 -0.00007 -0.00013
H24 0.00004 0.00004 -0.00089
H25 -0.00039 -0.00001 -0.00037
H26 -0.00133 -0.00216 0.00033
H27 -0.00025 -0.00052 0.00005
H28 -0.00002 -0.00004 0.00003
H29 0.00583 -0.00091 0.00016
H30 0.00000 0.00000 -0.00214
Cl1 0.00007 0.00009 -0.00026
Cl2 -0.00016 0.00023 -0.00050
Cl3 -0.00004 -0.00024 -0.00024
Cl4 0.00004 -0.00026 -0.00047
Cl5 -0.00023 -0.00004 -0.00025
Cl6 0.00032 0.00021 -0.00049
Tb1 -0.00275 -0.00064 -0.00920
Tb2 0.00026 -0.00015 0.00074
Tb3 0.00005 0.00035 0.00095
Tb4 -0.00063 -0.00041 0.00092
Tb5 0.00344 -0.00140 -0.00942
Tb6 0.00033 0.00042 0.00079
Tb7 0.00028 -0.00056 0.00101
Tb8 0.00004 0.00038 0.00065
Tb9 0.00376 0.00937 -0.01064
Tb10 -0.00016 -0.00002 0.00075
Tb11 -0.00072 0.00000 0.00100
Tb12 0.00043 -0.00013 0.00083

H22 moved by 0.01500 0.00000 0.00000; energy -100519.014718
H1 0.00148 -0.00314 -0.00241
H2 0.00035 -0.00134 0.00012
H3 0.00007 -0.00018 -0.00004
H4 0.00026 0.00005 0.00029
H5 0.00017 -0.00023 0.00067
H6 0.00534 -0.00017 0.00186
H7 -0.00006 -0.00001 -0.00089
H8 0.00004 -0.00003 -0.00006
H9 -0.00022 -0.00175 -0.00035
H10 0.00001 -0.00009 -0.00057
H11 0.00121 0.00318 -0.00199
H12 0.00143 0.00181 0.00062
H13 0.00024 0.00029 -0.00002
H14 0.00010 -0.00034 0.00007
H15 -0.00009 0.00038 -0.00013
H16 0.00102 0.00282 -0.00248
H17 -0.00009 0.00040 0.00037
H18 0.00000 -0.00001 0.00060
H19 0.00056 0.00116 -0.00021
H20 -0.00006 0.00002 -0.00013
H21 0.00764 -0.00010 0.00448
H22 -0.05069 0.00889 0.00971
H23 0.00036 -0.00020 -0.00067
H24 0.00012 0.00067 0.00175
H25 -0.00044 -0.00024 -0.00017
H26 0.00293 -0.00390 -0.00246
H27 -0.00008 -0.00034 0.00055
H28 0.00001 -0.00002 0.00028
H29 0.00015 -0.00006 0.00155
H30 0.00015 0.00006 -0.00021
Cl1 0.00009 0.00005 0.00008
Cl2 -0.00002 0.00023 -0.00032
Cl3 0.00000 -0.00020 0.00012
Cl4 -0.00003 -0.00005 -0.00011
Cl5 -0.00029 -0.00003 0.00003
Cl6 0.00023 0.00000 -0.00012
Tb1 0.01524 -0.00143 -0.00868
Tb2 0.00006 -0.00022 -0.00051
Tb3 -0.00052 0.00008 0.00046
Tb4 0.00005 0.00196 -0.00027
Tb5 0.00097 -0.00831 -0.00221
Tb6 0.00035 0.00006 0.00013
Tb7 -0.00058 -0.00023 0.00037
Tb8 -0.00136 -0.00264 -0.00036
Tb9 0.00754 0.00136 0.00311
Tb10 -0.00022 0.00037 0.00011
Tb11 0.00084 -0.00003 -0.00006
Tb12 0.00572 0.00144 -0.00190

H22 moved by -0.01500 0.00000 0.00000; energy -100519.014720
H1 -0.00148 0.00303 0.00202
H2 -0.00051 0.00145 0.00018
H3 0.00002 0.00015 -0.00006
H4 -0.00016 -0.00002 -0.00016
H5 -0.00046 -0.00006 -0.00048
H6 -0.00539 0.00048 -0.00206
H7 -0.00018 -0.00014 0.00101
H8 -0.00005 -0.00004 0.00002
H9 0.00013 0.00171 0.00014
H10 0.00003 0.00008 -0.00043
H11 -0.00130 -0.00318 0.00180
H12 -0.00142 -0.00212 -0.00046
H13 0.00002 -0.00014 -0.00010
H14 -0.00005 0.00040 0.00025
H15 0.00017 -0.00031 0.00034
H16 -0.00089 -0.00293 0.00215
H17 -0.00001 -0.00037 -0.00028
H18 -0.00004 0.00002 0.00040
H19 -0.00027 -0.00090 0.00003
H20 0.00006 0.00005 0.00018
H21 -0.00760 0.00007 -0.00460
H22 0.05143 -0.00894 -0.01097
H23 -0.00019 0.00003 0.00071
H24 -0.00006 -0.00064 -0.00158
H25 -0.00016 0.00050 0.00036
H26 -0.00245 0.00404 0.00245
H27 -0.00009 0.00052 -0.00053
H28 -0.00005 -0.00006 0.00017
H29 0.00045 -0.00020 -0.00188
H30 -0.00011 0.00002 -0.00023
Cl1 0.00004 0.00013 0.00019
Cl2 0.00010 0.00024 0.00001
Cl3 -0.00008 -0.00027 0.00020
Cl4 -0.00010 -0.00012 -0.00015
Cl5 -0.00017 -0.00004 0.00028
Cl6 0.00022 0.00008 -0.00017
Tb1 -0.01639 0.00124 0.01071
Tb2 0.00026 -0.00009 0.00018
Tb3 -0.00024 -0.00080 -0.00027
Tb4 -0.00058 -0.00260 -0.00066
Tb5 -0.00030 0.00904 0.00325
Tb6 0.00043 0.00067 -0.00035
Tb7 0.00024 0.00055 -0.00007
Tb8 0.00085 0.00296 -0.00062
Tb9 -0.00809 -0.00180 -0.00230
Tb10 -0.00003 -0.00027 -0.00042
Tb11 -0.00058 -0.00010 0.00037
Tb12 -0.00497 -0.00130 0.00144

H22 moved by -0.00750 0.01299 0.00000; energy -100519.014764
H1 -0.00433 0.00729 0.00609
H2 0.00140 0.00198 0.00049
H3 0.00033 0.00010 -0.00005
H4 0.00003 -0.00005 -0.00014
H5 -0.00038 -0.00055 -0.00015
H6 -0.00353 -0.00080 -0.00135
H7 -0.00017 -0.00042 0.00051
H8 -0.00001 -0.00006 -0.00002
H9 0.00037 0.00056 -0.00017
H10 0.00000 0.00012 -0.00029
H11 0.00212 0.00269 -0.00286
H12 -0.00190 -0.00076 -0.00030
H13 -0.00018 -0.00005 -0.00008
H14 -0.00006 0.00069 0.00031
H15 0.00055 0.00026 -0.00024
H16 0.00265 0.00121 -0.00172
H17 0.00033 0.00011 0.00023
H18 -0.00006 0.00005 0.00032
H19 -0.00109 -0.00090 -0.00026
H20 -0.00001 -0.00003 -0.00008
H21 -0.00320 -0.00025 -0.00210
H22 0.03282 -0.03303 -0.00070
H23 -0.00013 0.00031 -0.00041
H24 0.00016 0.00039 0.00128
H25 -0.00069 0.00070 0.00078
H26 -0.00451 0.00478 0.00333
H27 -0.00037 0.00044 -0.00093
H28 -0.00002 -0.00001 0.00040
H29 0.00040 -0.00016 0.00034
H30 -0.00004 0.00004 -0.00019
Cl1 0.00008 0.00014 0.00013
Cl2 0.00005 0.00020 -0.00013
Cl3 -0.00008 -0.00023 0.00014
Cl4 -0.00005 -0.00007 -0.00012
Cl5 -0.00020 -0.00010 0.00010
Cl6 0.00021 0.00003 -0.00030
Tb1 -0.00836 0.00982 0.00582
Tb2 0.00040 0.00010 0.00011
Tb3 -0.00046 -0.00088 0.00023
Tb4 -0.00243 -0.00233 -0.00050
Tb5 -0.00805 -0.00281 -0.00187
Tb6 0.00005 0.00011 0.00020
Tb7 0.00022 0.00026 0.00041
Tb8 0.00188 0.00180 -0.00074
Tb9 -0.00253 0.00377 -0.00423
Tb10 0.00004 -0.00010 -0.00056
Tb11 -0.00024 0.00055 0.00022
Tb12 -0.00102 0.00505 -0.00096

H22 moved by 0.00750 -0.01299 0.00000; energy -100519.014757
H1 0.00424 -0.00730 -0.00636
H2 -0.00157 -0.00189 -0.00020
H3 -0.00024 -0.00013 -0.00004
H4 0.00008 0.00008 0.00027
H5 0.00009 0.00026 0.00033
H6 0.00354 0.00107 0.00117
H7 -0.00007 0.00027 -0.00040
H8 0.00001 -0.00002 -0.00003
H9 -0.00047 -0.00066 -0.00005
H10 0.00004 -0.00013 -0.00069
H11 -0.00223 -0.00270 0.00269
H12 0.00193 0.00045 0.00046
H13 0.00043 0.00019 -0.00004
H14 0.00011 -0.00062 -0.00002
H15 -0.00046 -0.00019 0.00045
H16 -0.00250 -0.00136 0.00140
H17 -0.00042 -0.00008 -0.00013
H18 0.00002 -0.00004 0.00068
H19 0.00142 0.00120 0.00010
H20 0.00001 0.00010 0.00013
H21 0.00311 0.00023 0.00189
H22 -0.03367 0.03378 -0.00040
H23 0.00029 -0.00047 0.00045
H24 -0.00011 -0.00036 -0.00111
H25 0.00008 -0.00045 -0.00059
H26 0.00506 -0.00466 -0.00337
H27 0.00019 -0.00026 0.00097
H28 -0.00002 -0.00006 0.00006
H29 0.00020 -0.00009 -0.00066
H30 0.00008 0.00004 -0.00026
Cl1 0.00005 0.00003 0.00015
Cl2 0.00003 0.00027 -0.00018
Cl3 0.00000 -0.00024 0.00018
Cl4 -0.00008 -0.00011 -0.00015
Cl5 -0.00026 0.00003 0.00020
Cl6 0.00024 0.00004 0.00002
Tb1 0.00844 -0.01012 -0.00451
Tb2 -0.00007 -0.00041 -0.00044
Tb3 -0.00030 0.00017 -0.00003
Tb4 0.00192 0.00169 -0.00044
Tb5 0.00861 0.00362 0.00292
Tb6 0.00072 0.00062 -0.00043
Tb7 -0.00057 0.00005 -0.00012
Tb8 -0.00241 -0.00149 -0.00026
Tb9 0.00248 -0.00496 0.00556
Tb10 -0.00029 0.00020 0.00024
Tb11 0.00050 -0.00068 0.00009
Tb12 0.00182 -0.00492 0.00052

H22 moved by -0.00097 -0.00168 0.01487; energy -100519.014528
H1 0.00081 -0.00180 -0.00231
H2 -0.00070 -0.00042 -0.00215
H3 0.00005 -0.00007 -0.00016
H4 -0.00106 0.00001 0.00010
H5 0.00075 -0.00025 0.00037
H6 0.00361 -0.00012 -0.00092
H7 -0.00071 0.00003 0.00037
H8 -0.00005 -0.00004 0.00017
H9 -0.00012 0.00033 -0.00034
H10 0.00002 -0.00002 -0.00012
H11 -0.00069 -0.00101 0.00095
H12 -0.00025 -0.00054 -0.00220
H13 0.00008 0.00007 -0.00017
H14 0.00045 -0.00075 -0.00052
H15 -0.00026 -0.00049 0.00017
H16 -0.00163 -0.00213 -0.00040
H17 0.00016 0.00037 0.00007
H18 0.00001 -0.00005 0.00061
H19 0.00043 0.00010 -0.00034
H20 -0.00002 -0.00001 0.00024
H21 -0.00204 -0.00009 -0.00230
H22 0.01235 0.00888 -0.07503
H23 0.00015 0.00018 0.00642
H24 0.00030 0.00059 -0.00051
H25 -0.00076 0.00072 0.00023
H26 -0.00192 0.00243 -0.00041
H27 0.00031 -0.00038 0.00036
H28 0.00005 0.00007 0.00047
H29 0.00068 0.00067 0.00961
H30 -0.00001 0.00002 0.00017
Cl1 0.00007 0.00011 0.00100
Cl2 -0.00019 0.00023 0.00083
Cl3 -0.00004 -0.00024 0.00102
Cl4 0.00007 0.00015 0.00087
Cl5 -0.00020 -0.00004 0.00165
Cl6 0.00034 -0.00018 0.00086
Tb1 -0.00735 -0.00066 0.02026
Tb2 -0.00144 -0.00007 -0.00201
Tb3 -0.00021 -0.00042 -0.00156
Tb4 -0.00005 0.00035 0.00268
Tb5 -0.00086 -0.00192 0.00929
Tb6 0.00110 0.00173 -0.00186
Tb7 -0.00030 0.00033 -0.00150
Tb8 0.00027 0.00007 0.00263
Tb9 0.00032 -0.00236 0.01518
Tb10 0.00074 -0.00142 -0.00200
Tb11 0.00022 0.00007 -0.00243
Tb12 -0.00249 -0.00203 0.02269

H22 moved by 0.00097 0.00168 -0.01487; energy -100519.014518
H1 -0.00083 0.00167 0.00196
H2 0.00054 0.00053 0.00249
H3 0.00003 0.00004 0.00008
H4 0.00121 0.00003 0.00004
H5 -0.00107 -0.00004 -0.00018
H6 -0.00360 0.00042 0.00077
H7 0.00045 -0.00017 -0.00027
H8 0.00005 -0.00003 -0.00022
H9 0.00004 -0.00040 0.00012
H10 0.00002 0.00001 -0.00088
H11 0.00056 0.00097 -0.00108
H12 0.00026 0.00024 0.00240
H13 0.00018 0.00008 0.00007
H14 -0.00042 0.00083 0.00086
H15 0.00035 0.00057 0.00006
H16 0.00178 0.00200 0.00012
H17 -0.00025 -0.00034 0.00001
H18 -0.00005 0.00006 0.00039
H19 -0.00012 0.00019 0.00015
H20 0.00002 0.00008 -0.00020
H21 0.00192 0.00007 0.00212
H22 -0.01278 -0.00897 0.07691
H23 0.00001 -0.00036 -0.00656
H24 -0.00026 -0.00057 0.00071
H25 0.00016 -0.00049 -0.00003
H26 0.00240 -0.00224 0.00045
H27 -0.00047 0.00056 -0.00035
H28 -0.00009 -0.00015 -0.00001
H29 -0.00007 -0.00091 -0.00970
H30 0.00005 0.00006 -0.00062
Cl1 0.00007 0.00006 -0.00074
Cl2 0.00027 0.00025 -0.00115
Cl3 -0.00004 -0.00023 -0.00071
Cl4 -0.00020 -0.00032 -0.00114
Cl5 -0.00026 -0.00003 -0.00138
Cl6 0.00012 0.00025 -0.00115
Tb1 0.00733 0.00038 -0.01908
Tb2 0.00181 -0.00024 0.00170
Tb3 -0.00055 -0.00031 0.00180
Tb4 -0.00048 -0.00100 -0.00370
Tb5 0.00147 0.00268 -0.00830
Tb6 -0.00034 -0.00103 0.00165
Tb7 -0.00005 -0.00002 0.00184
Tb8 -0.00078 0.00026 -0.00371
Tb9 -0.00090 0.00189 -0.01448
Tb10 -0.00102 0.00157 0.00170
Tb11 0.00005 -0.00019 0.00281
Tb12 0.00350 0.00232 -0.02555

H23 moved by 0.01500 0.00000 0.00000; energy -100519.014809
H1 -0.00004 -0.00003 -0.00019
H2 -0.00003 -0.00012 0.00021
H3 0.00195 -0.00174 0.00007
H4 0.00112 0.00001 0.00119
H5 0.00589 -0.00022 -0.00373
H6 0.00057 0.00012 -0.00057
H7 -0.00009 -0.00006 -0.00003
H8 0.01143 -0.00005 -0.00668
H9 -0.00007 -0.00008 -0.00013
H10 0.00002 -0.00001 -0.00049
H11 -0.00007 0.00000 -0.00004
H12 0.00012 0.00006 0.00012
H13 0.00208 0.00182 0.00006
H14 0.00010 -0.00002 0.00026
H15 0.00014 0.00253 0.00102
H16 -0.00019 0.00007 0.00019
H17 -0.00006 0.00004 0.00011
H18 0.00318 -0.00523 0.00395
H19 0.00015 0.00021 -0.00010
H20 0.00000 0.00004 0.00003
H21 -0.00001 0.00000 -0.00009
H22 0.00002 -0.00016 0.00006
H23 -0.03905 0.00017 0.00578
H24 0.00008 0.00009 0.00026
H25 -0.00020 -0.00244 0.00105
H26 0.00026 -0.00024 0.00035
H27 -0.00008 0.00005 0.00007
H28 0.00325 0.00529 0.00381
H29 0.00031 -0.00013 -0.00010
H30 0.00003 0.00004 -0.00024
Cl1 0.00082 -0.00016 -0.00016
Cl2 0.00004 0.00023 -0.00015
Cl3 0.00079 0.00001 -0.00012
Cl4 -0.00006 -0.00008 -0.00011
Cl5 -0.00094 -0.00002 0.00159
Cl6 0.00022 0.00004 -0.00015
Tb1 0.00010 -0.00023 0.00101
Tb2 -0.01049 -0.00010 -0.00279
Tb3 -0.00039 -0.00030 0.00010
Tb4 -0.00066 0.00197 -0.00012
Tb5 0.00031 0.00020 0.00026
Tb6 0.00757 -0.00231 -0.00190
Tb7 -0.00020 0.00010 0.00015
Tb8 -0.00092 -0.00215 0.00002
Tb9 -0.00048 0.00012 -0.00001
Tb10 0.00729 0.00245 -0.00197
Tb11 0.00017 -0.00006 0.00014
Tb12 0.00601 0.00031 -0.00197

H23 moved by -0.01500 0.00000 0.00000; energy -100519.014804
H1 -0.00001 -0.00004 -0.00014
H2 -0.00013 0.00024 0.00012
H3 -0.00188 0.00173 -0.00015
H4 -0.00100 0.00002 -0.00102
H5 -0.00628 -0.00007 0.00396
H6 -0.00059 0.00018 0.00039
H7 -0.00017 -0.00008 0.00014
H8 -0.01140 -0.00002 0.00659
H9 -0.00002 0.00001 -0.00009
H10 0.00002 0.00000 -0.00051
H11 -0.00005 -0.00003 -0.00009
H12 -0.00010 -0.00037 0.00006
H13 -0.00184 -0.00170 -0.00016
H14 -0.00005 0.00008 0.00006
H15 -0.00008 -0.00248 -0.00081
H16 0.00035 -0.00019 -0.00051
H17 -0.00003 -0.00001 -0.00002
H18 -0.00320 0.00523 -0.00293
H19 0.00015 0.00008 -0.00008
H20 0.00000 0.00003 0.00002
H21 -0.00003 -0.00002 -0.00007
H22 -0.00053 0.00001 -0.00011
H23 0.03975 -0.00034 -0.00507
H24 -0.00003 -0.00005 -0.00010
H25 -0.00043 0.00272 -0.00086
H26 0.00025 0.00040 -0.00036
H27 -0.00009 0.00012 -0.00005
H28 -0.00328 -0.00535 -0.00334
H29 0.00029 -0.00012 -0.00009
H30 0.00001 0.00004 -0.00021
Cl1 -0.00070 0.00037 0.00042
Cl2 0.00003 0.00025 -0.00017
Cl3 -0.00088 -0.00051 0.00043
Cl4 -0.00007 -0.00010 -0.00016
Cl5 0.00051 -0.00005 -0.00117
Cl6 0.00023 0.00003 -0.00014
Tb1 0.00041 -0.00010 0.00001
Tb2 0.01012 -0.00021 0.00208
Tb3 -0.00038 -0.00042 0.00013
Tb4 0.00013 -0.00265 -0.00084
Tb5 0.00023 0.00045 0.00071
Tb6 -0.00666 0.00328 0.00151
Tb7 -0.00014 0.00021 0.00018
Tb8 0.00041 0.00251 -0.00104
Tb9 -0.00033 -0.00027 0.00058
Tb10 -0.00741 -0.00259 0.00147
Tb11 0.00010 -0.00006 0.00018
Tb12 -0.00519 -0.00018 0.00127

H23 moved by -0.00750 0.01299 0.00000; energy -100519.014755
H1 -0.00002 -0.00002 -0.00012
H2 0.00018 0.00019 0.00019
H3 0.00086 0.00239 0.00011
H4 -0.00046 -0.00001 -0.00043
H5 -0.00318 -0.00159 0.00201
H6 -0.00034 -0.00009 0.00015
H7 -0.00018 -0.00012 0.00010
H8 -0.00570 0.00011 0.00326
H9 0.00005 -0.00001 -0.00010
H10 0.00001 0.00000 -0.00054
H11 -0.00004 -0.00001 -0.00007
H12 -0.00030 -0.00030 0.00014
H13 -0.00260 0.00070 -0.00029
H14 -0.00012 0.00020 -0.00048
H15 0.00252 0.00279 0.00171
H16 0.00040 -0.00014 0.00008
H17 0.00002 0.00002 0.00009
H18 -0.00578 0.00998 -0.00605
H19 0.00010 0.00006 -0.00009
H20 0.00000 0.00004 0.00002
H21 -0.00002 -0.00001 -0.00009
H22 -0.00049 0.00031 0.00020
H23 0.01972 -0.04166 -0.00265
H24 0.00011 0.00017 0.00056
H25 -0.00300 0.00562 -0.00248
H26 -0.00011 0.00038 -0.00060
H27 -0.00011 0.00015 -0.00009
H28 0.00250 0.00472 0.00340
H29 0.00027 -0.00008 -0.00008
H30 0.00002 0.00004 -0.00020
Cl1 0.00089 0.00123 0.00035
Cl2 0.00004 0.00024 -0.00018
Cl3 -0.00165 0.00061 0.00025
Cl4 -0.00008 -0.00009 -0.00012
Cl5 0.00014 -0.00106 -0.00053
Cl6 0.00023 0.00004 -0.00015
Tb1 0.00044 0.00000 0.00022
Tb2 0.00528 0.00665 0.00103
Tb3 -0.00044 -0.00042 0.00012
Tb4 -0.00284 -0.00170 -0.00049
Tb5 0.00004 0.00019 0.00026
Tb6 -0.00614 0.00467 -0.00094
Tb7 -0.00011 0.00021 0.00018
Tb8 0.00281 0.00138 -0.00102
Tb9 -0.00025 -0.00034 0.00077
Tb10 -0.00069 0.00162 0.00201
Tb11 0.00013 -0.00004 0.00017
Tb12 -0.00209 0.00298 0.00040

H23 moved by 0.00750 -0.01299 0.00000; energy -100519.014754
H1 -0.00003 -0.00005 -0.00020
H2 -0.00034 -0.00007 0.00013
H3 -0.00078 -0.00243 -0.00018
H4 0.00057 0.00004 0.00057
H5 0.00291 0.00128 -0.00184
H6 0.00033 0.00039 -0.00033
H7 -0.00008 -0.00003 0.00001
H8 0.00564 -0.00018 -0.00325
H9 -0.00013 -0.00006 -0.00013
H10 0.00003 -0.00002 -0.00046
H11 -0.00007 -0.00002 -0.00006
H12 0.00032 0.00000 0.00004
H13 0.00288 -0.00056 0.00020
H14 0.00017 -0.00015 0.00081
H15 -0.00243 -0.00275 -0.00150
H16 -0.00024 0.00002 -0.00040
H17 -0.00011 0.00002 0.00000
H18 0.00568 -0.00987 0.00699
H19 0.00020 0.00023 -0.00009
H20 0.00000 0.00004 0.00002
H21 -0.00003 -0.00001 -0.00007
H22 -0.00002 -0.00045 -0.00025
H23 -0.02011 0.04229 0.00367
H24 -0.00005 -0.00013 -0.00039
H25 0.00243 -0.00543 0.00270
H26 0.00063 -0.00022 0.00060
H27 -0.00005 0.00002 0.00011
H28 -0.00252 -0.00474 -0.00290
H29 0.00033 -0.00017 -0.00012
H30 0.00003 0.00004 -0.00025
Cl1 -0.00080 -0.00109 -0.00010
Cl2 0.00004 0.00023 -0.00014
Cl3 0.00162 -0.00106 0.00006
Cl4 -0.00006 -0.00008 -0.00015
Cl5 -0.00060 0.00101 0.00096
Cl6 0.00022 0.00003 -0.00015
Tb1 0.00007 -0.00033 0.00080
Tb2 -0.00517 -0.00691 -0.00149
Tb3 -0.00032 -0.00030 0.00010
Tb4 0.00232 0.00107 -0.00048
Tb5 0.00050 0.00046 0.00071
Tb6 0.00705 -0.00362 0.00050
Tb7 -0.00023 0.00010 0.00015
Tb8 -0.00335 -0.00105 -0.00001
Tb9 -0.00056 0.00020 -0.00021
Tb10 0.00108 -0.00273 -0.00302
Tb11 0.00013 -0.00008 0.00015
Tb12 0.00292 -0.00288 -0.00109

H23 moved by -0.00097 -0.00168 0.01487; energy -100519.014521
H1 0.00002 -0.00004 -0.00002
H2 -0.00014 0.00003 0.00003
H3 -0.00055 -0.00008 -0.00279
H4 0.00080 0.00003 -0.00061
H5 -0.00375 0.00012 0.00004
H6 -0.00055 0.00027 0.00003
H7 -0.00023 -0.00006 0.00095
H8 -0.00130 -0.00005 -0.00016
H9 -0.00009 0.00003 0.00054
H10 0.00002 -0.00001 -0.00012
H11 -0.00009 -0.00008 0.00029
H12 0.00003 -0.00015 -0.00004
H13 -0.00002 -0.00026 -0.00274
H14 -0.00053 0.00097 -0.00001
H15 0.00120 0.00255 -0.00078
H16 0.00053 0.00077 0.00001
H17 0.00000 0.00008 0.00092
H18 0.00014 -0.00045 -0.00087
H19 0.00023 0.00015 0.00056
H20 0.00000 0.00003 0.00036
H21 -0.00005 0.00001 0.00004
H22 -0.00096 -0.00102 0.00636
H23 0.00795 0.00469 -0.07736
H24 -0.00059 -0.00104 -0.00021
H25 0.00177 -0.00376 -0.00018
H26 0.00085 -0.00070 0.00033
H27 -0.00002 0.00000 0.00093
H28 -0.00092 -0.00145 -0.00234
H29 0.00034 -0.00010 0.00121
H30 0.00001 0.00004 0.00014
Cl1 -0.00021 0.00010 0.00015
Cl2 0.00004 0.00018 0.00098
Cl3 -0.00002 -0.00049 0.00019
Cl4 -0.00002 0.00000 0.00101
Cl5 0.00014 0.00010 0.01327
Cl6 0.00019 0.00001 0.00099
Tb1 0.00181 -0.00036 -0.00105
Tb2 -0.00372 -0.00101 0.00962
Tb3 -0.00036 -0.00034 -0.00218
Tb4 0.00032 -0.00012 0.00284
Tb5 -0.00030 -0.00072 -0.00111
Tb6 0.00072 0.00084 0.01372
Tb7 -0.00019 0.00016 -0.00214
Tb8 -0.00034 0.00009 0.00291
Tb9 -0.00137 0.00127 -0.00143
Tb10 -0.00069 -0.00093 0.01365
Tb11 0.00014 -0.00006 -0.00238
Tb12 -0.00024 0.00076 0.02646

H23 moved by 0.00097 0.00168 -0.01487; energy -100519.014530
H1 -0.00006 -0.00003 -0.00031
H2 -0.00002 0.00009 0.00028
H3 0.00065 0.00006 0.00267
H4 -0.00068 0.00000 0.00071
H5 0.00347 -0.00040 0.00010
H6 0.00052 0.00003 -0.00022
H7 -0.00003 -0.00008 -0.00083
H8 0.00127 -0.00002 0.00015
H9 0.00000 -0.00010 -0.00076
H10 0.00002 0.00000 -0.00087
H11 -0.00002 0.00005 -0.00042
H12 -0.00001 -0.00015 0.00021
H13 0.00028 0.00040 0.00261
H14 0.00056 -0.00088 0.00032
H15 -0.00114 -0.00254 0.00095
H16 -0.00036 -0.00087 -0.00035
H17 -0.00008 -0.00005 -0.00082
H18 -0.00015 0.00042 0.00189
H19 0.00008 0.00014 -0.00074
H20 0.00000 0.00005 -0.00031
H21 0.00000 -0.00004 -0.00021
H22 0.00043 0.00084 -0.00625
H23 -0.00789 -0.00513 0.07550
H24 0.00063 0.00104 0.00036
H25 -0.00237 0.00403 0.00034
H26 -0.00032 0.00085 -0.00034
H27 -0.00015 0.00017 -0.00090
H28 0.00092 0.00145 0.00283
H29 0.00026 -0.00014 -0.00139
H30 0.00003 0.00004 -0.00059
Cl1 0.00035 0.00008 0.00013
Cl2 0.00004 0.00029 -0.00129
Cl3 -0.00006 0.00002 0.00014
Cl4 -0.00011 -0.00017 -0.00127
Cl5 -0.00061 -0.00018 -0.01337
Cl6 0.00027 0.00006 -0.00128
Tb1 -0.00126 0.00003 0.00206
Tb2 0.00390 0.00070 -0.00996
Tb3 -0.00041 -0.00038 0.00239
Tb4 -0.00085 -0.00052 -0.00374
Tb5 0.00082 0.00134 0.00207
Tb6 0.00025 0.00028 -0.01413
Tb7 -0.00016 0.00015 0.00244
Tb8 -0.00019 0.00023 -0.00386
Tb9 0.00054 -0.00139 0.00198
Tb10 0.00050 0.00085 -0.01398
Tb11 0.00012 -0.00007 0.00266
Tb12 0.00101 -0.00055 -0.02464

H25 moved by 0.01500 0.00000 0.00000; energy -100519.014817
H1 -0.00003 -0.00006 0.00009
H2 -0.00031 0.00046 -0.00045
H3 0.00035 0.00342 0.00163
H4 0.00209 0.00397 0.00268
H5 0.00087 0.00190 0.00038
H6 -0.00084 0.00149 -0.00025
H7 -0.00011 0.00000 0.00002
H8 0.00016 0.00022 0.00046
H9 -0.00013 0.00001 -0.00018
H10 0.00002 -0.00001 -0.00045
H11 -0.00008 -0.00001 -0.00009
H12 0.00068 -0.00003 0.00062
H13 0.00603 0.00090 -0.00364
H14 0.00186 -0.00355 0.00373
H15 0.00062 -0.00175 -0.00002
H16 -0.00019 -0.00069 -0.00029
H17 -0.00009 -0.00002 0.00002
H18 0.00029 -0.00028 0.00011
H19 0.00023 0.00019 0.00000
H20 0.00001 0.00004 0.00002
H21 0.00002 0.00005 0.00002
H22 -0.00039 -0.00061 -0.00053
H23 0.00021 -0.00317 0.00174
H24 0.00776 -0.00006 -0.00501
H25 -0.03777 -0.00625 0.00282
H26 0.00010 0.00009 0.00031
H27 -0.00007 0.00006 0.00005
H28 0.00066 -0.00017 0.00108
H29 0.00032 -0.00023 -0.00018
H30 0.00001 0.00004 -0.00023
Cl1 -0.00020 -0.00023 0.00053
Cl2 0.00003 0.00023 -0.00016
Cl3 -0.00055 -0.00012 -0.00040
Cl4 -0.00005 -0.00009 -0.00014
Cl5 -0.00042 0.00029 0.00050
Cl6 0.00022 0.00005 -0.00014
Tb1 0.00010 -0.00046 0.00072
Tb2 -0.00018 -0.00286 0.00005
Tb3 -0.00034 -0.00034 0.00013
Tb4 0.01013 -0.00046 -0.00360
Tb5 0.00003 0.00062 0.00071
Tb6 -0.00012 0.00303 -0.00011
Tb7 -0.00022 0.00012 0.00012
Tb8 -0.00574 0.00022 -0.00095
Tb9 0.00007 -0.00008 0.00016
Tb10 0.00961 -0.00101 -0.00153
Tb11 0.00013 -0.00004 0.00017
Tb12 0.00525 0.00518 -0.00051

H25 moved by -0.01500 0.00000 0.00000; energy -100519.014830
H1 -0.00002 0.00000 -0.00041
H2 0.00016 -0.00034 0.00077
H3 -0.00022 -0.00343 -0.00172
H4 -0.00199 -0.00395 -0.00258
H5 -0.00116 -0.00217 -0.00021
H6 0.00084 -0.00119 0.00008
H7 -0.00015 -0.00014 0.00010
H8 -0.00017 -0.00031 -0.00051
H9 0.00005 -0.00009 -0.00003
H10 0.00002 0.00000 -0.00055
H11 -0.00003 -0.00002 -0.00004
H12 -0.00068 -0.00028 -0.00043
H13 -0.00571 -0.00074 0.00349
H14 -0.00181 0.00362 -0.00343
H15 -0.00052 0.00180 0.00022
H16 0.00038 0.00057 -0.00003
H17 0.00000 0.00005 0.00008
H18 -0.00033 0.00029 0.00087
H19 0.00007 0.00010 -0.00018
H20 -0.00001 0.00004 0.00003
H21 -0.00007 -0.00008 -0.00018
H22 -0.00012 0.00045 0.00054
H23 -0.00002 0.00297 -0.00176
H24 -0.00770 0.00008 0.00522
H25 0.03645 0.00656 -0.00343
H26 0.00041 0.00005 -0.00043
H27 -0.00009 0.00011 -0.00003
H28 -0.00070 0.00009 -0.00069
H29 0.00029 -0.00002 0.00000
H30 0.00003 0.00003 -0.00022
Cl1 0.00034 0.00042 -0.00026
Cl2 0.00005 0.00025 -0.00015
Cl3 0.00046 -0.00035 0.00071
Cl4 -0.00008 -0.00009 -0.00012
Cl5 -0.00002 -0.00038 -0.00021
Cl6 0.00024 0.00003 -0.00015
Tb1 0.00042 0.00013 0.00027
Tb2 0.00053 0.00253 -0.00035
Tb3 -0.00043 -0.00038 0.00008
Tb4 -0.01083 -0.00042 0.00285
Tb5 0.00049 0.00003 0.00023
Tb6 0.00087 -0.00228 -0.00010
Tb7 -0.00012 0.00019 0.00019
Tb8 0.00608 0.00017 0.00044
Tb9 -0.00088 -0.00006 0.00040
Tb10 -0.00989 0.00113 0.00143
Tb11 0.00013 -0.00008 0.00012
Tb12 -0.00457 -0.00489 0.00009

H25 moved by -0.00750 0.01299 0.00000; energy -100519.014816
H1 0.00000 -0.00003 -0.00048
H2 0.00039 -0.00011 -0.00016
H3 0.00281 0.00186 0.00152
H4 0.00228 0.00357 0.00283
H5 -0.00208 -0.00059 -0.00004
H6 -0.00027 -0.00019 -0.00014
H7 -0.00020 -0.00014 0.00002
H8 0.00012 0.00022 0.00042
H9 0.00010 -0.00002 -0.00017
H10 0.00001 0.00000 -0.00058
H11 -0.00005 -0.00002 -0.00006
H12 -0.00037 -0.00052 -0.00017
H13 -0.00249 -0.00130 0.00146
H14 -0.00391 0.00685 -0.00546
H15 0.00139 0.00189 0.00042
H16 0.00162 0.00033 -0.00020
H17 0.00005 0.00003 0.00001
H18 -0.00049 0.00061 0.00130
H19 0.00010 0.00001 -0.00016
H20 0.00000 0.00003 0.00001
H21 -0.00003 0.00002 -0.00001
H22 -0.00051 0.00057 0.00083
H23 -0.00222 0.00572 -0.00398
H24 -0.00384 -0.00016 0.00330
H25 0.01293 -0.03699 0.00232
H26 0.00039 0.00006 0.00045
H27 -0.00009 0.00014 0.00001
H28 -0.00035 0.00010 -0.00013
H29 0.00021 0.00001 0.00002
H30 0.00003 0.00003 -0.00020
Cl1 -0.00006 -0.00027 0.00049
Cl2 0.00004 0.00025 -0.00019
Cl3 0.00032 -0.00023 0.00046
Cl4 -0.00007 -0.00009 -0.00016
Cl5 0.00014 -0.00044 -0.00048
Cl6 0.00024 0.00002 -0.00017
Tb1 0.00064 -0.00016 0.00062
Tb2 0.00272 0.00074 -0.00009
Tb3 -0.00044 -0.00037 0.00021
Tb4 -0.00575 0.00837 -0.00389
Tb5 0.00006 0.00001 0.00051
Tb6 -0.00182 -0.00141 0.00014
Tb7 -0.00016 0.00023 0.00026
Tb8 0.00263 0.00651 -0.00035
Tb9 -0.00060 0.00034 0.00013
Tb10 -0.00588 0.00803 -0.00105
Tb11 0.00019 -0.00011 0.00019
Tb12 0.00229 -0.00341 0.00035

H25 moved by 0.00750 -0.01299 0.00000; energy -100519.014812
H1 -0.00005 -0.00003 0.00017
H2 -0.00055 0.00023 0.00047
H3 -0.00272 -0.00184 -0.00160
H4 -0.00217 -0.00357 -0.00274
H5 0.00175 0.00030 0.00020
H6 0.00023 0.00050 -0.00004
H7 -0.00006 0.00000 0.00009
H8 -0.00014 -0.00030 -0.00047
H9 -0.00018 -0.00005 -0.00005
H10 0.00003 -0.00002 -0.00042
H11 -0.00006 -0.00001 -0.00006
H12 0.00038 0.00022 0.00035
H13 0.00271 0.00145 -0.00157
H14 0.00395 -0.00678 0.00583
H15 -0.00129 -0.00180 -0.00022
H16 -0.00145 -0.00044 -0.00012
H17 -0.00014 0.00001 0.00009
H18 0.00045 -0.00060 -0.00037
H19 0.00021 0.00028 -0.00002
H20 0.00000 0.00004 0.00004
H21 -0.00002 -0.00005 -0.00015
H22 -0.00001 -0.00074 -0.00081
H23 0.00236 -0.00583 0.00391
H24 0.00389 0.00018 -0.00316
H25 -0.01309 0.03661 -0.00298
H26 0.00011 0.00008 -0.00057
H27 -0.00007 0.00003 0.00001
H28 0.00032 -0.00017 0.00057
H29 0.00040 -0.00026 -0.00021
H30 0.00001 0.00004 -0.00025
Cl1 0.00020 0.00046 -0.00022
Cl2 0.00004 0.00022 -0.00012
Cl3 -0.00041 -0.00023 -0.00014
Cl4 -0.00006 -0.00008 -0.00010
Cl5 -0.00059 0.00035 0.00076
Cl6 0.00022 0.00005 -0.00012
Tb1 -0.00011 -0.00016 0.00037
Tb2 -0.00234 -0.00104 -0.00021
Tb3 -0.00033 -0.00035 -0.00001
Tb4 0.00509 -0.00927 0.00314
Tb5 0.00046 0.00063 0.00042
Tb6 0.00256 0.00212 -0.00034
Tb7 -0.00018 0.00008 0.00004
Tb8 -0.00294 -0.00622 -0.00054
Tb9 -0.00022 -0.00048 0.00043
Tb10 0.00562 -0.00793 0.00095
Tb11 0.00007 0.00000 0.00010
Tb12 -0.00187 0.00436 -0.00036

H25 moved by -0.00097 -0.00168 0.01487; energy -100519.014512
H1 -0.00006 -0.00009 0.00016
H2 -0.00035 -0.00049 0.00060
H3 0.00158 0.00263 -0.00072
H4 -0.00131 -0.00227 -0.00257
H5 -0.00023 -0.00060 -0.00232
H6 0.00043 -0.00008 -0.00033
H7 -0.00012 -0.00009 0.00071
H8 -0.00084 -0.00148 -0.00056
H9 -0.00012 -0.00011 0.00058
H10 0.00003 -0.00002 -0.00019
H11 -0.00015 -0.00002 0.00013
H12 0.00054 -0.00006 0.00003
H13 -0.00281 -0.00026 -0.00031
H14 -0.00028 0.00008 -0.00002
H15 -0.00032 -0.00025 -0.00230
H16 -0.00026 0.00021 -0.00042
H17 -0.00005 0.00003 0.00070
H18 -0.00041 0.00070 -0.00060
H19 0.00028 0.00015 0.00058
H20 -0.00002 0.00004 0.00032
H21 -0.00005 0.00005 0.00036
H22 -0.00047 0.00054 0.00015
H23 0.00131 -0.00287 -0.00018
H24 -0.00004 -0.00019 0.00006
H25 0.00601 0.01069 -0.07750
H26 0.00197 0.00164 0.00987
H27 -0.00009 0.00010 0.00130
H28 0.00078 -0.00003 -0.00080
H29 0.00022 -0.00005 0.00059
H30 0.00003 0.00006 0.00007
Cl1 0.00107 0.00183 0.00064
Cl2 0.00004 0.00024 0.00078
Cl3 -0.00223 -0.00015 0.00062
Cl4 -0.00007 -0.00009 0.00081
Cl5 0.00093 -0.00187 0.00063
Cl6 0.00024 0.00003 0.00086
Tb1 0.00016 0.00002 -0.00076
Tb2 0.00054 0.00009 0.00245
Tb3 -0.00029 -0.00019 -0.00189
Tb4 -0.00335 -0.00542 0.01658
Tb5 0.00039 0.00017 -0.00076
Tb6 0.00035 0.00085 0.00250
Tb7 -0.00035 0.00014 -0.00181
Tb8 -0.00216 -0.00051 0.01159
Tb9 -0.00008 0.00018 -0.00253
Tb10 -0.00094 -0.00162 0.03312
Tb11 0.00021 -0.00023 -0.00183
Tb12 0.00031 -0.00146 0.01161

H25 moved by 0.00097 0.00168 -0.01487; energy -100519.014498
H1 0.00001 0.00002 -0.00049
H2 0.00019 0.00061 -0.00028
H3 -0.00146 -0.00261 0.00069
H4 0.00138 0.00223 0.00267
H5 -0.00008 0.00031 0.00252
H6 -0.00045 0.00039 0.00015
H7 -0.00014 -0.00005 -0.00061
H8 0.00085 0.00144 0.00053
H9 0.00003 0.00004 -0.00080
H10 0.00001 0.00001 -0.00081
H11 0.00003 -0.00001 -0.00026
H12 -0.00052 -0.00024 0.00014
H13 0.00304 0.00039 0.00025
H14 0.00032 -0.00001 0.00033
H15 0.00040 0.00031 0.00254
H16 0.00042 -0.00033 0.00009
H17 -0.00004 0.00000 -0.00061
H18 0.00038 -0.00070 0.00163
H19 0.00002 0.00014 -0.00076
H20 0.00002 0.00003 -0.00027
H21 0.00000 -0.00008 -0.00053
H22 -0.00005 -0.00070 -0.00015
H23 -0.00114 0.00266 0.00020
H24 0.00009 0.00021 0.00009
H25 -0.00647 -0.01019 0.07992
H26 -0.00143 -0.00146 -0.00978
H27 -0.00008 0.00007 -0.00129
H28 -0.00084 -0.00005 0.00128
H29 0.00038 -0.00020 -0.00079
H30 0.00001 0.00002 -0.00053
Cl1 -0.00096 -0.00170 -0.00035
Cl2 0.00004 0.00023 -0.00111
Cl3 0.00220 -0.00032 -0.00029
Cl4 -0.00007 -0.00009 -0.00108
Cl5 -0.00141 0.00184 -0.00032
Cl6 0.00022 0.00004 -0.00116
Tb1 0.00036 -0.00035 0.00180
Tb2 -0.00019 -0.00040 -0.00283
Tb3 -0.00048 -0.00053 0.00211
Tb4 0.00252 0.00424 -0.01734
Tb5 0.00014 0.00047 0.00175
Tb6 0.00042 -0.00012 -0.00277
Tb7 0.00000 0.00017 0.00213
Tb8 0.00183 0.00086 -0.01258
Tb9 -0.00073 -0.00031 0.00316
Tb10 0.00075 0.00184 -0.03617
Tb11 0.00005 0.00011 0.00215
Tb12 0.00042 0.00179 -0.01216

H28 moved by 0.01500 0.00000 0.00000; energy -100519.014401
H1 -0.00003 -0.00004 -0.00016
H2 -0.00006 0.00005 0.00023
H3 0.00287 -0.00505 -0.00010
H4 0.00025 -0.00007 0.00006
H5 0.00003 -0.00031 -0.00035
H6 0.00004 0.00008 -0.00007
H7 -0.00013 -0.00008 0.00006
H8 0.00181 0.00039 -0.00002
H9 -0.00005 -0.00004 -0.00010
H10 0.00003 -0.00001 -0.00050
H11 -0.00005 -0.00002 -0.00006
H12 0.00006 -0.00016 -0.00005
H13 0.01167 -0.00044 0.00019
H14 0.00005 0.00004 0.00016
H15 0.00033 0.00040 -0.00032
H16 0.00011 -0.00002 -0.00017
H17 -0.00004 0.00002 0.00005
H18 0.00185 -0.00055 0.00051
H19 0.00015 0.00015 -0.00011
H20 0.00000 0.00004 0.00002
H21 -0.00003 0.00000 -0.00008
H22 -0.00023 -0.00006 0.00007
H23 0.00333 0.00467 -0.00020
H24 -0.00029 0.00003 0.00008
H25 0.00037 0.00013 0.00096
H26 0.00039 0.00008 -0.00002
H27 -0.00007 0.00009 0.00000
H28 -0.09388 -0.00004 0.00056
H29 0.00029 -0.00012 -0.00008
H30 0.00003 0.00004 -0.00023
Cl1 0.00064 -0.00360 0.00088
Cl2 0.00004 0.00025 -0.00016
Cl3 0.00697 -0.00040 -0.00134
Cl4 -0.00002 -0.00009 -0.00014
Cl5 0.00046 0.00352 0.00086
Cl6 0.00023 0.00002 -0.00015
Tb1 0.00027 -0.00012 0.00049
Tb2 0.01369 -0.01149 0.00238
Tb3 -0.00039 -0.00036 0.00009
Tb4 0.00000 0.00028 -0.00141
Tb5 0.00028 0.00028 0.00046
Tb6 0.01403 0.01255 0.00300
Tb7 -0.00017 0.00015 0.00017
Tb8 -0.00114 0.00015 0.00156
Tb9 -0.00047 -0.00007 0.00032
Tb10 0.03605 0.00040 -0.00613
Tb11 0.00013 -0.00005 0.00016
Tb12 0.00063 -0.00062 -0.00141

H28 moved by -0.01500 0.00000 0.00000; energy -100519.014415
H1 -0.00002 -0.00003 -0.00016
H2 -0.00010 0.00007 0.00009
H3 -0.00281 0.00509 -0.00001
H4 -0.00014 0.00011 0.00006
H5 -0.00033 0.00001 0.00053
H6 -0.00006 0.00022 -0.00012
H7 -0.00013 -0.00007 0.00005
H8 -0.00181 -0.00041 -0.00002
H9 -0.00003 -0.00003 -0.00012
H10 0.00001 -0.00001 -0.00050
H11 -0.00007 -0.00002 -0.00006
H12 -0.00004 -0.00014 0.00023
H13 -0.01151 0.00059 -0.00025
H14 0.00000 0.00002 0.00016
H15 -0.00024 -0.00032 0.00053
H16 0.00005 -0.00009 -0.00016
H17 -0.00004 0.00001 0.00004
H18 -0.00188 0.00051 0.00051
H19 0.00015 0.00015 -0.00006
H20 0.00000 0.00003 0.00002
H21 -0.00001 -0.00002 -0.00008
H22 -0.00029 -0.00010 -0.00007
H23 -0.00321 -0.00490 0.00015
H24 0.00034 0.00000 0.00008
H25 -0.00099 0.00012 -0.00076
H26 0.00013 0.00007 0.00002
H27 -0.00009 0.00009 0.00002
H28 0.09117 -0.00007 0.00061
H29 0.00031 -0.00013 -0.00011
H30 0.00002 0.00004 -0.00023
Cl1 -0.00055 0.00381 -0.00060
Cl2 0.00004 0.00022 -0.00016
Cl3 -0.00698 -0.00007 0.00155
Cl4 -0.00011 -0.00009 -0.00013
Cl5 -0.00096 -0.00362 -0.00054
Cl6 0.00023 0.00005 -0.00014
Tb1 0.00024 -0.00021 0.00053
Tb2 -0.01353 0.01174 -0.00279
Tb3 -0.00038 -0.00035 0.00012
Tb4 -0.00052 -0.00091 0.00046
Tb5 0.00025 0.00037 0.00050
Tb6 -0.01345 -0.01239 -0.00333
Tb7 -0.00018 0.00016 0.00014
Tb8 0.00060 0.00018 -0.00258
Tb9 -0.00034 -0.00007 0.00024
Tb10 -0.03308 -0.00027 0.00536
Tb11 0.00014 -0.00007 0.00014
Tb12 0.00020 0.00075 0.00086

H28 moved by -0.00750 0.01299 0.00000; energy -100519.014401
H1 -0.00001 -0.00004 -0.00016
H2 -0.00010 0.00011 0.00002
H3 -0.00528 0.01023 0.00020
H4 0.00004 0.00023 0.00006
H5 -0.00049 0.00044 0.00096
H6 -0.00008 0.00026 -0.00011
H7 -0.00013 -0.00006 0.00005
H8 -0.00128 0.00132 -0.00002
H9 -0.00004 -0.00003 -0.00013
H10 0.00002 0.00000 -0.00050
H11 -0.00006 -0.00001 -0.00006
H12 -0.00002 -0.00013 0.00016
H13 -0.00561 0.00051 -0.00024
H14 0.00000 0.00005 0.00016
H15 0.00010 0.00027 -0.00033
H16 0.00011 0.00002 -0.00014
H17 -0.00004 0.00002 0.00005
H18 -0.00048 0.00190 0.00051
H19 0.00015 0.00014 -0.00008
H20 0.00000 0.00004 0.00002
H21 -0.00003 -0.00003 -0.00008
H22 -0.00026 -0.00005 0.00007
H23 0.00304 0.00489 -0.00007
H24 0.00017 -0.00027 0.00008
H25 -0.00076 0.00019 -0.00033
H26 0.00021 0.00008 -0.00001
H27 -0.00009 0.00008 0.00001
H28 0.04693 -0.08131 0.00057
H29 0.00031 -0.00013 -0.00008
H30 0.00002 0.00005 -0.00023
Cl1 -0.00330 0.00624 -0.00136
Cl2 0.00002 0.00023 -0.00016
Cl3 -0.00348 -0.00142 0.00087
Cl4 -0.00009 -0.00005 -0.00014
Cl5 0.00267 0.00229 0.00089
Cl6 0.00025 0.00004 -0.00014
Tb1 0.00029 -0.00022 0.00055
Tb2 -0.01820 0.03101 -0.00614
Tb3 -0.00039 -0.00036 0.00012
Tb4 0.00019 -0.00108 0.00159
Tb5 0.00022 0.00031 0.00046
Tb6 0.00343 0.01773 0.00246
Tb7 -0.00017 0.00015 0.00014
Tb8 0.00023 0.00070 -0.00163
Tb9 -0.00038 -0.00003 0.00026
Tb10 -0.01751 0.00577 0.00293
Tb11 0.00014 -0.00006 0.00016
Tb12 -0.00024 0.00000 -0.00121

H28 moved by 0.00750 -0.01299 0.00000; energy -100519.014415
H1 -0.00003 -0.00003 -0.00016
H2 -0.00006 0.00001 0.00030
H3 0.00541 -0.01035 -0.00024
H4 0.00008 -0.00020 0.00006
H5 0.00020 -0.00074 -0.00077
H6 0.00006 0.00004 -0.00007
H7 -0.00013 -0.00008 0.00006
H8 0.00123 -0.00142 -0.00002
H9 -0.00004 -0.00004 -0.00008
H10 0.00002 -0.00001 -0.00050
H11 -0.00005 -0.00002 -0.00006
H12 0.00004 -0.00017 0.00002
H13 0.00594 -0.00037 0.00011
H14 0.00005 0.00002 0.00016
H15 0.00000 -0.00019 0.00055
H16 0.00005 -0.00013 -0.00019
H17 -0.00005 0.00001 0.00004
H18 0.00047 -0.00186 0.00051
H19 0.00015 0.00015 -0.00010
H20 0.00000 0.00004 0.00002
H21 -0.00002 0.00000 -0.00008
H22 -0.00026 -0.00010 -0.00007
H23 -0.00292 -0.00512 0.00002
H24 -0.00012 0.00029 0.00008
H25 0.00015 0.00005 0.00051
H26 0.00030 0.00007 0.00000
H27 -0.00008 0.00009 0.00001
H28 -0.04561 0.07894 0.00060
H29 0.00029 -0.00012 -0.00011
H30 0.00003 0.00003 -0.00023
Cl1 0.00340 -0.00601 0.00152
Cl2 0.00005 0.00025 -0.00016
Cl3 0.00346 0.00093 -0.00053
Cl4 -0.00004 -0.00013 -0.00013
Cl5 -0.00313 -0.00242 -0.00058
Cl6 0.00021 0.00003 -0.00015
Tb1 0.00023 -0.00010 0.00046
Tb2 0.01691 -0.02853 0.00535
Tb3 -0.00038 -0.00036 0.00010
Tb4 -0.00071 0.00042 -0.00256
Tb5 0.00031 0.00033 0.00051
Tb6 -0.00305 -0.01746 -0.00278
Tb7 -0.00017 0.00016 0.00017
Tb8 -0.00075 -0.00036 0.00064
Tb9 -0.00044 -0.00010 0.00030
Tb10 0.01783 -0.00553 -0.00336
Tb11 0.00012 -0.00006 0.00015
Tb12 0.00104 0.00014 0.00066

H28 moved by -0.00097 -0.00168 0.01487; energy -100519.014907
H1 -0.00002 -0.00003 0.00006
H2 0.00009 -0.00011 0.00044
H3 0.00350 -0.00659 -0.00180
H4 0.00004 0.00000 0.00068
H5 -0.00067 0.00053 -0.00094
H6 -0.00006 0.00013 0.00031
H7 -0.00014 -0.00010 0.00043
H8 -0.00008 -0.00026 -0.00128
H9 -0.00002 -0.00004 0.00020
H10 0.00002 -0.00001 -0.00037
H11 -0.00006 -0.00002 0.00007
H12 -0.00021 -0.00022 0.00036
H13 -0.00730 0.00033 -0.00179
H14 0.00002 0.00003 0.00018
H15 -0.00036 -0.00088 -0.00076
H16 0.00011 -0.00011 0.00024
H17 -0.00002 0.00002 0.00041
H18 -0.00020 -0.00017 -0.00111
H19 0.00013 0.00013 0.00022
H20 0.00000 0.00004 0.00016
H21 -0.00002 -0.00001 0.00012
H22 -0.00021 0.00014 0.00025
H23 0.00281 0.00430 -0.00172
H24 0.00005 0.00005 0.00204
H25 0.00057 0.00022 -0.00094
H26 0.00026 0.00013 0.00040
H27 -0.00010 0.00011 0.00038
H28 0.00591 0.01022 -0.02489
H29 0.00030 -0.00010 0.00021
H30 0.00002 0.00004 -0.00007
Cl1 -0.00249 0.00478 0.00087
Cl2 0.00004 0.00024 0.00031
Cl3 0.00530 -0.00004 0.00090
Cl4 -0.00007 -0.00009 0.00023
Cl5 -0.00355 -0.00578 0.00058
Cl6 0.00023 0.00004 0.00031
Tb1 0.00018 -0.00001 -0.00040
Tb2 0.00143 -0.00450 0.01221
Tb3 -0.00043 -0.00036 -0.00080
Tb4 -0.00170 0.00118 -0.00234
Tb5 0.00017 0.00018 -0.00041
Tb6 -0.00042 -0.00181 0.01110
Tb7 -0.00016 0.00014 -0.00075
Tb8 0.00174 0.00053 -0.00234
Tb9 -0.00023 -0.00008 -0.00062
Tb10 -0.00442 -0.00037 0.01214
Tb11 0.00017 -0.00005 -0.00076
Tb12 -0.00014 -0.00174 -0.00171

H28 moved by 0.00097 0.00168 -0.01487; energy -100519.014901
H1 -0.00002 -0.00003 -0.00038
H2 -0.00024 0.00022 -0.00012
H3 -0.00340 0.00656 0.00166
H4 0.00008 0.00003 -0.00055
H5 0.00034 -0.00077 0.00111
H6 0.00003 0.00017 -0.00049
H7 -0.00012 -0.00005 -0.00032
H8 0.00007 0.00019 0.00123
H9 -0.00007 -0.00003 -0.00042
H10 0.00002 -0.00001 -0.00063
H11 -0.00006 -0.00002 -0.00020
H12 0.00023 -0.00009 -0.00019
H13 0.00756 -0.00019 0.00164
H14 0.00002 0.00004 0.00015
H15 0.00041 0.00089 0.00097
H16 0.00005 -0.00001 -0.00055
H17 -0.00007 0.00001 -0.00031
H18 0.00016 0.00018 0.00209
H19 0.00017 0.00016 -0.00040
H20 0.00000 0.00004 -0.00011
H21 -0.00003 -0.00001 -0.00028
H22 -0.00031 -0.00029 -0.00025
H23 -0.00267 -0.00448 0.00165
H24 0.00000 -0.00002 -0.00183
H25 -0.00112 0.00003 0.00112
H26 0.00026 0.00003 -0.00040
H27 -0.00007 0.00007 -0.00036
H28 -0.00602 -0.01042 0.02528
H29 0.00031 -0.00014 -0.00040
H30 0.00002 0.00004 -0.00038
Cl1 0.00267 -0.00468 -0.00064
Cl2 0.00003 0.00024 -0.00062
Cl3 -0.00547 -0.00043 -0.00062
Cl4 -0.00006 -0.00008 -0.00049
Cl5 0.00315 0.00582 -0.00037
Cl6 0.00023 0.00004 -0.00059
Tb1 0.00034 -0.00032 0.00141
Tb2 -0.00105 0.00415 -0.01238
Tb3 -0.00034 -0.00036 0.00102
Tb4 0.00115 -0.00178 0.00134
Tb5 0.00035 0.00046 0.00137
Tb6 0.00127 0.00270 -0.01120
Tb7 -0.00019 0.00017 0.00107
Tb8 -0.00222 -0.00020 0.00129
Tb9 -0.00058 -0.00005 0.00118
Tb10 0.00410 0.00047 -0.01230
Tb11 0.00010 -0.00007 0.00106
Tb12 0.00094 0.00184 0.00114

Cl1 moved by 0.01500 0.00000 0.00000; energy -100519.014649
H1 -0.00001 -0.00003 -0.00016
H2 -0.00015 0.00006 0.00014
H3 -0.00104 0.00018 -0.00027
H4 0.00005 0.00004 -0.00019
H5 -0.00012 0.00005 0.00112
H6 -0.00007 0.00016 0.00003
H7 -0.00012 -0.00008 0.00000
H8 0.00120 0.00455 -0.00390
H9 -0.00006 -0.00003 -0.00011
H10 0.00002 0.00001 -0.00049
H11 -0.00006 -0.00002 -0.00006
H12 0.00005 -0.00019 0.00009
H13 0.00067 -0.00034 0.00009
H14 -0.00002 0.00003 0.00041
H15 -0.00047 -0.00010 -0.00210
H16 0.00009 -0.00002 -0.00040
H17 -0.00005 0.00001 0.00005
H18 0.00694 -0.00002 0.00637
H19 0.00015 0.00014 -0.00009
H20 0.00000 0.00001 0.00003
H21 -0.00003 -0.00001 -0.00008
H22 -0.00023 -0.00005 0.00001
H23 0.00084 0.00131 -0.00008
H24 0.00002 0.00003 -0.00002
H25 -0.00058 -0.00019 0.00106
H26 0.00029 0.00011 0.00014
H27 -0.00008 0.00008 0.00006
H28 0.00058 -0.00354 -0.00273
H29 0.00032 -0.00012 -0.00009
H30 0.00007 0.00004 -0.00023
Cl1 -0.06033 -0.00236 -0.00061
Cl2 0.00114 0.00025 -0.00201
Cl3 0.00854 -0.00143 0.00025
Cl4 0.00020 -0.00061 0.00082
Cl5 0.00649 0.00006 0.00021
Cl6 0.00043 0.00050 0.00069
Tb1 0.00026 -0.00017 0.00048
Tb2 0.00989 -0.00378 0.00766
Tb3 -0.00024 -0.00061 0.00015
Tb4 0.00118 -0.00033 -0.00038
Tb5 0.00025 0.00033 0.00057
Tb6 0.01496 0.00082 -0.01555
Tb7 -0.00006 0.00043 0.00019
Tb8 -0.00086 0.00050 -0.00071
Tb9 -0.00040 -0.00005 0.00022
Tb10 0.01081 0.00477 0.00977
Tb11 -0.00020 -0.00007 0.00007
Tb12 -0.00023 -0.00030 -0.00040

Cl1 moved by -0.01500 0.00000 0.00000; energy -100519.014642
H1 -0.00004 -0.00004 -0.00017
H2 -0.00001 0.00006 0.00018
H3 0.00114 -0.00021 0.00006
H4 0.00007 0.00000 0.00032
H5 -0.00019 -0.00033 -0.00095
H6 0.00005 0.00014 -0.00021
H7 -0.00013 -0.00007 0.00011
H8 -0.00119 -0.00465 0.00385
H9 -0.00002 -0.00004 -0.00010
H10 0.00002 -0.00002 -0.00050
H11 -0.00006 -0.00001 -0.00006
H12 -0.00003 -0.00011 0.00009
H13 -0.00042 0.00051 -0.00020
H14 0.00007 0.00004 -0.00008
H15 0.00058 0.00018 0.00238
H16 0.00008 -0.00010 0.00009
H17 -0.00004 0.00002 0.00004
H18 -0.00694 0.00003 -0.00527
H19 0.00015 0.00015 -0.00009
H20 0.00000 0.00006 0.00002
H21 -0.00002 -0.00002 -0.00008
H22 -0.00029 -0.00011 0.00000
H23 -0.00068 -0.00151 0.00007
H24 0.00003 -0.00001 0.00019
H25 -0.00003 0.00042 -0.00088
H26 0.00022 0.00004 -0.00014
H27 -0.00009 0.00009 -0.00003
H28 -0.00061 0.00350 0.00318
H29 0.00029 -0.00012 -0.00009
H30 -0.00003 0.00004 -0.00022
Cl1 0.06149 0.00252 -0.00087
Cl2 -0.00104 0.00022 0.00165
Cl3 -0.00863 0.00116 0.00010
Cl4 -0.00032 0.00044 -0.00109
Cl5 -0.00693 -0.00033 0.00011
Cl6 0.00003 -0.00043 -0.00099
Tb1 0.00026 -0.00015 0.00052
Tb2 -0.00945 0.00320 -0.00774
Tb3 -0.00053 -0.00011 0.00005
Tb4 -0.00172 -0.00031 -0.00056
Tb5 0.00028 0.00031 0.00038
Tb6 -0.01552 -0.00013 0.01658
Tb7 -0.00029 -0.00012 0.00011
Tb8 0.00035 -0.00019 -0.00032
Tb9 -0.00041 -0.00008 0.00033
Tb10 -0.01098 -0.00436 -0.00982
Tb11 0.00047 -0.00005 0.00022
Tb12 0.00105 0.00044 -0.00018

Cl1 moved by -0.00750 0.01299 0.00000; energy -100519.014648
H1 -0.00003 -0.00004 -0.00016
H2 -0.00004 0.00001 0.00016
H3 0.00076 -0.00083 -0.00029
H4 0.00008 0.00003 -0.00018
H5 -0.00002 -0.00064 -0.00213
H6 0.00004 0.00012 -0.00032
H7 -0.00013 -0.00007 0.00006
H8 0.00338 0.00333 -0.00391
H9 -0.00002 -0.00004 -0.00011
H10 0.00000 -0.00002 -0.00050
H11 -0.00006 -0.00001 -0.00006
H12 0.00001 -0.00010 0.00009
H13 0.00092 0.00149 -0.00014
H14 0.00004 0.00003 0.00004
H15 0.00021 0.00016 0.00114
H16 0.00009 -0.00010 -0.00004
H17 -0.00003 0.00003 -0.00001
H18 -0.00336 -0.00121 -0.00243
H19 0.00015 0.00015 -0.00009
H20 0.00002 0.00005 0.00003
H21 -0.00002 -0.00001 -0.00008
H22 -0.00031 -0.00005 0.00003
H23 -0.00051 0.00024 0.00014
H24 0.00005 -0.00003 0.00029
H25 -0.00045 -0.00026 0.00107
H26 0.00027 0.00010 0.00014
H27 -0.00008 0.00009 0.00006
H28 -0.00354 0.00601 0.00616
H29 0.00029 -0.00013 -0.00009
H30 0.00000 0.00008 -0.00023
Cl1 0.02815 -0.05344 -0.00080
Cl2 -0.00052 0.00017 0.00075
Cl3 -0.00326 0.00560 0.00022
Cl4 -0.00066 0.00084 -0.00199
Cl5 -0.00559 0.00680 0.00023
Cl6 0.00052 0.00048 0.00073
Tb1 0.00028 -0.00016 0.00060
Tb2 -0.00672 0.01262 -0.01549
Tb3 -0.00068 -0.00038 0.00014
Tb4 -0.00100 0.00094 -0.00044
Tb5 0.00026 0.00031 0.00045
Tb6 -0.00763 0.00689 0.00777
Tb7 -0.00002 -0.00014 0.00008
Tb8 -0.00025 -0.00055 -0.00060
Tb9 -0.00040 -0.00006 0.00021
Tb10 -0.00152 0.01183 0.00982
Tb11 0.00030 0.00018 0.00019
Tb12 0.00101 -0.00027 -0.00051

Cl1 moved by 0.00750 -0.01299 0.00000; energy -100519.014642
H1 -0.00001 -0.00003 -0.00016
H2 -0.00012 0.00011 0.00016
H3 -0.00068 0.00082 0.00007
H4 0.00004 0.00001 0.00031
H5 -0.00030 0.00037 0.00237
H6 -0.00006 0.00019 0.00015
H7 -0.00013 -0.00008 0.00006
H8 -0.00342 -0.00340 0.00386
H9 -0.00006 -0.00003 -0.00011
H10 0.00004 0.00001 -0.00049
H11 -0.00006 -0.00003 -0.00006
H12 0.00001 -0.00020 0.00009
H13 -0.00068 -0.00137 0.00004
H14 0.00001 0.00004 0.00029
H15 -0.00012 -0.00009 -0.00093
H16 0.00007 -0.00001 -0.00028
H17 -0.00005 0.00001 0.00010
H18 0.00334 0.00125 0.00343
H19 0.00016 0.00014 -0.00009
H20 -0.00002 0.00003 0.00002
H21 -0.00003 -0.00002 -0.00008
H22 -0.00021 -0.00010 -0.00002
H23 0.00070 -0.00041 -0.00016
H24 0.00000 0.00006 -0.00012
H25 -0.00016 0.00050 -0.00089
H26 0.00024 0.00005 -0.00014
H27 -0.00009 0.00008 -0.00004
H28 0.00348 -0.00604 -0.00561
H29 0.00031 -0.00012 -0.00009
H30 0.00004 0.00000 -0.00023
Cl1 -0.02854 0.05450 -0.00069
Cl2 0.00059 0.00031 -0.00107
Cl3 0.00301 -0.00615 0.00012
Cl4 0.00051 -0.00100 0.00168
Cl5 0.00532 -0.00678 0.00009
Cl6 -0.00007 -0.00041 -0.00103
Tb1 0.00024 -0.00017 0.00040
Tb2 0.00770 -0.01409 0.01641
Tb3 -0.00008 -0.00034 0.00007
Tb4 0.00048 -0.00159 -0.00050
Tb5 0.00027 0.00034 0.00050
Tb6 0.00811 -0.00622 -0.00776
Tb7 -0.00033 0.00045 0.00023
Tb8 -0.00026 0.00089 -0.00043
Tb9 -0.00042 -0.00008 0.00034
Tb10 0.00146 -0.01147 -0.00987
Tb11 -0.00004 -0.00030 0.00011
Tb12 -0.00021 0.00040 -0.00006

Cl1 moved by -0.00097 -0.00168 0.01487; energy -100519.014276
H1 -0.00002 -0.00004 0.00025
H2 -0.00013 0.00024 0.00165
H3 -0.00066 -0.00111 0.01366
H4 -0.00001 -0.00009 0.00060
H5 0.00008 -0.00061 0.00066
H6 0.00013 0.00004 0.00089
H7 -0.00015 -0.00007 0.00119
H8 -0.00066 -0.00115 0.00216
H9 -0.00007 -0.00002 0.00089
H10 0.00002 -0.00001 -0.00003
H11 -0.00006 -0.00001 0.00033
H12 0.00007 -0.00017 0.00094
H13 0.00013 -0.00027 -0.00008
H14 0.00008 0.00006 0.00048
H15 -0.00055 -0.00002 0.00069
H16 -0.00008 0.00000 0.00084
H17 -0.00005 -0.00001 0.00119
H18 -0.00201 0.00020 0.00076
H19 0.00020 0.00015 0.00085
H20 0.00000 0.00004 0.00043
H21 -0.00002 -0.00002 0.00031
H22 -0.00031 -0.00013 0.00085
H23 -0.00022 -0.00022 -0.00003
H24 0.00001 0.00007 0.00040
H25 0.00015 0.00086 0.00042
H26 0.00027 0.00010 0.00096
H27 -0.00006 0.00011 0.00113
H28 0.00111 -0.00162 0.00051
H29 0.00029 -0.00016 0.00084
H30 0.00002 0.00003 0.00013
Cl1 0.00453 0.00759 -0.11051
Cl2 -0.00181 0.00024 0.00311
Cl3 -0.00067 -0.00093 -0.00498
Cl4 0.00090 -0.00166 0.00313
Cl5 -0.00052 -0.00092 -0.00503
Cl6 0.00096 0.00134 0.00258
Tb1 0.00013 -0.00005 -0.00196
Tb2 0.00651 -0.01387 0.03378
Tb3 -0.00042 -0.00042 -0.00259
Tb4 -0.00039 -0.00082 -0.00514
Tb5 0.00049 0.00030 -0.00200
Tb6 -0.01465 -0.00102 0.03400
Tb7 -0.00027 0.00026 -0.00249
Tb8 -0.00033 0.00025 -0.00228
Tb9 -0.00049 -0.00015 -0.00218
Tb10 0.00771 0.01361 0.03321
Tb11 0.00027 -0.00010 -0.00250
Tb12 0.00055 0.00015 -0.00204

Cl1 moved by 0.00097 0.00168 -0.01487; energy -100519.014285
H1 -0.00003 -0.00003 -0.00058
H2 -0.00003 -0.00012 -0.00133
H3 0.00073 0.00105 -0.01334
H4 0.00012 0.00012 -0.00048
H5 -0.00038 0.00030 -0.00050
H6 -0.00015 0.00026 -0.00109
H7 -0.00011 -0.00007 -0.00110
H8 0.00064 0.00105 -0.00217
H9 -0.00002 -0.00005 -0.00112
H10 0.00002 -0.00001 -0.00097
H11 -0.00005 -0.00002 -0.00046
H12 -0.00005 -0.00013 -0.00078
H13 0.00012 0.00041 -0.00006
H14 -0.00003 0.00001 -0.00016
H15 0.00061 0.00008 -0.00049
H16 0.00024 -0.00012 -0.00117
H17 -0.00004 0.00004 -0.00111
H18 0.00191 -0.00018 0.00022
H19 0.00011 0.00014 -0.00104
H20 0.00000 0.00003 -0.00038
H21 -0.00003 -0.00001 -0.00048
H22 -0.00021 -0.00003 -0.00086
H23 0.00039 0.00004 -0.00002
H24 0.00004 -0.00004 -0.00025
H25 -0.00074 -0.00059 -0.00025
H26 0.00025 0.00006 -0.00098
H27 -0.00010 0.00006 -0.00113
H28 -0.00111 0.00149 -0.00007
H29 0.00031 -0.00008 -0.00104
H30 0.00003 0.00005 -0.00059
Cl1 -0.00417 -0.00704 0.10828
Cl2 0.00197 0.00023 -0.00354
Cl3 0.00060 0.00046 0.00530
Cl4 -0.00108 0.00156 -0.00351
Cl5 0.00006 0.00085 0.00533
Cl6 -0.00053 -0.00132 -0.00294
Tb1 0.00039 -0.00027 0.00301
Tb2 -0.00559 0.01254 -0.03316
Tb3 -0.00035 -0.00030 0.00283
Tb4 -0.00014 0.00016 0.00418
Tb5 0.00005 0.00035 0.00300
Tb6 0.01425 0.00173 -0.03328
Tb7 -0.00007 0.00005 0.00282
Tb8 -0.00019 0.00008 0.00132
Tb9 -0.00033 0.00001 0.00277
Tb10 -0.00755 -0.01275 -0.03298
Tb11 -0.00002 -0.00002 0.00282
Tb12 0.00027 -0.00002 0.00153

Cl2 moved by 0.01500 0.00000 0.00000; energy -100519.014643
H1 -0.00003 -0.00005 -0.00029
H2 -0.00007 0.00003 0.00029
H3 0.00005 -0.00001 -0.00010
H4 0.00007 0.00002 0.00006
H5 -0.00017 -0.00014 0.00009
H6 -0.00007 0.00014 -0.00009
H7 -0.00121 -0.00028 -0.00006
H8 0.00000 -0.00001 -0.00003
H9 -0.00030 0.00028 0.00087
H10 0.00063 0.00353 -0.00343
H11 -0.00006 -0.00004 -0.00031
H12 -0.00003 -0.00014 0.00022
H13 0.00013 0.00007 -0.00001
H14 0.00002 0.00004 0.00016
H15 0.00005 0.00004 0.00011
H16 0.00013 -0.00003 -0.00014
H17 0.00055 0.00039 0.00019
H18 0.00003 0.00001 0.00049
H19 0.00018 -0.00006 0.00095
H20 0.00121 -0.00461 -0.00386
H21 -0.00008 -0.00001 0.00012
H22 -0.00032 -0.00010 -0.00024
H23 0.00009 -0.00008 -0.00001
H24 0.00002 0.00000 0.00008
H25 -0.00031 0.00012 0.00009
H26 0.00030 0.00005 0.00000
H27 0.00076 -0.00134 -0.00008
H28 -0.00002 -0.00006 0.00023
H29 -0.00022 0.00001 -0.00237
H30 0.00697 0.00006 0.00561
Cl1 0.00115 0.00008 -0.00168
Cl2 -0.06139 0.00267 0.00066
Cl3 0.00022 0.00029 0.00112
Cl4 0.00853 0.00135 -0.00008
Cl5 -0.00003 -0.00050 0.00098
Cl6 0.00689 -0.00028 -0.00011
Tb1 0.00173 -0.00016 0.00053
Tb2 0.00031 -0.00042 -0.00012
Tb3 0.01040 -0.00475 0.00982
Tb4 -0.00026 -0.00033 -0.00050
Tb5 -0.00034 -0.00004 0.00026
Tb6 0.00005 0.00035 -0.00018
Tb7 0.00939 0.00355 0.00782
Tb8 -0.00027 0.00018 -0.00058
Tb9 -0.00103 0.00030 0.00021
Tb10 -0.00001 0.00033 -0.00010
Tb11 0.01597 -0.00051 -0.01641
Tb12 0.00040 0.00005 -0.00018

Cl2 moved by -0.01500 0.00000 0.00000; energy -100519.014647
H1 -0.00002 -0.00002 -0.00004
H2 -0.00009 0.00008 0.00003
H3 0.00004 -0.00003 0.00001
H4 0.00005 0.00001 0.00006
H5 -0.00014 -0.00015 0.00009
H6 0.00005 0.00016 -0.00009
H7 0.00093 0.00014 0.00030
H8 0.00000 -0.00006 -0.00002
H9 0.00022 -0.00036 -0.00109
H10 -0.00059 -0.00351 0.00243
H11 -0.00005 0.00001 0.00018
H12 0.00005 -0.00016 -0.00005
H13 0.00013 0.00007 -0.00011
H14 0.00003 0.00003 0.00016
H15 0.00003 0.00003 0.00010
H16 0.00003 -0.00009 -0.00018
H17 -0.00062 -0.00033 -0.00011
H18 -0.00007 0.00000 0.00050
H19 0.00013 0.00035 -0.00112
H20 -0.00122 0.00465 0.00391
H21 0.00003 -0.00001 -0.00029
H22 -0.00020 -0.00005 0.00024
H23 0.00008 -0.00009 -0.00001
H24 0.00002 0.00002 0.00008
H25 -0.00029 0.00013 0.00010
H26 0.00022 0.00010 -0.00001
H27 -0.00091 0.00148 0.00009
H28 -0.00002 -0.00002 0.00022
H29 0.00080 -0.00025 0.00213
H30 -0.00698 0.00002 -0.00617
Cl1 -0.00104 0.00010 0.00199
Cl2 0.06044 -0.00221 0.00078
Cl3 -0.00030 -0.00076 -0.00080
Cl4 -0.00864 -0.00133 -0.00022
Cl5 -0.00043 0.00043 -0.00069
Cl6 -0.00646 0.00016 -0.00021
Tb1 -0.00120 -0.00017 0.00046
Tb2 0.00003 0.00011 -0.00019
Tb3 -0.01126 0.00433 -0.00986
Tb4 -0.00027 -0.00031 -0.00046
Tb5 0.00086 0.00067 0.00071
Tb6 0.00072 0.00037 -0.00003
Tb7 -0.00983 -0.00351 -0.00773
Tb8 -0.00025 0.00015 -0.00043
Tb9 0.00021 -0.00042 0.00037
Tb10 -0.00025 -0.00020 -0.00019
Tb11 -0.01438 0.00036 0.01548
Tb12 0.00042 0.00008 -0.00037

Cl2 moved by -0.00750 0.01299 0.00000; energy -100519.014613
H1 -0.00004 -0.00006 -0.00028
H2 -0.00011 0.00013 -0.00012
H3 0.00004 -0.00002 -0.00004
H4 0.00005 0.00001 0.00006
H5 -0.00014 -0.00015 0.00009
H6 0.00002 0.00010 -0.00006
H7 0.00022 -0.00071 0.00046
H8 -0.00002 -0.00005 -0.00003
H9 0.00035 -0.00076 -0.00208
H10 0.00292 0.00248 -0.00338
H11 -0.00007 0.00001 0.00044
H12 0.00002 -0.00014 0.00021
H13 0.00012 0.00008 -0.00001
H14 0.00003 0.00003 0.00016
H15 0.00004 0.00003 0.00011
H16 0.00002 -0.00005 -0.00019
H17 -0.00149 0.00101 -0.00003
H18 -0.00004 0.00005 0.00050
H19 -0.00001 -0.00018 0.00112
H20 -0.00457 0.00795 0.00771
H21 0.00001 -0.00001 -0.00018
H22 -0.00024 -0.00010 0.00011
H23 0.00007 -0.00009 -0.00007
H24 0.00002 0.00002 0.00008
H25 -0.00031 0.00013 0.00010
H26 0.00027 0.00012 -0.00001
H27 -0.00026 0.00177 -0.00005
H28 0.00000 -0.00003 0.00023
H29 0.00065 -0.00013 0.00112
H30 -0.00361 -0.00124 -0.00315
Cl1 -0.00047 0.00003 0.00105
Cl2 0.03289 -0.05666 0.00078
Cl3 0.00029 0.00016 0.00104
Cl4 -0.00557 0.00445 -0.00027
Cl5 -0.00072 0.00086 -0.00155
Cl6 -0.00096 0.00713 -0.00028
Tb1 -0.00047 0.00109 0.00038
Tb2 -0.00012 -0.00015 -0.00011
Tb3 -0.01008 0.01653 -0.02023
Tb4 -0.00028 -0.00030 -0.00040
Tb5 0.00087 -0.00006 0.00082
Tb6 0.00057 0.00060 -0.00006
Tb7 -0.00268 0.00991 0.00831
Tb8 -0.00026 0.00015 -0.00057
Tb9 -0.00039 -0.00079 0.00057
Tb10 0.00002 -0.00023 -0.00023
Tb11 -0.00700 0.00703 0.00826
Tb12 0.00042 0.00007 -0.00031

Cl2 moved by 0.00750 -0.01299 0.00000; energy -100519.014613
H1 -0.00001 0.00000 -0.00004
H2 -0.00005 -0.00002 0.00043
H3 0.00005 -0.00001 -0.00006
H4 0.00006 0.00002 0.00006
H5 -0.00017 -0.00014 0.00008
H6 -0.00004 0.00020 -0.00011
H7 -0.00049 0.00057 -0.00023
H8 0.00002 -0.00002 -0.00002
H9 -0.00042 0.00066 0.00182
H10 -0.00285 -0.00249 0.00239
H11 -0.00004 -0.00004 -0.00057
H12 0.00000 -0.00016 -0.00003
H13 0.00014 0.00007 -0.00011
H14 0.00002 0.00003 0.00017
H15 0.00005 0.00004 0.00011
H16 0.00014 -0.00006 -0.00013
H17 0.00136 -0.00099 0.00012
H18 0.00000 -0.00003 0.00050
H19 0.00032 0.00048 -0.00130
H20 0.00463 -0.00797 -0.00781
H21 -0.00006 -0.00001 0.00001
H22 -0.00028 -0.00005 -0.00010
H23 0.00009 -0.00009 0.00004
H24 0.00003 0.00000 0.00008
H25 -0.00030 0.00011 0.00009
H26 0.00025 0.00004 0.00000
H27 0.00012 -0.00157 0.00006
H28 -0.00004 -0.00005 0.00023
H29 -0.00006 -0.00012 -0.00131
H30 0.00364 0.00129 0.00270
Cl1 0.00060 0.00014 -0.00079
Cl2 -0.03225 0.05617 0.00092
Cl3 -0.00036 -0.00063 -0.00072
Cl4 0.00526 -0.00466 -0.00002
Cl5 0.00027 -0.00095 0.00188
Cl6 0.00155 -0.00692 -0.00004
Tb1 0.00099 -0.00141 0.00061
Tb2 0.00046 -0.00016 -0.00019
Tb3 0.00860 -0.01601 0.01906
Tb4 -0.00025 -0.00034 -0.00056
Tb5 -0.00033 0.00070 0.00015
Tb6 0.00020 0.00012 -0.00014
Tb7 0.00212 -0.00987 -0.00827
Tb8 -0.00026 0.00018 -0.00043
Tb9 -0.00044 0.00064 0.00001
Tb10 -0.00029 0.00036 -0.00007
Tb11 0.00761 -0.00710 -0.00823
Tb12 0.00040 0.00006 -0.00024

Cl2 moved by -0.00097 -0.00168 0.01487; energy -100519.014285
H1 -0.00003 -0.00009 0.00021
H2 -0.00007 0.00002 0.00119
H3 0.00003 -0.00003 0.00111
H4 0.00007 0.00002 0.00046
H5 -0.00012 -0.00012 0.00110
H6 0.00017 0.00012 0.00140
H7 -0.00067 0.00124 0.01329
H8 0.00000 -0.00004 0.00038
H9 0.00029 -0.00063 0.00061
H10 0.00034 0.00050 0.00087
H11 -0.00011 0.00009 0.00038
H12 0.00015 -0.00005 0.00105
H13 0.00014 0.00010 0.00108
H14 0.00002 0.00003 0.00058
H15 0.00000 0.00006 0.00106
H16 0.00007 0.00000 0.00071
H17 0.00028 0.00004 0.00005
H18 -0.00002 0.00001 0.00087
H19 0.00043 0.00077 0.00007
H20 0.00038 -0.00029 0.00070
H21 0.00003 -0.00003 0.00025
H22 -0.00042 -0.00014 0.00100
H23 0.00009 -0.00010 0.00114
H24 0.00002 0.00001 0.00048
H25 -0.00031 0.00007 0.00104
H26 0.00021 0.00002 0.00086
H27 -0.00044 0.00001 0.00004
H28 -0.00002 -0.00004 0.00069
H29 -0.00022 -0.00011 0.00048
H30 -0.00181 0.00018 0.00006
Cl1 -0.00187 0.00009 0.00352
Cl2 0.00358 0.00689 -0.10827
Cl3 0.00085 0.00123 0.00317
Cl4 -0.00041 -0.00076 -0.00525
Cl5 0.00064 -0.00157 0.00329
Cl6 -0.00059 -0.00086 -0.00530
Tb1 -0.00010 -0.00013 -0.00413
Tb2 0.00013 -0.00024 -0.00287
Tb3 0.00788 -0.01661 0.03649
Tb4 -0.00028 -0.00022 -0.00300
Tb5 0.00020 0.00030 -0.00138
Tb6 0.00054 0.00035 -0.00278
Tb7 0.00506 0.01002 0.03042
Tb8 -0.00040 -0.00002 -0.00300
Tb9 -0.00023 0.00009 -0.00161
Tb10 -0.00024 0.00017 -0.00283
Tb11 -0.01382 -0.00050 0.03310
Tb12 0.00057 0.00014 -0.00278

Cl2 moved by 0.00097 0.00168 -0.01487; energy -100519.014277
H1 -0.00002 0.00002 -0.00052
H2 -0.00009 0.00010 -0.00086
H3 0.00006 0.00000 -0.00119
H4 0.00005 0.00002 -0.00033
H5 -0.00018 -0.00017 -0.00091
H6 -0.00019 0.00018 -0.00158
H7 0.00042 -0.00142 -0.01358
H8 0.00000 -0.00003 -0.00043
H9 -0.00039 0.00058 -0.00082
H10 -0.00031 -0.00051 -0.00191
H11 0.00000 -0.00012 -0.00050
H12 -0.00013 -0.00026 -0.00086
H13 0.00012 0.00004 -0.00118
H14 0.00003 0.00004 -0.00024
H15 0.00008 0.00001 -0.00083
H16 0.00009 -0.00012 -0.00101
H17 -0.00037 -0.00001 0.00007
H18 -0.00002 0.00001 0.00013
H19 -0.00014 -0.00050 -0.00022
H20 -0.00041 0.00041 -0.00063
H21 -0.00008 0.00000 -0.00040
H22 -0.00010 -0.00002 -0.00098
H23 0.00007 -0.00007 -0.00115
H24 0.00003 0.00001 -0.00031
H25 -0.00030 0.00017 -0.00084
H26 0.00031 0.00013 -0.00085
H27 0.00027 0.00017 0.00000
H28 -0.00002 -0.00004 -0.00024
H29 0.00084 -0.00014 -0.00064
H30 0.00192 -0.00010 -0.00050
Cl1 0.00191 0.00009 -0.00314
Cl2 -0.00366 -0.00686 0.11047
Cl3 -0.00090 -0.00164 -0.00277
Cl4 0.00026 0.00056 0.00498
Cl5 -0.00105 0.00143 -0.00290
Cl6 0.00106 0.00091 0.00500
Tb1 0.00063 -0.00020 0.00514
Tb2 0.00021 -0.00007 0.00253
Tb3 -0.00934 0.01705 -0.03730
Tb4 -0.00025 -0.00043 0.00201
Tb5 0.00033 0.00034 0.00230
Tb6 0.00024 0.00037 0.00254
Tb7 -0.00575 -0.01034 -0.03060
Tb8 -0.00012 0.00035 0.00195
Tb9 -0.00059 -0.00023 0.00212
Tb10 -0.00003 -0.00004 0.00250
Tb11 0.01524 0.00034 -0.03371
Tb12 0.00025 0.00000 0.00219

Cl5 moved by 0.01500 0.00000 0.00000; energy -100519.014616
H1 -0.00002 -0.00004 -0.00017
H2 -0.00006 0.00003 0.00016
H3 0.00157 -0.00066 -0.00010
H4 0.00009 0.00002 0.00056
H5 -0.00094 -0.00012 -0.00183
H6 0.00007 0.00014 -0.00036
H7 -0.00013 -0.00007 0.00006
H8 0.00919 -0.00004 0.00778
H9 -0.00004 -0.00004 -0.00011
H10 0.00002 -0.00002 -0.00050
H11 -0.00006 -0.00001 -0.00006
H12 0.00005 -0.00011 0.00007
H13 0.00170 0.00078 -0.00012
H14 0.00000 0.00006 0.00004
H15 -0.00014 -0.00028 0.00132
H16 0.00005 -0.00006 -0.00004
H17 -0.00004 0.00001 0.00010
H18 0.00069 -0.00370 -0.00238
H19 0.00016 0.00014 -0.00009
H20 0.00004 0.00004 0.00003
H21 -0.00001 -0.00001 -0.00008
H22 -0.00032 -0.00008 0.00003
H23 -0.00064 -0.00008 0.00026
H24 0.00001 -0.00002 -0.00001
H25 -0.00050 0.00044 0.00130
H26 0.00026 0.00006 0.00011
H27 -0.00009 0.00009 -0.00003
H28 0.00069 0.00370 -0.00269
H29 0.00029 -0.00012 -0.00009
H30 0.00002 0.00006 -0.00023
Cl1 0.00675 -0.00225 0.00002
Cl2 0.00024 -0.00022 0.00065
Cl3 0.00661 0.00208 0.00005
Cl4 0.00013 0.00037 0.00068
Cl5 -0.06436 -0.00004 -0.00093
Cl6 0.00121 0.00004 -0.00172
Tb1 0.00028 -0.00016 0.00059
Tb2 0.01800 -0.00019 -0.01888
Tb3 -0.00027 -0.00011 0.00014
Tb4 -0.00089 0.00001 -0.00021
Tb5 0.00026 0.00031 0.00041
Tb6 0.01016 0.00323 0.00817
Tb7 -0.00047 0.00014 0.00006
Tb8 -0.00089 -0.00016 -0.00018
Tb9 -0.00042 -0.00006 0.00024
Tb10 0.00964 -0.00288 0.00817
Tb11 0.00026 -0.00030 0.00018
Tb12 0.00184 0.00007 -0.00039

Cl5 moved by -0.01500 0.00000 0.00000; energy -100519.014618
H1 -0.00002 -0.00003 -0.00016
H2 -0.00010 0.00009 0.00017
H3 -0.00150 0.00067 0.00002
H4 0.00003 0.00002 -0.00043
H5 0.00066 -0.00017 0.00205
H6 -0.00009 0.00016 0.00019
H7 -0.00013 -0.00008 0.00005
H8 -0.00909 -0.00004 -0.00768
H9 -0.00004 -0.00003 -0.00011
H10 0.00002 0.00001 -0.00050
H11 -0.00006 -0.00002 -0.00006
H12 -0.00003 -0.00020 0.00012
H13 -0.00145 -0.00068 0.00002
H14 0.00004 0.00001 0.00028
H15 0.00022 0.00033 -0.00110
H16 0.00011 -0.00005 -0.00027
H17 -0.00005 0.00002 0.00000
H18 -0.00072 0.00374 0.00337
H19 0.00014 0.00015 -0.00009
H20 -0.00003 0.00004 0.00002
H21 -0.00004 -0.00002 -0.00008
H22 -0.00020 -0.00008 -0.00002
H23 0.00080 -0.00010 -0.00041
H24 0.00004 0.00004 0.00018
H25 -0.00010 -0.00018 -0.00111
H26 0.00025 0.00009 -0.00011
H27 -0.00008 0.00009 0.00006
H28 -0.00073 -0.00381 0.00313
H29 0.00031 -0.00013 -0.00010
H30 0.00002 0.00002 -0.00023
Cl1 -0.00667 0.00261 0.00028
Cl2 -0.00016 0.00069 -0.00097
Cl3 -0.00674 -0.00273 0.00030
Cl4 -0.00026 -0.00054 -0.00095
Cl5 0.06501 -0.00004 -0.00078
Cl6 -0.00073 0.00004 0.00139
Tb1 0.00024 -0.00016 0.00042
Tb2 -0.01907 -0.00012 0.01994
Tb3 -0.00049 -0.00061 0.00006
Tb4 0.00036 -0.00066 -0.00077
Tb5 0.00027 0.00034 0.00055
Tb6 -0.00926 -0.00219 -0.00811
Tb7 0.00013 0.00017 0.00023
Tb8 0.00037 0.00049 -0.00085
Tb9 -0.00039 -0.00008 0.00031
Tb10 -0.00977 0.00268 -0.00820
Tb11 0.00000 0.00018 0.00011
Tb12 -0.00104 0.00006 -0.00015

Cl5 moved by -0.00750 0.01299 0.00000; energy -100519.014652
H1 -0.00003 -0.00002 -0.00016
H2 -0.00006 0.00011 0.00016
H3 0.00013 0.00065 0.00010
H4 0.00004 0.00000 -0.00019
H5 0.00025 -0.00023 0.00105
H6 -0.00006 0.00016 0.00004
H7 -0.00012 -0.00008 0.00001
H8 -0.00454 -0.00128 -0.00388
H9 -0.00005 -0.00003 -0.00011
H10 0.00004 0.00000 -0.00050
H11 -0.00005 -0.00002 -0.00006
H12 -0.00003 -0.00015 0.00010
H13 -0.00145 0.00003 -0.00013
H14 0.00005 -0.00001 0.00041
H15 -0.00014 -0.00004 0.00114
H16 0.00010 -0.00011 -0.00003
H17 -0.00006 0.00002 0.00009
H18 -0.00346 0.00601 0.00634
H19 0.00015 0.00014 -0.00009
H20 -0.00002 0.00007 0.00002
H21 -0.00003 -0.00002 -0.00008
H22 -0.00022 -0.00014 -0.00002
H23 0.00045 -0.00112 -0.00024
H24 0.00001 0.00000 -0.00002
H25 0.00008 -0.00025 -0.00211
H26 0.00022 0.00006 -0.00024
H27 -0.00008 0.00009 0.00001
H28 0.00270 0.00222 -0.00272
H29 0.00032 -0.00013 -0.00010
H30 0.00001 0.00003 -0.00023
Cl1 -0.00321 0.00813 0.00023
Cl2 -0.00047 0.00115 -0.00184
Cl3 -0.00348 0.00554 0.00023
Cl4 0.00023 0.00036 0.00072
Cl5 0.03187 -0.05077 -0.00059
Cl6 -0.00026 0.00001 0.00063
Tb1 0.00025 -0.00017 0.00048
Tb2 -0.00927 0.00696 0.00965
Tb3 -0.00024 -0.00062 0.00002
Tb4 -0.00025 -0.00101 -0.00068
Tb5 0.00028 0.00032 0.00042
Tb6 -0.00138 0.01050 0.00760
Tb7 -0.00001 0.00037 0.00019
Tb8 0.00037 -0.00020 -0.00062
Tb9 -0.00041 -0.00008 0.00038
Tb10 -0.00771 0.01229 -0.01540
Tb11 -0.00014 -0.00006 0.00019
Tb12 -0.00030 0.00132 -0.00018

Cl5 moved by 0.00750 -0.01299 0.00000; energy -100519.014645
H1 -0.00002 -0.00004 -0.00017
H2 -0.00010 0.00001 0.00016
H3 -0.00006 -0.00071 -0.00019
H4 0.00007 0.00003 0.00032
H5 -0.00055 -0.00006 -0.00088
H6 0.00004 0.00014 -0.00022
H7 -0.00014 -0.00007 0.00010
H8 0.00456 0.00124 0.00383
H9 -0.00003 -0.00004 -0.00011
H10 0.00000 -0.00001 -0.00050
H11 -0.00006 -0.00002 -0.00006
H12 0.00005 -0.00016 0.00009
H13 0.00174 0.00012 0.00002
H14 0.00000 0.00007 -0.00008
H15 0.00022 0.00010 -0.00092
H16 0.00006 0.00000 -0.00029
H17 -0.00003 0.00002 0.00000
H18 0.00340 -0.00596 -0.00524
H19 0.00016 0.00015 -0.00009
H20 0.00002 0.00000 0.00002
H21 -0.00002 -0.00001 -0.00008
H22 -0.00030 -0.00002 0.00002
H23 -0.00030 0.00095 0.00009
H24 0.00004 0.00003 0.00019
H25 -0.00070 0.00052 0.00235
H26 0.00030 0.00009 0.00024
H27 -0.00009 0.00008 0.00002
H28 -0.00278 -0.00231 0.00317
H29 0.00029 -0.00011 -0.00009
H30 0.00004 0.00005 -0.00022
Cl1 0.00317 -0.00807 0.00007
Cl2 0.00054 -0.00066 0.00149
Cl3 0.00356 -0.00590 0.00012
Cl4 -0.00037 -0.00053 -0.00098
Cl5 -0.03281 0.05159 -0.00086
Cl6 0.00071 0.00007 -0.00092
Tb1 0.00027 -0.00016 0.00052
Tb2 0.00931 -0.00733 -0.00971
Tb3 -0.00053 -0.00010 0.00018
Tb4 -0.00027 0.00038 -0.00029
Tb5 0.00025 0.00033 0.00054
Tb6 0.00234 -0.00956 -0.00760
Tb7 -0.00033 -0.00006 0.00011
Tb8 -0.00091 0.00053 -0.00041
Tb9 -0.00040 -0.00005 0.00017
Tb10 0.00812 -0.01330 0.01632
Tb11 0.00040 -0.00006 0.00011
Tb12 0.00113 -0.00120 -0.00036

Cl5 moved by -0.00097 -0.00168 0.01487; energy -100519.014286
H1 -0.00002 -0.00003 0.00025
H2 -0.00010 0.00012 0.00101
H3 -0.00007 0.00024 -0.00007
H4 0.00018 0.00001 0.00050
H5 -0.00086 -0.00012 0.00080
H6 -0.00005 0.00015 0.00093
H7 -0.00014 -0.00008 0.00119
H8 -0.00052 0.00012 0.00063
H9 -0.00007 -0.00001 0.00083
H10 0.00002 -0.00001 -0.00004
H11 -0.00006 -0.00003 0.00032
H12 0.00007 -0.00018 0.00095
H13 0.00020 -0.00031 -0.00005
H14 -0.00002 0.00007 0.00048
H15 0.00039 0.00055 0.00024
H16 0.00011 0.00013 0.00078
H17 -0.00003 0.00003 0.00116
H18 0.00107 -0.00162 0.00075
H19 0.00019 0.00016 0.00085
H20 0.00000 0.00003 0.00035
H21 -0.00002 -0.00001 0.00031
H22 -0.00038 -0.00020 0.00149
H23 0.00151 -0.00002 0.01357
H24 -0.00001 -0.00002 0.00045
H25 0.00003 -0.00039 0.00066
H26 0.00029 -0.00009 0.00100
H27 -0.00009 0.00008 0.00114
H28 0.00023 0.00043 0.00166
H29 0.00030 -0.00015 0.00091
H30 0.00002 0.00004 0.00022
Cl1 -0.00033 -0.00052 -0.00502
Cl2 0.00089 -0.00128 0.00288
Cl3 -0.00039 -0.00139 -0.00499
Cl4 0.00069 0.00126 0.00260
Cl5 0.00405 0.00688 -0.10924
Cl6 -0.00134 0.00003 0.00268
Tb1 0.00036 -0.00019 -0.00199
Tb2 -0.01911 -0.00105 0.03710
Tb3 -0.00045 -0.00027 -0.00257
Tb4 -0.00014 -0.00042 -0.00231
Tb5 0.00023 0.00015 -0.00197
Tb6 0.00658 0.01030 0.03040
Tb7 -0.00007 0.00013 -0.00253
Tb8 -0.00033 0.00037 -0.00235
Tb9 -0.00048 0.00014 -0.00221
Tb10 0.00697 -0.01299 0.03374
Tb11 0.00010 -0.00011 -0.00257
Tb12 0.00062 0.00004 -0.00493

Cl5 moved by 0.00097 0.00168 -0.01487; energy -100519.014294
H1 -0.00002 -0.00004 -0.00058
H2 -0.00005 0.00000 -0.00071
H3 0.00016 -0.00027 -0.00005
H4 -0.00006 0.00002 -0.00038
H5 0.00053 -0.00017 -0.00064
H6 0.00002 0.00015 -0.00112
H7 -0.00012 -0.00006 -0.00109
H8 0.00047 -0.00019 -0.00070
H9 -0.00001 -0.00006 -0.00107
H10 0.00002 0.00000 -0.00096
H11 -0.00005 -0.00001 -0.00046
H12 -0.00005 -0.00012 -0.00078
H13 0.00006 0.00045 -0.00009
H14 0.00007 0.00000 -0.00016
H15 -0.00030 -0.00046 -0.00005
H16 0.00005 -0.00024 -0.00111
H17 -0.00006 0.00000 -0.00108
H18 -0.00108 0.00158 0.00023
H19 0.00012 0.00013 -0.00105
H20 0.00000 0.00004 -0.00030
H21 -0.00003 -0.00002 -0.00048
H22 -0.00014 0.00005 -0.00149
H23 -0.00131 -0.00015 -0.01319
H24 0.00006 0.00005 -0.00029
H25 -0.00062 0.00061 -0.00049
H26 0.00023 0.00024 -0.00101
H27 -0.00008 0.00009 -0.00113
H28 -0.00027 -0.00051 -0.00117
H29 0.00030 -0.00010 -0.00111
H30 0.00002 0.00004 -0.00068
Cl1 0.00048 0.00072 0.00529
Cl2 -0.00085 0.00182 -0.00330
Cl3 0.00033 0.00093 0.00531
Cl4 -0.00085 -0.00149 -0.00294
Cl5 -0.00419 -0.00660 0.10699
Cl6 0.00187 0.00004 -0.00307
Tb1 0.00017 -0.00014 0.00303
Tb2 0.01811 0.00075 -0.03639
Tb3 -0.00031 -0.00045 0.00282
Tb4 -0.00039 -0.00022 0.00140
Tb5 0.00029 0.00050 0.00297
Tb6 -0.00544 -0.00897 -0.03012
Tb7 -0.00028 0.00019 0.00287
Tb8 -0.00019 -0.00004 0.00138
Tb9 -0.00034 -0.00027 0.00280
Tb10 -0.00662 0.01213 -0.03313
Tb11 0.00017 -0.00001 0.00290
Tb12 0.00020 0.00009 0.00437

Tb1 moved by 0.01500 0.00000 0.00000; energy -100519.013692
H1 0.01478 0.01389 -0.00354
H2 0.00124 0.00826 -0.00209
H3 0.00004 0.00013 -0.00068
H4 -0.00004 -0.00001 -0.00001
H5 0.00034 -0.00013 -0.00035
H6 0.00752 0.00000 0.00247
H7 0.00424 -0.00106 -0.00095
H8 -0.00007 -0.00004 -0.00002
H9 0.01015 0.00021 -0.00211
H10 0.00026 -0.00071 -0.00179
H11 0.01511 -0.01400 0.00213
H12 0.00771 -0.00181 0.00059
H13 0.00010 -0.00009 -0.00073
H14 0.00027 -0.00033 0.00061
H15 -0.00012 -0.00029 -0.00006
H16 -0.00058 -0.00177 0.00047
H17 0.00003 -0.00258 0.00023
H18 -0.00004 -0.00001 0.00039
H19 0.00452 -0.00521 0.00081
H20 0.00048 0.00035 -0.00067
H21 0.03615 0.00027 0.00513
H22 0.01650 -0.00072 -0.00686
H23 -0.00007 0.00004 0.00154
H24 0.00024 0.00082 -0.00010
H25 -0.00047 0.00046 0.00002
H26 -0.00084 0.00190 0.00065
H27 -0.00075 0.00325 0.00025
H28 -0.00001 0.00001 0.00015
H29 -0.00509 -0.00033 -0.00239
H30 -0.00083 0.00010 0.00168
Cl1 0.00006 0.00011 0.00000
Cl2 0.00150 0.00023 -0.00043
Cl3 -0.00005 -0.00025 0.00001
Cl4 -0.00067 -0.00044 -0.00029
Cl5 -0.00021 -0.00004 0.00024
Cl6 -0.00040 0.00042 -0.00021
Tb1 -0.18821 0.00062 0.00520
Tb2 -0.00031 -0.00014 0.00011
Tb3 -0.00118 -0.00269 -0.00449
Tb4 -0.00039 -0.00199 0.00572
Tb5 0.03521 0.00687 -0.00239
Tb6 0.00061 0.00091 0.00008
Tb7 -0.00126 0.00233 -0.00569
Tb8 0.00103 0.00267 0.00506
Tb9 0.03657 -0.00777 -0.00015
Tb10 0.00013 -0.00051 -0.00004
Tb11 0.00370 -0.00110 0.01245
Tb12 0.00308 0.00016 -0.00998

Tb1 moved by -0.01500 0.00000 0.00000; energy -100519.013683
H1 -0.01452 -0.01348 0.00319
H2 -0.00152 -0.00823 0.00242
H3 0.00005 -0.00017 0.00059
H4 0.00016 0.00004 0.00014
H5 -0.00064 -0.00016 0.00054
H6 -0.00740 0.00029 -0.00239
H7 -0.00436 0.00094 0.00069
H8 0.00006 -0.00003 -0.00003
H9 -0.01055 0.00002 0.00204
H10 -0.00022 0.00070 0.00082
H11 -0.01486 0.01342 -0.00219
H12 -0.00789 0.00136 -0.00048
H13 0.00016 0.00024 0.00062
H14 -0.00022 0.00040 -0.00030
H15 0.00021 0.00037 0.00028
H16 0.00073 0.00167 -0.00080
H17 -0.00016 0.00262 -0.00013
H18 0.00000 0.00002 0.00061
H19 -0.00444 0.00537 -0.00091
H20 -0.00048 -0.00027 0.00070
H21 -0.03974 -0.00027 -0.00576
H22 -0.01512 0.00044 0.00602
H23 0.00024 -0.00021 -0.00156
H24 -0.00019 -0.00080 0.00029
H25 -0.00014 -0.00021 0.00017
H26 0.00137 -0.00177 -0.00068
H27 0.00058 -0.00309 -0.00023
H28 -0.00004 -0.00008 0.00031
H29 0.00672 0.00007 0.00244
H30 0.00092 -0.00002 -0.00221
Cl1 0.00007 0.00007 0.00026
Cl2 -0.00143 0.00023 0.00012
Cl3 -0.00002 -0.00022 0.00030
Cl4 0.00054 0.00026 0.00002
Cl5 -0.00025 -0.00004 0.00005
Cl6 0.00086 -0.00033 -0.00008
Tb1 0.18896 -0.00072 -0.00306
Tb2 0.00065 -0.00017 -0.00042
Tb3 0.00045 0.00204 0.00468
Tb4 -0.00011 0.00139 -0.00671
Tb5 -0.03462 -0.00583 0.00327
Tb6 0.00016 -0.00020 -0.00029
Tb7 0.00093 -0.00212 0.00601
Tb8 -0.00155 -0.00240 -0.00605
Tb9 -0.03731 0.00726 0.00062
Tb10 -0.00039 0.00063 -0.00025
Tb11 -0.00340 0.00099 -0.01207
Tb12 -0.00221 -0.00001 0.00942

Tb1 moved by -0.00750 0.01299 0.00000; energy -100519.013761
H1 0.00549 0.02009 0.00018
H2 0.00678 -0.01213 0.00461
H3 0.00028 -0.00026 0.00119
H4 0.00012 0.00037 0.00002
H5 -0.00044 0.00024 0.00046
H6 -0.00391 0.00404 -0.00243
H7 -0.00325 0.00465 -0.00035
H8 0.00003 -0.00005 -0.00001
H9 -0.00539 0.00956 0.00463
H10 -0.00067 -0.00016 -0.00133
H11 -0.01855 0.03179 -0.00497
H12 -0.00536 0.00555 0.00132
H13 0.00005 -0.00006 -0.00101
H14 -0.00054 -0.00004 0.00130
H15 0.00042 -0.00001 0.00021
H16 0.00292 0.00077 -0.00078
H17 0.00244 0.00066 -0.00033
H18 -0.00003 -0.00003 0.00051
H19 -0.00681 0.00167 0.00079
H20 0.00002 0.00003 0.00135
H21 -0.01959 0.00528 -0.00180
H22 -0.00901 0.00947 0.00364
H23 0.00010 -0.00002 -0.00095
H24 0.00066 -0.00092 0.00001
H25 -0.00049 -0.00020 0.00026
H26 -0.00161 -0.00062 -0.00056
H27 -0.00176 -0.00145 -0.00029
H28 0.00001 -0.00010 0.00040
H29 0.00334 0.00628 0.00126
H30 0.00045 0.00053 -0.00083
Cl1 0.00006 0.00007 0.00030
Cl2 -0.00069 0.00148 0.00015
Cl3 -0.00002 -0.00024 0.00007
Cl4 0.00054 -0.00046 -0.00003
Cl5 -0.00024 -0.00004 0.00007
Cl6 0.00026 -0.00068 -0.00001
Tb1 0.09455 -0.15118 -0.00479
Tb2 0.00039 -0.00054 -0.00027
Tb3 -0.00240 0.00300 0.00944
Tb4 -0.00250 0.00147 -0.01313
Tb5 -0.02514 0.02832 0.00164
Tb6 -0.00025 0.00027 -0.00016
Tb7 0.00156 0.00134 -0.00590
Tb8 0.00127 0.00109 0.00516
Tb9 -0.01196 0.03336 0.00270
Tb10 0.00027 0.00054 -0.00022
Tb11 -0.00140 -0.00130 -0.00603
Tb12 0.00000 -0.00145 0.00449

Tb1 moved by 0.00750 -0.01299 0.00000; energy -100519.013759
H1 -0.00525 -0.01965 -0.00054
H2 -0.00711 0.01250 -0.00425
H3 -0.00019 0.00021 -0.00125
H4 0.00000 -0.00034 0.00011
H5 0.00014 -0.00053 -0.00028
H6 0.00394 -0.00376 0.00258
H7 0.00295 -0.00471 0.00011
H8 -0.00003 -0.00002 -0.00004
H9 0.00449 -0.00822 -0.00413
H10 0.00071 0.00014 0.00034
H11 0.02031 -0.03503 0.00539
H12 0.00526 -0.00636 -0.00131
H13 0.00020 0.00020 0.00090
H14 0.00058 0.00011 -0.00098
H15 -0.00032 0.00009 0.00001
H16 -0.00273 -0.00088 0.00045
H17 -0.00254 -0.00065 0.00043
H18 -0.00001 0.00004 0.00048
H19 0.00718 -0.00160 -0.00093
H20 -0.00003 0.00007 -0.00135
H21 0.01894 -0.00529 0.00160
H22 0.00911 -0.00971 -0.00385
H23 0.00006 -0.00015 0.00092
H24 -0.00062 0.00096 0.00021
H25 -0.00013 0.00044 -0.00007
H26 0.00214 0.00073 0.00053
H27 0.00162 0.00162 0.00032
H28 -0.00005 0.00002 0.00006
H29 -0.00261 -0.00668 -0.00141
H30 -0.00040 -0.00046 0.00038
Cl1 0.00007 0.00010 -0.00003
Cl2 0.00077 -0.00101 -0.00046
Cl3 -0.00006 -0.00023 0.00025
Cl4 -0.00066 0.00029 -0.00024
Cl5 -0.00022 -0.00003 0.00022
Cl6 0.00019 0.00075 -0.00028
Tb1 -0.09518 0.15260 0.00468
Tb2 -0.00005 0.00023 -0.00006
Tb3 0.00160 -0.00366 -0.00920
Tb4 0.00196 -0.00207 0.01200
Tb5 0.02525 -0.02789 -0.00058
Tb6 0.00100 0.00044 -0.00006
Tb7 -0.00198 -0.00106 0.00621
Tb8 -0.00183 -0.00078 -0.00612
Tb9 0.01153 -0.03321 -0.00202
Tb10 -0.00052 -0.00041 -0.00009
Tb11 0.00171 0.00122 0.00632
Tb12 0.00082 0.00161 -0.00498

Tb1 moved by -0.00097 -0.00168 0.01487; energy -100519.013843
H1 -0.00591 -0.00745 0.00883
H2 -0.00352 0.00508 0.00796
H3 -0.00021 0.00038 -0.00177
H4 -0.00001 -0.00008 -0.00084
H5 0.00009 -0.00018 -0.00281
H6 0.00179 -0.00086 0.02249
H7 0.00062 -0.00196 0.02705
H8 -0.00004 -0.00005 -0.00083
H9 -0.00429 0.00461 0.01576
H10 -0.00086 -0.00177 -0.00166
H11 0.00467 -0.01014 0.01051
H12 0.00181 0.00357 0.01437
H13 -0.00005 -0.00034 -0.00153
H14 0.00082 0.00098 -0.00093
H15 0.00006 -0.00021 -0.00110
H16 -0.00022 -0.00014 0.00304
H17 -0.00039 -0.00015 0.00342
H18 -0.00001 -0.00001 -0.00039
H19 0.00037 0.00014 0.01167
H20 -0.00039 0.00057 -0.00042
H21 0.00326 0.00012 0.00956
H22 -0.01044 -0.00090 0.01929
H23 0.00060 -0.00015 -0.00163
H24 0.00073 -0.00101 -0.00106
H25 -0.00003 0.00039 -0.00115
H26 0.00077 -0.00028 0.00313
H27 0.00075 -0.00039 0.00342
H28 -0.00005 0.00000 -0.00068
H29 0.00001 -0.00124 0.01208
H30 0.00218 -0.00015 -0.00213
Cl1 0.00005 0.00019 -0.00235
Cl2 -0.00003 -0.00005 -0.00479
Cl3 -0.00011 -0.00036 -0.00231
Cl4 -0.00026 -0.00020 -0.00196
Cl5 -0.00015 -0.00001 -0.00236
Cl6 0.00064 0.00015 -0.00199
Tb1 0.01632 0.01654 -0.16696
Tb2 0.00028 -0.00009 0.00570
Tb3 -0.00653 0.01115 0.00865
Tb4 0.00492 -0.00856 0.00819
Tb5 -0.00294 -0.00570 -0.01889
Tb6 0.00046 0.00033 0.00494
Tb7 -0.00591 -0.01072 0.01179
Tb8 0.00486 0.00932 0.00606
Tb9 -0.00255 -0.00077 -0.01957
Tb10 -0.00016 -0.00001 0.00491
Tb11 0.01123 0.00009 0.00906
Tb12 -0.01223 0.00031 0.00823

Tb1 moved by 0.00097 0.00168 -0.01487; energy -100519.013828
H1 0.00589 0.00741 -0.00906
H2 0.00337 -0.00497 -0.00774
H3 0.00030 -0.00042 0.00168
H4 0.00013 0.00011 0.00098
H5 -0.00039 -0.00011 0.00293
H6 -0.00208 0.00118 -0.02511
H7 -0.00082 0.00172 -0.02437
H8 0.00003 -0.00003 0.00078
H9 0.00409 -0.00448 -0.01583
H10 0.00087 0.00169 0.00061
H11 -0.00474 0.01005 -0.01073
H12 -0.00187 -0.00400 -0.01425
H13 0.00031 0.00048 0.00141
H14 -0.00081 -0.00097 0.00133
H15 0.00002 0.00029 0.00132
H16 0.00039 0.00005 -0.00338
H17 0.00029 0.00017 -0.00330
H18 -0.00003 0.00003 0.00139
H19 -0.00020 -0.00008 -0.01165
H20 0.00037 -0.00046 0.00042
H21 -0.00317 -0.00014 -0.00969
H22 0.01053 0.00070 -0.01957
H23 -0.00043 -0.00002 0.00160
H24 -0.00071 0.00109 0.00128
H25 -0.00058 -0.00015 0.00135
H26 -0.00027 0.00042 -0.00315
H27 -0.00091 0.00058 -0.00338
H28 0.00001 -0.00008 0.00114
H29 0.00064 0.00098 -0.01221
H30 -0.00205 0.00022 0.00160
Cl1 0.00009 -0.00001 0.00261
Cl2 0.00010 0.00051 0.00451
Cl3 0.00003 -0.00012 0.00261
Cl4 0.00013 0.00002 0.00170
Cl5 -0.00031 -0.00006 0.00264
Cl6 -0.00018 -0.00007 0.00170
Tb1 -0.01618 -0.01650 0.16793
Tb2 0.00007 -0.00022 -0.00600
Tb3 0.00568 -0.01171 -0.00825
Tb4 -0.00553 0.00799 -0.00942
Tb5 0.00346 0.00633 0.01981
Tb6 0.00030 0.00038 -0.00515
Tb7 0.00549 0.01087 -0.01116
Tb8 -0.00542 -0.00906 -0.00725
Tb9 0.00175 0.00064 0.02009
Tb10 -0.00010 0.00013 -0.00521
Tb11 -0.01083 -0.00021 -0.00851
Tb12 0.01327 -0.00020 -0.00902

Tb2 moved by 0.01500 0.00000 0.00000; energy -100519.013656
H1 -0.00007 -0.00003 -0.00018
H2 -0.00012 0.00037 0.00096
H3 0.00676 0.00304 0.00024
H4 -0.00111 0.00001 0.00119
H5 0.00788 -0.00010 0.00089
H6 0.00072 0.00012 -0.00034
H7 -0.00008 -0.00008 0.00003
H8 0.03879 -0.00002 0.00040
H9 -0.00002 -0.00004 -0.00001
H10 0.00002 0.00000 -0.00049
H11 -0.00006 0.00001 -0.00007
H12 0.00018 -0.00031 0.00092
H13 0.00724 -0.00262 0.00011
H14 0.00028 -0.00022 -0.00026
H15 -0.00040 -0.00267 0.00081
H16 -0.00033 -0.00034 -0.00030
H17 -0.00005 -0.00003 0.00004
H18 0.01363 0.01248 0.00144
H19 0.00015 0.00012 0.00002
H20 0.00000 0.00004 -0.00001
H21 -0.00001 -0.00002 -0.00017
H22 -0.00036 0.00014 -0.00163
H23 -0.00983 -0.00001 -0.00443
H24 0.00028 0.00027 -0.00034
H25 -0.00066 0.00285 0.00074
H26 -0.00015 0.00030 -0.00013
H27 -0.00011 0.00014 0.00000
H28 0.01370 -0.01265 0.00106
H29 0.00025 -0.00014 -0.00028
H30 0.00003 0.00004 -0.00021
Cl1 0.00965 -0.00257 0.00648
Cl2 0.00018 -0.00002 -0.00022
Cl3 0.00949 0.00246 0.00648
Cl4 0.00005 0.00016 -0.00019
Cl5 0.01905 -0.00006 -0.01804
Cl6 -0.00007 0.00005 -0.00006
Tb1 -0.00023 -0.00019 0.00057
Tb2 -0.19268 -0.00028 0.00370
Tb3 -0.00041 -0.00037 0.00009
Tb4 -0.00125 -0.00190 -0.00603
Tb5 0.00051 0.00088 0.00053
Tb6 0.03849 0.00907 -0.00035
Tb7 -0.00015 0.00016 0.00013
Tb8 -0.00133 0.00158 -0.00616
Tb9 -0.00016 -0.00064 0.00030
Tb10 0.03792 -0.00862 -0.00061
Tb11 0.00013 -0.00007 0.00024
Tb12 0.00430 -0.00029 0.01314

Tb2 moved by -0.01500 0.00000 0.00000; energy -100519.013639
H1 0.00002 -0.00003 -0.00014
H2 -0.00003 -0.00025 -0.00064
H3 -0.00702 -0.00284 -0.00026
H4 0.00127 0.00002 -0.00111
H5 -0.00809 -0.00020 -0.00084
H6 -0.00075 0.00017 0.00018
H7 -0.00018 -0.00007 0.00008
H8 -0.04295 -0.00005 -0.00027
H9 -0.00006 -0.00003 -0.00021
H10 0.00002 -0.00001 -0.00050
H11 -0.00006 -0.00004 -0.00005
H12 -0.00017 0.00000 -0.00074
H13 -0.00735 0.00251 -0.00014
H14 -0.00023 0.00028 0.00058
H15 0.00047 0.00272 -0.00061
H16 0.00050 0.00022 -0.00003
H17 -0.00003 0.00006 0.00005
H18 -0.01346 -0.01204 -0.00027
H19 0.00015 0.00016 -0.00020
H20 0.00000 0.00003 0.00006
H21 -0.00004 0.00000 0.00001
H22 -0.00016 -0.00029 0.00161
H23 0.01076 -0.00016 0.00456
H24 -0.00023 -0.00023 0.00050
H25 0.00004 -0.00258 -0.00057
H26 0.00067 -0.00014 0.00012
H27 -0.00005 0.00004 0.00002
H28 -0.01353 0.01214 -0.00043
H29 0.00035 -0.00010 0.00009
H30 0.00002 0.00004 -0.00024
Cl1 -0.00969 0.00291 -0.00637
Cl2 -0.00010 0.00049 -0.00010
Cl3 -0.00974 -0.00310 -0.00632
Cl4 -0.00018 -0.00033 -0.00007
Cl5 -0.01802 -0.00001 0.01709
Cl6 0.00053 0.00002 -0.00023
Tb1 0.00074 -0.00014 0.00043
Tb2 0.19526 0.00000 -0.00337
Tb3 -0.00036 -0.00035 0.00012
Tb4 0.00075 0.00125 0.00507
Tb5 0.00001 -0.00024 0.00043
Tb6 -0.03766 -0.00778 0.00024
Tb7 -0.00020 0.00016 0.00018
Tb8 0.00086 -0.00123 0.00515
Tb9 -0.00065 0.00050 0.00025
Tb10 -0.03810 0.00816 0.00041
Tb11 0.00014 -0.00006 0.00006
Tb12 -0.00349 0.00041 -0.01359

Tb2 moved by -0.00750 0.01299 0.00000; energy -100519.013612
H1 0.00001 -0.00003 -0.00013
H2 0.00031 -0.00049 -0.00132
H3 -0.00063 0.00208 -0.00035
H4 0.00065 0.00070 -0.00047
H5 -0.00419 0.00884 -0.00027
H6 -0.00035 0.00077 0.00005
H7 -0.00018 -0.00006 0.00007
H8 -0.02077 0.00580 -0.00019
H9 0.00000 -0.00001 -0.00030
H10 0.00003 -0.00001 -0.00051
H11 -0.00004 -0.00006 -0.00007
H12 -0.00006 -0.00031 0.00099
H13 -0.00636 0.00463 0.00021
H14 -0.00028 0.00020 -0.00033
H15 0.00267 0.00087 -0.00023
H16 0.00058 0.00002 -0.00017
H17 0.00004 0.00001 0.00004
H18 0.00331 0.01792 0.00189
H19 0.00010 0.00011 0.00000
H20 0.00000 0.00003 0.00004
H21 -0.00005 -0.00004 -0.00005
H22 -0.00027 0.00004 0.00090
H23 0.00532 0.00659 0.00226
H24 0.00007 -0.00007 0.00093
H25 -0.00245 -0.00169 -0.00024
H26 0.00013 -0.00012 0.00018
H27 -0.00012 0.00009 0.00002
H28 -0.01605 0.02864 -0.00163
H29 0.00030 -0.00005 -0.00001
H30 0.00002 0.00003 -0.00025
Cl1 -0.00815 0.01369 -0.01404
Cl2 -0.00026 0.00023 -0.00023
Cl3 -0.00186 0.00991 0.00727
Cl4 0.00012 -0.00036 -0.00001
Cl5 -0.00936 0.00711 0.00883
Cl6 0.00037 0.00024 -0.00019
Tb1 0.00051 -0.00053 0.00048
Tb2 0.09711 -0.17297 -0.00174
Tb3 -0.00040 -0.00039 0.00018
Tb4 -0.00226 0.00262 0.01094
Tb5 -0.00040 0.00025 0.00053
Tb6 -0.02726 0.02839 -0.00102
Tb7 -0.00018 0.00026 0.00014
Tb8 0.00222 0.00180 -0.00671
Tb9 -0.00002 0.00039 0.00022
Tb10 -0.01054 0.03672 0.00125
Tb11 0.00015 -0.00011 0.00014
Tb12 -0.00149 -0.00167 -0.00709

Tb2 moved by 0.00750 -0.01299 0.00000; energy -100519.013617
H1 -0.00006 -0.00004 -0.00019
H2 -0.00046 0.00061 0.00163
H3 -0.00008 -0.00082 0.00076
H4 -0.00052 -0.00066 0.00060
H5 0.00381 -0.00905 0.00037
H6 0.00033 -0.00048 -0.00021
H7 -0.00008 -0.00009 0.00005
H8 0.02014 -0.00586 0.00034
H9 -0.00008 -0.00006 0.00008
H10 0.00001 -0.00001 -0.00049
H11 -0.00008 0.00002 -0.00006
H12 0.00007 0.00000 -0.00081
H13 0.00662 -0.00482 -0.00030
H14 0.00032 -0.00014 0.00066
H15 -0.00258 -0.00084 0.00043
H16 -0.00041 -0.00014 -0.00015
H17 -0.00013 0.00002 0.00006
H18 -0.00315 -0.01746 -0.00071
H19 0.00021 0.00018 -0.00017
H20 0.00000 0.00004 0.00001
H21 0.00000 0.00001 -0.00011
H22 -0.00025 -0.00019 -0.00090
H23 -0.00508 -0.00696 -0.00230
H24 -0.00003 0.00010 -0.00078
H25 0.00187 0.00195 0.00040
H26 0.00039 0.00028 -0.00019
H27 -0.00005 0.00009 0.00000
H28 0.01771 -0.03170 0.00258
H29 0.00030 -0.00019 -0.00018
H30 0.00003 0.00005 -0.00020
Cl1 0.00757 -0.01228 0.01322
Cl2 0.00034 0.00024 -0.00008
Cl3 0.00163 -0.01062 -0.00715
Cl4 -0.00025 0.00019 -0.00025
Cl5 0.00924 -0.00718 -0.00878
Cl6 0.00009 -0.00016 -0.00010
Tb1 0.00001 0.00021 0.00052
Tb2 -0.09661 0.17317 0.00123
Tb3 -0.00037 -0.00032 0.00003
Tb4 0.00173 -0.00327 -0.01183
Tb5 0.00092 0.00040 0.00042
Tb6 0.02753 -0.02779 0.00097
Tb7 -0.00016 0.00004 0.00017
Tb8 -0.00274 -0.00142 0.00571
Tb9 -0.00079 -0.00053 0.00033
Tb10 0.01069 -0.03638 -0.00139
Tb11 0.00011 -0.00001 0.00016
Tb12 0.00229 0.00183 0.00659

Tb2 moved by -0.00097 -0.00168 0.01487; energy -100519.013760
H1 -0.00003 -0.00003 -0.00108
H2 0.00019 -0.00036 -0.00142
H3 -0.00156 0.00184 0.01369
H4 0.00218 -0.00009 -0.00126
H5 0.00190 -0.00160 0.03580
H6 0.00009 -0.00008 -0.00267
H7 -0.00012 -0.00009 -0.00245
H8 -0.00477 -0.00081 0.00884
H9 0.00005 -0.00012 -0.00207
H10 0.00002 0.00000 -0.00144
H11 -0.00007 0.00000 -0.00087
H12 0.00013 0.00027 -0.00199
H13 -0.00087 -0.00282 0.01399
H14 -0.00002 -0.00017 -0.00053
H15 0.00000 0.00013 0.00274
H16 0.00020 -0.00053 -0.00176
H17 -0.00005 0.00003 -0.00223
H18 0.00045 0.00132 0.01209
H19 0.00009 0.00015 -0.00209
H20 -0.00002 0.00004 -0.00081
H21 -0.00003 0.00001 -0.00097
H22 -0.00059 -0.00001 -0.00176
H23 -0.00165 -0.00093 0.00998
H24 -0.00002 0.00006 -0.00083
H25 0.00022 0.00020 0.00274
H26 0.00055 0.00051 -0.00162
H27 -0.00009 0.00009 -0.00227
H28 0.00300 -0.00749 0.01225
H29 0.00027 -0.00003 -0.00204
H30 0.00003 0.00003 -0.00113
Cl1 0.00717 -0.01455 0.03302
Cl2 0.00010 0.00033 -0.00282
Cl3 0.00646 0.01166 0.03073
Cl4 -0.00007 -0.00015 -0.00279
Cl5 -0.01999 -0.00100 0.03625
Cl6 0.00017 0.00001 -0.00285
Tb1 0.00056 -0.00008 0.00635
Tb2 0.01601 0.02266 -0.17698
Tb3 -0.00043 -0.00028 0.00583
Tb4 -0.00593 0.01013 0.00842
Tb5 0.00027 0.00036 0.00552
Tb6 -0.00179 -0.00539 -0.02778
Tb7 -0.00020 0.00010 0.00605
Tb8 -0.00629 -0.01061 0.01109
Tb9 -0.00054 -0.00024 0.00534
Tb10 -0.00465 -0.00265 -0.02810
Tb11 0.00022 -0.00009 0.00588
Tb12 0.00942 0.00026 0.00801

Tb2 moved by 0.00097 0.00168 -0.01487; energy -100519.013774
H1 -0.00001 -0.00003 0.00075
H2 -0.00035 0.00048 0.00176
H3 0.00153 -0.00169 -0.01358
H4 -0.00195 0.00012 0.00129
H5 -0.00198 0.00129 -0.03270
H6 -0.00011 0.00039 0.00257
H7 -0.00014 -0.00006 0.00258
H8 0.00484 0.00072 -0.00901
H9 -0.00014 0.00005 0.00187
H10 0.00002 -0.00001 0.00044
H11 -0.00005 -0.00003 0.00075
H12 -0.00011 -0.00058 0.00219
H13 0.00086 0.00254 -0.01372
H14 0.00006 0.00022 0.00084
H15 0.00008 -0.00007 -0.00250
H16 -0.00004 0.00040 0.00144
H17 -0.00004 0.00000 0.00233
H18 -0.00049 -0.00131 -0.01115
H19 0.00021 0.00014 0.00193
H20 0.00002 0.00003 0.00086
H21 -0.00002 -0.00004 0.00081
H22 0.00007 -0.00015 0.00178
H23 0.00187 0.00075 -0.00987
H24 0.00006 -0.00003 0.00097
H25 -0.00083 0.00006 -0.00252
H26 -0.00003 -0.00035 0.00161
H27 -0.00008 0.00009 0.00230
H28 -0.00297 0.00727 -0.01187
H29 0.00033 -0.00022 0.00186
H30 0.00001 0.00005 0.00069
Cl1 -0.00763 0.01580 -0.03366
Cl2 -0.00002 0.00013 0.00253
Cl3 -0.00691 -0.01284 -0.03091
Cl4 -0.00006 -0.00003 0.00255
Cl5 0.02091 0.00090 -0.03698
Cl6 0.00029 0.00006 0.00258
Tb1 -0.00004 -0.00025 -0.00538
Tb2 -0.01618 -0.02284 0.17480
Tb3 -0.00033 -0.00044 -0.00566
Tb4 0.00536 -0.01061 -0.00921
Tb5 0.00026 0.00029 -0.00459
Tb6 0.00256 0.00613 0.02772
Tb7 -0.00014 0.00021 -0.00578
Tb8 0.00569 0.01074 -0.01186
Tb9 -0.00027 0.00010 -0.00480
Tb10 0.00440 0.00274 0.02794
Tb11 0.00004 -0.00003 -0.00561
Tb12 -0.00854 -0.00012 -0.00840

Tb3 moved by 0.01500 0.00000 0.00000; energy -100519.013607
H1 -0.00012 -0.00003 0.00077
H2 0.00063 0.00002 0.00028
H3 0.00006 -0.00002 -0.00004
H4 0.00006 -0.00001 0.00008
H5 -0.00014 -0.00007 0.00018
H6 0.00022 0.00041 0.00063
H7 0.00333 0.00782 0.00230
H8 0.00000 -0.00004 0.00000
H9 0.00968 0.00102 -0.00061
H10 0.03607 0.00045 -0.00288
H11 0.00022 0.00084 -0.00068
H12 -0.00024 0.00033 0.00003
H13 0.00013 0.00015 -0.00005
H14 0.00002 0.00004 0.00015
H15 -0.00004 0.00006 -0.00008
H16 -0.00014 -0.00031 -0.00189
H17 0.00146 0.00043 -0.00059
H18 -0.00001 0.00001 0.00056
H19 -0.00031 0.00278 -0.00041
H20 0.01509 -0.01444 -0.00014
H21 0.00027 -0.00019 -0.00053
H22 -0.00039 -0.00025 0.00015
H23 0.00008 -0.00016 0.00001
H24 -0.00001 0.00000 0.00013
H25 -0.00026 0.00008 0.00019
H26 0.00022 -0.00034 0.00068
H27 0.00717 -0.00335 0.00031
H28 -0.00003 -0.00005 0.00018
H29 -0.00019 -0.00296 -0.00047
H30 0.01362 0.01151 0.00104
Cl1 0.00021 -0.00017 0.00007
Cl2 0.01095 -0.00444 0.00884
Cl3 -0.00037 -0.00022 0.00029
Cl4 0.01445 -0.00038 -0.01319
Cl5 -0.00012 0.00019 0.00011
Cl6 0.01001 0.00362 0.00704
Tb1 -0.00058 -0.00295 -0.00604
Tb2 0.00014 -0.00019 -0.00021
Tb3 -0.19907 -0.00290 -0.00193
Tb4 -0.00072 -0.00031 -0.00052
Tb5 0.00358 0.00063 0.01232
Tb6 0.00037 0.00038 -0.00007
Tb7 0.03784 -0.00926 -0.00073
Tb8 -0.00004 -0.00044 -0.00047
Tb9 -0.00074 0.00322 -0.00556
Tb10 -0.00009 0.00008 -0.00021
Tb11 0.03710 0.00872 0.00138
Tb12 0.00061 0.00067 -0.00038

Tb3 moved by -0.01500 0.00000 0.00000; energy -100519.013619
H1 0.00006 -0.00004 -0.00107
H2 -0.00080 0.00010 0.00002
H3 0.00003 -0.00001 -0.00005
H4 0.00006 0.00004 0.00005
H5 -0.00016 -0.00021 -0.00001
H6 -0.00023 -0.00010 -0.00081
H7 -0.00339 -0.00792 -0.00216
H8 0.00000 -0.00004 -0.00005
H9 -0.00989 -0.00108 0.00047
H10 -0.03265 -0.00045 0.00140
H11 -0.00034 -0.00088 0.00055
H12 0.00027 -0.00063 0.00015
H13 0.00013 0.00000 -0.00007
H14 0.00003 0.00002 0.00016
H15 0.00012 0.00001 0.00030
H16 0.00028 0.00019 0.00158
H17 -0.00314 -0.00035 0.00014
H18 -0.00003 0.00001 0.00044
H19 0.00065 -0.00246 0.00025
H20 -0.01543 0.01505 -0.00001
H21 -0.00032 0.00017 0.00035
H22 -0.00012 0.00009 -0.00014
H23 0.00009 -0.00002 -0.00003
H24 0.00006 0.00002 0.00003
H25 -0.00034 0.00016 0.00000
H26 0.00030 0.00048 -0.00068
H27 -0.00706 0.00367 -0.00030
H28 -0.00002 -0.00003 0.00027
H29 0.00080 0.00268 0.00031
H30 -0.01387 -0.01185 -0.00169
Cl1 -0.00008 0.00035 0.00019
Cl2 -0.01071 0.00462 -0.00892
Cl3 0.00030 -0.00026 0.00003
Cl4 -0.01602 0.00020 0.01402
Cl5 -0.00034 -0.00026 0.00018
Cl6 -0.00942 -0.00330 -0.00713
Tb1 0.00104 0.00261 0.00700
Tb2 0.00020 -0.00013 -0.00010
Tb3 0.19810 0.00183 0.00236
Tb4 0.00020 -0.00032 -0.00043
Tb5 -0.00302 0.00000 -0.01141
Tb6 0.00040 0.00034 -0.00014
Tb7 -0.03831 0.01005 0.00087
Tb8 -0.00049 0.00075 -0.00053
Tb9 -0.00012 -0.00334 0.00610
Tb10 -0.00018 0.00004 -0.00009
Tb11 -0.03683 -0.00930 -0.00124
Tb12 0.00020 -0.00052 -0.00017

Tb3 moved by -0.00750 0.01299 0.00000; energy -100519.013639
H1 0.00006 0.00031 -0.00058
H2 -0.00043 0.00071 -0.00010
H3 0.00001 0.00002 -0.00006
H4 0.00003 0.00000 0.00006
H5 -0.00011 -0.00018 -0.00009
H6 -0.00014 -0.00004 -0.00170
H7 0.00517 -0.00940 -0.00453
H8 0.00000 -0.00004 -0.00001
H9 -0.00406 0.00681 0.00084
H10 -0.01714 0.00561 0.00026
H11 0.00055 -0.00106 0.00111
H12 0.00003 -0.00061 -0.00003
H13 0.00010 0.00004 -0.00006
H14 0.00004 0.00000 0.00014
H15 0.00006 0.00005 0.00022
H16 0.00012 0.00018 0.00068
H17 -0.00165 0.00771 0.00014
H18 -0.00002 0.00000 0.00046
H19 -0.00202 -0.00150 0.00058
H20 -0.02150 0.03726 0.00027
H21 -0.00037 0.00009 -0.00050
H22 0.00019 -0.00030 -0.00013
H23 0.00014 -0.00008 0.00000
H24 0.00002 0.00003 0.00000
H25 -0.00031 0.00014 0.00020
H26 0.00002 -0.00012 0.00080
H27 -0.00605 0.00480 0.00022
H28 -0.00002 -0.00003 0.00025
H29 0.00284 0.00084 0.00063
H30 0.00381 0.01783 0.00043
Cl1 -0.00022 0.00008 0.00008
Cl2 -0.00894 0.01586 -0.01735
Cl3 0.00012 -0.00001 0.00010
Cl4 -0.00739 0.00688 0.00634
Cl5 -0.00007 -0.00029 0.00024
Cl6 -0.00225 0.00982 0.00625
Tb1 -0.00139 0.00337 0.01380
Tb2 0.00018 -0.00018 -0.00007
Tb3 0.09743 -0.16935 0.00363
Tb4 0.00001 -0.00072 -0.00042
Tb5 -0.00039 -0.00135 -0.00519
Tb6 0.00041 0.00035 -0.00013
Tb7 -0.01214 0.03710 -0.00040
Tb8 0.00011 0.00065 -0.00049
Tb9 0.00147 -0.00016 -0.00529
Tb10 -0.00015 0.00009 -0.00018
Tb11 -0.02595 0.02881 -0.00020
Tb12 -0.00020 0.00001 -0.00024

Tb3 moved by 0.00750 -0.01299 0.00000; energy -100519.013654
H1 -0.00011 -0.00038 0.00026
H2 0.00027 -0.00059 0.00040
H3 0.00007 -0.00005 -0.00003
H4 0.00008 0.00003 0.00007
H5 -0.00020 -0.00011 0.00027
H6 0.00013 0.00035 0.00153
H7 -0.00505 0.00860 0.00449
H8 0.00000 -0.00004 -0.00003
H9 0.00401 -0.00697 -0.00093
H10 0.01766 -0.00559 -0.00143
H11 -0.00065 0.00099 -0.00119
H12 0.00000 0.00032 0.00021
H13 0.00016 0.00011 -0.00005
H14 0.00000 0.00007 0.00018
H15 0.00002 0.00003 0.00000
H16 0.00003 -0.00029 -0.00100
H17 0.00117 -0.00749 -0.00013
H18 -0.00002 0.00001 0.00054
H19 0.00233 0.00182 -0.00073
H20 0.01943 -0.03358 -0.00040
H21 0.00032 -0.00011 0.00033
H22 -0.00071 0.00014 0.00013
H23 0.00003 -0.00009 -0.00002
H24 0.00003 -0.00001 0.00016
H25 -0.00029 0.00011 -0.00001
H26 0.00050 0.00027 -0.00080
H27 0.00591 -0.00421 -0.00027
H28 -0.00002 -0.00004 0.00020
H29 -0.00226 -0.00109 -0.00080
H30 -0.00404 -0.01816 -0.00107
Cl1 0.00036 0.00010 0.00018
Cl2 0.00976 -0.01668 0.01828
Cl3 -0.00020 -0.00046 0.00021
Cl4 0.00702 -0.00699 -0.00645
Cl5 -0.00039 0.00022 0.00005
Cl6 0.00277 -0.00950 -0.00639
Tb1 0.00189 -0.00370 -0.01290
Tb2 0.00017 -0.00013 -0.00025
Tb3 -0.09706 0.16672 -0.00407
Tb4 -0.00053 0.00009 -0.00053
Tb5 0.00096 0.00196 0.00615
Tb6 0.00036 0.00037 -0.00009
Tb7 0.01133 -0.03715 0.00062
Tb8 -0.00063 -0.00033 -0.00052
Tb9 -0.00228 -0.00001 0.00585
Tb10 -0.00011 0.00003 -0.00013
Tb11 0.02674 -0.02870 0.00041
Tb12 0.00102 0.00013 -0.00031

Tb3 moved by -0.00097 -0.00168 0.01487; energy -100519.013775
H1 0.00016 -0.00001 -0.00102
H2 -0.00006 0.00019 -0.00250
H3 0.00006 0.00000 -0.00258
H4 0.00005 0.00001 -0.00076
H5 -0.00023 -0.00023 -0.00187
H6 0.00005 -0.00021 -0.00185
H7 -0.00002 -0.00210 0.00990
H8 0.00000 -0.00003 -0.00087
H9 -0.00173 0.00110 0.03272
H10 -0.00789 -0.00109 0.01160
H11 -0.00112 0.00169 -0.00129
H12 -0.00044 -0.00018 -0.00149
H13 0.00013 0.00006 -0.00234
H14 0.00003 0.00003 -0.00075
H15 0.00009 -0.00002 -0.00187
H16 -0.00030 -0.00013 -0.00192
H17 0.00219 -0.00047 0.01388
H18 -0.00001 0.00000 -0.00045
H19 0.00023 0.00010 0.00253
H20 0.00177 -0.00450 0.00899
H21 -0.00007 -0.00003 -0.00081
H22 0.00006 0.00033 -0.00162
H23 0.00006 -0.00007 -0.00231
H24 0.00001 0.00000 -0.00081
H25 -0.00028 0.00026 -0.00192
H26 0.00053 0.00066 -0.00188
H27 -0.00181 -0.00163 0.01337
H28 -0.00004 -0.00003 -0.00068
H29 0.00003 0.00039 0.00252
H30 0.00088 0.00101 0.01142
Cl1 0.00013 0.00019 -0.00257
Cl2 0.00996 -0.01874 0.03713
Cl3 -0.00009 -0.00027 -0.00253
Cl4 -0.01765 -0.00126 0.03382
Cl5 -0.00022 -0.00010 -0.00257
Cl6 0.00758 0.01204 0.03067
Tb1 -0.00396 0.00775 0.00860
Tb2 0.00016 -0.00008 0.00561
Tb3 0.01047 0.02510 -0.17484
Tb4 -0.00041 -0.00006 0.00541
Tb5 0.01166 0.00059 0.00954
Tb6 0.00041 0.00036 0.00567
Tb7 -0.00388 -0.00470 -0.02766
Tb8 -0.00015 0.00022 0.00456
Tb9 -0.00667 -0.01089 0.01118
Tb10 -0.00015 -0.00003 0.00578
Tb11 0.00008 -0.00509 -0.02796
Tb12 0.00040 -0.00009 0.00481

Tb3 moved by 0.00097 0.00168 -0.01487; energy -100519.013761
H1 -0.00023 -0.00005 0.00072
H2 -0.00010 -0.00007 0.00274
H3 0.00003 -0.00003 0.00246
H4 0.00006 0.00003 0.00088
H5 -0.00008 -0.00006 0.00203
H6 -0.00007 0.00051 0.00165
H7 -0.00020 0.00191 -0.00992
H8 -0.00001 -0.00005 0.00082
H9 0.00174 -0.00137 -0.03585
H10 0.00810 0.00109 -0.01252
H11 0.00107 -0.00182 0.00126
H12 0.00046 -0.00012 0.00167
H13 0.00012 0.00009 0.00222
H14 0.00002 0.00004 0.00107
H15 -0.00001 0.00009 0.00207
H16 0.00045 0.00001 0.00158
H17 -0.00250 0.00051 -0.01400
H18 -0.00003 0.00002 0.00144
H19 0.00008 0.00019 -0.00273
H20 -0.00172 0.00451 -0.00882
H21 0.00003 0.00001 0.00066
H22 -0.00058 -0.00049 0.00162
H23 0.00010 -0.00010 0.00227
H24 0.00004 0.00003 0.00097
H25 -0.00032 -0.00001 0.00210
H26 -0.00001 -0.00050 0.00186
H27 0.00187 0.00223 -0.01371
H28 -0.00001 -0.00005 0.00113
H29 0.00056 -0.00064 -0.00273
H30 -0.00083 -0.00093 -0.01182
Cl1 0.00001 -0.00001 0.00281
Cl2 -0.00917 0.01802 -0.03643
Cl3 0.00001 -0.00020 0.00282
Cl4 0.01629 0.00107 -0.03319
Cl5 -0.00023 0.00003 0.00284
Cl6 -0.00669 -0.01129 -0.03045
Tb1 0.00451 -0.00814 -0.00775
Tb2 0.00019 -0.00023 -0.00589
Tb3 -0.01156 -0.02539 0.17691
Tb4 -0.00012 -0.00059 -0.00633
Tb5 -0.01129 0.00002 -0.00875
Tb6 0.00035 0.00036 -0.00585
Tb7 0.00351 0.00500 0.02783
Tb8 -0.00037 0.00011 -0.00555
Tb9 0.00598 0.01093 -0.01087
Tb10 -0.00011 0.00015 -0.00604
Tb11 0.00022 0.00497 0.02812
Tb12 0.00042 0.00023 -0.00534

Tb4 moved by 0.01500 0.00000 0.00000; energy -100519.013762
H1 -0.00057 0.00002 -0.00177
H2 0.00490 -0.00116 0.00006
H3 0.00380 0.00080 0.00120
H4 0.01471 0.01342 0.00306
H5 0.00391 0.00548 0.00114
H6 0.01129 -0.00131 0.00266
H7 -0.00003 0.00014 -0.00056
H8 0.00051 -0.00032 -0.00068
H9 0.00040 -0.00001 -0.00004
H10 -0.00004 -0.00001 -0.00040
H11 0.00021 0.00018 0.00006
H12 -0.00047 0.00301 -0.00003
H13 0.00039 0.00293 0.00001
H14 0.04094 -0.00053 0.00333
H15 -0.00489 0.00038 -0.00176
H16 0.00438 -0.00008 -0.00172
H17 -0.00036 -0.00004 0.00167
H18 -0.00101 -0.00003 0.00267
H19 -0.00001 0.00045 -0.00018
H20 -0.00003 0.00006 0.00001
H21 0.00029 -0.00082 0.00021
H22 0.00008 -0.00242 -0.00001
H23 -0.00031 -0.00329 0.00019
H24 0.01401 -0.01311 -0.00364
H25 0.01034 0.00008 -0.00228
H26 0.00096 -0.00922 -0.00217
H27 -0.00004 -0.00016 -0.00058
H28 0.00023 0.00062 -0.00113
H29 0.00008 -0.00049 -0.00003
H30 0.00003 -0.00001 -0.00032
Cl1 0.00152 0.00007 0.00010
Cl2 0.00004 0.00022 -0.00017
Cl3 -0.00064 0.00010 0.00009
Cl4 -0.00008 -0.00010 0.00009
Cl5 -0.00085 -0.00038 0.00019
Cl6 0.00023 0.00005 -0.00017
Tb1 0.00012 -0.00284 0.00544
Tb2 -0.00083 -0.00308 -0.00624
Tb3 -0.00084 -0.00031 -0.00006
Tb4 -0.17854 0.00540 -0.00024
Tb5 0.00466 -0.00040 -0.01070
Tb6 0.00364 0.00149 0.01176
Tb7 0.00008 -0.00047 0.00011
Tb8 0.03463 -0.00856 -0.00244
Tb9 -0.00154 0.00205 0.00663
Tb10 -0.00071 0.00301 -0.00486
Tb11 0.00034 0.00053 0.00002
Tb12 0.03506 0.00868 0.00149

Tb4 moved by -0.01500 0.00000 0.00000; energy -100519.013775
H1 0.00050 -0.00009 0.00141
H2 -0.00514 0.00121 -0.00009
H3 -0.00378 -0.00081 -0.00090
H4 -0.01493 -0.01393 -0.00299
H5 -0.00401 -0.00589 -0.00104
H6 -0.01106 0.00135 -0.00272
H7 -0.00023 -0.00029 0.00068
H8 -0.00050 0.00026 0.00065
H9 -0.00049 -0.00006 -0.00019
H10 0.00008 -0.00001 -0.00059
H11 -0.00032 -0.00022 -0.00018
H12 0.00050 -0.00331 0.00021
H13 -0.00009 -0.00279 -0.00013
H14 -0.03726 0.00059 -0.00272
H15 0.00393 -0.00031 0.00168
H16 -0.00570 -0.00014 0.00198
H17 0.00027 0.00008 -0.00158
H18 0.00093 0.00004 -0.00161
H19 0.00030 -0.00016 0.00000
H20 0.00003 0.00002 0.00004
H21 -0.00034 0.00079 -0.00038
H22 -0.00055 0.00224 0.00004
H23 0.00048 0.00312 -0.00022
H24 -0.01426 0.01362 0.00383
H25 -0.01063 0.00048 0.00231
H26 -0.00031 0.00928 0.00217
H27 -0.00012 0.00033 0.00060
H28 -0.00028 -0.00070 0.00157
H29 0.00053 0.00024 -0.00016
H30 0.00001 0.00009 -0.00013
Cl1 -0.00139 0.00010 0.00016
Cl2 0.00003 0.00025 -0.00014
Cl3 0.00056 -0.00058 0.00023
Cl4 -0.00005 -0.00007 -0.00035
Cl5 0.00040 0.00032 0.00010
Cl6 0.00023 0.00002 -0.00012
Tb1 0.00039 0.00248 -0.00449
Tb2 0.00117 0.00268 0.00593
Tb3 0.00008 -0.00040 0.00028
Tb4 0.17713 -0.00568 -0.00129
Tb5 -0.00419 0.00104 0.01169
Tb6 -0.00295 -0.00076 -0.01206
Tb7 -0.00042 0.00078 0.00020
Tb8 -0.03520 0.00930 0.00148
Tb9 0.00070 -0.00212 -0.00606
Tb10 0.00043 -0.00283 0.00460
Tb11 -0.00008 -0.00064 0.00029
Tb12 -0.03435 -0.00893 -0.00198

Tb4 moved by -0.00750 0.01299 0.00000; energy -100519.013685
H1 0.00017 0.00036 0.00030
H2 -0.00366 0.00653 0.00246
H3 -0.00119 0.00415 -0.00068
H4 0.00429 0.01955 0.00219
H5 0.00323 -0.00561 -0.00245
H6 -0.00699 0.01328 -0.00611
H7 -0.00016 -0.00027 0.00161
H8 -0.00051 0.00023 -0.00070
H9 -0.00030 0.00038 -0.00056
H10 0.00004 -0.00002 -0.00061
H11 0.00002 -0.00009 -0.00014
H12 -0.00104 -0.00203 0.00076
H13 -0.00229 -0.00209 0.00018
H14 -0.01887 0.00586 -0.00319
H15 0.00227 0.00662 0.00093
H16 -0.00256 0.00754 0.00041
H17 0.00011 0.00008 -0.00062
H18 0.00047 0.00056 -0.00082
H19 -0.00006 -0.00016 -0.00016
H20 0.00004 -0.00002 0.00003
H21 -0.00083 -0.00023 -0.00029
H22 0.00156 0.00022 0.00064
H23 0.00228 0.00131 0.00017
H24 -0.02006 0.03426 0.00576
H25 -0.00550 0.00925 -0.00205
H26 -0.00764 -0.00281 -0.00227
H27 -0.00021 0.00001 -0.00063
H28 0.00037 -0.00084 0.00221
H29 0.00067 -0.00010 -0.00026
H30 -0.00002 0.00003 -0.00031
Cl1 -0.00067 0.00135 -0.00014
Cl2 0.00003 0.00026 -0.00006
Cl3 -0.00004 -0.00096 0.00009
Cl4 -0.00005 -0.00009 -0.00026
Cl5 0.00037 -0.00039 -0.00001
Cl6 0.00022 0.00002 -0.00029
Tb1 -0.00112 0.00207 -0.00919
Tb2 -0.00068 0.00343 0.01206
Tb3 -0.00015 -0.00078 0.00038
Tb4 0.09360 -0.16400 0.00310
Tb5 -0.00260 0.00016 0.00602
Tb6 -0.00103 -0.00173 -0.00596
Tb7 0.00019 0.00067 0.00026
Tb8 -0.01236 0.03579 -0.00084
Tb9 0.00115 0.00066 0.00651
Tb10 0.00236 0.00054 -0.00472
Tb11 -0.00046 -0.00015 0.00033
Tb12 -0.02236 0.02721 -0.00307

Tb4 moved by 0.00750 -0.01299 0.00000; energy -100519.013691
H1 -0.00022 -0.00043 -0.00061
H2 0.00355 -0.00654 -0.00240
H3 0.00137 -0.00429 0.00096
H4 -0.00447 -0.02011 -0.00213
H5 -0.00304 0.00443 0.00238
H6 0.00781 -0.01469 0.00677
H7 -0.00010 0.00012 -0.00150
H8 0.00051 -0.00030 0.00067
H9 0.00022 -0.00046 0.00033
H10 0.00000 0.00000 -0.00039
H11 -0.00013 0.00006 0.00001
H12 0.00104 0.00172 -0.00057
H13 0.00254 0.00223 -0.00030
H14 0.01949 -0.00583 0.00354
H15 -0.00240 -0.00643 -0.00079
H16 0.00249 -0.00756 -0.00066
H17 -0.00020 -0.00004 0.00072
H18 -0.00051 -0.00056 0.00179
H19 0.00036 0.00046 -0.00002
H20 -0.00003 0.00009 0.00002
H21 0.00079 0.00020 0.00010
H22 -0.00207 -0.00037 -0.00063
H23 -0.00213 -0.00144 -0.00020
H24 0.01835 -0.03117 -0.00513
H25 0.00500 -0.00858 0.00209
H26 0.00802 0.00304 0.00225
H27 0.00004 0.00016 0.00065
H28 -0.00039 0.00073 -0.00168
H29 -0.00007 -0.00014 0.00007
H30 0.00007 0.00005 -0.00015
Cl1 0.00080 -0.00118 0.00040
Cl2 0.00005 0.00022 -0.00025
Cl3 -0.00002 0.00050 0.00022
Cl4 -0.00008 -0.00008 0.00000
Cl5 -0.00084 0.00031 0.00030
Cl6 0.00024 0.00005 0.00000
Tb1 0.00167 -0.00243 0.01020
Tb2 0.00105 -0.00376 -0.01245
Tb3 -0.00062 0.00007 -0.00016
Tb4 -0.09382 0.16328 -0.00519
Tb5 0.00309 0.00046 -0.00509
Tb6 0.00172 0.00239 0.00574
Tb7 -0.00053 -0.00036 0.00004
Tb8 0.01155 -0.03570 -0.00008
Tb9 -0.00191 -0.00079 -0.00593
Tb10 -0.00255 -0.00041 0.00445
Tb11 0.00072 0.00003 -0.00004
Tb12 0.02355 -0.02692 0.00259

Tb4 moved by -0.00097 -0.00168 0.01487; energy -100519.013818
H1 -0.00119 0.00012 -0.00096
H2 -0.00105 0.00183 0.02483
H3 0.00043 0.00072 0.02424
H4 0.00210 0.00313 0.00967
H5 -0.00045 -0.00072 0.01223
H6 0.00415 -0.01029 0.01963
H7 -0.00035 0.00038 -0.00159
H8 -0.00031 -0.00056 -0.00017
H9 -0.00021 0.00012 -0.00292
H10 0.00005 0.00001 -0.00140
H11 -0.00002 -0.00007 -0.00100
H12 0.00030 -0.00010 0.00318
H13 0.00039 0.00057 0.00328
H14 0.00171 -0.00196 0.00875
H15 0.00060 -0.00070 0.01207
H16 -0.00532 -0.00135 0.01468
H17 0.00046 0.00008 -0.00176
H18 0.00205 0.00006 -0.00098
H19 -0.00016 0.00021 -0.00131
H20 0.00003 0.00001 -0.00077
H21 0.00057 0.00140 -0.00135
H22 -0.00033 0.00026 0.00314
H23 0.00020 0.00035 0.00326
H24 -0.00284 0.00191 0.00996
H25 -0.00404 -0.00663 0.01658
H26 -0.00154 -0.00267 0.00871
H27 -0.00030 -0.00026 -0.00148
H28 -0.00101 0.00178 -0.00151
H29 0.00053 0.00011 -0.00130
H30 0.00001 0.00001 -0.00110
Cl1 0.00006 0.00001 -0.00449
Cl2 0.00002 0.00031 -0.00266
Cl3 -0.00018 0.00007 -0.00165
Cl4 0.00003 -0.00006 -0.00263
Cl5 0.00005 -0.00001 -0.00168
Cl6 0.00016 -0.00007 -0.00260
Tb1 0.00668 -0.01103 0.00921
Tb2 -0.00507 0.00955 0.00849
Tb3 -0.00040 -0.00027 0.00596
Tb4 0.01122 0.02520 -0.16865
Tb5 -0.01111 0.00040 0.00943
Tb6 0.01184 0.00077 0.00894
Tb7 -0.00020 0.00026 0.00521
Tb8 -0.00601 -0.00365 -0.01976
Tb9 0.00424 0.00799 0.00674
Tb10 -0.00711 -0.01165 0.00998
Tb11 0.00012 -0.00011 0.00521
Tb12 0.00121 -0.00545 -0.01969

Tb4 moved by 0.00097 0.00168 -0.01487; energy -100519.013831
H1 0.00108 -0.00018 0.00059
H2 0.00079 -0.00146 -0.02212
H3 -0.00040 -0.00085 -0.02685
H4 -0.00189 -0.00294 -0.00947
H5 0.00018 0.00036 -0.01212
H6 -0.00385 0.01000 -0.01950
H7 0.00009 -0.00052 0.00171
H8 0.00033 0.00052 0.00015
H9 0.00013 -0.00020 0.00275
H10 0.00000 -0.00002 0.00041
H11 -0.00010 0.00004 0.00086
H12 -0.00030 -0.00020 -0.00299
H13 -0.00012 -0.00043 -0.00342
H14 -0.00183 0.00204 -0.00846
H15 -0.00060 0.00078 -0.01192
H16 0.00504 0.00122 -0.01476
H17 -0.00055 -0.00004 0.00186
H18 -0.00218 -0.00005 0.00206
H19 0.00045 0.00009 0.00112
H20 -0.00003 0.00006 0.00082
H21 -0.00058 -0.00136 0.00110
H22 -0.00017 -0.00042 -0.00312
H23 -0.00005 -0.00052 -0.00331
H24 0.00296 -0.00199 -0.00982
H25 0.00372 0.00738 -0.01673
H26 0.00202 0.00280 -0.00869
H27 0.00013 0.00043 0.00150
H28 0.00101 -0.00193 0.00204
H29 0.00008 -0.00036 0.00111
H30 0.00004 0.00007 0.00064
Cl1 0.00007 0.00016 0.00472
Cl2 0.00006 0.00016 0.00235
Cl3 0.00011 -0.00054 0.00197
Cl4 -0.00016 -0.00012 0.00237
Cl5 -0.00051 -0.00006 0.00198
Cl6 0.00030 0.00015 0.00232
Tb1 -0.00604 0.01052 -0.00798
Tb2 0.00546 -0.00998 -0.00905
Tb3 -0.00036 -0.00045 -0.00576
Tb4 -0.01166 -0.02584 0.16761
Tb5 0.01150 0.00027 -0.00823
Tb6 -0.01120 -0.00007 -0.00939
Tb7 -0.00014 0.00005 -0.00490
Tb8 0.00554 0.00397 0.01879
Tb9 -0.00504 -0.00806 -0.00599
Tb10 0.00696 0.01197 -0.01053
Tb11 0.00014 -0.00001 -0.00490
Tb12 -0.00043 0.00560 0.01917

Tb9 moved by 0.01500 0.00000 0.00000; energy -100519.013759
H1 0.01465 -0.01486 0.00018
H2 0.01257 0.00286 0.00380
H3 0.00009 -0.00007 -0.00098
H4 0.00033 -0.00022 0.00002
H5 -0.00038 -0.00045 0.00019
H6 -0.00072 -0.00273 -0.00071
H7 -0.00082 -0.00254 -0.00033
H8 -0.00003 -0.00006 -0.00001
H9 0.00398 -0.00587 0.00124
H10 0.00024 0.00067 -0.00133
H11 0.03674 0.00010 -0.00497
H12 -0.01397 0.00000 0.00454
H13 -0.00020 -0.00001 0.00118
H14 0.00025 0.00056 0.00130
H15 -0.00014 0.00036 0.00027
H16 0.00041 0.00191 -0.00071
H17 -0.00054 0.00224 -0.00026
H18 -0.00005 0.00003 0.00051
H19 0.01116 -0.00003 0.00466
H20 -0.00002 0.00003 0.00135
H21 0.01434 0.01428 -0.00179
H22 0.00737 0.00172 0.00123
H23 0.00001 0.00005 -0.00097
H24 -0.00110 -0.00007 0.00001
H25 0.00017 0.00018 0.00047
H26 0.00559 0.00151 -0.00234
H27 0.00556 0.00042 -0.00038
H28 -0.00009 -0.00004 0.00040
H29 0.00510 0.00514 0.00079
H30 0.00024 -0.00058 -0.00082
Cl1 0.00007 0.00010 0.00005
Cl2 -0.00058 -0.00010 -0.00005
Cl3 -0.00005 -0.00023 0.00032
Cl4 -0.00071 0.00025 0.00000
Cl5 -0.00024 -0.00005 0.00007
Cl6 0.00166 0.00004 0.00016
Tb1 0.03721 0.00784 0.00167
Tb2 0.00042 0.00044 -0.00021
Tb3 -0.00069 0.00159 -0.00607
Tb4 -0.00137 0.00079 0.00429
Tb5 0.03500 -0.00639 0.00290
Tb6 0.00059 -0.00023 -0.00018
Tb7 0.00376 0.00022 0.00949
Tb8 0.00241 0.00121 -0.01315
Tb9 -0.17840 -0.00621 -0.00504
Tb10 -0.00058 0.00007 -0.00026
Tb11 0.00029 -0.00216 -0.00590
Tb12 0.00045 -0.00172 0.00538

Tb9 moved by -0.01500 0.00000 0.00000; energy -100519.013760
H1 -0.01440 0.01430 -0.00053
H2 -0.01311 -0.00323 -0.00369
H3 0.00000 0.00003 0.00089
H4 -0.00022 0.00025 0.00011
H5 0.00008 0.00014 -0.00001
H6 0.00068 0.00300 0.00052
H7 0.00054 0.00242 0.00044
H8 0.00003 -0.00001 -0.00004
H9 -0.00427 0.00576 -0.00142
H10 -0.00020 -0.00068 0.00034
H11 -0.04056 -0.00015 0.00539
H12 0.01430 -0.00028 -0.00432
H13 0.00044 0.00016 -0.00126
H14 -0.00019 -0.00048 -0.00098
H15 0.00023 -0.00027 -0.00005
H16 -0.00029 -0.00201 0.00038
H17 0.00043 -0.00223 0.00036
H18 0.00001 -0.00002 0.00048
H19 -0.00923 0.00032 -0.00412
H20 0.00004 0.00005 -0.00135
H21 -0.01407 -0.01380 0.00159
H22 -0.00826 -0.00152 -0.00139
H23 0.00016 -0.00022 0.00094
H24 0.00117 0.00009 0.00021
H25 -0.00078 0.00007 -0.00027
H26 -0.00511 -0.00138 0.00266
H27 -0.00564 -0.00026 0.00006
H28 0.00004 -0.00004 0.00006
H29 -0.00472 -0.00533 -0.00093
H30 -0.00019 0.00065 0.00037
Cl1 0.00006 0.00007 0.00022
Cl2 0.00066 0.00056 -0.00026
Cl3 -0.00003 -0.00024 0.00000
Cl4 0.00058 -0.00042 -0.00027
Cl5 -0.00021 -0.00002 0.00022
Cl6 -0.00121 0.00003 -0.00045
Tb1 -0.03667 -0.00769 -0.00056
Tb2 -0.00007 -0.00073 -0.00010
Tb3 -0.00006 -0.00237 0.00627
Tb4 0.00087 -0.00145 -0.00518
Tb5 -0.03441 0.00656 -0.00181
Tb6 0.00017 0.00094 -0.00004
Tb7 -0.00403 0.00009 -0.00915
Tb8 -0.00288 -0.00090 0.01197
Tb9 0.17966 0.00620 0.00448
Tb10 0.00031 0.00005 -0.00005
Tb11 -0.00002 0.00211 0.00620
Tb12 0.00038 0.00190 -0.00590

Tb9 moved by -0.00750 0.01299 0.00000; energy -100519.013773
H1 -0.01818 0.03253 0.00271
H2 -0.00457 0.01023 0.00279
H3 -0.00019 -0.00004 -0.00067
H4 -0.00025 0.00015 0.00018
H5 0.00028 -0.00016 0.00016
H6 0.00185 0.00157 -0.00012
H7 0.00285 0.00119 0.00026
H8 0.00000 -0.00007 -0.00004
H9 -0.00694 0.00045 0.00101
H10 0.00052 -0.00081 0.00161
H11 -0.01963 0.00599 0.00298
H12 0.00770 0.00495 -0.00208
H13 0.00032 0.00023 -0.00064
H14 0.00024 -0.00045 -0.00141
H15 -0.00014 -0.00025 0.00002
H16 -0.00241 -0.00206 -0.00028
H17 -0.00263 -0.00122 0.00012
H18 0.00001 -0.00004 0.00059
H19 -0.00471 0.00927 -0.00232
H20 0.00001 0.00062 -0.00065
H21 0.00462 0.01917 -0.00383
H22 -0.00322 0.00488 -0.00213
H23 0.00029 -0.00033 0.00162
H24 0.00056 0.00069 0.00038
H25 -0.00055 0.00050 0.00018
H26 -0.00128 0.00504 0.00025
H27 -0.00268 0.00300 0.00086
H28 0.00001 0.00000 0.00013
H29 0.00194 -0.00364 -0.00165
H30 -0.00068 -0.00007 -0.00157
Cl1 0.00008 0.00010 0.00011
Cl2 0.00067 -0.00013 -0.00011
Cl3 -0.00005 -0.00024 0.00014
Cl4 -0.00007 -0.00077 -0.00021
Cl5 -0.00021 -0.00004 0.00036
Cl6 -0.00049 0.00129 -0.00018
Tb1 -0.02491 0.02543 0.00220
Tb2 -0.00044 -0.00027 -0.00029
Tb3 0.00258 0.00020 -0.00597
Tb4 0.00208 0.00088 0.00451
Tb5 -0.00930 0.03515 -0.00150
Tb6 0.00079 0.00089 -0.00015
Tb7 -0.00240 -0.00178 -0.00459
Tb8 -0.00149 -0.00183 0.00583
Tb9 0.08367 -0.15639 0.00110
Tb10 0.00007 -0.00036 -0.00033
Tb11 -0.00252 0.00227 0.01210
Tb12 -0.00119 0.00429 -0.01149

Tb9 moved by 0.00750 -0.01299 0.00000; energy -100519.013764
H1 0.01994 -0.03574 -0.00333
H2 0.00430 -0.01046 -0.00259
H3 0.00028 0.00000 0.00057
H4 0.00036 -0.00012 -0.00006
H5 -0.00058 -0.00013 0.00002
H6 -0.00187 -0.00131 -0.00008
H7 -0.00310 -0.00134 -0.00014
H8 0.00000 0.00000 -0.00001
H9 0.00686 -0.00075 -0.00115
H10 -0.00050 0.00083 -0.00267
H11 0.01887 -0.00600 -0.00306
H12 -0.00769 -0.00541 0.00226
H13 -0.00007 -0.00009 0.00053
H14 -0.00020 0.00054 0.00178
H15 0.00023 0.00033 0.00020
H16 0.00258 0.00194 -0.00004
H17 0.00256 0.00122 -0.00002
H18 -0.00005 0.00006 0.00040
H19 0.00545 -0.00909 0.00230
H20 0.00001 -0.00055 0.00068
H21 -0.00440 -0.01868 0.00363
H22 0.00187 -0.00381 0.00156
H23 -0.00012 0.00016 -0.00164
H24 -0.00052 -0.00066 -0.00020
H25 -0.00006 -0.00025 0.00002
H26 0.00170 -0.00485 0.00010
H27 0.00250 -0.00276 -0.00123
H28 -0.00006 -0.00007 0.00032
H29 -0.00186 0.00431 0.00176
H30 0.00072 0.00015 0.00113
Cl1 0.00006 0.00008 0.00016
Cl2 -0.00058 0.00061 -0.00021
Cl3 -0.00003 -0.00023 0.00017
Cl4 -0.00007 0.00059 -0.00006
Cl5 -0.00024 -0.00003 -0.00007
Cl6 0.00094 -0.00122 -0.00011
Tb1 0.02504 -0.02586 -0.00126
Tb2 0.00078 -0.00004 -0.00002
Tb3 -0.00342 -0.00095 0.00618
Tb4 -0.00265 -0.00153 -0.00541
Tb5 0.01016 -0.03426 0.00241
Tb6 -0.00003 -0.00017 -0.00006
Tb7 0.00210 0.00213 0.00487
Tb8 0.00101 0.00220 -0.00686
Tb9 -0.08462 0.15720 0.00003
Tb10 -0.00033 0.00048 0.00002
Tb11 0.00275 -0.00232 -0.01171
Tb12 0.00197 -0.00411 0.01090

Tb9 moved by -0.00097 -0.00168 0.01487; energy -100519.013846
H1 -0.00052 0.00195 0.00798
H2 0.00388 0.00635 0.01837
H3 -0.00022 -0.00042 -0.00138
H4 0.00006 0.00012 -0.00086
H5 -0.00046 0.00000 -0.00115
H6 -0.00032 0.00045 0.00319
H7 -0.00078 0.00030 0.00342
H8 0.00001 0.00001 -0.00082
H9 0.00034 0.00128 0.01168
H10 -0.00123 0.00177 -0.00212
H11 -0.01121 -0.00061 0.01039
H12 0.00591 -0.00102 0.00788
H13 0.00059 0.00006 -0.00179
H14 0.00036 -0.00107 -0.00068
H15 0.00021 -0.00030 -0.00113
H16 0.00012 -0.00006 0.00307
H17 -0.00015 -0.00044 0.00348
H18 -0.00005 0.00002 -0.00042
H19 0.00632 -0.00084 0.01581
H20 0.00066 -0.00004 -0.00042
H21 -0.00448 -0.00950 0.01076
H22 0.00165 -0.00474 0.01451
H23 -0.00023 0.00032 -0.00178
H24 -0.00120 -0.00025 -0.00113
H25 -0.00045 -0.00017 -0.00287
H26 -0.00182 -0.00244 0.02287
H27 -0.00214 -0.00041 0.02663
H28 0.00003 -0.00004 -0.00068
H29 -0.00089 -0.00004 0.01193
H30 -0.00106 -0.00162 -0.00169
Cl1 0.00001 -0.00003 -0.00235
Cl2 -0.00004 0.00060 -0.00201
Cl3 0.00006 -0.00021 -0.00234
Cl4 -0.00009 -0.00037 -0.00197
Cl5 -0.00026 0.00006 -0.00237
Cl6 0.00002 -0.00009 -0.00481
Tb1 -0.00168 -0.00199 -0.01945
Tb2 0.00025 -0.00027 0.00493
Tb3 -0.00657 -0.01048 0.01140
Tb4 0.00581 0.01005 0.00617
Tb5 -0.00124 -0.00559 -0.01916
Tb6 0.00020 0.00035 0.00497
Tb7 0.01295 0.00022 0.00871
Tb8 -0.01001 0.00016 0.00814
Tb9 0.00736 0.01866 -0.16656
Tb10 -0.00012 0.00006 0.00576
Tb11 -0.00574 0.01002 0.00945
Tb12 0.00616 -0.00977 0.00841

Tb9 moved by 0.00097 0.00168 -0.01487; energy -100519.013837
H1 0.00038 -0.00185 -0.00827
H2 -0.00419 -0.00646 -0.01814
H3 0.00030 0.00038 0.00128
H4 0.00006 -0.00009 0.00100
H5 0.00016 -0.00030 0.00133
H6 0.00032 -0.00017 -0.00339
H7 0.00052 -0.00043 -0.00329
H8 -0.00001 -0.00008 0.00077
H9 -0.00055 -0.00155 -0.01172
H10 0.00122 -0.00171 0.00104
H11 0.01102 0.00059 -0.01062
H12 -0.00591 0.00075 -0.00780
H13 -0.00034 0.00008 0.00168
H14 -0.00034 0.00119 0.00106
H15 -0.00013 0.00038 0.00136
H16 0.00004 -0.00004 -0.00341
H17 0.00006 0.00046 -0.00336
H18 0.00001 -0.00001 0.00142
H19 -0.00578 0.00116 -0.01585
H20 -0.00062 0.00011 0.00042
H21 0.00451 0.00961 -0.01086
H22 -0.00236 0.00490 -0.01472
H23 0.00039 -0.00049 0.00175
H24 0.00132 0.00027 0.00134
H25 -0.00016 0.00041 0.00301
H26 0.00250 0.00283 -0.02538
H27 0.00186 0.00059 -0.02404
H28 -0.00007 -0.00004 0.00114
H29 0.00147 -0.00016 -0.01207
H30 0.00107 0.00164 0.00119
Cl1 0.00013 0.00020 0.00261
Cl2 0.00012 -0.00012 0.00170
Cl3 -0.00014 -0.00026 0.00265
Cl4 -0.00004 0.00019 0.00170
Cl5 -0.00020 -0.00014 0.00266
Cl6 0.00044 0.00016 0.00456
Tb1 0.00218 0.00168 0.02043
Tb2 0.00010 -0.00004 -0.00525
Tb3 0.00570 0.00962 -0.01087
Tb4 -0.00644 -0.01085 -0.00730
Tb5 0.00178 0.00621 0.02009
Tb6 0.00057 0.00037 -0.00519
Tb7 -0.01313 0.00011 -0.00821
Tb8 0.00959 0.00018 -0.00943
Tb9 -0.00780 -0.01934 0.16717
Tb10 -0.00014 0.00006 -0.00606
Tb11 0.00595 -0.01004 -0.00890
Tb12 -0.00542 0.01002 -0.00922

Tb10 moved by 0.01500 0.00000 0.00000; energy -100519.013614
H1 -0.00004 -0.00006 -0.00013
H2 0.00002 0.00001 0.00106
H3 0.00320 -0.00792 0.00223
H4 0.00036 -0.00083 -0.00047
H5 -0.00075 -0.00284 -0.00025
H6 -0.00019 -0.00032 -0.00010
H7 -0.00016 -0.00014 0.00004
H8 0.01545 0.01505 -0.00019
H9 0.00002 -0.00007 -0.00002
H10 0.00002 -0.00001 -0.00056
H11 -0.00010 -0.00001 -0.00007
H12 -0.00066 -0.00021 -0.00139
H13 0.00230 -0.00039 -0.00035
H14 0.00032 0.00021 -0.00033
H15 -0.00046 0.00280 -0.00022
H16 -0.00003 0.00016 0.00003
H17 -0.00004 0.00005 0.00006
H18 0.01384 -0.01183 0.00188
H19 0.00015 0.00010 -0.00028
H20 0.00000 0.00003 0.00004
H21 -0.00004 0.00002 -0.00005
H22 -0.00036 0.00006 0.00090
H23 0.00729 0.00323 0.00025
H24 -0.00007 0.00001 0.00093
H25 0.00950 -0.00087 -0.00027
H26 0.00097 0.00006 0.00014
H27 -0.00005 0.00011 0.00003
H28 0.03283 -0.00050 -0.00163
H29 0.00030 -0.00006 -0.00001
H30 0.00002 0.00004 -0.00019
Cl1 0.01088 0.00452 0.00894
Cl2 0.00016 0.00049 -0.00023
Cl3 0.01585 0.00008 -0.01401
Cl4 -0.00040 -0.00008 -0.00001
Cl5 0.00941 -0.00344 0.00714
Cl6 0.00036 -0.00020 -0.00019
Tb1 0.00053 0.00045 0.00056
Tb2 0.03826 0.00978 -0.00106
Tb3 -0.00034 -0.00036 0.00009
Tb4 -0.00082 0.00219 -0.00729
Tb5 0.00047 -0.00025 0.00041
Tb6 0.03734 -0.00895 0.00129
Tb7 -0.00018 0.00017 0.00024
Tb8 0.00329 0.00042 0.01091
Tb9 -0.00085 -0.00010 0.00025
Tb10 -0.19830 0.00237 -0.00176
Tb11 0.00012 -0.00008 0.00012
Tb12 0.00059 -0.00289 -0.00648

Tb10 moved by -0.01500 0.00000 0.00000; energy -100519.013616
H1 -0.00001 0.00000 -0.00019
H2 -0.00018 0.00010 -0.00075
H3 -0.00330 0.00792 -0.00234
H4 -0.00024 0.00086 0.00060
H5 0.00041 0.00256 0.00041
H6 0.00017 0.00061 -0.00008
H7 -0.00010 -0.00001 0.00007
H8 -0.01513 -0.01459 0.00033
H9 -0.00010 0.00000 -0.00019
H10 0.00003 0.00000 -0.00043
H11 -0.00001 -0.00002 -0.00006
H12 0.00067 -0.00009 0.00156
H13 -0.00052 0.00058 0.00075
H14 -0.00028 -0.00014 0.00066
H15 0.00054 -0.00276 0.00041
H16 0.00019 -0.00027 -0.00035
H17 -0.00005 -0.00002 0.00003
H18 -0.01359 0.01145 -0.00070
H19 0.00015 0.00019 0.00010
H20 0.00001 0.00004 0.00001
H21 -0.00001 -0.00005 -0.00011
H22 -0.00016 -0.00021 -0.00090
H23 -0.00742 -0.00323 -0.00024
H24 0.00013 0.00001 -0.00078
H25 -0.01000 0.00114 0.00038
H26 -0.00045 0.00010 -0.00012
H27 -0.00012 0.00007 0.00000
H28 -0.03631 0.00044 0.00258
H29 0.00030 -0.00019 -0.00018
H30 0.00003 0.00003 -0.00026
Cl1 -0.01091 -0.00463 -0.00892
Cl2 -0.00008 -0.00001 -0.00008
Cl3 -0.01450 -0.00056 0.01324
Cl4 0.00027 -0.00009 -0.00026
Cl5 -0.01000 0.00362 -0.00704
Cl6 0.00010 0.00027 -0.00009
Tb1 0.00000 -0.00077 0.00044
Tb2 -0.03776 -0.00959 0.00092
Tb3 -0.00043 -0.00036 0.00012
Tb4 0.00032 -0.00283 0.00639
Tb5 0.00005 0.00088 0.00054
Tb6 -0.03659 0.00920 -0.00134
Tb7 -0.00017 0.00013 0.00006
Tb8 -0.00381 -0.00009 -0.01186
Tb9 0.00004 -0.00004 0.00029
Tb10 0.19840 -0.00264 0.00126
Tb11 0.00015 -0.00004 0.00018
Tb12 0.00027 0.00300 0.00594

Tb10 moved by -0.00750 0.01299 0.00000; energy -100519.013616
H1 -0.00003 -0.00004 -0.00017
H2 -0.00041 0.00012 0.00087
H3 -0.00838 -0.00111 0.00216
H4 -0.00083 -0.00017 -0.00055
H5 0.00253 0.00082 -0.00031
H6 0.00020 0.00011 0.00005
H7 -0.00005 -0.00005 0.00007
H8 0.00528 0.02082 0.00001
H9 -0.00011 -0.00006 -0.00001
H10 0.00002 0.00000 -0.00045
H11 -0.00004 -0.00001 -0.00005
H12 0.00038 0.00002 0.00076
H13 -0.00025 0.00791 0.00026
H14 0.00006 -0.00004 0.00107
H15 -0.00197 -0.00170 -0.00024
H16 -0.00020 -0.00052 -0.00022
H17 -0.00010 0.00000 0.00004
H18 -0.01674 0.02808 -0.00141
H19 0.00016 0.00020 0.00000
H20 0.00000 0.00004 0.00000
H21 0.00000 -0.00004 -0.00003
H22 0.00006 -0.00013 -0.00174
H23 -0.00179 0.00244 -0.00010
H24 0.00004 0.00036 -0.00035
H25 -0.00613 0.00813 -0.00050
H26 -0.00007 0.00072 0.00013
H27 -0.00010 0.00010 0.00001
H28 -0.01725 0.00604 0.00169
H29 0.00032 -0.00020 -0.00029
H30 0.00003 0.00004 -0.00023
Cl1 -0.00151 0.01159 0.00890
Cl2 0.00021 -0.00005 -0.00003
Cl3 -0.00785 0.00646 0.00726
Cl4 0.00009 0.00015 -0.00020
Cl5 -0.00785 0.01375 -0.01378
Cl6 -0.00005 0.00003 -0.00019
Tb1 -0.00036 -0.00027 0.00040
Tb2 -0.02630 0.02724 0.00124
Tb3 -0.00039 -0.00032 0.00004
Tb4 0.00253 0.00038 -0.00696
Tb5 0.00066 0.00081 0.00052
Tb6 -0.01012 0.03833 -0.00081
Tb7 -0.00017 0.00009 0.00008
Tb8 -0.00294 -0.00172 -0.00631
Tb9 -0.00017 -0.00047 0.00023
Tb10 0.10100 -0.17060 -0.00267
Tb11 0.00012 -0.00005 0.00020
Tb12 -0.00151 0.00275 0.01163

Tb10 moved by 0.00750 -0.01299 0.00000; energy -100519.013611
H1 -0.00002 -0.00003 -0.00015
H2 0.00026 -0.00001 -0.00055
H3 0.00861 0.00093 -0.00228
H4 0.00094 0.00020 0.00069
H5 -0.00285 -0.00114 0.00046
H6 -0.00023 0.00018 -0.00023
H7 -0.00021 -0.00010 0.00004
H8 -0.00499 -0.02033 0.00014
H9 0.00003 -0.00001 -0.00020
H10 0.00002 -0.00001 -0.00055
H11 -0.00008 -0.00003 -0.00007
H12 -0.00037 -0.00033 -0.00058
H13 0.00077 -0.00793 -0.00035
H14 -0.00002 0.00012 -0.00077
H15 0.00209 0.00175 0.00044
H16 0.00037 0.00040 -0.00010
H17 0.00002 0.00004 0.00006
H18 0.01840 -0.03099 0.00288
H19 0.00014 0.00008 -0.00018
H20 0.00000 0.00003 0.00005
H21 -0.00005 0.00001 -0.00013
H22 -0.00059 -0.00001 0.00174
H23 0.00120 -0.00121 0.00062
H24 0.00002 -0.00034 0.00053
H25 0.00548 -0.00777 0.00061
H26 0.00058 -0.00056 -0.00011
H27 -0.00006 0.00008 0.00001
H28 0.01671 -0.00607 -0.00103
H29 0.00028 -0.00004 0.00010
H30 0.00001 0.00004 -0.00022
Cl1 0.00148 -0.01170 -0.00887
Cl2 -0.00013 0.00052 -0.00028
Cl3 0.00806 -0.00691 -0.00713
Cl4 -0.00022 -0.00032 -0.00006
Cl5 0.00668 -0.01259 0.01299
Cl6 0.00050 0.00004 -0.00010
Tb1 0.00088 -0.00005 0.00060
Tb2 0.02625 -0.02778 -0.00138
Tb3 -0.00038 -0.00040 0.00017
Tb4 -0.00310 -0.00098 0.00605
Tb5 -0.00014 -0.00017 0.00043
Tb6 0.01124 -0.03726 0.00077
Tb7 -0.00017 0.00022 0.00023
Tb8 0.00241 0.00210 0.00532
Tb9 -0.00063 0.00033 0.00031
Tb10 -0.10168 0.17073 0.00214
Tb11 0.00014 -0.00008 0.00011
Tb12 0.00234 -0.00265 -0.01214

Tb10 moved by -0.00097 -0.00168 0.01487; energy -100519.013772
H1 -0.00001 -0.00002 -0.00108
H2 0.00022 0.00030 -0.00191
H3 0.00194 0.00316 0.00911
H4 -0.00090 -0.00161 -0.00102
H5 -0.00068 -0.00007 0.00286
H6 -0.00051 0.00035 -0.00172
H7 -0.00013 -0.00008 -0.00222
H8 -0.00159 -0.00278 0.00893
H9 0.00007 -0.00005 -0.00209
H10 0.00001 0.00000 -0.00143
H11 -0.00004 -0.00002 -0.00088
H12 -0.00050 -0.00021 -0.00148
H13 0.00248 -0.00145 0.01367
H14 -0.00018 0.00017 -0.00071
H15 0.00044 -0.00037 0.00288
H16 0.00039 -0.00043 -0.00178
H17 -0.00002 0.00002 -0.00223
H18 0.00370 -0.00728 0.01247
H19 0.00003 0.00010 -0.00205
H20 0.00001 0.00002 -0.00081
H21 -0.00001 -0.00002 -0.00099
H22 -0.00003 -0.00039 -0.00174
H23 -0.00243 0.00123 0.01403
H24 0.00010 -0.00007 -0.00083
H25 -0.00234 -0.00285 0.03603
H26 0.00000 -0.00005 -0.00263
H27 -0.00010 0.00008 -0.00250
H28 -0.00806 -0.00045 0.01217
H29 0.00033 -0.00006 -0.00205
H30 0.00002 0.00004 -0.00114
Cl1 0.00834 0.01447 0.03318
Cl2 0.00004 0.00018 -0.00282
Cl3 -0.01618 -0.00086 0.03296
Cl4 -0.00012 -0.00012 -0.00279
Cl5 0.00725 -0.01424 0.03296
Cl6 0.00028 0.00013 -0.00285
Tb1 0.00042 -0.00024 0.00557
Tb2 -0.00185 -0.00375 -0.02804
Tb3 -0.00045 -0.00042 0.00600
Tb4 -0.00528 -0.00875 0.01043
Tb5 0.00005 0.00047 0.00553
Tb6 -0.00172 -0.00296 -0.02802
Tb7 -0.00009 0.00019 0.00589
Tb8 0.01186 0.00032 0.00844
Tb9 -0.00048 -0.00027 0.00614
Tb10 0.01102 0.01832 -0.17631
Tb11 0.00011 -0.00002 0.00589
Tb12 -0.00541 0.01034 0.00901

Tb10 moved by 0.00097 0.00168 -0.01487; energy -100519.013786
H1 -0.00003 -0.00005 0.00076
H2 -0.00038 -0.00018 0.00224
H3 -0.00194 -0.00335 -0.00896
H4 0.00097 0.00156 0.00108
H5 0.00036 -0.00022 -0.00266
H6 0.00048 -0.00005 0.00155
H7 -0.00013 -0.00006 0.00235
H8 0.00156 0.00266 -0.00903
H9 -0.00015 -0.00002 0.00189
H10 0.00003 -0.00001 0.00044
H11 -0.00008 -0.00001 0.00075
H12 0.00053 -0.00009 0.00168
H13 -0.00203 0.00161 -0.01359
H14 0.00022 -0.00008 0.00101
H15 -0.00034 0.00043 -0.00264
H16 -0.00023 0.00031 0.00146
H17 -0.00006 0.00001 0.00234
H18 -0.00366 0.00715 -0.01155
H19 0.00028 0.00019 0.00188
H20 -0.00001 0.00005 0.00087
H21 -0.00004 0.00000 0.00083
H22 -0.00049 0.00024 0.00177
H23 0.00251 -0.00123 -0.01385
H24 -0.00004 0.00009 0.00097
H25 0.00163 0.00293 -0.03285
H26 0.00052 0.00021 0.00271
H27 -0.00006 0.00009 0.00254
H28 0.00786 0.00037 -0.01179
H29 0.00028 -0.00019 0.00188
H30 0.00002 0.00003 0.00069
Cl1 -0.00866 -0.01508 -0.03349
Cl2 0.00003 0.00030 0.00253
Cl3 0.01732 0.00034 -0.03352
Cl4 -0.00001 -0.00006 0.00255
Cl5 -0.00835 0.01520 -0.03355
Cl6 0.00017 -0.00006 0.00258
Tb1 0.00011 -0.00009 -0.00458
Tb2 0.00219 0.00342 0.02787
Tb3 -0.00032 -0.00029 -0.00583
Tb4 0.00469 0.00800 -0.01113
Tb5 0.00048 0.00017 -0.00460
Tb6 0.00248 0.00366 0.02794
Tb7 -0.00026 0.00012 -0.00561
Tb8 -0.01222 0.00000 -0.00926
Tb9 -0.00033 0.00014 -0.00562
Tb10 -0.01115 -0.01799 0.17398
Tb11 0.00016 -0.00010 -0.00563
Tb12 0.00614 -0.01007 -0.00939
```

The force constants are Φ(iα, jβ) = −ΔF(jβ)/Δu(iα), with the forces at rest taken off. In the first cell the force on H1 changes by -0.09783 eV/Å along its shift, so its spring that way is 0.09783/0.015 = 6.522 eV/Å² from this one sense. The two senses are averaged, and symmetry supplies the other atoms.

An exact Φ is symmetric, and each row sums to zero over the atoms, since moving the whole crystal costs nothing. The raw one is asymmetric by 0.00014 eV/Å² in root mean square and 0.0015 at most, and its sums miss zero by up to 0.00047. Both faults were taken out. That repair, weighted by the masses and applied to a mode's eigenvector, measures the mode's noise, which is taken as no less than the root-mean-square asymmetry divided by the mode's mean mass, weighted by the squared displacements. For the lowest mode its size is 4.42e-05 eV/Å²/amu, which is worth 521.47 × √4.42e-05 = 3.5 cm⁻¹. A mode whose frequency is under its own noise can't be told from zero.

Each site's own block of Φ gives the springs that hold it when all other atoms stand still, and the frequencies at which it would rattle alone:

| Site | Atoms | Principal springs (eV/Å²) | Lone frequencies (cm⁻¹) |
| --- | --- | --- | --- |
| H1 | 2 | 1.20 6.42 6.43 | 570 1317 1317 |
| H2 | 2 | 1.85 3.52 5.28 | 707 974 1194 |
| H3 | 2 | 2.57 3.22 5.18 | 832 931 1182 |
| H4 | 2 | 1.66 6.32 6.32 | 670 1306 1306 |
| H5 | 2 | 2.25 3.23 5.32 | 779 933 1198 |
| H6 | 2 | 1.85 3.52 5.28 | 707 974 1194 |
| H7 | 2 | 2.57 3.22 5.18 | 832 931 1182 |
| H8 | 2 | 1.85 6.99 6.99 | 706 1373 1373 |
| H9 | 2 | 2.25 3.23 5.32 | 780 933 1198 |
| H10 | 2 | 1.70 6.11 6.11 | 678 1284 1284 |
| H21 | 2 | 1.38 6.24 6.24 | 610 1297 1298 |
| H22 | 2 | 1.85 3.52 5.28 | 707 974 1194 |
| H23 | 2 | 2.57 3.22 5.17 | 833 932 1181 |
| H25 | 2 | 2.25 3.23 5.32 | 780 933 1198 |
| H28 | 2 | 1.69 6.17 6.17 | 675 1290 1290 |
| Cl1 | 2 | 3.97 4.34 7.35 | 174 183 238 |
| Cl2 | 2 | 3.97 4.34 7.35 | 174 183 238 |
| Cl5 | 2 | 3.94 4.31 7.27 | 174 182 236 |
| Tb1 | 2 | 11.14 11.73 12.64 | 138 142 147 |
| Tb2 | 2 | 11.76 12.98 13.33 | 142 149 151 |
| Tb3 | 2 | 11.75 13.00 13.32 | 142 149 151 |
| Tb4 | 2 | 11.14 11.73 12.64 | 138 142 147 |
| Tb9 | 2 | 11.13 11.73 12.64 | 138 142 147 |
| Tb10 | 2 | 11.75 13.00 13.32 | 142 149 151 |

### The modes

Dividing Φ by the square roots of the two masses gives the dynamical matrix, whose eigenvalues are the squared frequencies. Three are the crystal's rigid translations, which leaves 141 optical modes. The matrix was first split by the point group's representations, so that each mode has a label however close two frequencies lie. By symmetry the optical modes are 72Ag, allowed in Raman spectra alone; 69Au, allowed in infrared spectra alone.

For the highest mode the eigenvalue is 7.2336 eV/Å²/amu, and 521.47 × √7.2336 = 1402.5 cm⁻¹. These are transverse frequencies, without the field of a long polar wave. The number of atoms that take part is the inverse of the sum of the squares of their shares of the kinetic energy.

| Mode | cm⁻¹ | THz | Symmetry | Allowed in | Atoms taking part | Kinetic energy and motion |
| --- | --- | --- | --- | --- | --- | --- |
| 1 | 31.2 | 0.93 | Ag | Raman | 11.2 | Tb 84% |
| 2 | 31.2 | 0.94 | Ag | Raman | 11.2 | Tb 84% |
| 3 | 52.7 | 1.58 | Au | infrared | 14.0 | Tb 89% |
| 4 | 52.7 | 1.58 | Au | infrared | 14.0 | Tb 89% |
| 5 | 65.2 | 1.95 | Ag | Raman | 11.3 | Tb 84% |
| 6 | 70.5 | 2.11 | Ag | Raman | 8.1 | Tb 96% |
| 7 | 70.5 | 2.11 | Ag | Raman | 8.1 | Tb 96% |
| 8 | 89.1 | 2.67 | Au | infrared | 10.6 | Tb 73%, H 23% |
| 9 | 102.5 | 3.07 | Au | infrared | 6.7 | Tb 88% |
| 10 | 102.9 | 3.08 | Ag | Raman | 6.9 | Tb 88% |
| 11 | 103.8 | 3.11 | Au | infrared | 6.7 | Tb 90% |
| 12 | 104.1 | 3.12 | Ag | Raman | 7.2 | Tb 90% |
| 13 | 107.7 | 3.23 | Au | infrared | 14.4 | Tb 87% |
| 14 | 113.4 | 3.40 | Ag | Raman | 6.2 | Tb 98% |
| 15 | 113.6 | 3.40 | Ag | Raman | 6.4 | Tb 98% |
| 16 | 114.1 | 3.42 | Au | infrared | 5.5 | Tb 98% |
| 17 | 114.2 | 3.43 | Au | infrared | 5.8 | Tb 98% |
| 18 | 115.5 | 3.46 | Ag | Raman | 8.4 | Tb 87% |
| 19 | 118.4 | 3.55 | Au | infrared | 6.9 | Tb 94% |
| 20 | 129.7 | 3.89 | Ag | Raman | 7.1 | Tb 96% |
| 21 | 136.3 | 4.09 | Ag | Raman | 15.7 | Tb 72%, Cl 26% |
| 22 | 137.3 | 4.12 | Au | infrared | 11.3 | Tb 68%, Cl 30% |
| 23 | 144.0 | 4.32 | Ag | Raman | 10.8 | Tb 92% |
| 24 | 146.8 | 4.40 | Au | infrared | 9.1 | Tb 96% |
| 25 | 147.0 | 4.41 | Au | infrared | 9.2 | Tb 96% |
| 26 | 150.0 | 4.50 | Ag | Raman | 13.5 | Tb 93% |
| 27 | 150.2 | 4.50 | Ag | Raman | 13.3 | Tb 93% |
| 28 | 153.7 | 4.61 | Au | infrared | 9.8 | Tb 91% |
| 29 | 153.8 | 4.61 | Au | infrared | 10.5 | Tb 92% |
| 30 | 155.4 | 4.66 | Ag | Raman | 8.6 | Tb 90% |
| 31 | 155.4 | 4.66 | Au | infrared | 7.2 | Tb 91% |
| 32 | 156.2 | 4.68 | Ag | Raman | 12.1 | Tb 95% |
| 33 | 156.3 | 4.68 | Ag | Raman | 11.2 | Tb 95% |
| 34 | 166.9 | 5.00 | Au | infrared | 8.3 | Cl 80%, Tb 20% |
| 35 | 166.9 | 5.00 | Au | infrared | 8.4 | Cl 80%, Tb 20% |
| 36 | 170.3 | 5.11 | Ag | Raman | 7.5 | Cl 81%, Tb 19% |
| 37 | 170.7 | 5.12 | Ag | Raman | 8.3 | Cl 81%, Tb 19% |
| 38 | 174.7 | 5.24 | Au | infrared | 11.2 | Cl 66%, Tb 32% |
| 39 | 174.9 | 5.24 | Au | infrared | 9.0 | Cl 80%, Tb 18% |
| 40 | 175.0 | 5.25 | Ag | Raman | 10.6 | Cl 69%, Tb 30% |
| 41 | 175.1 | 5.25 | Ag | Raman | 8.8 | Cl 81%, Tb 18% |
| 42 | 197.9 | 5.93 | Au | infrared | 7.5 | Cl 84%, Tb 16% |
| 43 | 198.3 | 5.94 | Ag | Raman | 7.4 | Cl 84%, Tb 16% |
| 44 | 201.5 | 6.04 | Ag | Raman | 7.5 | Cl 86% |
| 45 | 201.6 | 6.04 | Au | infrared | 7.3 | Cl 86% |
| 46 | 233.2 | 6.99 | Au | infrared | 4.7 | Cl 92% |
| 47 | 233.2 | 6.99 | Ag | Raman | 4.6 | Cl 92% |
| 48 | 234.2 | 7.02 | Au | infrared | 4.8 | Cl 92% |
| 49 | 234.3 | 7.02 | Ag | Raman | 4.7 | Cl 92% |
| 50 | 258.6 | 7.75 | Au | infrared | 9.2 | Cl 78%, Tb 21% |
| 51 | 272.7 | 8.18 | Au | infrared | 7.5 | H 76%, Tb 20% |
| 52 | 280.0 | 8.39 | Ag | Raman | 8.5 | Cl 82%, Tb 18% |
| 53 | 353.1 | 10.59 | Ag | Raman | 15.3 | H 91% |
| 54 | 397.6 | 11.92 | Au | infrared | 10.2 | H 95% |
| 55 | 478.6 | 14.35 | Ag | Raman | 16.3 | H 97% |
| 56 | 526.5 | 15.78 | Au | infrared | 11.7 | H 97% |
| 57 | 539.2 | 16.16 | Ag | Raman | 20.7 | H 98% |
| 58 | 576.0 | 17.27 | Au | infrared | 7.5 | H 99% |
| 59 | 588.4 | 17.64 | Ag | Raman | 7.5 | H 99% |
| 60 | 601.2 | 18.02 | Au | infrared | 6.5 | H 99% |
| 61 | 626.6 | 18.79 | Au | infrared | 5.3 | H 99% |
| 62 | 626.7 | 18.79 | Au | infrared | 5.3 | H 99% |
| 63 | 647.1 | 19.40 | Ag | Raman | 7.1 | H 99% |
| 64 | 685.0 | 20.54 | Ag | Raman | 16.5 | H 100% |
| 65 | 698.5 | 20.94 | Ag | Raman | 12.5 | H 99%; stretches Tb–H |
| 66 | 698.7 | 20.95 | Ag | Raman | 12.6 | H 99%; stretches Tb–H |
| 67 | 701.5 | 21.03 | Au | infrared | 12.0 | H 99%; stretches Tb–H |
| 68 | 701.7 | 21.04 | Au | infrared | 12.1 | H 99%; stretches Tb–H |
| 69 | 707.4 | 21.21 | Ag | Raman | 5.2 | H 100% |
| 70 | 707.5 | 21.21 | Ag | Raman | 5.2 | H 100% |
| 71 | 709.3 | 21.26 | Au | infrared | 15.4 | H 100% |
| 72 | 740.6 | 22.20 | Au | infrared | 10.9 | H 99% |
| 73 | 751.1 | 22.52 | Ag | Raman | 10.9 | H 99% |
| 74 | 773.7 | 23.20 | Ag | Raman | 15.9 | H 100% |
| 75 | 793.1 | 23.78 | Au | infrared | 19.9 | H 100% |
| 76 | 802.2 | 24.05 | Au | infrared | 9.6 | H 100%; stretches Tb–H |
| 77 | 802.5 | 24.06 | Au | infrared | 9.7 | H 100%; stretches Tb–H |
| 78 | 805.0 | 24.13 | Ag | Raman | 9.6 | H 100%; stretches Tb–H |
| 79 | 805.3 | 24.14 | Ag | Raman | 9.6 | H 100%; stretches Tb–H |
| 80 | 862.1 | 25.85 | Ag | Raman | 16.6 | H 100% |
| 81 | 868.9 | 26.05 | Au | infrared | 20.8 | H 100% |
| 82 | 882.5 | 26.46 | Au | infrared | 10.5 | H 100%; stretches Tb–H |
| 83 | 882.7 | 26.46 | Au | infrared | 10.5 | H 100%; stretches Tb–H |
| 84 | 884.1 | 26.50 | Ag | Raman | 10.0 | H 100%; stretches Tb–H |
| 85 | 884.3 | 26.51 | Ag | Raman | 10.0 | H 100%; stretches Tb–H |
| 86 | 922.8 | 27.66 | Ag | Raman | 10.2 | H 100%; stretches Tb–H |
| 87 | 922.9 | 27.67 | Ag | Raman | 10.2 | H 100%; stretches Tb–H |
| 88 | 926.6 | 27.78 | Au | infrared | 6.0 | H 100%; stretches Tb–H |
| 89 | 926.6 | 27.78 | Au | infrared | 6.0 | H 100%; stretches Tb–H |
| 90 | 933.3 | 27.98 | Au | infrared | 9.3 | H 100%; stretches Tb–H |
| 91 | 933.4 | 27.98 | Au | infrared | 9.3 | H 100%; stretches Tb–H |
| 92 | 978.1 | 29.32 | Au | infrared | 10.9 | H 100%; stretches Tb–H |
| 93 | 984.2 | 29.50 | Ag | Raman | 6.9 | H 100%; stretches Tb–H |
| 94 | 984.2 | 29.51 | Ag | Raman | 6.9 | H 100%; stretches Tb–H |
| 95 | 1020.3 | 30.59 | Ag | Raman | 13.4 | H 100%; stretches Tb–H |
| 96 | 1025.9 | 30.76 | Ag | Raman | 15.9 | H 100%; stretches Tb–H |
| 97 | 1026.4 | 30.77 | Au | infrared | 13.4 | H 100%; stretches Tb–H |
| 98 | 1028.5 | 30.83 | Au | infrared | 17.6 | H 100%; stretches Tb–H |
| 99 | 1049.0 | 31.45 | Ag | Raman | 10.5 | H 100%; stretches Tb–H |
| 100 | 1085.3 | 32.54 | Au | infrared | 12.4 | H 100%; stretches Tb–H |
| 101 | 1085.5 | 32.54 | Au | infrared | 12.4 | H 100%; stretches Tb–H |
| 102 | 1112.2 | 33.34 | Ag | Raman | 12.2 | H 100%; stretches Tb–H |
| 103 | 1112.5 | 33.35 | Ag | Raman | 12.2 | H 100%; stretches Tb–H |
| 104 | 1144.0 | 34.30 | Au | infrared | 18.5 | H 99%; stretches Tb–H |
| 105 | 1153.9 | 34.59 | Ag | Raman | 16.1 | H 100%; stretches Tb–H |
| 106 | 1174.7 | 35.22 | Ag | Raman | 9.1 | H 100%; stretches Tb–H |
| 107 | 1175.2 | 35.23 | Au | infrared | 8.4 | H 100%; stretches Tb–H |
| 108 | 1175.2 | 35.23 | Ag | Raman | 9.1 | H 100%; stretches Tb–H |
| 109 | 1175.8 | 35.25 | Au | infrared | 8.4 | H 100%; stretches Tb–H |
| 110 | 1221.5 | 36.62 | Au | infrared | 11.9 | H 100%; stretches Tb–H |
| 111 | 1244.6 | 37.31 | Au | infrared | 12.4 | H 100%; stretches Tb–H |
| 112 | 1244.7 | 37.32 | Au | infrared | 12.5 | H 100%; stretches Tb–H |
| 113 | 1249.0 | 37.44 | Ag | Raman | 12.7 | H 100%; stretches Tb–H |
| 114 | 1249.1 | 37.45 | Ag | Raman | 12.7 | H 100%; stretches Tb–H |
| 115 | 1274.9 | 38.22 | Ag | Raman | 9.8 | H 100%; stretches Tb–H |
| 116 | 1298.9 | 38.94 | Ag | Raman | 11.4 | H 100%; stretches Tb–H |
| 117 | 1299.1 | 38.95 | Ag | Raman | 4.4 | H 100%; stretches Tb–H |
| 118 | 1299.2 | 38.95 | Au | infrared | 4.5 | H 100%; stretches Tb–H |
| 119 | 1299.2 | 38.95 | Ag | Raman | 4.4 | H 100%; stretches Tb–H |
| 120 | 1299.3 | 38.95 | Au | infrared | 4.5 | H 100%; stretches Tb–H |
| 121 | 1307.5 | 39.20 | Au | infrared | 13.7 | H 100%; stretches Tb–H |
| 122 | 1308.7 | 39.23 | Au | infrared | 4.4 | H 100%; stretches Tb–H |
| 123 | 1308.8 | 39.24 | Au | infrared | 4.5 | H 100%; stretches Tb–H |
| 124 | 1313.0 | 39.36 | Ag | Raman | 6.8 | H 100%; stretches Tb–H |
| 125 | 1313.0 | 39.36 | Ag | Raman | 6.8 | H 100%; stretches Tb–H |
| 126 | 1321.2 | 39.61 | Ag | Raman | 6.4 | H 100%; stretches Tb–H |
| 127 | 1321.2 | 39.61 | Ag | Raman | 6.4 | H 100%; stretches Tb–H |
| 128 | 1322.8 | 39.66 | Au | infrared | 6.9 | H 100%; stretches Tb–H |
| 129 | 1322.8 | 39.66 | Au | infrared | 6.9 | H 100%; stretches Tb–H |
| 130 | 1328.7 | 39.83 | Au | infrared | 7.6 | H 100%; stretches Tb–H |
| 131 | 1328.8 | 39.84 | Au | infrared | 7.6 | H 100%; stretches Tb–H |
| 132 | 1329.0 | 39.84 | Ag | Raman | 7.5 | H 100%; stretches Tb–H |
| 133 | 1329.0 | 39.84 | Ag | Raman | 7.5 | H 100%; stretches Tb–H |
| 134 | 1376.0 | 41.25 | Ag | Raman | 9.4 | H 100%; stretches Tb–H |
| 135 | 1376.1 | 41.25 | Ag | Raman | 9.4 | H 100%; stretches Tb–H |
| 136 | 1379.7 | 41.36 | Au | infrared | 7.4 | H 100%; stretches Tb–H |
| 137 | 1379.8 | 41.36 | Au | infrared | 7.4 | H 100%; stretches Tb–H |
| 138 | 1402.1 | 42.03 | Au | infrared | 2.8 | H 100%; stretches Tb–H |
| 139 | 1402.2 | 42.04 | Ag | Raman | 2.9 | H 100%; stretches Tb–H |
| 140 | 1402.5 | 42.04 | Ag | Raman | 2.8 | H 100%; stretches Tb–H |
| 141 | 1402.5 | 42.05 | Au | infrared | 2.8 | H 100%; stretches Tb–H |

The eigenvectors of the lowest and highest modes follow, weighted by mass and of unit length, with one partner of any degenerate set:

| Atom | 31 cm⁻¹ (Ag) | 31 cm⁻¹ (Ag) | 53 cm⁻¹ (Au) | 1402 cm⁻¹ (Ag) | 1403 cm⁻¹ (Au) |
| --- | --- | --- | --- | --- | --- |
| H1 | 0.002 0.012 0.000 | -0.012 0.002 0.000 | 0.001 -0.022 0.000 | -0.010 -0.009 0.000 | -0.005 0.021 0.000 |
| H2 | 0.003 0.003 0.000 | -0.005 -0.002 0.001 | 0.000 -0.023 0.000 | 0.008 -0.001 0.017 | -0.002 0.005 -0.013 |
| H3 | -0.002 -0.023 0.000 | 0.023 -0.003 0.000 | -0.002 0.007 0.001 | 0.077 0.079 0.017 | 0.078 0.081 0.025 |
| H4 | -0.001 -0.012 0.000 | 0.012 -0.001 0.000 | 0.000 -0.022 0.000 | -0.003 -0.085 0.000 | 0.011 -0.076 0.000 |
| H5 | -0.001 -0.018 0.000 | 0.016 -0.002 0.001 | 0.000 -0.006 0.000 | 0.001 -0.005 -0.003 | -0.004 -0.003 -0.003 |
| H6 | 0.000 -0.006 -0.001 | 0.001 -0.001 0.001 | 0.000 -0.023 0.000 | 0.002 -0.007 0.005 | -0.003 -0.003 -0.002 |
| H7 | 0.003 0.023 0.000 | -0.023 0.002 0.000 | 0.002 0.007 -0.001 | 0.077 -0.086 0.021 | -0.077 0.085 -0.021 |
| H8 | -0.002 -0.026 0.000 | 0.026 -0.002 0.000 | 0.000 0.017 0.000 | 0.026 -0.646 0.000 | 0.019 -0.647 0.000 |
| H9 | 0.003 0.017 0.000 | -0.018 0.001 0.000 | 0.002 -0.009 0.000 | 0.011 -0.012 -0.067 | -0.007 0.014 0.067 |
| H10 | 0.002 0.026 0.000 | -0.026 0.002 0.000 | -0.001 0.017 0.000 | 0.113 -0.060 0.000 | -0.114 0.062 0.000 |
| H11 | 0.001 0.012 0.000 | -0.012 0.001 0.000 | 0.000 -0.022 0.000 | 0.003 0.085 0.000 | 0.011 -0.076 0.000 |
| H12 | 0.000 0.006 0.001 | -0.001 0.001 -0.001 | 0.000 -0.023 0.000 | -0.002 0.007 -0.005 | -0.003 -0.003 -0.002 |
| H13 | -0.003 -0.023 0.000 | 0.023 -0.002 0.000 | 0.002 0.007 -0.001 | -0.077 0.086 -0.021 | -0.077 0.085 -0.021 |
| H14 | -0.002 -0.012 0.000 | 0.012 -0.002 0.000 | 0.001 -0.022 0.000 | 0.010 0.009 0.000 | -0.005 0.021 0.000 |
| H15 | -0.003 -0.017 0.000 | 0.018 -0.001 0.000 | 0.002 -0.009 0.000 | -0.011 0.012 0.067 | -0.007 0.014 0.067 |
| H16 | -0.003 -0.003 0.000 | 0.005 0.002 -0.001 | 0.000 -0.023 0.000 | -0.008 0.001 -0.017 | -0.002 0.005 -0.013 |
| H17 | 0.002 0.023 0.000 | -0.023 0.003 0.000 | -0.002 0.007 0.001 | -0.077 -0.079 -0.017 | 0.078 0.081 0.025 |
| H18 | -0.002 -0.026 0.000 | 0.026 -0.002 0.000 | -0.001 0.017 0.000 | -0.113 0.060 0.000 | -0.114 0.062 0.000 |
| H19 | 0.001 0.018 0.000 | -0.016 0.002 -0.001 | 0.000 -0.006 0.000 | -0.001 0.005 0.003 | -0.004 -0.003 -0.003 |
| H20 | 0.002 0.026 0.000 | -0.026 0.002 0.000 | 0.000 0.017 0.000 | -0.026 0.646 0.000 | 0.019 -0.647 0.000 |
| H21 | 0.000 0.012 0.000 | -0.012 0.000 0.000 | -0.001 -0.022 0.000 | 0.007 -0.017 0.000 | -0.005 -0.001 0.000 |
| H22 | -0.002 0.002 -0.001 | -0.005 0.003 0.000 | 0.000 -0.023 0.001 | -0.004 -0.006 -0.012 | 0.004 0.000 0.015 |
| H23 | -0.002 -0.024 0.000 | 0.022 -0.002 0.000 | 0.000 0.010 0.000 | -0.006 -0.051 0.003 | -0.004 -0.052 -0.004 |
| H24 | 0.000 -0.012 0.000 | 0.012 0.000 0.000 | -0.001 -0.022 0.000 | -0.007 0.017 0.000 | -0.005 -0.001 0.000 |
| H25 | -0.001 -0.017 0.001 | 0.018 -0.002 0.000 | -0.002 -0.009 0.000 | 0.010 0.014 -0.064 | 0.009 0.008 -0.064 |
| H26 | 0.002 -0.002 0.001 | 0.005 -0.003 0.000 | 0.000 -0.023 0.001 | 0.004 0.006 0.012 | 0.004 0.000 0.015 |
| H27 | 0.002 0.024 0.000 | -0.022 0.002 0.000 | 0.000 0.010 0.000 | 0.006 0.051 -0.003 | -0.004 -0.052 -0.004 |
| H28 | -0.003 -0.026 0.000 | 0.026 -0.003 0.000 | 0.001 0.017 0.000 | 0.113 0.076 0.000 | 0.114 0.073 0.000 |
| H29 | 0.001 0.017 -0.001 | -0.018 0.002 0.000 | -0.002 -0.009 0.000 | -0.010 -0.014 0.064 | 0.009 0.008 -0.064 |
| H30 | 0.003 0.026 0.000 | -0.026 0.003 0.000 | 0.001 0.017 0.000 | -0.113 -0.076 0.000 | 0.114 0.073 0.000 |
| Cl1 | -0.014 -0.156 -0.001 | 0.157 -0.015 0.001 | -0.001 0.127 0.004 | 0.007 0.007 -0.001 | 0.007 0.007 -0.001 |
| Cl2 | 0.015 0.156 -0.001 | -0.156 0.014 0.000 | 0.001 0.128 -0.004 | 0.007 -0.008 -0.001 | -0.007 0.007 0.001 |
| Cl3 | -0.015 -0.156 0.001 | 0.156 -0.014 0.000 | 0.001 0.128 -0.004 | -0.007 0.008 0.001 | -0.007 0.007 0.001 |
| Cl4 | 0.014 0.156 0.001 | -0.157 0.015 -0.001 | -0.001 0.127 0.004 | -0.007 -0.007 0.001 | 0.007 0.007 -0.001 |
| Cl5 | -0.014 -0.157 0.000 | 0.156 -0.015 -0.001 | -0.001 0.129 0.000 | 0.000 -0.005 0.000 | 0.000 -0.005 0.000 |
| Cl6 | 0.014 0.157 0.000 | -0.156 0.015 0.001 | -0.001 0.129 0.000 | 0.000 0.005 0.000 | 0.000 -0.005 0.000 |
| Tb1 | 0.002 0.160 -0.011 | -0.142 0.026 -0.006 | -0.008 -0.294 -0.004 | 0.000 -0.001 0.000 | 0.000 0.001 0.000 |
| Tb2 | -0.031 -0.339 0.000 | 0.342 -0.032 0.003 | 0.000 0.233 0.002 | -0.001 0.002 0.000 | 0.000 0.002 0.000 |
| Tb3 | 0.030 0.341 0.003 | -0.339 0.033 0.002 | -0.009 0.246 -0.003 | 0.007 -0.013 0.003 | -0.007 0.013 -0.003 |
| Tb4 | -0.028 -0.157 -0.011 | 0.145 0.000 0.007 | 0.011 -0.296 -0.002 | 0.000 0.001 0.000 | 0.000 0.001 0.000 |
| Tb5 | 0.028 0.157 0.011 | -0.145 0.000 -0.007 | 0.011 -0.296 -0.002 | 0.000 -0.001 0.000 | 0.000 0.001 0.000 |
| Tb6 | -0.030 -0.341 -0.003 | 0.339 -0.033 -0.002 | -0.009 0.246 -0.003 | -0.007 0.013 -0.003 | -0.007 0.013 -0.003 |
| Tb7 | 0.031 0.339 0.000 | -0.342 0.032 -0.003 | 0.000 0.233 0.002 | 0.001 -0.002 0.000 | 0.000 0.002 0.000 |
| Tb8 | -0.002 -0.160 0.011 | 0.142 -0.026 0.006 | -0.008 -0.294 -0.004 | 0.000 0.001 0.000 | 0.000 0.001 0.000 |
| Tb9 | 0.012 0.136 0.000 | -0.166 0.016 0.013 | 0.000 -0.310 0.006 | 0.000 -0.001 0.000 | 0.000 0.001 0.000 |
| Tb10 | -0.033 -0.341 0.003 | 0.340 -0.030 -0.002 | 0.007 0.247 0.001 | 0.006 0.013 0.003 | 0.006 0.013 0.003 |
| Tb11 | 0.033 0.341 -0.003 | -0.340 0.030 0.002 | 0.007 0.247 0.001 | -0.006 -0.013 -0.003 | 0.006 0.013 0.003 |
| Tb12 | -0.012 -0.136 0.000 | 0.166 -0.016 -0.013 | 0.000 -0.310 0.006 | 0.000 0.001 0.000 | 0.000 0.001 0.000 |

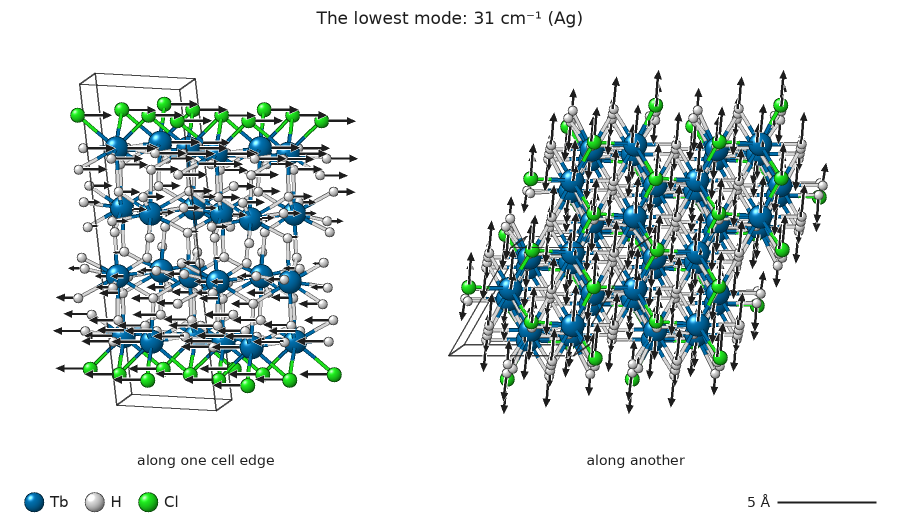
The lowest mode of polymorph S1 of Tb2H5Cl, at 31 cm⁻¹ (Ag). Its kinetic energy and motion: Tb 84%. The arrows give the atoms' displacements, much enlarged and seen along two edges of the cell. Those under 15% of the largest are left out.

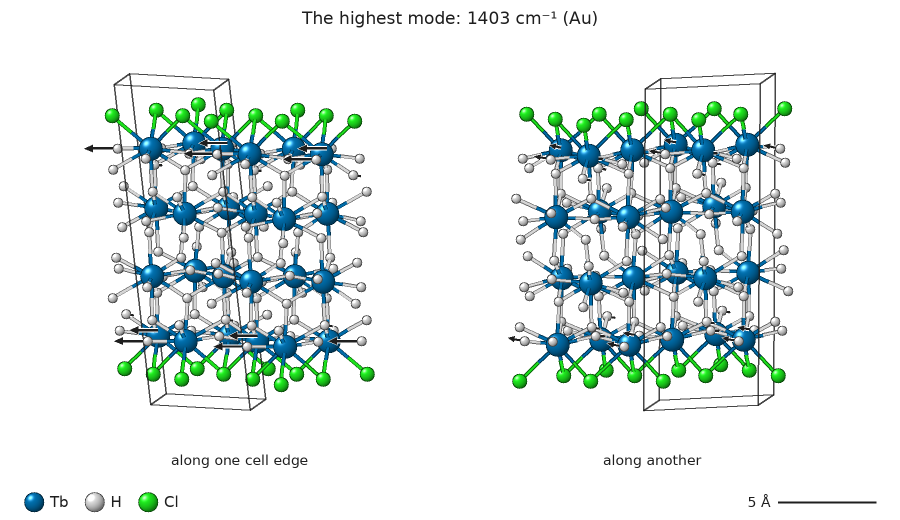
The highest mode of polymorph S1 of Tb2H5Cl, at 1403 cm⁻¹ (Au). Its kinetic energy and motion: H 100%; stretches Tb–H. The arrows give the atoms' displacements, much enlarged and seen along two edges of the cell. Those under 15% of the largest are left out.

### Convergence and error bars

To test the settings, a mode was frozen in, by 0.03 Å for the atom that moves most, in both senses. The table has its normal coordinate Q in Å √amu, and the returned forces projected on it, in eV/(Å √amu). The frequency is 521.47 times the root of (F₋ − F₊)/2Q.

| Mode | k-mesh | Cutoff (eV) | Q | F₊ | F₋ | cm⁻¹ |
| --- | --- | --- | --- | --- | --- | --- |
| 702 cm⁻¹ (Au) | 7×7×2 | 500 | 0.08131 | -0.147198 | 0.147198 | 701.65 |
| 702 cm⁻¹ (Au) | 8×8×3 | 500 | 0.08131 | -0.147201 | 0.147201 | 701.66 |
| 702 cm⁻¹ (Au) | 7×7×2 | 650 | 0.08131 | -0.146973 | 0.146973 | 701.11 |
| 1403 cm⁻¹ (Au) | 7×7×2 | 500 | 0.04656 | -0.336965 | 0.336965 | 1402.86 |
| 1403 cm⁻¹ (Au) | 8×8×3 | 500 | 0.04656 | -0.336966 | 0.336966 | 1402.86 |
| 1403 cm⁻¹ (Au) | 7×7×2 | 650 | 0.04656 | -0.336920 | 0.336920 | 1402.77 |

So the mode at 702 cm⁻¹ (Au) moves by 0.01 for the finer mesh, 0.54 for the higher cutoff, 0.12 for freezing the mode in place of single atoms and 0.08 for the noise in the force constants, which add in quadrature to ±0.6 cm⁻¹.

So the mode at 1403 cm⁻¹ (Au) moves by 0.00 for the finer mesh, 0.09 for the higher cutoff, 0.35 for freezing the mode in place of single atoms and 0.03 for the noise in the force constants, which add in quadrature to ±0.4 cm⁻¹.

The error bars are numerical, and rounded up. They leave out the functional's own error, which is usually the larger, and all effects of temperature.

### Against the learned potential

The search for structures calculated the same modes in its learned interatomic potential, which is neither PET-MAD nor PET-OMat, and returned the frequencies in the last column.

| Place | DFT (cm⁻¹) | Potential (cm⁻¹) |
| --- | --- | --- |
| 1 | 31 | 23i |
| 2 | 31 | 32 |
| 3 | 53 | 32 |
| 4 | 53 | 54 |
| 5 | 65 | 54 |
| 6 | 70 | 66 |
| 7 | 70 | 72 |
| 8 | 89 | 72 |
| 9 | 103 | 101 |
| 10 | 103 | 101 |
| 11 | 104 | 103 |
| 12 | 104 | 103 |
| 13 | 108 | 108 |
| 14 | 113 | 115 |
| 15 | 114 | 115 |
| 16 | 114 | 116 |
| 17 | 114 | 116 |
| 18 | 115 | 123 |
| 19 | 118 | 132 |
| 20 | 130 | 136 |
| 21 | 136 | 140 |
| 22 | 137 | 141 |
| 23 | 144 | 144 |
| 24 | 147 | 150 |
| 25 | 147 | 150 |
| 26 | 150 | 152 |
| 27 | 150 | 152 |
| 28 | 154 | 156 |
| 29 | 154 | 156 |
| 30 | 155 | 157 |
| 31 | 155 | 157 |
| 32 | 156 | 158 |
| 33 | 156 | 158 |
| 34 | 167 | 164 |
| 35 | 167 | 164 |
| 36 | 170 | 167 |
| 37 | 171 | 167 |
| 38 | 175 | 171 |
| 39 | 175 | 172 |
| 40 | 175 | 172 |
| 41 | 175 | 172 |
| 42 | 198 | 194 |
| 43 | 198 | 195 |
| 44 | 201 | 198 |
| 45 | 202 | 198 |
| 46 | 233 | 219 |
| 47 | 233 | 234 |
| 48 | 234 | 234 |
| 49 | 234 | 234 |
| 50 | 259 | 235 |
| 51 | 273 | 257 |
| 52 | 280 | 279 |
| 53 | 353 | 320 |
| 54 | 398 | 360 |
| 55 | 479 | 367 |
| 56 | 526 | 516 |
| 57 | 539 | 526 |
| 58 | 576 | 553 |
| 59 | 588 | 565 |
| 60 | 601 | 573 |
| 61 | 627 | 599 |
| 62 | 627 | 659 |
| 63 | 647 | 659 |
| 64 | 685 | 681 |
| 65 | 698 | 702 |
| 66 | 699 | 712 |
| 67 | 702 | 713 |
| 68 | 702 | 720 |
| 69 | 707 | 721 |
| 70 | 707 | 721 |
| 71 | 709 | 725 |
| 72 | 741 | 758 |
| 73 | 751 | 759 |
| 74 | 774 | 768 |
| 75 | 793 | 772 |
| 76 | 802 | 819 |
| 77 | 802 | 819 |
| 78 | 805 | 821 |
| 79 | 805 | 821 |
| 80 | 862 | 865 |
| 81 | 869 | 875 |
| 82 | 883 | 884 |
| 83 | 883 | 884 |
| 84 | 884 | 890 |
| 85 | 884 | 891 |
| 86 | 923 | 904 |
| 87 | 923 | 905 |
| 88 | 927 | 924 |
| 89 | 927 | 924 |
| 90 | 933 | 930 |
| 91 | 933 | 930 |
| 92 | 978 | 968 |
| 93 | 984 | 968 |
| 94 | 984 | 971 |
| 95 | 1020 | 1005 |
| 96 | 1026 | 1009 |
| 97 | 1026 | 1021 |
| 98 | 1028 | 1024 |
| 99 | 1049 | 1038 |
| 100 | 1085 | 1091 |
| 101 | 1085 | 1099 |
| 102 | 1112 | 1099 |
| 103 | 1112 | 1112 |
| 104 | 1144 | 1112 |
| 105 | 1154 | 1155 |
| 106 | 1175 | 1170 |
| 107 | 1175 | 1171 |
| 108 | 1175 | 1171 |
| 109 | 1176 | 1172 |
| 110 | 1221 | 1211 |
| 111 | 1245 | 1220 |
| 112 | 1245 | 1260 |
| 113 | 1249 | 1260 |
| 114 | 1249 | 1263 |
| 115 | 1275 | 1263 |
| 116 | 1299 | 1296 |
| 117 | 1299 | 1302 |
| 118 | 1299 | 1327 |
| 119 | 1299 | 1327 |
| 120 | 1299 | 1329 |
| 121 | 1307 | 1330 |
| 122 | 1309 | 1337 |
| 123 | 1309 | 1337 |
| 124 | 1313 | 1343 |
| 125 | 1313 | 1343 |
| 126 | 1321 | 1346 |
| 127 | 1321 | 1347 |
| 128 | 1323 | 1350 |
| 129 | 1323 | 1350 |
| 130 | 1329 | 1354 |
| 131 | 1329 | 1355 |
| 132 | 1329 | 1360 |
| 133 | 1329 | 1360 |
| 134 | 1376 | 1388 |
| 135 | 1376 | 1389 |
| 136 | 1380 | 1395 |
| 137 | 1380 | 1395 |
| 138 | 1402 | 1399 |
| 139 | 1402 | 1399 |
| 140 | 1402 | 1402 |
| 141 | 1403 | 1402 |

Paired in order of frequency, the learned potential's 141 optical modes differ from DFT's by 18 cm⁻¹ in root mean square, and by 111 at most. Above 100 cm⁻¹ the potential is 0.2% higher at the median. Its lowest is 23i cm⁻¹ and its highest 1402. Each method is on its own relaxed cell.

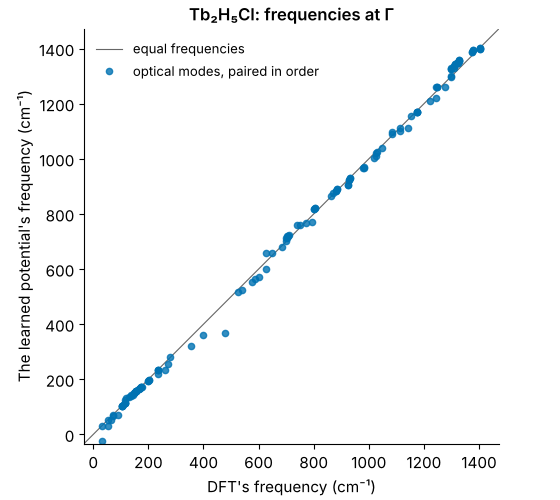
The optical frequencies at Γ of polymorph S1 of Tb2H5Cl, in the learned potential against DFT, paired in order of frequency and not by symmetry. An imaginary frequency is drawn as negative.

```
Our DFT code, r²SCAN+rVV10, a relaxation of the cell and the atoms: 48 atoms (P-1 at rest), 7×7×2 k-points, 500 eV, 10 s on one NVIDIA H100 GPU
Our DFT code, r²SCAN+rVV10, the forces and stress at rest: 48 atoms (P-1 at rest), 7×7×2 k-points, 500 eV, 4 s on one NVIDIA H100 GPU
Our DFT code, r²SCAN+rVV10, the forces of a displaced cell: 48 atoms (P-1 at rest), 7×7×2 k-points, 500 eV, 5 s (median of 144 runs) on one NVIDIA H100 GPU
Our DFT code, r²SCAN+rVV10, the forces of a frozen mode: 48 atoms (P-1 at rest), 7×7×2 k-points, 500 eV, 5 s (median of 4 runs) on one NVIDIA H100 GPU
Our DFT code, r²SCAN+rVV10, the forces of a frozen mode: 48 atoms (P-1 at rest), 8×8×3 k-points, 500 eV, 6 s (median of 4 runs) on one NVIDIA H100 GPU
Our DFT code, r²SCAN+rVV10, the forces of a frozen mode: 48 atoms (P-1 at rest), 7×7×2 k-points, 650 eV, 6 s (median of 4 runs) on one NVIDIA H100 GPU
```

### Limits

Only Γ was calculated, so these modes say nothing of distortions that enlarge the cell. They are harmonic, at 0 K.

## The vibrations under pressure: polymorph S1 of Tb2H5Cl

The modes are from r²SCAN+rVV10, in our DFT code. The log of the vibrations tells of the 4f electrons.

Pressure shortens bonds and usually raises their frequencies, and a mode that falls instead may point to a coming distortion. The elastic constants and the atoms' shifts under strain, from strained cells, gave the cell and the atoms for a small pressure of each sign. Each of those cells then had its force constants calculated as the relaxed one had, by displacements of 0.015 Å in r²SCAN+rVV10, in our DFT code.

### The squeezed cell

Its vectors, as rows in Å, are:

```
 6.3683  -0.0001   0.0010
-3.1841   5.5153   0.0008
-1.0646  -1.8419  16.2158
```

It returned this stress in GPa, positive in tension:

```
-0.5436   0.0000   0.0002
 0.0000  -0.5431   0.0001
 0.0002   0.0001  -0.5544
```

So its pressure is +0.5480 GPa from the relaxed cell's -0.0010, at a volume -1.20% from it. The largest force left on an atom is 6.7 meV/Å. Its displaced cells returned these forces in eV/Å, with the shifts in Å:

```
at rest
H1 -0.00002 -0.00004 -0.00019
H2 -0.00006 0.00012 0.00016
H3 0.00001 -0.00002 -0.00005
H4 0.00003 0.00001 0.00000
H5 -0.00019 -0.00010 0.00007
H6 -0.00002 0.00018 -0.00009
H7 -0.00012 -0.00007 0.00004
H8 0.00002 -0.00004 -0.00008
H9 -0.00003 0.00002 -0.00010
H10 0.00001 -0.00002 -0.00054
H11 -0.00003 -0.00001 0.00000
H12 0.00002 -0.00018 0.00009
H13 0.00012 0.00007 -0.00004
H14 0.00002 0.00004 0.00019
H15 0.00003 -0.00002 0.00010
H16 0.00006 -0.00012 -0.00016
H17 -0.00001 0.00002 0.00005
H18 -0.00001 0.00002 0.00054
H19 0.00019 0.00010 -0.00007
H20 -0.00002 0.00004 0.00008
H21 -0.00002 -0.00001 -0.00021
H22 -0.00031 -0.00008 0.00000
H23 0.00009 -0.00011 0.00002
H24 0.00002 0.00001 0.00021
H25 -0.00024 0.00011 0.00008
H26 0.00031 0.00008 0.00000
H27 -0.00009 0.00011 -0.00002
H28 -0.00004 -0.00006 0.00030
H29 0.00024 -0.00011 -0.00008
H30 0.00004 0.00006 -0.00030
Cl1 0.00003 0.00001 0.00665
Cl2 0.00008 0.00017 -0.00668
Cl3 -0.00008 -0.00017 0.00668
Cl4 -0.00003 -0.00001 -0.00665
Cl5 -0.00011 0.00001 0.00609
Cl6 0.00011 -0.00001 -0.00609
Tb1 0.00033 -0.00031 0.00055
Tb2 0.00014 -0.00020 0.00036
Tb3 -0.00039 -0.00037 -0.00042
Tb4 -0.00032 -0.00044 -0.00052
Tb5 0.00032 0.00044 0.00052
Tb6 0.00039 0.00037 0.00042
Tb7 -0.00014 0.00020 -0.00036
Tb8 -0.00033 0.00031 -0.00055
Tb9 -0.00060 -0.00010 0.00034
Tb10 -0.00016 0.00004 0.00038
Tb11 0.00016 -0.00004 -0.00038
Tb12 0.00060 0.00010 -0.00034

H1 moved by 0.01500 0.00000 0.00000
H1 -0.09936 -0.00006 -0.00047
H2 0.00843 -0.00082 -0.00116
H3 0.00003 -0.00004 -0.00008
H4 0.00004 -0.00001 0.00000
H5 -0.00021 -0.00007 0.00014
H6 0.00022 0.00064 0.00035
H7 -0.00004 -0.00003 -0.00050
H8 0.00002 -0.00004 -0.00008
H9 0.00786 0.00012 0.00068
H10 -0.00038 0.00000 -0.00054
H11 0.00174 0.00059 0.00000
H12 0.00227 0.00333 0.00092
H13 0.00012 0.00009 -0.00006
H14 -0.00062 0.00004 0.00021
H15 0.00001 0.00002 0.00006
H16 0.00065 -0.00006 -0.00104
H17 0.00021 -0.00002 0.00117
H18 0.00002 0.00001 0.00054
H19 0.00194 0.00360 -0.00023
H20 -0.00001 0.00007 0.00008
H21 0.00199 -0.00097 -0.00021
H22 0.00120 -0.00416 0.00047
H23 0.00008 -0.00012 0.00006
H24 0.00012 -0.00003 0.00021
H25 -0.00024 0.00014 0.00005
H26 0.00039 0.00003 0.00044
H27 -0.00002 0.00000 -0.00058
H28 -0.00005 -0.00006 0.00030
H29 0.00205 -0.00356 -0.00069
H30 0.00007 0.00005 -0.00029
Cl1 0.00004 0.00001 0.00666
Cl2 0.00008 0.00015 -0.00669
Cl3 -0.00009 -0.00016 0.00668
Cl4 -0.00008 -0.00002 -0.00660
Cl5 -0.00011 0.00000 0.00609
Cl6 0.00010 0.00001 -0.00613
Tb1 0.01507 0.01454 -0.00280
Tb2 0.00009 -0.00018 0.00035
Tb3 -0.00050 -0.00032 -0.00025
Tb4 -0.00087 -0.00052 -0.00171
Tb5 0.04218 0.00086 0.00522
Tb6 0.00039 0.00039 0.00042
Tb7 0.00012 -0.00001 -0.00039
Tb8 -0.00008 -0.00020 0.00022
Tb9 0.01400 -0.01391 -0.00073
Tb10 -0.00018 0.00002 0.00039
Tb11 0.00046 0.00018 -0.00053
Tb12 0.00083 0.00049 0.00007

H1 moved by -0.01500 0.00000 0.00000
H1 0.09637 -0.00006 -0.00043
H2 -0.00859 0.00108 0.00143
H3 0.00000 0.00000 -0.00003
H4 0.00002 0.00002 0.00000
H5 -0.00018 -0.00012 0.00001
H6 -0.00026 -0.00027 -0.00052
H7 -0.00019 -0.00013 0.00058
H8 0.00002 -0.00003 -0.00008
H9 -0.00786 -0.00009 -0.00083
H10 0.00040 -0.00003 -0.00054
H11 -0.00180 -0.00056 0.00000
H12 -0.00227 -0.00373 -0.00074
H13 0.00011 0.00006 -0.00003
H14 0.00065 0.00004 0.00021
H15 0.00004 -0.00005 0.00013
H16 -0.00055 -0.00018 0.00071
H17 -0.00024 0.00006 -0.00104
H18 -0.00005 0.00002 0.00054
H19 -0.00157 -0.00346 0.00006
H20 -0.00002 0.00000 0.00008
H21 -0.00203 0.00090 -0.00021
H22 -0.00183 0.00405 -0.00046
H23 0.00011 -0.00011 -0.00002
H24 -0.00008 0.00006 0.00021
H25 -0.00023 0.00008 0.00012
H26 0.00023 0.00013 -0.00044
H27 -0.00017 0.00024 0.00054
H28 -0.00004 -0.00007 0.00030
H29 -0.00162 0.00339 0.00052
H30 0.00002 0.00007 -0.00029
Cl1 0.00001 0.00001 0.00665
Cl2 0.00009 0.00019 -0.00667
Cl3 -0.00008 -0.00018 0.00669
Cl4 0.00002 0.00000 -0.00671
Cl5 -0.00011 0.00001 0.00609
Cl6 0.00013 -0.00003 -0.00604
Tb1 -0.01460 -0.01574 0.00401
Tb2 0.00018 -0.00021 0.00037
Tb3 -0.00031 -0.00041 -0.00061
Tb4 0.00021 -0.00035 0.00067
Tb5 -0.03808 0.00004 -0.00380
Tb6 0.00040 0.00034 0.00042
Tb7 -0.00039 0.00040 -0.00033
Tb8 -0.00057 0.00081 -0.00133
Tb9 -0.01541 0.01429 0.00145
Tb10 -0.00015 0.00006 0.00037
Tb11 -0.00013 -0.00027 -0.00023
Tb12 0.00039 -0.00028 -0.00076

H1 moved by -0.00750 0.01299 0.00000
H1 0.04967 -0.08605 -0.00046
H2 -0.00423 0.00031 0.00099
H3 0.00000 -0.00001 -0.00007
H4 0.00003 0.00002 -0.00001
H5 -0.00021 -0.00011 0.00004
H6 -0.00001 0.00028 0.00035
H7 -0.00005 0.00005 -0.00052
H8 0.00002 -0.00003 -0.00008
H9 -0.00393 -0.00022 -0.00026
H10 0.00019 -0.00036 -0.00055
H11 -0.00144 0.00123 0.00000
H12 0.00280 0.00317 0.00056
H13 0.00013 0.00006 -0.00001
H14 0.00033 -0.00051 0.00021
H15 0.00001 -0.00004 0.00017
H16 -0.00046 -0.00013 0.00028
H17 -0.00009 0.00006 -0.00049
H18 -0.00003 0.00005 0.00054
H19 0.00227 0.00339 -0.00068
H20 -0.00005 0.00002 0.00008
H21 -0.00020 0.00221 -0.00021
H22 -0.00375 0.00773 -0.00131
H23 0.00010 -0.00010 -0.00001
H24 0.00001 0.00012 0.00021
H25 -0.00026 0.00008 0.00005
H26 -0.00004 0.00057 -0.00088
H27 -0.00017 0.00032 0.00110
H28 -0.00005 -0.00007 0.00030
H29 -0.00379 0.00667 0.00070
H30 0.00004 0.00009 -0.00029
Cl1 0.00002 0.00001 0.00665
Cl2 0.00007 0.00014 -0.00673
Cl3 -0.00008 -0.00017 0.00668
Cl4 0.00000 -0.00001 -0.00666
Cl5 -0.00012 0.00002 0.00609
Cl6 0.00015 -0.00005 -0.00603
Tb1 0.00499 0.01924 -0.00051
Tb2 0.00016 -0.00020 0.00038
Tb3 -0.00035 -0.00004 -0.00046
Tb4 0.00000 0.00004 0.00025
Tb5 -0.01991 0.00578 -0.00284
Tb6 0.00040 0.00032 0.00041
Tb7 -0.00048 0.00034 -0.00052
Tb8 -0.00078 0.00031 -0.00014
Tb9 -0.02189 0.03593 0.00504
Tb10 -0.00018 0.00003 0.00039
Tb11 0.00018 -0.00015 -0.00021
Tb12 0.00095 -0.00033 -0.00153

H1 moved by 0.00750 -0.01299 0.00000
H1 -0.04818 0.08343 -0.00043
H2 0.00416 -0.00010 -0.00067
H3 0.00003 -0.00002 -0.00004
H4 0.00003 -0.00001 0.00000
H5 -0.00017 -0.00008 0.00011
H6 -0.00003 0.00009 -0.00052
H7 -0.00019 -0.00020 0.00060
H8 0.00001 -0.00004 -0.00008
H9 0.00394 0.00027 0.00004
H10 -0.00017 0.00033 -0.00054
H11 0.00133 -0.00126 0.00000
H12 -0.00280 -0.00356 -0.00038
H13 0.00010 0.00009 -0.00008
H14 -0.00030 0.00059 0.00021
H15 0.00004 0.00001 0.00003
H16 0.00057 -0.00010 -0.00059
H17 0.00007 -0.00003 0.00059
H18 0.00000 -0.00001 0.00054
H19 -0.00190 -0.00326 0.00052
H20 0.00002 0.00005 0.00008
H21 0.00020 -0.00221 -0.00021
H22 0.00312 -0.00795 0.00127
H23 0.00008 -0.00013 0.00004
H24 0.00003 -0.00010 0.00021
H25 -0.00021 0.00014 0.00012
H26 0.00067 -0.00041 0.00086
H27 -0.00002 -0.00010 -0.00110
H28 -0.00004 -0.00005 0.00030
H29 0.00425 -0.00684 -0.00081
H30 0.00005 0.00003 -0.00029
Cl1 0.00003 0.00001 0.00666
Cl2 0.00009 0.00020 -0.00663
Cl3 -0.00009 -0.00017 0.00668
Cl4 -0.00005 -0.00001 -0.00664
Cl5 -0.00011 0.00000 0.00608
Cl6 0.00008 0.00003 -0.00614
Tb1 -0.00473 -0.02033 0.00165
Tb2 0.00011 -0.00019 0.00035
Tb3 -0.00044 -0.00068 -0.00038
Tb4 -0.00064 -0.00090 -0.00131
Tb5 0.02115 -0.00477 0.00398
Tb6 0.00038 0.00041 0.00043
Tb7 0.00020 0.00005 -0.00021
Tb8 0.00011 0.00032 -0.00097
Tb9 0.01893 -0.03315 -0.00398
Tb10 -0.00014 0.00006 0.00037
Tb11 0.00016 0.00005 -0.00057
Tb12 0.00026 0.00052 0.00086

H1 moved by -0.00098 -0.00169 0.01487
H1 0.00638 0.01104 -0.01777
H2 0.00562 -0.00081 -0.00139
H3 0.00006 -0.00001 0.00011
H4 0.00003 0.00001 0.00000
H5 -0.00012 0.00022 0.00039
H6 -0.00013 -0.00005 -0.00088
H7 0.00040 0.00034 -0.00005
H8 0.00001 -0.00004 0.00006
H9 -0.00618 -0.00085 -0.00064
H10 0.00004 0.00003 0.00197
H11 -0.00008 -0.00024 -0.00066
H12 -0.00463 -0.00596 -0.00169
H13 0.00010 0.00003 0.00011
H14 0.00006 0.00011 0.00405
H15 -0.00029 -0.00012 0.00042
H16 0.00023 -0.00011 -0.00078
H17 -0.00068 0.00026 -0.00026
H18 -0.00002 0.00001 0.00076
H19 0.00174 0.00453 -0.00044
H20 -0.00001 0.00003 0.00008
H21 -0.00026 -0.00018 -0.00142
H22 -0.00229 0.00535 -0.00149
H23 0.00007 -0.00008 0.00017
H24 0.00001 0.00000 0.00070
H25 0.00001 -0.00011 0.00041
H26 0.00024 0.00017 -0.00062
H27 0.00002 -0.00058 -0.00033
H28 -0.00004 -0.00006 0.00053
H29 0.00411 -0.00498 -0.00056
H30 0.00004 0.00006 -0.00027
Cl1 0.00003 0.00001 0.00707
Cl2 -0.00004 -0.00004 -0.00633
Cl3 -0.00009 -0.00018 0.00710
Cl4 0.00023 -0.00001 -0.00631
Cl5 -0.00012 0.00001 0.00651
Cl6 -0.00001 0.00021 -0.00574
Tb1 -0.00559 -0.00642 0.00954
Tb2 0.00012 -0.00017 -0.00057
Tb3 0.00055 -0.00037 -0.00126
Tb4 -0.00189 -0.00087 -0.00142
Tb5 0.00073 -0.00243 0.00883
Tb6 0.00038 0.00034 -0.00051
Tb7 -0.00056 -0.00063 -0.00115
Tb8 0.00016 0.00195 -0.00165
Tb9 0.00050 0.00087 0.00835
Tb10 -0.00012 0.00005 -0.00055
Tb11 -0.00038 0.00073 -0.00120
Tb12 0.00166 -0.00108 -0.00119

H1 moved by 0.00098 0.00169 -0.01487
H1 -0.00633 -0.01096 0.01764
H2 -0.00574 0.00103 0.00173
H3 -0.00003 -0.00003 -0.00021
H4 0.00003 0.00001 -0.00001
H5 -0.00027 -0.00043 -0.00025
H6 0.00008 0.00040 0.00071
H7 -0.00063 -0.00047 0.00013
H8 0.00002 -0.00004 -0.00022
H9 0.00605 0.00088 0.00042
H10 -0.00001 -0.00006 -0.00298
H11 0.00002 0.00023 0.00066
H12 0.00469 0.00562 0.00189
H13 0.00013 0.00011 -0.00019
H14 -0.00003 -0.00003 -0.00375
H15 0.00035 0.00008 -0.00022
H16 -0.00009 -0.00012 0.00048
H17 0.00063 -0.00023 0.00035
H18 -0.00001 0.00002 0.00031
H19 -0.00133 -0.00428 0.00027
H20 -0.00002 0.00004 0.00008
H21 0.00021 0.00015 0.00100
H22 0.00168 -0.00551 0.00153
H23 0.00012 -0.00014 -0.00013
H24 0.00003 0.00002 -0.00028
H25 -0.00049 0.00034 -0.00025
H26 0.00036 0.00001 0.00063
H27 -0.00019 0.00080 0.00028
H28 -0.00005 -0.00006 0.00006
H29 -0.00359 0.00469 0.00038
H30 0.00005 0.00006 -0.00032
Cl1 0.00002 0.00001 0.00623
Cl2 0.00021 0.00038 -0.00703
Cl3 -0.00008 -0.00016 0.00626
Cl4 -0.00028 -0.00001 -0.00699
Cl5 -0.00011 0.00000 0.00567
Cl6 0.00024 -0.00022 -0.00643
Tb1 0.00626 0.00585 -0.00858
Tb2 0.00016 -0.00022 0.00130
Tb3 -0.00131 -0.00037 0.00042
Tb4 0.00127 0.00001 0.00037
Tb5 -0.00033 0.00329 -0.00784
Tb6 0.00040 0.00039 0.00135
Tb7 0.00027 0.00100 0.00044
Tb8 -0.00083 -0.00136 0.00056
Tb9 -0.00158 -0.00126 -0.00773
Tb10 -0.00020 0.00003 0.00131
Tb11 0.00070 -0.00079 0.00045
Tb12 -0.00047 0.00130 0.00051

H2 moved by 0.01500 0.00000 0.00000
H1 0.00853 0.00003 0.00613
H2 -0.04571 -0.01217 -0.00050
H3 0.00048 -0.00003 -0.00045
H4 -0.00001 0.00006 -0.00021
H5 -0.00025 -0.00066 -0.00027
H6 -0.00021 -0.00269 -0.00165
H7 -0.00023 -0.00045 0.00023
H8 0.00000 -0.00002 -0.00008
H9 -0.00008 -0.00004 0.00034
H10 0.00013 -0.00006 -0.00033
H11 0.00124 -0.00325 -0.00278
H12 0.00095 -0.00245 0.00042
H13 0.00006 -0.00024 -0.00005
H14 0.00061 -0.00021 0.00035
H15 0.00073 0.00003 0.00079
H16 0.00650 0.00162 0.00315
H17 0.00044 0.00008 -0.00089
H18 0.00005 0.00002 0.00035
H19 0.00049 -0.00058 -0.00013
H20 -0.00007 0.00008 -0.00002
H21 0.00139 0.00287 -0.00226
H22 0.00013 0.00191 -0.00039
H23 0.00014 0.00022 -0.00001
H24 0.00029 -0.00031 0.00143
H25 -0.00048 0.00052 -0.00016
H26 0.00123 0.00360 -0.00126
H27 -0.00037 0.00033 0.00043
H28 -0.00002 -0.00008 0.00047
H29 -0.00006 0.00150 -0.00026
H30 0.00007 0.00012 -0.00025
Cl1 -0.00005 0.00002 0.00661
Cl2 0.00010 0.00015 -0.00667
Cl3 -0.00004 -0.00021 0.00667
Cl4 -0.00002 0.00001 -0.00681
Cl5 -0.00009 0.00004 0.00607
Cl6 0.00008 0.00000 -0.00606
Tb1 0.00186 0.00842 -0.00173
Tb2 0.00010 0.00023 0.00068
Tb3 0.00033 -0.00035 -0.00035
Tb4 0.00463 -0.00171 -0.00123
Tb5 0.00506 0.00042 -0.00426
Tb6 0.00015 0.00029 0.00001
Tb7 -0.00055 0.00052 -0.00024
Tb8 -0.00096 0.00320 -0.00056
Tb9 0.01245 0.00251 0.00578
Tb10 -0.00005 -0.00029 0.00065
Tb11 0.00005 -0.00043 -0.00012
Tb12 0.00097 -0.00258 -0.00058

H2 moved by -0.01500 0.00000 0.00000
H1 -0.00849 -0.00010 -0.00646
H2 0.04656 0.01223 -0.00031
H3 -0.00044 0.00000 0.00041
H4 0.00008 -0.00004 0.00020
H5 -0.00013 0.00046 0.00041
H6 0.00014 0.00307 0.00148
H7 0.00000 0.00031 -0.00014
H8 0.00003 -0.00005 -0.00009
H9 0.00003 0.00009 -0.00067
H10 -0.00011 0.00003 -0.00073
H11 -0.00129 0.00322 0.00275
H12 -0.00092 0.00210 -0.00027
H13 0.00016 0.00039 -0.00004
H14 -0.00059 0.00029 0.00001
H15 -0.00067 -0.00007 -0.00059
H16 -0.00643 -0.00187 -0.00350
H17 -0.00046 -0.00004 0.00101
H18 -0.00007 0.00001 0.00072
H19 -0.00012 0.00080 -0.00001
H20 0.00004 0.00000 0.00019
H21 -0.00140 -0.00286 0.00180
H22 -0.00076 -0.00208 0.00037
H23 0.00004 -0.00044 0.00004
H24 -0.00024 0.00032 -0.00101
H25 0.00000 -0.00030 0.00032
H26 -0.00065 -0.00345 0.00125
H27 0.00017 -0.00012 -0.00047
H28 -0.00006 -0.00005 0.00012
H29 0.00053 -0.00176 0.00010
H30 0.00002 0.00001 -0.00034
Cl1 0.00010 0.00000 0.00671
Cl2 0.00007 0.00019 -0.00669
Cl3 -0.00013 -0.00013 0.00670
Cl4 -0.00003 -0.00003 -0.00649
Cl5 -0.00014 -0.00003 0.00611
Cl6 0.00015 -0.00002 -0.00611
Tb1 -0.00107 -0.00914 0.00292
Tb2 0.00019 -0.00063 0.00004
Tb3 -0.00111 -0.00037 -0.00049
Tb4 -0.00527 0.00085 0.00031
Tb5 -0.00574 0.00031 0.00608
Tb6 0.00061 0.00044 0.00082
Tb7 0.00028 -0.00014 -0.00050
Tb8 0.00030 -0.00260 -0.00052
Tb9 -0.01341 -0.00234 -0.00481
Tb10 -0.00026 0.00039 0.00010
Tb11 0.00027 0.00036 -0.00066
Tb12 0.00023 0.00280 -0.00009

H2 moved by -0.00750 0.01299 0.00000
H1 -0.00508 -0.00034 -0.00423
H2 0.01231 -0.02778 -0.01032
H3 -0.00020 0.00018 0.00109
H4 0.00015 0.00015 -0.00003
H5 -0.00050 0.00052 0.00065
H6 -0.00185 0.00527 0.00375
H7 -0.00036 0.00046 -0.00046
H8 0.00005 -0.00001 -0.00005
H9 -0.00009 0.00001 -0.00236
H10 -0.00004 -0.00002 -0.00066
H11 -0.00341 0.00592 0.00469
H12 0.00052 0.00175 -0.00023
H13 0.00032 0.00032 -0.00005
H14 -0.00023 0.00017 0.00012
H15 -0.00042 -0.00037 -0.00032
H16 -0.00163 -0.00155 -0.00104
H17 -0.00009 -0.00026 0.00047
H18 -0.00005 0.00002 0.00062
H19 0.00131 -0.00025 0.00024
H20 0.00003 -0.00007 0.00035
H21 0.00250 0.00373 -0.00279
H22 -0.00174 0.00016 -0.00016
H23 -0.00009 -0.00024 0.00000
H24 -0.00077 0.00074 -0.00272
H25 0.00023 -0.00007 -0.00025
H26 0.00232 0.00102 -0.00069
H27 0.00016 -0.00002 0.00048
H28 -0.00007 -0.00001 0.00007
H29 -0.00017 -0.00088 0.00022
H30 0.00006 0.00013 -0.00035
Cl1 0.00006 -0.00004 0.00684
Cl2 0.00005 0.00024 -0.00671
Cl3 -0.00008 -0.00013 0.00675
Cl4 0.00001 -0.00004 -0.00652
Cl5 -0.00015 0.00003 0.00615
Cl6 0.00012 -0.00007 -0.00595
Tb1 0.00679 -0.01293 0.00564
Tb2 0.00043 -0.00081 -0.00020
Tb3 -0.00079 0.00026 -0.00028
Tb4 -0.00384 0.00612 0.00202
Tb5 -0.00244 0.00798 0.00288
Tb6 0.00029 0.00051 0.00056
Tb7 -0.00017 -0.00003 -0.00087
Tb8 -0.00149 -0.00116 -0.00073
Tb9 -0.00421 0.01088 0.00506
Tb10 -0.00026 0.00026 0.00045
Tb11 0.00040 -0.00020 -0.00087
Tb12 0.00211 0.00043 -0.00025

H2 moved by 0.00750 -0.01299 0.00000
H1 0.00507 0.00026 0.00385
H2 -0.01268 0.02833 0.01012
H3 0.00024 -0.00022 -0.00114
H4 -0.00008 -0.00013 0.00002
H5 0.00012 -0.00071 -0.00051
H6 0.00183 -0.00498 -0.00399
H7 0.00013 -0.00061 0.00056
H8 -0.00002 -0.00006 -0.00012
H9 0.00004 0.00003 0.00203
H10 0.00006 -0.00002 -0.00040
H11 0.00337 -0.00597 -0.00462
H12 -0.00050 -0.00215 0.00039
H13 -0.00009 -0.00018 -0.00004
H14 0.00026 -0.00010 0.00027
H15 0.00048 0.00034 0.00053
H16 0.00181 0.00132 0.00075
H17 0.00007 0.00029 -0.00036
H18 0.00002 0.00001 0.00045
H19 -0.00092 0.00043 -0.00038
H20 -0.00006 0.00014 -0.00017
H21 -0.00255 -0.00376 0.00237
H22 0.00115 -0.00033 0.00015
H23 0.00027 0.00001 0.00004
H24 0.00081 -0.00072 0.00308
H25 -0.00071 0.00029 0.00042
H26 -0.00171 -0.00089 0.00069
H27 -0.00035 0.00024 -0.00052
H28 -0.00002 -0.00011 0.00052
H29 0.00066 0.00064 -0.00038
H30 0.00003 -0.00001 -0.00024
Cl1 -0.00001 0.00007 0.00648
Cl2 0.00011 0.00010 -0.00665
Cl3 -0.00008 -0.00021 0.00662
Cl4 -0.00006 0.00002 -0.00678
Cl5 -0.00007 -0.00001 0.00602
Cl6 0.00010 0.00005 -0.00622
Tb1 -0.00595 0.01199 -0.00432
Tb2 -0.00015 0.00041 0.00092
Tb3 0.00000 -0.00099 -0.00057
Tb4 0.00319 -0.00695 -0.00296
Tb5 0.00288 -0.00710 -0.00171
Tb6 0.00048 0.00022 0.00028
Tb7 -0.00010 0.00043 0.00012
Tb8 0.00086 0.00179 -0.00036
Tb9 0.00314 -0.01088 -0.00421
Tb10 -0.00006 -0.00016 0.00030
Tb11 -0.00008 0.00011 0.00010
Tb12 -0.00093 -0.00025 -0.00042

H2 moved by -0.00098 -0.00169 0.01487
H1 -0.00178 0.00020 -0.00212
H2 0.00434 -0.00628 -0.07330
H3 0.00020 -0.00025 0.00622
H4 0.00056 0.00093 0.00007
H5 -0.00041 0.00034 0.00004
H6 -0.00046 0.00174 -0.00108
H7 0.00016 -0.00051 0.00019
H8 0.00003 0.00000 0.00011
H9 0.00049 -0.00070 0.01017
H10 0.00000 0.00000 -0.00014
H11 0.00018 -0.00015 0.00014
H12 -0.00032 0.00038 -0.00215
H13 0.00002 0.00007 -0.00014
H14 -0.00088 0.00005 -0.00049
H15 0.00080 0.00016 0.00027
H16 0.00277 0.00073 -0.00073
H17 -0.00065 -0.00003 0.00043
H18 -0.00007 0.00001 0.00065
H19 0.00023 0.00016 -0.00036
H20 -0.00005 0.00010 0.00025
H21 0.00007 0.00044 -0.00150
H22 -0.00021 0.00000 -0.00216
H23 0.00015 -0.00008 -0.00008
H24 0.00054 -0.00065 0.00018
H25 -0.00087 -0.00063 0.00049
H26 -0.00236 -0.00361 -0.00046
H27 0.00026 0.00057 0.00012
H28 0.00002 -0.00019 0.00057
H29 0.00020 -0.00035 -0.00037
H30 0.00003 0.00008 0.00012
Cl1 0.00001 0.00000 0.00814
Cl2 0.00022 -0.00008 -0.00566
Cl3 -0.00007 -0.00019 0.00755
Cl4 -0.00027 -0.00001 -0.00564
Cl5 -0.00012 0.00000 0.00696
Cl6 0.00023 0.00022 -0.00512
Tb1 -0.00284 0.00377 0.00843
Tb2 0.00090 -0.00141 -0.00133
Tb3 -0.00031 -0.00067 -0.00306
Tb4 -0.00043 0.00158 0.02264
Tb5 -0.00232 -0.00105 0.01558
Tb6 -0.00128 0.00033 -0.00145
Tb7 -0.00022 0.00009 -0.00197
Tb8 0.00054 -0.00021 0.00263
Tb9 0.00210 0.00368 0.01812
Tb10 0.00073 0.00139 -0.00157
Tb11 0.00033 0.00007 -0.00199
Tb12 -0.00019 -0.00005 0.00278

H2 moved by 0.00098 0.00169 -0.01487
H1 0.00168 -0.00028 0.00170
H2 -0.00424 0.00675 0.07550
H3 -0.00018 0.00023 -0.00644
H4 -0.00051 -0.00094 -0.00007
H5 0.00003 -0.00054 0.00012
H6 0.00039 -0.00134 0.00096
H7 -0.00040 0.00036 -0.00011
H8 0.00000 -0.00007 -0.00027
H9 -0.00053 0.00074 -0.01024
H10 0.00003 -0.00003 -0.00093
H11 -0.00023 0.00012 -0.00016
H12 0.00036 -0.00074 0.00235
H13 0.00021 0.00008 0.00007
H14 0.00094 0.00003 0.00090
H15 -0.00076 -0.00020 -0.00006
H16 -0.00259 -0.00095 0.00047
H17 0.00062 0.00006 -0.00033
H18 0.00005 0.00002 0.00042
H19 0.00015 0.00004 0.00020
H20 0.00002 -0.00003 -0.00010
H21 -0.00010 -0.00043 0.00108
H22 -0.00041 -0.00017 0.00219
H23 0.00003 -0.00015 0.00012
H24 -0.00050 0.00068 0.00025
H25 0.00040 0.00086 -0.00032
H26 0.00298 0.00378 0.00048
H27 -0.00044 -0.00034 -0.00017
H28 -0.00011 0.00006 0.00002
H29 0.00027 0.00013 0.00019
H30 0.00005 0.00005 -0.00071
Cl1 0.00004 0.00002 0.00514
Cl2 -0.00005 0.00042 -0.00771
Cl3 -0.00010 -0.00015 0.00581
Cl4 0.00022 -0.00001 -0.00767
Cl5 -0.00011 0.00002 0.00521
Cl6 0.00000 -0.00023 -0.00706
Tb1 0.00358 -0.00455 -0.00724
Tb2 -0.00064 0.00104 0.00206
Tb3 -0.00048 -0.00007 0.00229
Tb4 -0.00019 -0.00274 -0.02591
Tb5 0.00251 0.00188 -0.01437
Tb6 0.00210 0.00041 0.00230
Tb7 -0.00006 0.00030 0.00126
Tb8 -0.00121 0.00084 -0.00379
Tb9 -0.00317 -0.00369 -0.01748
Tb10 -0.00107 -0.00133 0.00233
Tb11 -0.00001 -0.00014 0.00126
Tb12 0.00140 0.00025 -0.00352

H3 moved by 0.01500 0.00000 0.00000
H1 0.00000 -0.00005 -0.00015
H2 0.00040 0.00012 0.00035
H3 -0.04635 0.00386 -0.00266
H4 0.00027 0.00047 -0.00051
H5 0.00094 -0.00362 0.00166
H6 -0.00026 -0.00006 0.00014
H7 -0.00015 -0.00013 0.00008
H8 0.00303 0.00482 0.00323
H9 0.00003 0.00002 -0.00009
H10 0.00002 -0.00002 -0.00058
H11 -0.00003 -0.00002 0.00000
H12 0.00001 -0.00047 0.00012
H13 0.00181 -0.00186 0.00012
H14 0.00023 0.00008 -0.00045
H15 0.00613 -0.00043 -0.00245
H16 0.00051 0.00005 -0.00075
H17 0.00006 0.00001 -0.00005
H18 0.01154 0.00001 -0.00609
H19 0.00017 0.00000 -0.00006
H20 -0.00001 0.00003 0.00008
H21 -0.00002 -0.00001 -0.00022
H22 -0.00029 0.00027 0.00005
H23 0.00202 0.00194 -0.00021
H24 0.00011 -0.00013 0.00068
H25 0.00001 0.00345 0.00200
H26 0.00026 0.00050 0.00024
H27 -0.00011 0.00018 0.00003
H28 0.00284 -0.00463 0.00350
H29 0.00019 -0.00003 -0.00008
H30 0.00004 0.00007 -0.00027
Cl1 -0.00105 0.00021 0.00598
Cl2 0.00009 0.00017 -0.00671
Cl3 0.00048 -0.00147 0.00690
Cl4 -0.00003 0.00000 -0.00666
Cl5 0.00143 0.00099 0.00618
Cl6 0.00012 -0.00002 -0.00608
Tb1 0.00033 -0.00004 0.00033
Tb2 0.00728 0.00312 -0.00058
Tb3 -0.00038 -0.00039 -0.00041
Tb4 0.00335 0.00030 0.00017
Tb5 -0.00001 0.00044 0.00102
Tb6 0.00232 0.00007 0.00278
Tb7 -0.00015 0.00029 -0.00036
Tb8 -0.00021 0.00322 -0.00056
Tb9 -0.00055 -0.00035 0.00006
Tb10 0.00325 -0.00771 0.00149
Tb11 0.00016 -0.00011 -0.00037
Tb12 0.00013 -0.00317 -0.00085

H3 moved by -0.01500 0.00000 0.00000
H1 -0.00003 -0.00003 -0.00024
H2 -0.00051 0.00010 -0.00010
H3 0.04738 -0.00382 0.00362
H4 -0.00021 -0.00045 0.00051
H5 -0.00136 0.00343 -0.00152
H6 0.00021 0.00043 -0.00032
H7 -0.00008 -0.00002 0.00000
H8 -0.00296 -0.00485 -0.00333
H9 -0.00008 0.00002 -0.00012
H10 0.00000 -0.00002 -0.00049
H11 -0.00003 0.00001 0.00001
H12 0.00004 0.00011 0.00005
H13 -0.00158 0.00202 -0.00019
H14 -0.00021 0.00000 0.00084
H15 -0.00614 0.00040 0.00268
H16 -0.00039 -0.00029 0.00044
H17 -0.00009 0.00002 0.00015
H18 -0.01145 0.00002 0.00710
H19 0.00022 0.00019 -0.00009
H20 -0.00002 0.00004 0.00008
H21 -0.00002 0.00000 -0.00020
H22 -0.00034 -0.00044 -0.00005
H23 -0.00184 -0.00219 0.00027
H24 -0.00007 0.00014 -0.00027
H25 -0.00052 -0.00324 -0.00184
H26 0.00036 -0.00033 -0.00025
H27 -0.00008 0.00005 -0.00007
H28 -0.00289 0.00446 -0.00286
H29 0.00028 -0.00019 -0.00009
H30 0.00005 0.00006 -0.00032
Cl1 0.00112 -0.00020 0.00747
Cl2 0.00008 0.00017 -0.00666
Cl3 -0.00066 0.00119 0.00645
Cl4 -0.00002 -0.00002 -0.00665
Cl5 -0.00166 -0.00103 0.00599
Cl6 0.00011 0.00001 -0.00611
Tb1 0.00033 -0.00059 0.00078
Tb2 -0.00678 -0.00381 0.00109
Tb3 -0.00041 -0.00034 -0.00043
Tb4 -0.00403 -0.00117 -0.00135
Tb5 0.00063 0.00043 0.00004
Tb6 -0.00295 0.00072 -0.00264
Tb7 -0.00013 0.00010 -0.00037
Tb8 -0.00044 -0.00262 -0.00056
Tb9 -0.00065 0.00015 0.00064
Tb10 -0.00341 0.00797 -0.00088
Tb11 0.00016 0.00003 -0.00039
Tb12 0.00108 0.00339 0.00016

H3 moved by -0.00750 0.01299 0.00000
H1 -0.00004 -0.00004 -0.00021
H2 -0.00030 0.00030 -0.00017
H3 0.02657 -0.03781 -0.00193
H4 0.00033 0.00047 -0.00061
H5 -0.00343 0.00475 -0.00240
H6 -0.00004 0.00026 -0.00067
H7 -0.00011 -0.00002 -0.00006
H8 0.00277 0.00505 0.00334
H9 -0.00007 0.00002 -0.00012
H10 0.00001 -0.00002 -0.00050
H11 -0.00004 0.00001 -0.00002
H12 0.00022 0.00006 0.00001
H13 0.00089 0.00280 -0.00029
H14 -0.00013 0.00004 0.00073
H15 -0.00381 -0.00080 0.00172
H16 -0.00011 -0.00045 0.00008
H17 -0.00006 0.00001 0.00009
H18 -0.00539 0.00019 0.00367
H19 0.00024 0.00015 -0.00007
H20 -0.00002 0.00004 0.00008
H21 -0.00002 0.00001 -0.00019
H22 -0.00047 -0.00023 -0.00008
H23 -0.00238 0.00042 0.00016
H24 -0.00009 0.00023 -0.00044
H25 0.00257 0.00197 0.00199
H26 0.00067 0.00016 0.00023
H27 -0.00006 0.00009 0.00002
H28 -0.00590 0.01004 -0.00651
H29 0.00023 -0.00016 -0.00008
H30 0.00005 0.00006 -0.00030
Cl1 0.00074 -0.00080 0.00607
Cl2 0.00009 0.00017 -0.00669
Cl3 -0.00006 0.00167 0.00675
Cl4 -0.00003 -0.00001 -0.00668
Cl5 -0.00145 -0.00015 0.00627
Cl6 0.00010 0.00000 -0.00608
Tb1 0.00046 -0.00062 0.00102
Tb2 -0.00067 0.00071 0.00268
Tb3 -0.00040 -0.00032 -0.00041
Tb4 -0.00144 0.00374 0.00032
Tb5 0.00043 0.00047 0.00034
Tb6 -0.00077 0.00833 -0.00057
Tb7 -0.00017 0.00012 -0.00035
Tb8 -0.00263 -0.00179 -0.00092
Tb9 -0.00067 -0.00002 0.00013
Tb10 -0.00856 -0.00075 0.00141
Tb11 0.00019 -0.00001 -0.00037
Tb12 0.00275 0.00165 -0.00038

H3 moved by 0.00750 -0.01299 0.00000
H1 0.00001 -0.00004 -0.00018
H2 0.00019 -0.00008 0.00042
H3 -0.02695 0.03865 0.00288
H4 -0.00027 -0.00045 0.00061
H5 0.00308 -0.00499 0.00258
H6 -0.00001 0.00010 0.00049
H7 -0.00012 -0.00013 0.00015
H8 -0.00272 -0.00507 -0.00345
H9 0.00002 0.00001 -0.00009
H10 0.00002 -0.00001 -0.00057
H11 -0.00002 -0.00002 0.00002
H12 -0.00018 -0.00043 0.00017
H13 -0.00067 -0.00267 0.00022
H14 0.00015 0.00003 -0.00034
H15 0.00389 0.00074 -0.00152
H16 0.00024 0.00022 -0.00039
H17 0.00003 0.00002 0.00001
H18 0.00530 -0.00014 -0.00256
H19 0.00014 0.00005 -0.00008
H20 -0.00001 0.00003 0.00008
H21 -0.00002 -0.00003 -0.00023
H22 -0.00016 0.00006 0.00008
H23 0.00257 -0.00065 -0.00011
H24 0.00014 -0.00022 0.00086
H25 -0.00305 -0.00178 -0.00183
H26 -0.00005 0.00001 -0.00024
H27 -0.00012 0.00014 -0.00006
H28 0.00576 -0.01007 0.00704
H29 0.00024 -0.00006 -0.00009
H30 0.00004 0.00006 -0.00029
Cl1 -0.00070 0.00084 0.00738
Cl2 0.00008 0.00017 -0.00668
Cl3 -0.00015 -0.00204 0.00661
Cl4 -0.00002 -0.00001 -0.00663
Cl5 0.00128 0.00018 0.00589
Cl6 0.00012 -0.00001 -0.00610
Tb1 0.00020 -0.00001 0.00010
Tb2 0.00168 -0.00226 -0.00265
Tb3 -0.00038 -0.00041 -0.00042
Tb4 0.00081 -0.00463 -0.00150
Tb5 0.00019 0.00040 0.00072
Tb6 0.00118 -0.00755 0.00118
Tb7 -0.00011 0.00027 -0.00036
Tb8 0.00198 0.00242 -0.00020
Tb9 -0.00052 -0.00017 0.00056
Tb10 0.00832 0.00106 -0.00081
Tb11 0.00013 -0.00008 -0.00037
Tb12 -0.00156 -0.00145 -0.00032

H3 moved by -0.00098 -0.00169 0.01487
H1 -0.00004 -0.00007 -0.00005
H2 -0.00052 0.00113 0.00664
H3 -0.00052 -0.00016 -0.07766
H4 -0.00043 -0.00081 -0.00045
H5 0.00211 -0.00317 -0.00034
H6 0.00051 -0.00060 0.00022
H7 -0.00008 -0.00015 0.00096
H8 -0.00046 -0.00086 -0.00151
H9 -0.00002 -0.00003 0.00122
H10 0.00000 -0.00002 -0.00015
H11 -0.00006 0.00005 0.00038
H12 -0.00002 -0.00014 -0.00002
H13 -0.00007 0.00017 -0.00270
H14 0.00111 0.00005 -0.00003
H15 -0.00414 0.00040 -0.00024
H16 -0.00093 -0.00017 0.00020
H17 -0.00012 0.00000 0.00100
H18 -0.00056 0.00007 -0.00078
H19 0.00026 0.00010 0.00059
H20 -0.00002 0.00004 0.00043
H21 0.00001 0.00000 -0.00009
H22 -0.00028 -0.00011 -0.00011
H23 0.00026 -0.00022 -0.00264
H24 -0.00056 0.00103 0.00004
H25 0.00099 0.00213 -0.00069
H26 0.00060 0.00042 0.00003
H27 -0.00003 0.00020 0.00088
H28 0.00029 -0.00054 -0.00095
H29 0.00021 -0.00018 0.00058
H30 0.00005 0.00007 0.00007
Cl1 -0.00009 -0.00021 0.02017
Cl2 0.00002 0.00015 -0.00551
Cl3 -0.00001 -0.00024 0.00668
Cl4 -0.00002 -0.00008 -0.00548
Cl5 -0.00020 0.00003 0.00609
Cl6 0.00017 0.00008 -0.00493
Tb1 -0.00034 0.00076 -0.00117
Tb2 -0.00046 -0.00121 0.01378
Tb3 -0.00039 -0.00038 -0.00300
Tb4 0.00041 -0.00133 0.02664
Tb5 0.00199 0.00059 -0.00124
Tb6 -0.00009 -0.00069 0.01410
Tb7 -0.00014 0.00018 -0.00270
Tb8 0.00014 -0.00014 0.00283
Tb9 -0.00154 -0.00134 -0.00116
Tb10 0.00276 0.00501 0.00965
Tb11 0.00017 -0.00004 -0.00272
Tb12 0.00007 0.00023 0.00312

H3 moved by 0.00098 0.00169 -0.01487
H1 0.00000 -0.00001 -0.00035
H2 0.00039 -0.00088 -0.00622
H3 0.00044 -0.00004 0.07566
H4 0.00049 0.00082 0.00042
H5 -0.00251 0.00300 0.00045
H6 -0.00055 0.00095 -0.00041
H7 -0.00015 0.00000 -0.00087
H8 0.00053 0.00085 0.00140
H9 -0.00003 0.00007 -0.00141
H10 0.00002 -0.00002 -0.00092
H11 0.00000 -0.00006 -0.00036
H12 0.00006 -0.00022 0.00018
H13 0.00031 -0.00003 0.00259
H14 -0.00105 0.00003 0.00041
H15 0.00422 -0.00043 0.00040
H16 0.00103 -0.00007 -0.00052
H17 0.00009 0.00003 -0.00089
H18 0.00048 -0.00004 0.00188
H19 0.00012 0.00009 -0.00073
H20 -0.00001 0.00003 -0.00026
H21 -0.00005 -0.00002 -0.00033
H22 -0.00034 -0.00006 0.00010
H23 -0.00008 -0.00001 0.00265
H24 0.00059 -0.00099 0.00037
H25 -0.00150 -0.00196 0.00080
H26 0.00003 -0.00025 -0.00005
H27 -0.00015 0.00003 -0.00091
H28 -0.00036 0.00037 0.00157
H29 0.00026 -0.00004 -0.00074
H30 0.00004 0.00006 -0.00066
Cl1 0.00014 0.00024 -0.00728
Cl2 0.00015 0.00019 -0.00785
Cl3 -0.00015 -0.00010 0.00669
Cl4 -0.00004 0.00006 -0.00782
Cl5 -0.00003 -0.00001 0.00609
Cl6 0.00006 -0.00009 -0.00723
Tb1 0.00098 -0.00136 0.00227
Tb2 0.00086 0.00064 -0.01308
Tb3 -0.00040 -0.00035 0.00214
Tb4 -0.00097 0.00054 -0.02532
Tb5 -0.00132 0.00028 0.00228
Tb6 0.00066 0.00143 -0.01329
Tb7 -0.00014 0.00021 0.00196
Tb8 -0.00079 0.00075 -0.00387
Tb9 0.00032 0.00112 0.00185
Tb10 -0.00294 -0.00470 -0.00902
Tb11 0.00015 -0.00005 0.00194
Tb12 0.00112 -0.00002 -0.00374

H4 moved by 0.01500 0.00000 0.00000
H1 0.00000 -0.00003 -0.00019
H2 -0.00010 0.00023 0.00070
H3 0.00025 0.00047 -0.00044
H4 -0.09437 0.00002 -0.00048
H5 0.00851 -0.00025 0.00160
H6 0.00678 0.00020 0.00015
H7 -0.00010 -0.00007 0.00011
H8 -0.00075 -0.00003 -0.00007
H9 -0.00003 0.00000 -0.00006
H10 0.00001 -0.00002 -0.00053
H11 0.00000 -0.00001 0.00000
H12 0.00009 -0.00030 0.00065
H13 0.00036 -0.00039 -0.00045
H14 0.00178 -0.00051 0.00020
H15 0.00202 -0.00397 -0.00062
H16 0.00135 -0.00333 -0.00024
H17 -0.00002 0.00000 0.00002
H18 0.00015 -0.00007 0.00053
H19 0.00018 0.00010 -0.00002
H20 -0.00001 0.00004 0.00008
H21 -0.00008 -0.00001 -0.00021
H22 -0.00011 0.00001 -0.00110
H23 0.00117 -0.00010 0.00081
H24 0.00144 0.00073 0.00021
H25 0.00183 0.00387 -0.00073
H26 0.00161 0.00336 -0.00016
H27 -0.00010 0.00013 -0.00005
H28 0.00015 0.00002 0.00030
H29 0.00021 -0.00012 -0.00017
H30 0.00005 0.00006 -0.00029
Cl1 0.00002 0.00003 0.00659
Cl2 0.00009 0.00017 -0.00667
Cl3 -0.00009 -0.00019 0.00663
Cl4 -0.00003 -0.00001 -0.00666
Cl5 -0.00008 0.00001 0.00621
Cl6 0.00011 0.00000 -0.00609
Tb1 0.00024 -0.00029 0.00050
Tb2 -0.00106 -0.00021 0.00240
Tb3 -0.00040 -0.00039 -0.00043
Tb4 0.01472 0.01382 0.00413
Tb5 0.00058 0.00067 0.00059
Tb6 0.00067 0.00123 -0.00058
Tb7 -0.00014 0.00022 -0.00037
Tb8 0.01489 -0.01409 0.00374
Tb9 -0.00033 -0.00029 0.00032
Tb10 0.00013 -0.00082 -0.00066
Tb11 0.00012 -0.00005 -0.00036
Tb12 0.03828 0.00017 -0.00881

H4 moved by -0.01500 0.00000 0.00000
H1 -0.00003 -0.00005 -0.00019
H2 -0.00002 0.00001 -0.00039
H3 -0.00023 -0.00051 0.00034
H4 0.09728 0.00001 -0.00047
H5 -0.00881 0.00006 -0.00148
H6 -0.00690 0.00017 -0.00030
H7 -0.00013 -0.00008 -0.00002
H8 0.00078 -0.00004 -0.00007
H9 -0.00002 0.00004 -0.00014
H10 0.00001 -0.00001 -0.00053
H11 -0.00006 -0.00001 0.00001
H12 -0.00004 -0.00007 -0.00048
H13 -0.00013 0.00055 0.00037
H14 -0.00176 0.00064 0.00020
H15 -0.00195 0.00389 0.00083
H16 -0.00118 0.00304 -0.00009
H17 -0.00001 0.00003 0.00009
H18 -0.00018 0.00011 0.00054
H19 0.00020 0.00009 -0.00012
H20 -0.00002 0.00003 0.00008
H21 0.00004 -0.00001 -0.00021
H22 -0.00052 -0.00018 0.00113
H23 -0.00097 -0.00013 -0.00079
H24 -0.00140 -0.00076 0.00021
H25 -0.00228 -0.00361 0.00090
H26 -0.00096 -0.00312 0.00013
H27 -0.00009 0.00010 0.00001
H28 -0.00024 -0.00015 0.00030
H29 0.00027 -0.00010 0.00001
H30 0.00003 0.00006 -0.00029
Cl1 0.00003 -0.00001 0.00672
Cl2 0.00007 0.00017 -0.00669
Cl3 -0.00008 -0.00015 0.00674
Cl4 -0.00003 -0.00001 -0.00665
Cl5 -0.00014 0.00000 0.00597
Cl6 0.00012 -0.00001 -0.00608
Tb1 0.00043 -0.00032 0.00059
Tb2 0.00136 -0.00018 -0.00165
Tb3 -0.00039 -0.00034 -0.00042
Tb4 -0.01515 -0.01412 -0.00505
Tb5 0.00005 0.00019 0.00046
Tb6 0.00011 -0.00050 0.00142
Tb7 -0.00014 0.00018 -0.00036
Tb8 -0.01531 0.01413 -0.00473
Tb9 -0.00088 0.00009 0.00037
Tb10 -0.00046 0.00091 0.00141
Tb11 0.00020 -0.00004 -0.00041
Tb12 -0.04047 0.00002 0.00883

H4 moved by -0.00750 0.01299 0.00000
H1 -0.00003 -0.00003 -0.00019
H2 0.00001 0.00023 0.00072
H3 0.00029 0.00042 -0.00046
H4 0.04722 -0.08176 -0.00048
H5 -0.00448 -0.00018 -0.00074
H6 -0.00351 -0.00034 -0.00025
H7 -0.00012 -0.00009 0.00001
H8 0.00040 -0.00070 -0.00007
H9 -0.00002 0.00001 -0.00005
H10 0.00002 -0.00002 -0.00054
H11 -0.00004 0.00002 0.00000
H12 -0.00016 -0.00005 -0.00102
H13 -0.00044 0.00100 0.00075
H14 -0.00039 0.00184 0.00020
H15 -0.00419 0.00760 0.00162
H16 -0.00336 0.00577 0.00008
H17 -0.00002 0.00003 0.00012
H18 -0.00002 0.00020 0.00054
H19 0.00022 0.00008 -0.00016
H20 -0.00002 0.00004 0.00008
H21 0.00001 -0.00006 -0.00021
H22 -0.00039 -0.00017 0.00054
H23 -0.00044 -0.00015 -0.00037
H24 -0.00131 0.00088 0.00021
H25 0.00218 0.00381 -0.00064
H26 0.00245 0.00281 -0.00009
H27 -0.00008 0.00012 -0.00005
H28 -0.00022 0.00006 0.00030
H29 0.00026 -0.00011 -0.00004
H30 0.00004 0.00007 -0.00030
Cl1 0.00004 0.00002 0.00660
Cl2 0.00008 0.00017 -0.00668
Cl3 -0.00010 -0.00014 0.00680
Cl4 -0.00003 0.00000 -0.00664
Cl5 -0.00013 -0.00001 0.00602
Cl6 0.00012 -0.00001 -0.00609
Tb1 0.00036 0.00002 0.00053
Tb2 0.00074 0.00048 -0.00067
Tb3 -0.00041 -0.00038 -0.00043
Tb4 0.00454 0.01995 0.00377
Tb5 0.00035 0.00035 0.00047
Tb6 0.00100 -0.00066 0.00246
Tb7 -0.00011 0.00016 -0.00035
Tb8 -0.01922 0.03291 -0.00902
Tb9 -0.00094 0.00001 0.00041
Tb10 -0.00104 -0.00015 -0.00063
Tb11 0.00018 -0.00003 -0.00039
Tb12 -0.01927 0.00599 0.00430

H4 moved by 0.00750 -0.01299 0.00000
H1 0.00000 -0.00004 -0.00019
H2 -0.00012 0.00000 -0.00042
H3 -0.00027 -0.00047 0.00036
H4 -0.04860 0.08422 -0.00047
H5 0.00405 -0.00001 0.00089
H6 0.00339 0.00069 0.00005
H7 -0.00011 -0.00006 0.00008
H8 -0.00037 0.00063 -0.00007
H9 -0.00003 0.00003 -0.00015
H10 0.00001 -0.00002 -0.00053
H11 -0.00002 -0.00003 0.00000
H12 0.00021 -0.00031 0.00121
H13 0.00066 -0.00084 -0.00085
H14 0.00038 -0.00180 0.00019
H15 0.00420 -0.00756 -0.00145
H16 0.00351 -0.00607 -0.00036
H17 0.00000 0.00000 -0.00001
H18 -0.00001 -0.00017 0.00053
H19 0.00017 0.00012 0.00002
H20 -0.00001 0.00004 0.00008
H21 -0.00005 0.00004 -0.00021
H22 -0.00024 0.00001 -0.00055
H23 0.00064 -0.00008 0.00042
H24 0.00140 -0.00084 0.00021
H25 -0.00263 -0.00356 0.00081
H26 -0.00180 -0.00257 0.00006
H27 -0.00011 0.00011 0.00002
H28 0.00013 -0.00019 0.00030
H29 0.00022 -0.00011 -0.00012
H30 0.00005 0.00005 -0.00029
Cl1 0.00001 0.00000 0.00671
Cl2 0.00009 0.00017 -0.00668
Cl3 -0.00007 -0.00019 0.00656
Cl4 -0.00002 -0.00002 -0.00666
Cl5 -0.00010 0.00002 0.00615
Cl6 0.00011 -0.00001 -0.00608
Tb1 0.00030 -0.00065 0.00058
Tb2 -0.00046 -0.00089 0.00139
Tb3 -0.00038 -0.00035 -0.00042
Tb4 -0.00480 -0.02033 -0.00471
Tb5 0.00028 0.00053 0.00056
Tb6 -0.00023 0.00142 -0.00161
Tb7 -0.00016 0.00023 -0.00038
Tb8 0.02028 -0.03522 0.00862
Tb9 -0.00026 -0.00022 0.00028
Tb10 0.00073 0.00023 0.00137
Tb11 0.00014 -0.00005 -0.00037
Tb12 0.01987 -0.00590 -0.00486

H4 moved by -0.00098 -0.00169 0.01487
H1 -0.00002 -0.00004 -0.00019
H2 -0.00027 -0.00006 0.00005
H3 -0.00055 -0.00111 -0.00053
H4 0.00631 0.01086 -0.02449
H5 -0.00617 -0.00015 -0.00195
H6 0.00419 0.00075 0.00029
H7 -0.00013 -0.00005 0.00041
H8 0.00007 0.00005 0.00357
H9 -0.00002 0.00005 0.00008
H10 0.00001 -0.00002 -0.00040
H11 -0.00003 -0.00001 0.00016
H12 0.00001 0.00007 0.00020
H13 -0.00044 0.00094 -0.00068
H14 -0.00016 -0.00012 -0.00047
H15 0.00308 -0.00513 -0.00193
H16 -0.00242 0.00330 0.00021
H17 -0.00002 -0.00001 0.00041
H18 -0.00003 0.00001 0.00108
H19 0.00022 0.00008 0.00013
H20 -0.00002 0.00004 0.00020
H21 -0.00002 0.00000 0.00027
H22 -0.00010 -0.00019 0.00011
H23 0.00112 -0.00005 -0.00062
H24 0.00001 -0.00020 -0.00006
H25 0.00182 0.00388 -0.00164
H26 -0.00202 -0.00498 0.00042
H27 -0.00007 0.00012 0.00036
H28 -0.00005 -0.00009 0.00092
H29 0.00021 -0.00012 0.00012
H30 0.00004 0.00006 -0.00016
Cl1 -0.00023 -0.00043 0.00714
Cl2 0.00008 0.00017 -0.00627
Cl3 -0.00033 0.00027 0.00715
Cl4 -0.00003 -0.00001 -0.00625
Cl5 0.00038 0.00000 0.00656
Cl6 0.00011 -0.00001 -0.00569
Tb1 0.00025 -0.00045 -0.00037
Tb2 0.00136 -0.00023 -0.00099
Tb3 -0.00037 -0.00036 -0.00125
Tb4 0.00015 -0.00065 0.00850
Tb5 0.00041 0.00039 -0.00041
Tb6 -0.00034 0.00135 -0.00094
Tb7 -0.00015 0.00018 -0.00120
Tb8 0.00247 -0.00708 0.01018
Tb9 -0.00064 0.00004 -0.00059
Tb10 -0.00061 -0.00084 -0.00059
Tb11 0.00016 -0.00003 -0.00121
Tb12 -0.00722 -0.00017 0.01035

H4 moved by 0.00098 0.00169 -0.01487
H1 -0.00002 -0.00004 -0.00020
H2 0.00014 0.00028 0.00026
H3 0.00060 0.00113 0.00042
H4 -0.00615 -0.01068 0.02491
H5 0.00577 -0.00005 0.00211
H6 -0.00416 -0.00038 -0.00048
H7 -0.00010 -0.00009 -0.00032
H8 -0.00004 -0.00012 -0.00382
H9 -0.00003 -0.00002 -0.00029
H10 0.00001 -0.00002 -0.00067
H11 -0.00003 0.00000 -0.00015
H12 0.00003 -0.00042 -0.00003
H13 0.00069 -0.00082 0.00059
H14 0.00020 0.00020 0.00085
H15 -0.00303 0.00509 0.00215
H16 0.00250 -0.00348 -0.00054
H17 -0.00001 0.00004 -0.00031
H18 0.00001 0.00003 -0.00002
H19 0.00017 0.00011 -0.00027
H20 -0.00002 0.00004 -0.00003
H21 -0.00002 -0.00002 -0.00068
H22 -0.00051 0.00002 -0.00012
H23 -0.00097 -0.00018 0.00065
H24 0.00003 0.00022 0.00048
H25 -0.00228 -0.00363 0.00183
H26 0.00261 0.00506 -0.00042
H27 -0.00012 0.00011 -0.00039
H28 -0.00004 -0.00003 -0.00034
H29 0.00026 -0.00010 -0.00029
H30 0.00005 0.00006 -0.00044
Cl1 0.00029 0.00046 0.00615
Cl2 0.00008 0.00017 -0.00709
Cl3 0.00017 -0.00061 0.00620
Cl4 -0.00003 -0.00001 -0.00706
Cl5 -0.00062 0.00001 0.00561
Cl6 0.00011 -0.00001 -0.00649
Tb1 0.00040 -0.00017 0.00149
Tb2 -0.00111 -0.00016 0.00174
Tb3 -0.00041 -0.00038 0.00041
Tb4 -0.00090 -0.00043 -0.00967
Tb5 0.00023 0.00048 0.00147
Tb6 0.00114 -0.00065 0.00181
Tb7 -0.00012 0.00021 0.00047
Tb8 -0.00315 0.00773 -0.01145
Tb9 -0.00057 -0.00023 0.00129
Tb10 0.00030 0.00094 0.00136
Tb11 0.00016 -0.00005 0.00046
Tb12 0.00847 0.00040 -0.01120

H5 moved by 0.01500 0.00000 0.00000
H1 -0.00003 -0.00007 -0.00012
H2 -0.00012 -0.00028 -0.00011
H3 0.00118 -0.00312 0.00200
H4 0.00864 0.00008 -0.00542
H5 -0.05105 -0.00093 -0.00651
H6 0.00001 0.00020 -0.00103
H7 -0.00009 -0.00006 0.00000
H8 0.00063 -0.00003 -0.00102
H9 -0.00009 -0.00005 -0.00012
H10 0.00001 -0.00001 -0.00050
H11 -0.00004 0.00001 0.00003
H12 -0.00006 0.00023 -0.00020
H13 0.00138 0.00331 0.00214
H14 0.00175 0.00344 0.00222
H15 0.00095 0.00156 -0.00008
H16 0.00036 0.00137 0.00007
H17 -0.00004 0.00006 0.00013
H18 0.00018 0.00031 0.00007
H19 0.00018 0.00019 -0.00010
H20 -0.00002 0.00003 0.00010
H21 0.00009 0.00000 -0.00038
H22 0.00000 -0.00018 0.00094
H23 0.00617 -0.00011 -0.00322
H24 0.00173 -0.00343 0.00205
H25 0.00078 -0.00152 -0.00012
H26 0.00071 -0.00117 0.00017
H27 -0.00009 0.00006 0.00006
H28 0.00013 -0.00036 -0.00028
H29 0.00032 -0.00012 0.00006
H30 0.00005 0.00006 -0.00031
Cl1 0.00007 0.00018 0.00690
Cl2 0.00007 0.00018 -0.00665
Cl3 -0.00005 -0.00034 0.00695
Cl4 -0.00003 -0.00002 -0.00660
Cl5 -0.00093 0.00001 0.00533
Cl6 0.00013 -0.00001 -0.00605
Tb1 0.00082 -0.00036 0.00082
Tb2 0.00812 -0.00022 0.00302
Tb3 -0.00038 -0.00030 -0.00050
Tb4 0.00360 0.00551 0.00010
Tb5 0.00016 0.00010 0.00015
Tb6 -0.00007 -0.00240 0.00016
Tb7 -0.00014 0.00013 -0.00044
Tb8 0.00419 -0.00512 -0.00065
Tb9 -0.00084 0.00027 0.00004
Tb10 -0.00073 0.00280 0.00013
Tb11 0.00016 -0.00003 -0.00051
Tb12 0.01221 0.00014 0.00728

H5 moved by -0.01500 0.00000 0.00000
H1 0.00000 -0.00001 -0.00027
H2 0.00000 0.00050 0.00043
H3 -0.00112 0.00307 -0.00210
H4 -0.00868 -0.00007 0.00546
H5 0.04953 0.00075 0.00548
H6 -0.00004 0.00016 0.00074
H7 -0.00014 -0.00009 0.00009
H8 -0.00057 -0.00005 0.00085
H9 0.00004 0.00009 -0.00008
H10 0.00001 -0.00002 -0.00057
H11 -0.00002 -0.00003 -0.00002
H12 0.00011 -0.00058 0.00037
H13 -0.00113 -0.00315 -0.00223
H14 -0.00175 -0.00340 -0.00189
H15 -0.00089 -0.00158 0.00026
H16 -0.00024 -0.00156 -0.00038
H17 0.00001 -0.00003 -0.00002
H18 -0.00021 -0.00029 0.00099
H19 0.00020 0.00001 -0.00004
H20 -0.00001 0.00004 0.00006
H21 -0.00013 -0.00002 -0.00003
H22 -0.00063 0.00001 -0.00092
H23 -0.00593 -0.00011 0.00322
H24 -0.00172 0.00348 -0.00168
H25 -0.00125 0.00173 0.00026
H26 -0.00008 0.00129 -0.00017
H27 -0.00009 0.00017 -0.00008
H28 -0.00023 0.00024 0.00086
H29 0.00015 -0.00010 -0.00022
H30 0.00004 0.00006 -0.00027
Cl1 0.00000 -0.00018 0.00640
Cl2 0.00010 0.00016 -0.00671
Cl3 -0.00010 0.00002 0.00641
Cl4 -0.00002 0.00000 -0.00670
Cl5 0.00070 0.00001 0.00683
Cl6 0.00010 -0.00001 -0.00612
Tb1 -0.00016 -0.00026 0.00029
Tb2 -0.00783 -0.00017 -0.00211
Tb3 -0.00041 -0.00043 -0.00036
Tb4 -0.00441 -0.00617 -0.00099
Tb5 0.00047 0.00077 0.00087
Tb6 0.00085 0.00313 0.00071
Tb7 -0.00014 0.00026 -0.00030
Tb8 -0.00502 0.00552 -0.00027
Tb9 -0.00037 -0.00047 0.00062
Tb10 0.00040 -0.00272 0.00064
Tb11 0.00016 -0.00006 -0.00026
Tb12 -0.00954 0.00007 -0.00707

H5 moved by -0.00750 0.01299 0.00000
H1 0.00001 -0.00003 0.00006
H2 -0.00051 0.00064 0.00069
H3 -0.00363 0.00466 -0.00364
H4 -0.00442 -0.00020 0.00263
H5 0.02438 -0.02963 0.00294
H6 0.00003 0.00006 0.00024
H7 -0.00010 -0.00005 0.00008
H8 -0.00029 -0.00002 0.00040
H9 -0.00011 0.00006 -0.00001
H10 0.00002 -0.00001 -0.00049
H11 -0.00002 -0.00003 -0.00002
H12 0.00055 -0.00003 -0.00045
H13 0.00271 0.00172 0.00169
H14 0.00220 0.00342 0.00378
H15 -0.00226 -0.00015 0.00038
H16 -0.00069 -0.00153 -0.00033
H17 -0.00008 0.00000 0.00002
H18 0.00008 0.00042 0.00014
H19 0.00028 0.00016 -0.00016
H20 -0.00002 0.00004 0.00008
H21 -0.00010 0.00000 -0.00010
H22 -0.00054 -0.00049 -0.00061
H23 -0.00300 -0.00157 0.00168
H24 -0.00377 0.00672 -0.00485
H25 0.00102 0.00150 -0.00005
H26 0.00102 0.00017 -0.00013
H27 -0.00004 0.00009 -0.00005
H28 -0.00028 0.00060 0.00121
H29 0.00024 -0.00021 -0.00016
H30 0.00004 0.00005 -0.00030
Cl1 0.00018 -0.00050 0.00610
Cl2 0.00010 0.00016 -0.00667
Cl3 -0.00027 -0.00051 0.00704
Cl4 -0.00003 0.00000 -0.00667
Cl5 0.00030 -0.00006 0.00648
Cl6 0.00011 -0.00001 -0.00609
Tb1 0.00009 0.00011 0.00043
Tb2 -0.00382 0.00881 -0.00108
Tb3 -0.00034 -0.00039 -0.00046
Tb4 0.00228 -0.00509 -0.00084
Tb5 0.00067 0.00045 0.00075
Tb6 0.00290 0.00141 0.00064
Tb7 -0.00016 0.00018 -0.00034
Tb8 -0.00707 0.00209 -0.00092
Tb9 -0.00075 -0.00045 0.00058
Tb10 -0.00222 -0.00170 0.00038
Tb11 0.00012 -0.00001 -0.00036
Tb12 -0.00483 0.00917 -0.00367

H5 moved by 0.00750 -0.01299 0.00000
H1 -0.00004 -0.00005 -0.00044
H2 0.00040 -0.00042 -0.00036
H3 0.00362 -0.00465 0.00349
H4 0.00451 0.00021 -0.00267
H5 -0.02445 0.02876 -0.00362
H6 -0.00006 0.00030 -0.00054
H7 -0.00013 -0.00010 0.00000
H8 0.00033 -0.00005 -0.00056
H9 0.00006 -0.00003 -0.00019
H10 0.00001 -0.00002 -0.00058
H11 -0.00004 0.00002 0.00003
H12 -0.00051 -0.00033 0.00062
H13 -0.00247 -0.00153 -0.00177
H14 -0.00217 -0.00334 -0.00342
H15 0.00229 0.00012 -0.00020
H16 0.00080 0.00131 0.00002
H17 0.00006 0.00004 0.00010
H18 -0.00010 -0.00039 0.00091
H19 0.00011 0.00003 0.00002
H20 -0.00001 0.00003 0.00009
H21 0.00006 -0.00002 -0.00031
H22 -0.00009 0.00033 0.00061
H23 0.00314 0.00137 -0.00164
H24 0.00381 -0.00668 0.00532
H25 -0.00149 -0.00125 0.00019
H26 -0.00040 0.00003 0.00013
H27 -0.00015 0.00014 0.00002
H28 0.00018 -0.00072 -0.00068
H29 0.00024 -0.00001 0.00000
H30 0.00005 0.00007 -0.00029
Cl1 -0.00012 0.00050 0.00720
Cl2 0.00007 0.00018 -0.00669
Cl3 0.00011 0.00019 0.00632
Cl4 -0.00002 -0.00002 -0.00663
Cl5 -0.00055 0.00008 0.00570
Cl6 0.00012 0.00000 -0.00608
Tb1 0.00056 -0.00072 0.00067
Tb2 0.00410 -0.00921 0.00202
Tb3 -0.00045 -0.00034 -0.00039
Tb4 -0.00342 0.00495 0.00030
Tb5 -0.00003 0.00043 0.00028
Tb6 -0.00210 -0.00066 0.00022
Tb7 -0.00012 0.00021 -0.00040
Tb8 0.00635 -0.00167 -0.00005
Tb9 -0.00046 0.00024 0.00008
Tb10 0.00188 0.00176 0.00038
Tb11 0.00020 -0.00008 -0.00041
Tb12 0.00632 -0.00899 0.00321

H5 moved by -0.00098 -0.00169 0.01487
H1 0.00005 -0.00004 0.00008
H2 -0.00033 0.00056 0.00011
H3 0.00192 -0.00217 -0.00035
H4 0.00104 -0.00003 -0.00158
H5 -0.00265 0.00425 -0.07763
H6 -0.00222 0.00088 0.01002
H7 -0.00014 -0.00010 0.00136
H8 0.00157 -0.00004 -0.00044
H9 -0.00007 0.00014 0.00057
H10 0.00002 0.00000 -0.00024
H11 0.00002 -0.00008 0.00020
H12 -0.00046 -0.00079 0.00039
H13 0.00124 0.00148 -0.00096
H14 -0.00065 -0.00164 -0.00101
H15 0.00052 -0.00025 -0.00226
H16 0.00006 0.00019 -0.00042
H17 0.00001 0.00002 0.00071
H18 -0.00047 -0.00079 -0.00042
H19 0.00016 -0.00004 0.00065
H20 -0.00001 0.00002 0.00038
H21 -0.00008 -0.00007 0.00027
H22 0.00024 0.00004 0.00029
H23 -0.00410 0.00008 0.00000
H24 0.00024 0.00013 0.00036
H25 -0.00024 0.00017 -0.00222
H26 0.00005 -0.00004 -0.00027
H27 -0.00011 0.00012 0.00064
H28 -0.00046 0.00060 -0.00073
H29 0.00032 -0.00012 0.00059
H30 0.00002 0.00006 0.00002
Cl1 0.00102 -0.00193 0.00714
Cl2 0.00008 0.00018 -0.00567
Cl3 0.00096 0.00186 0.00706
Cl4 -0.00002 -0.00001 -0.00570
Cl5 -0.00198 0.00001 0.00675
Cl6 0.00011 -0.00001 -0.00513
Tb1 -0.00015 -0.00019 -0.00232
Tb2 0.00042 -0.00126 0.03404
Tb3 -0.00030 -0.00052 -0.00240
Tb4 -0.00026 -0.00249 0.01148
Tb5 0.00020 0.00034 -0.00072
Tb6 -0.00020 0.00117 0.00303
Tb7 -0.00003 0.00037 -0.00238
Tb8 0.00056 0.00189 0.01155
Tb9 -0.00045 0.00003 -0.00090
Tb10 -0.00016 -0.00073 0.00301
Tb11 -0.00002 -0.00005 -0.00238
Tb12 0.00476 -0.00120 0.01541

H5 moved by 0.00098 0.00169 -0.01487
H1 -0.00008 -0.00004 -0.00048
H2 0.00021 -0.00033 0.00019
H3 -0.00187 0.00211 0.00029
H4 -0.00092 0.00004 0.00156
H5 0.00246 -0.00426 0.08004
H6 0.00215 -0.00051 -0.01008
H7 -0.00010 -0.00005 -0.00128
H8 -0.00157 -0.00003 0.00029
H9 0.00001 -0.00011 -0.00078
H10 0.00000 -0.00004 -0.00084
H11 -0.00008 0.00007 -0.00019
H12 0.00050 0.00044 -0.00022
H13 -0.00098 -0.00128 0.00094
H14 0.00066 0.00167 0.00137
H15 -0.00046 0.00020 0.00249
H16 0.00006 -0.00043 0.00010
H17 -0.00004 0.00001 -0.00061
H18 0.00046 0.00084 0.00151
H19 0.00023 0.00024 -0.00080
H20 -0.00002 0.00005 -0.00022
H21 0.00004 0.00005 -0.00069
H22 -0.00087 -0.00020 -0.00030
H23 0.00426 -0.00031 0.00008
H24 -0.00020 -0.00011 0.00004
H25 -0.00023 0.00005 0.00241
H26 0.00057 0.00021 0.00026
H27 -0.00008 0.00011 -0.00068
H28 0.00038 -0.00074 0.00135
H29 0.00016 -0.00010 -0.00076
H30 0.00007 0.00006 -0.00061
Cl1 -0.00099 0.00199 0.00618
Cl2 0.00008 0.00016 -0.00770
Cl3 -0.00115 -0.00225 0.00632
Cl4 -0.00003 -0.00001 -0.00761
Cl5 0.00179 0.00000 0.00544
Cl6 0.00012 0.00000 -0.00705
Tb1 0.00080 -0.00043 0.00350
Tb2 -0.00031 0.00086 -0.03604
Tb3 -0.00048 -0.00021 0.00157
Tb4 -0.00049 0.00179 -0.01249
Tb5 0.00044 0.00053 0.00180
Tb6 0.00099 -0.00043 -0.00226
Tb7 -0.00025 0.00002 0.00166
Tb8 -0.00144 -0.00160 -0.01252
Tb9 -0.00075 -0.00024 0.00160
Tb10 -0.00017 0.00081 -0.00232
Tb11 0.00034 -0.00003 0.00163
Tb12 -0.00325 0.00141 -0.01609

H6 moved by 0.01500 0.00000 0.00000
H1 0.00023 0.00010 -0.00027
H2 -0.00022 -0.00212 -0.00054
H3 -0.00022 -0.00017 0.00045
H4 0.00690 -0.00003 0.00462
H5 -0.00017 -0.00003 -0.00206
H6 -0.03077 0.00336 -0.01004
H7 0.00017 0.00001 0.00113
H8 -0.00009 -0.00002 0.00017
H9 -0.00041 -0.00030 -0.00044
H10 0.00003 0.00001 -0.00045
H11 0.00003 -0.00018 -0.00002
H12 -0.00035 0.00205 -0.00082
H13 -0.00008 0.00029 0.00037
H14 0.00230 0.00459 -0.00384
H15 -0.00042 0.00073 0.00040
H16 0.00100 0.00103 -0.00031
H17 -0.00003 0.00024 0.00004
H18 0.00001 0.00006 0.00040
H19 0.00011 0.00067 -0.00050
H20 -0.00001 0.00000 0.00012
H21 0.00100 0.00031 -0.00308
H22 0.00509 -0.00107 0.00390
H23 0.00068 -0.00017 -0.00050
H24 0.00201 -0.00405 -0.00237
H25 -0.00108 -0.00069 0.00039
H26 0.00176 -0.00135 -0.00030
H27 0.00002 -0.00019 -0.00002
H28 0.00001 -0.00011 0.00024
H29 0.00092 -0.00015 0.00050
H30 0.00010 0.00006 -0.00052
Cl1 -0.00003 0.00003 0.00678
Cl2 0.00002 0.00017 -0.00650
Cl3 -0.00013 -0.00018 0.00681
Cl4 0.00001 0.00001 -0.00659
Cl5 -0.00004 -0.00001 0.00605
Cl6 0.00015 -0.00003 -0.00603
Tb1 0.00773 -0.00053 0.00299
Tb2 0.00088 -0.00017 0.00051
Tb3 -0.00016 -0.00038 -0.00034
Tb4 0.01089 -0.00258 0.00403
Tb5 -0.00014 -0.00107 0.00060
Tb6 0.00014 0.00023 -0.00006
Tb7 0.00003 0.00020 -0.00022
Tb8 0.00748 -0.00125 0.00168
Tb9 -0.00129 0.00167 0.00015
Tb10 -0.00034 0.00019 -0.00011
Tb11 -0.00050 0.00001 -0.00094
Tb12 -0.01318 0.00081 0.00453

H6 moved by -0.01500 0.00000 0.00000
H1 -0.00026 -0.00019 -0.00012
H2 0.00013 0.00232 0.00085
H3 0.00025 0.00013 -0.00055
H4 -0.00679 0.00005 -0.00469
H5 -0.00022 -0.00016 0.00233
H6 0.03033 -0.00305 0.01039
H7 -0.00040 -0.00016 -0.00110
H8 0.00012 -0.00005 -0.00034
H9 0.00036 0.00033 0.00024
H10 -0.00001 -0.00005 -0.00062
H11 -0.00010 0.00017 0.00003
H12 0.00041 -0.00236 0.00097
H13 0.00032 -0.00013 -0.00046
H14 -0.00225 -0.00450 0.00423
H15 0.00049 -0.00075 -0.00020
H16 -0.00087 -0.00123 0.00000
H17 0.00000 -0.00020 0.00007
H18 -0.00004 -0.00002 0.00067
H19 0.00028 -0.00047 0.00035
H20 -0.00002 0.00008 0.00005
H21 -0.00105 -0.00033 0.00272
H22 -0.00563 0.00088 -0.00384
H23 -0.00049 -0.00006 0.00052
H24 -0.00195 0.00406 0.00279
H25 0.00062 0.00090 -0.00023
H26 -0.00111 0.00149 0.00031
H27 -0.00021 0.00041 -0.00001
H28 -0.00010 -0.00001 0.00035
H29 -0.00045 -0.00007 -0.00066
H30 -0.00001 0.00007 -0.00007
Cl1 0.00009 -0.00001 0.00652
Cl2 0.00015 0.00017 -0.00687
Cl3 -0.00004 -0.00016 0.00654
Cl4 -0.00006 -0.00003 -0.00672
Cl5 -0.00019 0.00002 0.00612
Cl6 0.00008 0.00002 -0.00615
Tb1 -0.00710 -0.00008 -0.00199
Tb2 -0.00060 -0.00022 0.00022
Tb3 -0.00063 -0.00034 -0.00049
Tb4 -0.01163 0.00193 -0.00525
Tb5 0.00078 0.00191 0.00044
Tb6 0.00065 0.00049 0.00092
Tb7 -0.00032 0.00018 -0.00050
Tb8 -0.00824 0.00170 -0.00291
Tb9 0.00009 -0.00184 0.00052
Tb10 0.00002 -0.00010 0.00088
Tb11 0.00084 -0.00009 0.00018
Tb12 0.01476 -0.00061 -0.00543

H6 moved by -0.00750 0.01299 0.00000
H1 0.00026 0.00020 -0.00028
H2 -0.00247 0.00493 0.00211
H3 -0.00008 0.00001 -0.00101
H4 -0.00335 -0.00048 -0.00187
H5 -0.00019 -0.00025 0.00183
H6 0.01839 -0.04961 0.01086
H7 -0.00016 0.00023 -0.00067
H8 0.00006 -0.00008 -0.00024
H9 -0.00011 0.00033 0.00047
H10 0.00002 0.00001 -0.00043
H11 -0.00016 0.00016 0.00023
H12 0.00211 0.00410 -0.00234
H13 0.00049 0.00030 0.00049
H14 0.00193 0.00287 -0.00203
H15 -0.00110 -0.00020 -0.00002
H16 -0.00238 0.00013 0.00039
H17 -0.00026 0.00001 0.00010
H18 0.00006 0.00005 0.00046
H19 0.00059 0.00017 -0.00033
H20 -0.00004 0.00007 0.00004
H21 -0.00064 -0.00027 0.00147
H22 -0.00327 -0.00069 -0.00230
H23 -0.00023 -0.00035 0.00035
H24 -0.00372 0.00666 0.00480
H25 0.00138 0.00083 -0.00017
H26 0.00131 0.00118 -0.00002
H27 0.00004 0.00022 -0.00001
H28 -0.00013 0.00004 0.00030
H29 0.00000 -0.00040 -0.00031
H30 0.00001 0.00008 -0.00024
Cl1 0.00006 -0.00004 0.00648
Cl2 0.00011 0.00011 -0.00681
Cl3 -0.00005 -0.00015 0.00671
Cl4 -0.00008 0.00001 -0.00670
Cl5 -0.00016 0.00002 0.00610
Cl6 0.00014 0.00003 -0.00614
Tb1 -0.00352 0.00359 -0.00122
Tb2 -0.00025 0.00040 0.00015
Tb3 -0.00028 -0.00042 -0.00077
Tb4 -0.00758 0.01501 -0.01098
Tb5 0.00329 0.00089 0.00067
Tb6 0.00094 0.00020 0.00065
Tb7 -0.00037 -0.00006 -0.00009
Tb8 -0.00560 0.00627 0.00219
Tb9 -0.00274 -0.00095 0.00054
Tb10 -0.00048 -0.00030 0.00076
Tb11 0.00045 0.00008 -0.00014
Tb12 0.00779 0.00501 -0.00304

H6 moved by 0.00750 -0.01299 0.00000
H1 -0.00029 -0.00029 -0.00009
H2 0.00234 -0.00467 -0.00178
H3 0.00011 -0.00006 0.00089
H4 0.00346 0.00049 0.00191
H5 -0.00020 0.00005 -0.00155
H6 -0.01771 0.04892 -0.00975
H7 -0.00007 -0.00038 0.00069
H8 -0.00003 0.00000 0.00007
H9 0.00006 -0.00030 -0.00068
H10 0.00001 -0.00004 -0.00064
H11 0.00009 -0.00016 -0.00023
H12 -0.00209 -0.00444 0.00252
H13 -0.00026 -0.00014 -0.00058
H14 -0.00191 -0.00285 0.00248
H15 0.00112 0.00016 0.00022
H16 0.00249 -0.00037 -0.00068
H17 0.00023 0.00003 0.00001
H18 -0.00009 -0.00002 0.00060
H19 -0.00020 0.00003 0.00019
H20 0.00001 0.00000 0.00012
H21 0.00061 0.00024 -0.00189
H22 0.00264 0.00055 0.00231
H23 0.00041 0.00012 -0.00031
H24 0.00380 -0.00673 -0.00442
H25 -0.00182 -0.00059 0.00033
H26 -0.00069 -0.00100 0.00004
H27 -0.00022 0.00001 -0.00003
H28 0.00004 -0.00016 0.00028
H29 0.00047 0.00018 0.00015
H30 0.00008 0.00004 -0.00035
Cl1 -0.00001 0.00006 0.00681
Cl2 0.00006 0.00023 -0.00656
Cl3 -0.00011 -0.00019 0.00665
Cl4 0.00003 -0.00003 -0.00661
Cl5 -0.00007 0.00000 0.00607
Cl6 0.00009 -0.00005 -0.00604
Tb1 0.00415 -0.00415 0.00222
Tb2 0.00053 -0.00079 0.00058
Tb3 -0.00051 -0.00030 -0.00006
Tb4 0.00621 -0.01436 0.00890
Tb5 -0.00266 -0.00003 0.00035
Tb6 -0.00015 0.00053 0.00021
Tb7 0.00008 0.00043 -0.00062
Tb8 0.00481 -0.00604 -0.00355
Tb9 0.00154 0.00074 0.00012
Tb10 0.00015 0.00038 0.00003
Tb11 -0.00011 -0.00017 -0.00061
Tb12 -0.00642 -0.00489 0.00228

H6 moved by -0.00098 -0.00169 0.01487
H1 0.00035 0.00067 -0.00087
H2 -0.00126 0.00330 -0.00074
H3 0.00029 -0.00053 0.00028
H4 -0.00018 0.00003 0.00004
H5 -0.00108 -0.00015 0.01006
H6 -0.00855 0.01198 -0.07678
H7 -0.00045 -0.00022 0.00647
H8 0.00009 -0.00003 0.00010
H9 -0.00028 0.00091 0.00020
H10 0.00003 0.00003 -0.00046
H11 0.00055 -0.00097 0.00001
H12 -0.00109 -0.00431 0.00022
H13 0.00033 0.00056 0.00015
H14 0.00028 0.00007 -0.00060
H15 0.00018 0.00008 -0.00018
H16 0.00059 -0.00045 -0.00246
H17 0.00005 -0.00008 -0.00006
H18 -0.00001 0.00001 0.00097
H19 -0.00013 -0.00077 0.00021
H20 0.00001 0.00000 0.00028
H21 -0.00083 -0.00011 -0.00031
H22 0.00129 -0.00019 -0.00095
H23 -0.00042 -0.00007 0.00015
H24 0.00105 -0.00147 -0.00193
H25 -0.00051 -0.00003 -0.00017
H26 0.00052 0.00000 -0.00221
H27 -0.00010 0.00021 -0.00013
H28 -0.00001 -0.00008 0.00071
H29 0.00071 -0.00006 -0.00014
H30 -0.00010 0.00006 0.00000
Cl1 0.00015 -0.00019 0.00765
Cl2 0.00009 0.00021 -0.00516
Cl3 0.00005 0.00004 0.00767
Cl4 -0.00002 -0.00001 -0.00577
Cl5 -0.00039 0.00000 0.00712
Cl6 0.00008 -0.00002 -0.00520
Tb1 0.00242 -0.00229 0.02607
Tb2 -0.00016 -0.00027 -0.00231
Tb3 0.00029 -0.00182 -0.00230
Tb4 0.00175 -0.00782 0.01915
Tb5 -0.00013 0.00127 0.00365
Tb6 0.00030 0.00023 -0.00121
Tb7 0.00071 0.00176 -0.00233
Tb8 -0.00010 0.00163 0.01339
Tb9 -0.00085 -0.00061 0.00355
Tb10 -0.00011 0.00022 -0.00128
Tb11 -0.00128 -0.00014 -0.00206
Tb12 0.00587 -0.00058 0.00750

H6 moved by 0.00098 0.00169 -0.01487
H1 -0.00038 -0.00073 0.00046
H2 0.00116 -0.00310 0.00102
H3 -0.00026 0.00050 -0.00037
H4 0.00027 -0.00002 -0.00002
H5 0.00070 -0.00004 -0.01004
H6 0.00845 -0.01192 0.07471
H7 0.00021 0.00006 -0.00626
H8 -0.00006 -0.00004 -0.00026
H9 0.00022 -0.00086 -0.00041
H10 -0.00001 -0.00006 -0.00062
H11 -0.00060 0.00093 -0.00001
H12 0.00114 0.00396 -0.00008
H13 -0.00010 -0.00041 -0.00023
H14 -0.00027 -0.00002 0.00100
H15 -0.00013 -0.00012 0.00039
H16 -0.00048 0.00023 0.00213
H17 -0.00008 0.00011 0.00016
H18 -0.00001 0.00003 0.00011
H19 0.00051 0.00095 -0.00036
H20 -0.00004 0.00007 -0.00011
H21 0.00078 0.00009 -0.00013
H22 -0.00195 0.00004 0.00089
H23 0.00060 -0.00016 -0.00011
H24 -0.00105 0.00154 0.00237
H25 0.00003 0.00025 0.00035
H26 0.00010 0.00017 0.00219
H27 -0.00009 0.00002 0.00008
H28 -0.00008 -0.00004 -0.00012
H29 -0.00022 -0.00016 -0.00004
H30 0.00018 0.00006 -0.00059
Cl1 -0.00010 0.00021 0.00566
Cl2 0.00008 0.00014 -0.00818
Cl3 -0.00022 -0.00039 0.00570
Cl4 -0.00003 -0.00001 -0.00752
Cl5 0.00017 0.00001 0.00506
Cl6 0.00015 0.00000 -0.00696
Tb1 -0.00150 0.00162 -0.02271
Tb2 0.00045 -0.00012 0.00296
Tb3 -0.00106 0.00106 0.00144
Tb4 -0.00265 0.00747 -0.02039
Tb5 0.00076 -0.00039 -0.00254
Tb6 0.00049 0.00050 0.00203
Tb7 -0.00097 -0.00134 0.00159
Tb8 -0.00063 -0.00119 -0.01448
Tb9 -0.00036 0.00039 -0.00281
Tb10 -0.00022 -0.00014 0.00201
Tb11 0.00158 0.00006 0.00130
Tb12 -0.00448 0.00078 -0.00827

H7 moved by 0.01500 0.00000 0.00000
H1 0.00006 0.00008 0.00034
H2 -0.00017 -0.00024 0.00039
H3 -0.00002 -0.00003 -0.00002
H4 0.00005 0.00001 -0.00002
H5 -0.00016 -0.00006 0.00006
H6 0.00027 0.00030 -0.00035
H7 -0.04710 -0.00408 -0.00291
H8 0.00002 -0.00004 -0.00008
H9 0.00021 -0.00336 0.00182
H10 0.00281 0.00451 0.00256
H11 0.00021 -0.00050 -0.00061
H12 -0.00018 0.00014 0.00033
H13 0.00013 0.00012 0.00000
H14 0.00003 0.00006 0.00018
H15 -0.00002 0.00001 0.00011
H16 0.00001 0.00009 -0.00024
H17 0.00168 0.00190 0.00018
H18 -0.00001 0.00002 0.00057
H19 0.00146 0.00382 0.00155
H20 0.00297 -0.00484 0.00344
H21 0.00024 -0.00002 -0.00086
H22 -0.00024 -0.00011 -0.00058
H23 0.00014 -0.00014 -0.00009
H24 0.00004 0.00000 0.00023
H25 -0.00022 0.00004 0.00009
H26 0.00042 -0.00021 -0.00008
H27 0.00190 -0.00193 -0.00028
H28 -0.00004 -0.00007 0.00029
H29 0.00611 0.00027 -0.00259
H30 0.01161 0.00009 -0.00704
Cl1 0.00003 0.00001 0.00663
Cl2 -0.00100 -0.00004 -0.00741
Cl3 -0.00008 -0.00018 0.00669
Cl4 0.00052 0.00129 -0.00646
Cl5 -0.00011 0.00002 0.00609
Cl6 0.00169 -0.00100 -0.00602
Tb1 0.00453 -0.00143 0.00153
Tb2 0.00019 -0.00023 0.00036
Tb3 0.00296 0.00748 0.00077
Tb4 -0.00022 -0.00040 -0.00074
Tb5 0.00058 -0.00221 0.00050
Tb6 0.00039 0.00033 0.00041
Tb7 0.00712 -0.00309 -0.00112
Tb8 -0.00036 0.00018 -0.00075
Tb9 -0.00127 0.00295 -0.00001
Tb10 -0.00020 0.00012 0.00038
Tb11 0.00274 0.00023 0.00265
Tb12 0.00028 0.00014 0.00011

H7 moved by -0.01500 0.00000 0.00000
H1 -0.00009 -0.00017 -0.00073
H2 0.00005 0.00047 -0.00008
H3 0.00005 0.00000 -0.00009
H4 0.00001 0.00000 0.00001
H5 -0.00022 -0.00013 0.00009
H6 -0.00030 0.00007 0.00024
H7 0.04591 0.00402 0.00194
H8 0.00001 -0.00004 -0.00008
H9 -0.00023 0.00338 -0.00201
H10 -0.00282 -0.00459 -0.00367
H11 -0.00028 0.00049 0.00061
H12 0.00022 -0.00049 -0.00015
H13 0.00010 0.00003 -0.00008
H14 0.00001 0.00002 0.00021
H15 0.00007 -0.00005 0.00010
H16 0.00011 -0.00032 -0.00008
H17 -0.00171 -0.00186 -0.00009
H18 -0.00001 0.00001 0.00050
H19 -0.00105 -0.00362 -0.00170
H20 -0.00304 0.00496 -0.00334
H21 -0.00026 0.00000 0.00044
H22 -0.00039 -0.00006 0.00058
H23 0.00005 -0.00008 0.00012
H24 0.00001 0.00002 0.00019
H25 -0.00025 0.00018 0.00008
H26 0.00020 0.00038 0.00008
H27 -0.00207 0.00214 0.00023
H28 -0.00004 -0.00006 0.00031
H29 -0.00558 -0.00049 0.00239
H30 -0.01164 0.00003 0.00651
Cl1 0.00002 0.00001 0.00668
Cl2 0.00114 0.00038 -0.00610
Cl3 -0.00008 -0.00016 0.00668
Cl4 -0.00057 -0.00125 -0.00683
Cl5 -0.00012 0.00000 0.00609
Cl6 -0.00146 0.00093 -0.00616
Tb1 -0.00385 0.00081 -0.00029
Tb2 0.00009 -0.00016 0.00036
Tb3 -0.00390 -0.00803 -0.00147
Tb4 -0.00042 -0.00046 -0.00032
Tb5 0.00005 0.00307 0.00056
Tb6 0.00040 0.00040 0.00042
Tb7 -0.00763 0.00318 0.00062
Tb8 -0.00030 0.00042 -0.00036
Tb9 0.00006 -0.00314 0.00071
Tb10 -0.00013 -0.00003 0.00037
Tb11 -0.00105 -0.00026 -0.00271
Tb12 0.00093 0.00006 -0.00080

H7 moved by -0.00750 0.01299 0.00000
H1 -0.00002 0.00004 -0.00009
H2 -0.00033 0.00064 -0.00032
H3 -0.00002 0.00001 -0.00013
H4 0.00002 -0.00001 0.00002
H5 -0.00020 -0.00008 0.00007
H6 -0.00008 0.00047 0.00001
H7 0.01977 -0.03491 0.00518
H8 0.00001 -0.00004 -0.00008
H9 -0.00303 0.00533 -0.00396
H10 0.00294 0.00538 0.00294
H11 -0.00056 0.00092 0.00111
H12 0.00030 -0.00002 0.00045
H13 0.00014 0.00010 0.00002
H14 0.00002 0.00002 0.00017
H15 -0.00003 -0.00005 0.00009
H16 -0.00019 -0.00013 -0.00013
H17 -0.00256 0.00085 0.00015
H18 -0.00001 0.00002 0.00055
H19 0.00237 0.00150 0.00088
H20 -0.00572 0.00994 -0.00657
H21 -0.00010 0.00001 -0.00003
H22 -0.00029 -0.00039 0.00035
H23 0.00008 -0.00014 0.00008
H24 0.00001 0.00002 0.00020
H25 -0.00018 0.00011 0.00007
H26 0.00044 0.00022 0.00004
H27 0.00045 0.00267 0.00008
H28 -0.00005 -0.00005 0.00028
H29 -0.00200 -0.00126 0.00082
H30 -0.00620 0.00025 0.00329
Cl1 0.00002 0.00001 0.00667
Cl2 0.00044 -0.00047 -0.00535
Cl3 -0.00008 -0.00016 0.00671
Cl4 -0.00069 0.00057 -0.00693
Cl5 -0.00011 0.00000 0.00608
Cl6 -0.00002 0.00080 -0.00638
Tb1 -0.00266 0.00437 -0.00104
Tb2 0.00011 -0.00017 0.00034
Tb3 0.00445 -0.00883 -0.00251
Tb4 -0.00018 -0.00054 -0.00002
Tb5 0.00268 0.00104 0.00106
Tb6 0.00046 0.00039 0.00040
Tb7 -0.00598 0.00529 -0.00208
Tb8 -0.00046 0.00014 -0.00086
Tb9 -0.00242 -0.00160 0.00071
Tb10 -0.00020 0.00000 0.00036
Tb11 -0.00105 0.00753 -0.00211
Tb12 0.00070 0.00020 -0.00058

H7 moved by 0.00750 -0.01299 0.00000
H1 -0.00003 -0.00013 -0.00030
H2 0.00021 -0.00041 0.00063
H3 0.00005 -0.00005 0.00003
H4 0.00004 0.00002 -0.00003
H5 -0.00019 -0.00011 0.00008
H6 0.00005 -0.00011 -0.00013
H7 -0.01971 0.03429 -0.00585
H8 0.00002 -0.00004 -0.00009
H9 0.00294 -0.00522 0.00370
H10 -0.00292 -0.00544 -0.00403
H11 0.00050 -0.00094 -0.00114
H12 -0.00026 -0.00034 -0.00027
H13 0.00009 0.00005 -0.00011
H14 0.00001 0.00006 0.00022
H15 0.00008 0.00001 0.00011
H16 0.00030 -0.00011 -0.00018
H17 0.00250 -0.00081 -0.00006
H18 -0.00002 0.00001 0.00053
H19 -0.00197 -0.00127 -0.00101
H20 0.00570 -0.00989 0.00678
H21 0.00007 -0.00003 -0.00038
H22 -0.00033 0.00022 -0.00035
H23 0.00011 -0.00009 -0.00004
H24 0.00003 0.00000 0.00022
H25 -0.00029 0.00011 0.00010
H26 0.00018 -0.00005 -0.00005
H27 -0.00063 -0.00242 -0.00013
H28 -0.00004 -0.00007 0.00031
H29 0.00244 0.00104 -0.00098
H30 0.00631 -0.00013 -0.00390
Cl1 0.00004 0.00001 0.00664
Cl2 -0.00026 0.00079 -0.00814
Cl3 -0.00009 -0.00018 0.00666
Cl4 0.00060 -0.00059 -0.00637
Cl5 -0.00012 0.00002 0.00610
Cl6 0.00027 -0.00078 -0.00579
Tb1 0.00331 -0.00499 0.00229
Tb2 0.00017 -0.00022 0.00038
Tb3 -0.00560 0.00873 0.00207
Tb4 -0.00046 -0.00032 -0.00103
Tb5 -0.00201 -0.00016 -0.00001
Tb6 0.00033 0.00035 0.00043
Tb7 0.00555 -0.00515 0.00154
Tb8 -0.00020 0.00046 -0.00026
Tb9 0.00119 0.00137 -0.00002
Tb10 -0.00012 0.00009 0.00040
Tb11 0.00167 -0.00761 0.00153
Tb12 0.00052 0.00000 -0.00011

H7 moved by -0.00098 -0.00169 0.01487
H1 -0.00056 -0.00101 -0.00050
H2 0.00017 -0.00038 0.00030
H3 0.00006 -0.00011 0.00086
H4 0.00010 0.00001 0.00036
H5 -0.00024 -0.00008 0.00139
H6 0.00104 -0.00001 0.00630
H7 0.00107 0.01002 -0.07679
H8 0.00002 -0.00004 0.00026
H9 0.00187 -0.00303 -0.00008
H10 -0.00082 -0.00163 -0.00320
H11 -0.00040 0.00062 -0.00063
H12 0.00042 0.00060 0.00033
H13 0.00015 0.00017 0.00087
H14 0.00000 0.00007 0.00035
H15 0.00000 0.00004 0.00076
H16 0.00009 -0.00015 -0.00025
H17 0.00024 -0.00055 -0.00262
H18 -0.00001 0.00002 0.00090
H19 0.00194 0.00270 -0.00082
H20 0.00057 -0.00103 -0.00010
H21 0.00112 -0.00002 -0.00033
H22 -0.00125 -0.00007 0.00030
H23 0.00001 -0.00010 0.00092
H24 0.00001 -0.00002 0.00033
H25 -0.00029 0.00006 0.00075
H26 0.00032 0.00010 -0.00010
H27 -0.00031 -0.00017 -0.00264
H28 -0.00004 -0.00007 0.00068
H29 -0.00378 -0.00032 -0.00038
H30 -0.00037 -0.00004 -0.00163
Cl1 -0.00004 -0.00002 0.00781
Cl2 -0.00001 0.00057 0.00696
Cl3 -0.00003 -0.00007 0.00784
Cl4 0.00013 -0.00027 -0.00661
Cl5 -0.00011 -0.00005 0.00724
Cl6 -0.00014 -0.00011 -0.00603
Tb1 -0.00062 -0.00151 0.02564
Tb2 0.00011 -0.00020 -0.00219
Tb3 0.00060 -0.00392 0.00938
Tb4 -0.00096 0.00099 -0.00213
Tb5 0.00005 0.00101 0.00379
Tb6 0.00040 0.00037 -0.00190
Tb7 -0.00047 -0.00009 0.01401
Tb8 -0.00098 -0.00114 -0.00221
Tb9 -0.00067 -0.00029 0.00361
Tb10 -0.00017 0.00004 -0.00194
Tb11 -0.00010 -0.00101 0.01319
Tb12 0.00186 0.00011 -0.00206

H7 moved by 0.00098 0.00169 -0.01487
H1 0.00054 0.00095 0.00013
H2 -0.00029 0.00062 0.00003
H3 -0.00004 0.00008 -0.00097
H4 -0.00003 0.00000 -0.00037
H5 -0.00014 -0.00011 -0.00126
H6 -0.00111 0.00038 -0.00659
H7 -0.00113 -0.00994 0.07876
H8 0.00001 -0.00004 -0.00043
H9 -0.00192 0.00304 -0.00008
H10 0.00081 0.00151 0.00209
H11 0.00034 -0.00064 0.00067
H12 -0.00038 -0.00097 -0.00014
H13 0.00008 -0.00002 -0.00096
H14 0.00003 0.00000 0.00004
H15 0.00005 -0.00008 -0.00056
H16 0.00003 -0.00008 -0.00005
H17 -0.00028 0.00057 0.00275
H18 -0.00002 0.00001 0.00017
H19 -0.00151 -0.00245 0.00073
H20 -0.00062 0.00113 0.00023
H21 -0.00119 0.00000 -0.00008
H22 0.00065 -0.00010 -0.00029
H23 0.00018 -0.00013 -0.00089
H24 0.00003 0.00004 0.00009
H25 -0.00019 0.00016 -0.00058
H26 0.00030 0.00006 0.00010
H27 0.00013 0.00039 0.00263
H28 -0.00005 -0.00006 -0.00009
H29 0.00423 0.00009 0.00024
H30 0.00051 0.00016 0.00100
Cl1 0.00009 0.00004 0.00548
Cl2 0.00017 -0.00022 -0.01993
Cl3 -0.00014 -0.00027 0.00552
Cl4 -0.00019 0.00024 -0.00670
Cl5 -0.00012 0.00007 0.00492
Cl6 0.00037 0.00010 -0.00615
Tb1 0.00124 0.00093 -0.02695
Tb2 0.00017 -0.00020 0.00294
Tb3 -0.00147 0.00333 -0.01019
Tb4 0.00034 -0.00189 0.00109
Tb5 0.00059 -0.00015 -0.00280
Tb6 0.00039 0.00036 0.00276
Tb7 -0.00007 0.00009 -0.01454
Tb8 0.00033 0.00177 0.00110
Tb9 -0.00054 0.00010 -0.00299
Tb10 -0.00015 0.00004 0.00272
Tb11 0.00063 0.00095 -0.01393
Tb12 -0.00068 0.00009 0.00138

H8 moved by 0.01500 0.00000 0.00000
H1 -0.00002 -0.00003 -0.00019
H2 -0.00007 0.00015 0.00017
H3 0.00299 0.00484 0.00018
H4 -0.00073 0.00000 -0.00002
H5 0.00040 -0.00011 0.00171
H6 -0.00013 0.00017 -0.00002
H7 -0.00011 -0.00008 0.00005
H8 -0.10782 -0.00003 0.00007
H9 -0.00003 0.00002 -0.00009
H10 0.00001 -0.00002 -0.00053
H11 -0.00003 -0.00001 0.00000
H12 0.00003 -0.00021 0.00011
H13 0.00310 -0.00474 0.00019
H14 0.00002 0.00000 0.00019
H15 0.00019 -0.00028 -0.00071
H16 0.00001 -0.00010 -0.00019
H17 -0.00001 0.00001 0.00005
H18 0.00177 0.00046 0.00054
H19 0.00019 0.00009 -0.00007
H20 -0.00001 0.00004 0.00008
H21 0.00000 -0.00001 -0.00021
H22 -0.00027 -0.00007 -0.00004
H23 0.01153 -0.00008 -0.00044
H24 0.00004 0.00004 0.00021
H25 -0.00007 0.00035 -0.00073
H26 0.00026 0.00004 -0.00003
H27 -0.00009 0.00012 -0.00002
H28 0.00177 -0.00048 0.00030
H29 0.00025 -0.00011 -0.00010
H30 0.00004 0.00007 -0.00029
Cl1 0.00119 0.00460 0.00663
Cl2 0.00008 0.00014 -0.00668
Cl3 0.00110 -0.00475 0.00668
Cl4 -0.00003 0.00002 -0.00665
Cl5 0.00902 0.00003 0.00608
Cl6 0.00016 -0.00001 -0.00608
Tb1 0.00027 -0.00031 0.00051
Tb2 0.04391 -0.00024 -0.00196
Tb3 -0.00039 -0.00037 -0.00042
Tb4 0.00019 -0.00074 -0.00084
Tb5 0.00029 0.00046 0.00056
Tb6 0.01571 -0.01456 0.00152
Tb7 -0.00014 0.00020 -0.00038
Tb8 0.00016 0.00062 -0.00085
Tb9 -0.00063 -0.00012 0.00035
Tb10 0.01518 0.01493 0.00147
Tb11 0.00016 -0.00004 -0.00037
Tb12 0.00056 0.00009 0.00027

H8 moved by -0.01500 0.00000 0.00000
H1 -0.00002 -0.00005 -0.00019
H2 -0.00005 0.00009 0.00014
H3 -0.00300 -0.00496 -0.00032
H4 0.00080 0.00001 -0.00002
H5 -0.00080 -0.00008 -0.00153
H6 0.00008 0.00019 -0.00015
H7 -0.00012 -0.00007 0.00003
H8 0.10464 -0.00004 0.00002
H9 -0.00002 0.00001 -0.00011
H10 0.00001 -0.00001 -0.00054
H11 -0.00003 0.00000 0.00001
H12 0.00002 -0.00015 0.00006
H13 -0.00291 0.00497 -0.00031
H14 0.00001 0.00008 0.00019
H15 -0.00014 0.00024 0.00091
H16 0.00011 -0.00013 -0.00012
H17 -0.00002 0.00002 0.00006
H18 -0.00179 -0.00037 0.00055
H19 0.00020 0.00010 -0.00008
H20 -0.00002 0.00004 0.00008
H21 -0.00004 -0.00001 -0.00021
H22 -0.00036 -0.00010 0.00005
H23 -0.01138 -0.00015 0.00054
H24 0.00000 -0.00002 0.00021
H25 -0.00041 -0.00013 0.00089
H26 0.00037 0.00013 0.00003
H27 -0.00009 0.00011 -0.00001
H28 -0.00185 0.00030 0.00031
H29 0.00023 -0.00011 -0.00007
H30 0.00005 0.00006 -0.00030
Cl1 -0.00120 -0.00463 0.00670
Cl2 0.00009 0.00020 -0.00668
Cl3 -0.00133 0.00446 0.00671
Cl4 -0.00002 -0.00004 -0.00665
Cl5 -0.00925 -0.00001 0.00596
Cl6 0.00007 -0.00001 -0.00609
Tb1 0.00039 -0.00031 0.00059
Tb2 -0.03974 -0.00016 0.00256
Tb3 -0.00039 -0.00036 -0.00043
Tb4 -0.00082 -0.00014 -0.00021
Tb5 0.00035 0.00041 0.00050
Tb6 -0.01515 0.01596 -0.00070
Tb7 -0.00014 0.00019 -0.00035
Tb8 -0.00081 0.00000 -0.00024
Tb9 -0.00057 -0.00008 0.00034
Tb10 -0.01573 -0.01552 -0.00074
Tb11 0.00017 -0.00004 -0.00040
Tb12 0.00062 0.00012 -0.00096

H8 moved by -0.00750 0.01299 0.00000
H1 -0.00002 -0.00004 -0.00019
H2 -0.00004 0.00013 0.00018
H3 0.00268 0.00497 0.00018
H4 0.00042 -0.00065 -0.00002
H5 -0.00048 -0.00007 -0.00074
H6 0.00004 0.00015 -0.00012
H7 -0.00012 -0.00007 0.00004
H8 0.05393 -0.09351 0.00002
H9 -0.00002 0.00002 -0.00009
H10 0.00001 -0.00001 -0.00054
H11 -0.00003 0.00000 0.00000
H12 -0.00001 -0.00015 0.00005
H13 -0.00562 0.00995 -0.00051
H14 0.00004 0.00006 0.00019
H15 -0.00026 0.00051 0.00174
H16 0.00012 -0.00021 -0.00009
H17 -0.00002 0.00002 0.00006
H18 -0.00129 0.00134 0.00054
H19 0.00019 0.00010 -0.00009
H20 -0.00002 0.00004 0.00008
H21 -0.00003 0.00001 -0.00021
H22 -0.00033 -0.00011 0.00002
H23 -0.00560 0.00004 0.00025
H24 -0.00002 0.00001 0.00021
H25 -0.00009 0.00038 -0.00073
H26 0.00032 0.00003 -0.00004
H27 -0.00009 0.00012 -0.00002
H28 -0.00059 0.00172 0.00030
H29 0.00023 -0.00012 -0.00007
H30 0.00005 0.00006 -0.00029
Cl1 0.00340 0.00333 0.00665
Cl2 0.00011 0.00018 -0.00668
Cl3 -0.00470 0.00778 0.00666
Cl4 -0.00005 -0.00003 -0.00665
Cl5 -0.00464 -0.00127 0.00606
Cl6 0.00009 0.00004 -0.00609
Tb1 0.00036 -0.00032 0.00056
Tb2 -0.02040 0.00564 0.00148
Tb3 -0.00039 -0.00037 -0.00042
Tb4 -0.00084 -0.00017 -0.00083
Tb5 0.00035 0.00038 0.00048
Tb6 -0.02149 0.03834 -0.00185
Tb7 -0.00014 0.00019 -0.00036
Tb8 -0.00029 0.00027 0.00006
Tb9 -0.00061 -0.00014 0.00038
Tb10 0.00512 0.02077 0.00148
Tb11 0.00016 -0.00004 -0.00040
Tb12 0.00061 0.00070 -0.00065

H8 moved by 0.00750 -0.01299 0.00000
H1 -0.00001 -0.00004 -0.00019
H2 -0.00008 0.00010 0.00013
H3 -0.00271 -0.00508 -0.00032
H4 -0.00035 0.00067 -0.00002
H5 0.00010 -0.00012 0.00088
H6 -0.00009 0.00021 -0.00006
H7 -0.00011 -0.00008 0.00005
H8 -0.05230 0.09066 0.00008
H9 -0.00003 0.00002 -0.00011
H10 0.00002 -0.00002 -0.00053
H11 -0.00003 -0.00001 0.00000
H12 0.00006 -0.00021 0.00013
H13 0.00587 -0.00983 0.00049
H14 -0.00001 0.00002 0.00019
H15 0.00032 -0.00055 -0.00151
H16 0.00000 -0.00003 -0.00022
H17 -0.00001 0.00001 0.00004
H18 0.00121 -0.00133 0.00054
H19 0.00020 0.00009 -0.00006
H20 -0.00001 0.00004 0.00008
H21 -0.00001 -0.00003 -0.00021
H22 -0.00029 -0.00006 -0.00002
H23 0.00588 -0.00026 -0.00025
H24 0.00006 0.00001 0.00021
H25 -0.00038 -0.00016 0.00089
H26 0.00030 0.00014 0.00003
H27 -0.00009 0.00011 -0.00001
H28 0.00055 -0.00181 0.00030
H29 0.00024 -0.00011 -0.00009
H30 0.00004 0.00006 -0.00030
Cl1 -0.00337 -0.00338 0.00668
Cl2 0.00006 0.00016 -0.00668
Cl3 0.00453 -0.00812 0.00656
Cl4 0.00000 0.00001 -0.00666
Cl5 0.00449 0.00126 0.00614
Cl6 0.00014 -0.00005 -0.00609
Tb1 0.00030 -0.00029 0.00054
Tb2 0.02137 -0.00590 -0.00078
Tb3 -0.00039 -0.00037 -0.00043
Tb4 0.00018 -0.00070 -0.00022
Tb5 0.00029 0.00049 0.00056
Tb6 0.02033 -0.03424 0.00256
Tb7 -0.00014 0.00020 -0.00038
Tb8 -0.00035 0.00032 -0.00117
Tb9 -0.00060 -0.00006 0.00031
Tb10 -0.00590 -0.02121 -0.00075
Tb11 0.00016 -0.00004 -0.00036
Tb12 0.00060 -0.00048 -0.00002

H8 moved by -0.00098 -0.00169 0.01487
H1 -0.00002 -0.00004 -0.00006
H2 -0.00005 0.00015 0.00034
H3 0.00254 0.00447 -0.00073
H4 0.00008 0.00009 0.00375
H5 -0.00116 -0.00008 -0.00046
H6 0.00024 0.00016 0.00010
H7 -0.00012 -0.00007 0.00039
H8 0.00695 0.01191 -0.02742
H9 -0.00004 0.00003 0.00019
H10 0.00001 -0.00002 -0.00039
H11 -0.00003 -0.00001 0.00012
H12 0.00006 -0.00021 0.00028
H13 0.00385 -0.00631 -0.00062
H14 0.00001 0.00004 0.00020
H15 0.00049 -0.00087 -0.00044
H16 -0.00005 0.00013 0.00003
H17 -0.00002 0.00001 0.00040
H18 -0.00008 -0.00021 -0.00064
H19 0.00021 0.00010 0.00023
H20 -0.00002 0.00004 0.00021
H21 -0.00002 -0.00001 -0.00008
H22 -0.00035 -0.00010 0.00019
H23 -0.00729 -0.00020 -0.00057
H24 0.00002 0.00001 0.00018
H25 0.00021 0.00084 -0.00014
H26 0.00017 -0.00012 0.00020
H27 -0.00009 0.00011 0.00032
H28 -0.00021 -0.00024 -0.00096
H29 0.00023 -0.00013 0.00022
H30 0.00004 0.00006 -0.00016
Cl1 -0.00439 -0.00765 0.00779
Cl2 0.00008 0.00017 -0.00627
Cl3 -0.00349 0.00604 0.00784
Cl4 -0.00002 -0.00001 -0.00624
Cl5 0.00692 0.00018 0.00725
Cl6 0.00011 -0.00001 -0.00577
Tb1 0.00034 -0.00029 -0.00026
Tb2 -0.00241 -0.00104 0.00944
Tb3 -0.00037 -0.00034 -0.00128
Tb4 -0.00100 -0.00163 -0.00078
Tb5 0.00030 0.00043 -0.00029
Tb6 0.00110 -0.00216 0.00949
Tb7 -0.00018 0.00019 -0.00122
Tb8 -0.00109 0.00146 -0.00093
Tb9 -0.00058 -0.00011 -0.00047
Tb10 -0.00306 -0.00476 0.00897
Tb11 0.00018 -0.00006 -0.00123
Tb12 0.00199 0.00004 -0.00072

H8 moved by 0.00098 0.00169 -0.01487
H1 -0.00002 -0.00004 -0.00033
H2 -0.00006 0.00008 -0.00003
H3 -0.00249 -0.00448 0.00058
H4 -0.00002 -0.00008 -0.00364
H5 0.00076 -0.00012 0.00059
H6 -0.00028 0.00020 -0.00028
H7 -0.00011 -0.00008 -0.00030
H8 -0.00693 -0.01199 0.02732
H9 -0.00001 0.00001 -0.00040
H10 0.00001 -0.00002 -0.00068
H11 -0.00003 -0.00001 -0.00011
H12 -0.00002 -0.00016 -0.00011
H13 -0.00359 0.00640 0.00050
H14 0.00002 0.00004 0.00019
H15 -0.00043 0.00082 0.00062
H16 0.00017 -0.00036 -0.00035
H17 -0.00001 0.00002 -0.00029
H18 0.00005 0.00024 0.00169
H19 0.00017 0.00009 -0.00037
H20 -0.00001 0.00004 -0.00004
H21 -0.00002 -0.00001 -0.00034
H22 -0.00027 -0.00007 -0.00020
H23 0.00741 -0.00003 0.00057
H24 0.00002 0.00001 0.00023
H25 -0.00067 -0.00061 0.00028
H26 0.00045 0.00028 -0.00020
H27 -0.00010 0.00011 -0.00036
H28 0.00012 0.00011 0.00154
H29 0.00024 -0.00009 -0.00038
H30 0.00005 0.00006 -0.00043
Cl1 0.00452 0.00781 0.00541
Cl2 0.00009 0.00017 -0.00709
Cl3 0.00337 -0.00647 0.00548
Cl4 -0.00003 -0.00001 -0.00706
Cl5 -0.00725 -0.00016 0.00488
Cl6 0.00012 0.00000 -0.00640
Tb1 0.00032 -0.00033 0.00136
Tb2 0.00245 0.00065 -0.00862
Tb3 -0.00042 -0.00039 0.00044
Tb4 0.00034 0.00073 -0.00025
Tb5 0.00034 0.00044 0.00134
Tb6 -0.00020 0.00269 -0.00855
Tb7 -0.00010 0.00020 0.00049
Tb8 0.00042 -0.00081 -0.00016
Tb9 -0.00062 -0.00010 0.00116
Tb10 0.00284 0.00504 -0.00822
Tb11 0.00014 -0.00002 0.00048
Tb12 -0.00075 0.00017 0.00005

H9 moved by 0.01500 0.00000 0.00000
H1 0.00785 -0.00005 -0.00587
H2 -0.00012 -0.00001 0.00071
H3 0.00007 -0.00004 -0.00005
H4 0.00002 0.00000 0.00000
H5 -0.00025 -0.00023 0.00001
H6 -0.00041 -0.00014 -0.00040
H7 0.00008 -0.00338 0.00159
H8 0.00001 -0.00003 -0.00010
H9 -0.03859 0.00743 0.00301
H10 0.00077 0.00009 0.00035
H11 0.00196 -0.00372 0.00281
H12 -0.00043 -0.00171 0.00004
H13 0.00007 -0.00001 -0.00009
H14 0.00000 0.00002 -0.00013
H15 0.00020 0.00000 0.00022
H16 0.00076 -0.00023 0.00066
H17 0.00609 -0.00088 -0.00384
H18 0.00000 0.00002 0.00045
H19 0.00111 -0.00198 0.00025
H20 0.00015 -0.00021 0.00053
H21 0.00175 0.00341 0.00302
H22 -0.00051 0.00031 -0.00004
H23 0.00007 -0.00002 -0.00002
H24 0.00006 0.00000 0.00028
H25 -0.00033 0.00023 0.00001
H26 0.00017 0.00059 -0.00026
H27 0.00001 0.00302 0.00150
H28 -0.00005 -0.00007 0.00032
H29 0.00080 0.00176 -0.00019
H30 0.00034 0.00029 -0.00067
Cl1 0.00001 0.00002 0.00663
Cl2 -0.00018 0.00048 -0.00633
Cl3 -0.00007 -0.00017 0.00664
Cl4 -0.00056 -0.00013 -0.00727
Cl5 -0.00012 -0.00001 0.00605
Cl6 -0.00008 -0.00033 -0.00579
Tb1 0.01094 -0.00044 -0.00327
Tb2 0.00016 -0.00014 0.00047
Tb3 0.00940 0.00065 -0.00153
Tb4 0.00013 -0.00048 -0.00067
Tb5 -0.00416 0.00057 0.00087
Tb6 0.00031 0.00034 0.00047
Tb7 -0.00056 0.00296 -0.00012
Tb8 -0.00049 0.00064 -0.00050
Tb9 0.00360 -0.00554 0.00030
Tb10 -0.00010 0.00000 0.00049
Tb11 -0.00031 -0.00266 -0.00032
Tb12 0.00042 -0.00023 -0.00021

H9 moved by -0.01500 0.00000 0.00000
H1 -0.00788 -0.00004 0.00543
H2 0.00000 0.00021 -0.00028
H3 -0.00004 0.00000 -0.00006
H4 0.00004 0.00001 -0.00001
H5 -0.00013 0.00004 0.00013
H6 0.00036 0.00051 0.00023
H7 -0.00035 0.00326 -0.00151
H8 0.00002 -0.00004 -0.00007
H9 0.03932 -0.00732 -0.00234
H10 -0.00075 -0.00012 -0.00135
H11 -0.00201 0.00368 -0.00277
H12 0.00047 0.00137 0.00013
H13 0.00016 0.00016 -0.00001
H14 0.00003 0.00006 0.00051
H15 -0.00014 -0.00003 -0.00002
H16 -0.00064 -0.00001 -0.00098
H17 -0.00618 0.00092 0.00399
H18 -0.00002 0.00002 0.00062
H19 -0.00073 0.00220 -0.00038
H20 -0.00018 0.00027 -0.00037
H21 -0.00180 -0.00342 -0.00342
H22 -0.00014 -0.00050 0.00005
H23 0.00012 -0.00021 0.00005
H24 -0.00002 0.00002 0.00014
H25 -0.00015 0.00000 0.00015
H26 0.00044 -0.00043 0.00026
H27 -0.00022 -0.00282 -0.00154
H28 -0.00004 -0.00006 0.00027
H29 -0.00033 -0.00201 0.00005
H30 -0.00025 -0.00016 0.00009
Cl1 0.00004 0.00000 0.00667
Cl2 0.00033 -0.00012 -0.00704
Cl3 -0.00010 -0.00017 0.00672
Cl4 0.00052 0.00011 -0.00602
Cl5 -0.00011 0.00002 0.00612
Cl6 0.00029 0.00031 -0.00639
Tb1 -0.01012 -0.00043 0.00415
Tb2 0.00012 -0.00026 0.00027
Tb3 -0.01017 -0.00138 0.00047
Tb4 -0.00076 -0.00039 -0.00038
Tb5 0.00387 0.00037 -0.00039
Tb6 0.00047 0.00039 0.00039
Tb7 0.00028 -0.00260 -0.00063
Tb8 -0.00017 -0.00004 -0.00058
Tb9 -0.00467 0.00551 0.00026
Tb10 -0.00022 0.00009 0.00028
Tb11 0.00064 0.00260 -0.00046
Tb12 0.00079 0.00044 -0.00046

H9 moved by -0.00750 0.01299 0.00000
H1 -0.00388 -0.00023 0.00189
H2 -0.00009 0.00012 -0.00067
H3 -0.00001 0.00000 -0.00010
H4 0.00002 -0.00001 0.00002
H5 -0.00022 -0.00002 0.00020
H6 -0.00011 0.00050 0.00084
H7 -0.00313 0.00515 -0.00314
H8 0.00002 -0.00004 -0.00007
H9 0.02556 -0.04260 -0.00547
H10 -0.00035 0.00000 -0.00100
H11 -0.00445 0.00750 -0.00547
H12 0.00087 0.00077 0.00026
H13 0.00016 0.00010 0.00002
H14 0.00005 0.00004 0.00027
H15 -0.00005 -0.00007 0.00007
H16 -0.00024 -0.00039 -0.00044
H17 -0.00343 -0.00052 0.00224
H18 -0.00002 0.00001 0.00057
H19 0.00109 0.00179 -0.00025
H20 -0.00032 0.00054 -0.00085
H21 0.00212 0.00323 0.00168
H22 -0.00171 -0.00054 0.00022
H23 0.00007 -0.00016 0.00009
H24 -0.00005 0.00010 0.00003
H25 -0.00015 0.00009 0.00006
H26 0.00068 0.00022 -0.00027
H27 0.00201 0.00263 0.00204
H28 -0.00005 -0.00006 0.00027
H29 -0.00158 -0.00010 -0.00024
H30 0.00022 0.00037 -0.00086
Cl1 0.00004 0.00000 0.00668
Cl2 0.00049 -0.00053 -0.00743
Cl3 -0.00009 -0.00018 0.00672
Cl4 0.00013 0.00010 -0.00639
Cl5 -0.00012 0.00002 0.00612
Cl6 -0.00007 -0.00008 -0.00584
Tb1 -0.00476 0.00842 0.00726
Tb2 0.00013 -0.00021 0.00024
Tb3 -0.00435 0.00655 0.00204
Tb4 -0.00052 0.00001 -0.00026
Tb5 0.00248 0.00711 0.00024
Tb6 0.00045 0.00040 0.00036
Tb7 -0.00224 -0.00167 -0.00062
Tb8 -0.00053 -0.00008 -0.00083
Tb9 -0.00761 0.00058 0.00079
Tb10 -0.00022 0.00002 0.00031
Tb11 0.00278 0.00095 -0.00066
Tb12 0.00097 0.00013 -0.00069

H9 moved by 0.00750 -0.01299 0.00000
H1 0.00380 0.00016 -0.00222
H2 -0.00003 0.00010 0.00110
H3 0.00004 -0.00004 -0.00001
H4 0.00004 0.00002 -0.00003
H5 -0.00016 -0.00018 -0.00007
H6 0.00006 -0.00014 -0.00102
H7 0.00293 -0.00535 0.00327
H8 0.00001 -0.00004 -0.00010
H9 -0.02617 0.04363 0.00645
H10 0.00037 -0.00004 -0.00006
H11 0.00434 -0.00743 0.00543
H12 -0.00086 -0.00116 -0.00009
H13 0.00007 0.00005 -0.00012
H14 -0.00002 0.00004 0.00012
H15 0.00010 0.00004 0.00013
H16 0.00037 0.00016 0.00013
H17 0.00342 0.00054 -0.00213
H18 -0.00001 0.00002 0.00050
H19 -0.00071 -0.00160 0.00013
H20 0.00030 -0.00049 0.00102
H21 -0.00215 -0.00321 -0.00205
H22 0.00113 0.00039 -0.00022
H23 0.00012 -0.00007 -0.00006
H24 0.00009 -0.00008 0.00038
H25 -0.00033 0.00013 0.00010
H26 -0.00006 -0.00006 0.00027
H27 -0.00219 -0.00243 -0.00207
H28 -0.00004 -0.00006 0.00031
H29 0.00206 -0.00012 0.00010
H30 -0.00012 -0.00024 0.00028
Cl1 0.00001 0.00002 0.00662
Cl2 -0.00033 0.00088 -0.00593
Cl3 -0.00008 -0.00016 0.00663
Cl4 -0.00016 -0.00012 -0.00692
Cl5 -0.00011 0.00000 0.00605
Cl6 0.00028 0.00004 -0.00634
Tb1 0.00615 -0.01030 -0.00704
Tb2 0.00015 -0.00019 0.00050
Tb3 0.00358 -0.00729 -0.00307
Tb4 -0.00011 -0.00089 -0.00079
Tb5 -0.00212 -0.00619 0.00062
Tb6 0.00033 0.00033 0.00050
Tb7 0.00196 0.00207 -0.00012
Tb8 -0.00012 0.00070 -0.00025
Tb9 0.00650 -0.00053 -0.00028
Tb10 -0.00010 0.00006 0.00046
Tb11 -0.00247 -0.00102 -0.00012
Tb12 0.00023 0.00007 0.00003

H9 moved by -0.00098 -0.00169 0.01487
H1 0.00020 0.00025 -0.00017
H2 0.00044 -0.00209 0.01013
H3 0.00003 -0.00002 0.00127
H4 0.00007 0.00009 0.00019
H5 -0.00020 0.00000 0.00075
H6 -0.00030 0.00065 0.00017
H7 0.00214 -0.00360 -0.00001
H8 0.00002 -0.00002 0.00022
H9 0.00432 -0.00072 -0.08000
H10 0.00081 -0.00005 -0.00167
H11 -0.00042 0.00083 -0.00158
H12 0.00027 -0.00007 -0.00019
H13 0.00012 0.00008 0.00062
H14 -0.00002 0.00010 0.00055
H15 0.00013 0.00002 0.00080
H16 0.00069 -0.00016 -0.00002
H17 -0.00289 0.00059 -0.00019
H18 -0.00004 0.00001 0.00085
H19 -0.00020 0.00039 -0.00246
H20 -0.00081 0.00141 -0.00029
H21 -0.00096 -0.00117 -0.00111
H22 -0.00035 -0.00029 -0.00027
H23 0.00008 -0.00011 0.00068
H24 0.00010 -0.00002 0.00070
H25 -0.00031 -0.00001 0.00078
H26 0.00005 -0.00053 0.00006
H27 0.00050 0.00171 -0.00103
H28 -0.00003 -0.00008 0.00061
H29 0.00028 -0.00007 -0.00241
H30 -0.00043 -0.00074 -0.00117
Cl1 0.00002 0.00000 0.00768
Cl2 0.00105 -0.00147 -0.00603
Cl3 -0.00008 -0.00017 0.00764
Cl4 -0.00223 -0.00011 -0.00617
Cl5 -0.00011 0.00001 0.00706
Cl6 0.00139 0.00195 -0.00572
Tb1 -0.00249 0.00245 0.01633
Tb2 0.00023 -0.00036 -0.00165
Tb3 -0.00173 -0.00059 0.03591
Tb4 -0.00027 -0.00095 -0.00347
Tb5 -0.00106 -0.00046 0.01241
Tb6 0.00021 0.00038 -0.00160
Tb7 0.00090 0.00010 0.00229
Tb8 -0.00045 0.00033 -0.00179
Tb9 0.00111 0.00257 0.01219
Tb10 -0.00007 0.00021 -0.00163
Tb11 -0.00045 -0.00040 0.00231
Tb12 0.00075 0.00013 -0.00160

H9 moved by 0.00098 0.00169 -0.01487
H1 -0.00024 -0.00033 -0.00021
H2 -0.00057 0.00235 -0.00993
H3 0.00000 -0.00001 -0.00138
H4 -0.00001 -0.00008 -0.00019
H5 -0.00018 -0.00020 -0.00060
H6 0.00025 -0.00028 -0.00034
H7 -0.00238 0.00348 0.00006
H8 0.00001 -0.00005 -0.00038
H9 -0.00443 0.00052 0.07753
H10 -0.00076 0.00001 0.00057
H11 0.00039 -0.00089 0.00160
H12 -0.00022 -0.00029 0.00037
H13 0.00011 0.00007 -0.00070
H14 0.00005 -0.00002 -0.00016
H15 -0.00008 -0.00006 -0.00059
H16 -0.00057 -0.00007 -0.00028
H17 0.00290 -0.00056 0.00024
H18 0.00001 0.00002 0.00022
H19 0.00060 -0.00019 0.00229
H20 0.00076 -0.00131 0.00043
H21 0.00094 0.00119 0.00072
H22 -0.00028 0.00012 0.00028
H23 0.00010 -0.00011 -0.00064
H24 -0.00006 0.00004 -0.00028
H25 -0.00016 0.00023 -0.00061
H26 0.00057 0.00070 -0.00006
H27 -0.00071 -0.00153 0.00093
H28 -0.00006 -0.00004 -0.00001
H29 0.00019 -0.00016 0.00222
H30 0.00051 0.00085 0.00056
Cl1 0.00003 0.00002 0.00564
Cl2 -0.00086 0.00178 -0.00734
Cl3 -0.00009 -0.00017 0.00573
Cl4 0.00213 0.00009 -0.00716
Cl5 -0.00012 0.00001 0.00512
Cl6 -0.00113 -0.00192 -0.00647
Tb1 0.00330 -0.00333 -0.01523
Tb2 0.00004 -0.00003 0.00237
Tb3 0.00089 0.00001 -0.03404
Tb4 -0.00036 0.00008 0.00234
Tb5 0.00147 0.00134 -0.01139
Tb6 0.00058 0.00035 0.00242
Tb7 -0.00118 0.00029 -0.00295
Tb8 -0.00021 0.00029 0.00066
Tb9 -0.00216 -0.00247 -0.01165
Tb10 -0.00025 -0.00013 0.00238
Tb11 0.00077 0.00032 -0.00300
Tb12 0.00046 0.00007 0.00089

H10 moved by 0.01500 0.00000 0.00000
H1 -0.00041 -0.00006 -0.00019
H2 0.00006 0.00013 0.00015
H3 0.00003 -0.00002 -0.00006
H4 0.00003 0.00001 0.00000
H5 -0.00019 -0.00009 0.00008
H6 0.00000 0.00020 -0.00006
H7 0.00271 0.00497 -0.00001
H8 0.00002 -0.00004 -0.00008
H9 0.00074 0.00004 0.00074
H10 -0.09156 -0.00004 -0.00094
H11 0.00013 0.00008 0.00000
H12 0.00005 -0.00008 0.00010
H13 0.00011 0.00008 -0.00004
H14 0.00005 0.00004 0.00019
H15 0.00004 -0.00002 0.00008
H16 0.00012 -0.00012 -0.00021
H17 0.01153 0.00049 0.00031
H18 -0.00001 0.00002 0.00054
H19 0.00039 0.00031 -0.00050
H20 0.00176 -0.00036 0.00007
H21 -0.00001 -0.00003 -0.00021
H22 -0.00032 -0.00011 0.00000
H23 0.00009 -0.00012 0.00002
H24 0.00002 0.00000 0.00021
H25 -0.00024 0.00010 0.00010
H26 0.00033 0.00005 0.00003
H27 0.00315 -0.00470 -0.00021
H28 -0.00004 -0.00006 0.00030
H29 0.00054 -0.00047 -0.00049
H30 0.00192 0.00055 -0.00030
Cl1 0.00002 -0.00001 0.00665
Cl2 0.00071 0.00386 -0.00586
Cl3 -0.00002 -0.00017 0.00668
Cl4 0.00685 0.00013 -0.00819
Cl5 -0.00012 0.00003 0.00609
Cl6 0.00083 -0.00356 -0.00533
Tb1 0.00056 -0.00097 -0.00039
Tb2 0.00013 -0.00019 0.00037
Tb3 0.03319 -0.00064 -0.00619
Tb4 -0.00038 -0.00045 -0.00050
Tb5 -0.00066 0.00045 0.00262
Tb6 0.00040 0.00037 0.00043
Tb7 0.01364 0.01242 0.00243
Tb8 -0.00035 0.00029 -0.00055
Tb9 -0.00039 0.00062 -0.00082
Tb10 -0.00017 0.00003 0.00036
Tb11 0.01412 -0.01309 0.00298
Tb12 0.00057 0.00012 -0.00037

H10 moved by -0.01500 0.00000 0.00000
H1 0.00037 -0.00002 -0.00019
H2 -0.00018 0.00011 0.00016
H3 0.00000 -0.00002 -0.00005
H4 0.00003 0.00000 0.00000
H5 -0.00019 -0.00010 0.00006
H6 -0.00004 0.00017 -0.00011
H7 -0.00292 -0.00505 0.00012
H8 0.00001 -0.00003 -0.00008
H9 -0.00077 -0.00001 -0.00095
H10 0.09427 -0.00002 -0.00088
H11 -0.00019 -0.00009 0.00000
H12 0.00000 -0.00028 0.00008
H13 0.00012 0.00007 -0.00005
H14 -0.00002 0.00004 0.00019
H15 0.00001 -0.00002 0.00012
H16 0.00000 -0.00011 -0.00010
H17 -0.01146 -0.00044 -0.00025
H18 -0.00001 0.00001 0.00054
H19 0.00000 -0.00013 0.00036
H20 -0.00180 0.00048 0.00008
H21 -0.00003 0.00001 -0.00021
H22 -0.00031 -0.00006 0.00001
H23 0.00009 -0.00011 0.00002
H24 0.00003 0.00002 0.00021
H25 -0.00024 0.00012 0.00007
H26 0.00029 0.00011 -0.00003
H27 -0.00330 0.00487 0.00020
H28 -0.00005 -0.00006 0.00029
H29 -0.00007 0.00026 0.00033
H30 -0.00183 -0.00047 -0.00030
Cl1 0.00003 0.00004 0.00665
Cl2 -0.00049 -0.00348 -0.00752
Cl3 -0.00015 -0.00017 0.00669
Cl4 -0.00697 -0.00016 -0.00500
Cl5 -0.00011 -0.00002 0.00609
Cl6 -0.00056 0.00351 -0.00687
Tb1 0.00009 0.00037 0.00148
Tb2 0.00014 -0.00020 0.00037
Tb3 -0.03722 -0.00009 0.00584
Tb4 -0.00026 -0.00043 -0.00055
Tb5 0.00131 0.00043 -0.00156
Tb6 0.00038 0.00037 0.00042
Tb7 -0.01373 -0.01147 -0.00306
Tb8 -0.00031 0.00033 -0.00056
Tb9 -0.00082 -0.00083 0.00149
Tb10 -0.00016 0.00005 0.00040
Tb11 -0.01361 0.01244 -0.00362
Tb12 0.00063 0.00009 -0.00032

H10 moved by -0.00750 0.01299 0.00000
H1 0.00019 -0.00037 -0.00019
H2 -0.00016 0.00009 0.00017
H3 0.00001 -0.00002 -0.00005
H4 0.00003 0.00000 0.00000
H5 -0.00019 -0.00009 0.00009
H6 -0.00001 0.00021 -0.00005
H7 0.00243 0.00514 -0.00015
H8 0.00001 -0.00003 -0.00008
H9 -0.00031 0.00008 -0.00053
H10 0.04580 -0.07930 -0.00088
H11 -0.00019 0.00009 0.00000
H12 0.00005 -0.00017 0.00008
H13 0.00012 0.00008 -0.00004
H14 0.00000 0.00007 0.00019
H15 0.00002 -0.00002 0.00011
H16 0.00004 -0.00011 -0.00013
H17 -0.00580 -0.00005 -0.00001
H18 -0.00001 0.00002 0.00054
H19 0.00035 0.00054 -0.00048
H20 -0.00056 0.00177 0.00008
H21 -0.00001 0.00001 -0.00021
H22 -0.00038 0.00001 -0.00001
H23 0.00009 -0.00010 0.00001
H24 0.00003 0.00001 0.00021
H25 -0.00024 0.00012 0.00006
H26 0.00029 0.00014 -0.00006
H27 -0.00628 0.00990 0.00024
H28 -0.00005 -0.00006 0.00030
H29 -0.00017 0.00054 0.00075
H30 -0.00131 0.00144 -0.00030
Cl1 0.00005 0.00002 0.00665
Cl2 0.00282 0.00259 -0.00592
Cl3 -0.00011 -0.00012 0.00669
Cl4 -0.00353 -0.00132 -0.00584
Cl5 -0.00013 -0.00001 0.00608
Cl6 -0.00342 0.00584 -0.00763
Tb1 -0.00040 -0.00049 -0.00061
Tb2 0.00015 -0.00020 0.00037
Tb3 -0.01788 0.00546 0.00237
Tb4 -0.00029 -0.00044 -0.00052
Tb5 0.00078 0.00097 -0.00042
Tb6 0.00039 0.00036 0.00040
Tb7 0.00418 0.01880 0.00298
Tb8 -0.00033 0.00027 -0.00058
Tb9 -0.00013 -0.00095 0.00243
Tb10 -0.00016 0.00005 0.00039
Tb11 -0.01641 0.02918 -0.00619
Tb12 0.00064 0.00006 -0.00032

H10 moved by 0.00750 -0.01299 0.00000
H1 -0.00022 0.00029 -0.00019
H2 0.00004 0.00014 0.00015
H3 0.00002 -0.00001 -0.00006
H4 0.00003 0.00001 0.00000
H5 -0.00020 -0.00010 0.00006
H6 -0.00004 0.00015 -0.00012
H7 -0.00263 -0.00522 0.00026
H8 0.00002 -0.00004 -0.00008
H9 0.00027 -0.00004 0.00034
H10 -0.04709 0.08160 -0.00094
H11 0.00013 -0.00010 0.00000
H12 0.00000 -0.00019 0.00009
H13 0.00011 0.00007 -0.00005
H14 0.00004 0.00001 0.00019
H15 0.00003 -0.00001 0.00009
H16 0.00008 -0.00013 -0.00018
H17 0.00570 0.00008 0.00014
H18 -0.00002 0.00002 0.00054
H19 0.00003 -0.00036 0.00034
H20 0.00049 -0.00173 0.00007
H21 -0.00004 -0.00003 -0.00021
H22 -0.00024 -0.00018 0.00001
H23 0.00010 -0.00012 0.00002
H24 0.00001 0.00001 0.00021
H25 -0.00023 0.00010 0.00010
H26 0.00034 0.00003 0.00006
H27 0.00604 -0.00959 -0.00032
H28 -0.00004 -0.00006 0.00030
H29 0.00063 -0.00075 -0.00093
H30 0.00145 -0.00130 -0.00030
Cl1 0.00001 0.00000 0.00665
Cl2 -0.00264 -0.00219 -0.00747
Cl3 -0.00005 -0.00022 0.00668
Cl4 0.00342 0.00132 -0.00749
Cl5 -0.00010 0.00002 0.00609
Cl6 0.00369 -0.00591 -0.00444
Tb1 0.00107 -0.00013 0.00170
Tb2 0.00013 -0.00019 0.00035
Tb3 0.01651 -0.00631 -0.00311
Tb4 -0.00035 -0.00043 -0.00053
Tb5 -0.00015 -0.00011 0.00146
Tb6 0.00040 0.00037 0.00044
Tb7 -0.00406 -0.01796 -0.00359
Tb8 -0.00033 0.00034 -0.00053
Tb9 -0.00109 0.00076 -0.00174
Tb10 -0.00016 0.00004 0.00037
Tb11 0.01834 -0.03207 0.00593
Tb12 0.00057 0.00015 -0.00036

H10 moved by -0.00098 -0.00169 0.01487
H1 0.00001 0.00000 0.00225
H2 0.00013 0.00008 0.00056
H3 -0.00003 0.00000 0.00033
H4 0.00003 0.00001 0.00013
H5 -0.00016 -0.00002 0.00038
H6 0.00006 0.00034 0.00001
H7 0.00229 0.00439 -0.00168
H8 0.00002 -0.00004 0.00006
H9 0.00073 -0.00004 -0.00122
H10 0.00607 0.01052 -0.02571
H11 -0.00003 -0.00003 0.00055
H12 -0.00011 -0.00035 0.00049
H13 0.00015 0.00010 0.00032
H14 0.00001 0.00004 0.00041
H15 -0.00006 -0.00003 0.00041
H16 -0.00013 -0.00013 -0.00005
H17 -0.00731 -0.00025 -0.00174
H18 -0.00001 0.00002 0.00074
H19 -0.00030 -0.00066 -0.00103
H20 -0.00018 -0.00014 -0.00108
H21 -0.00002 -0.00001 -0.00024
H22 -0.00037 0.00009 0.00040
H23 0.00011 -0.00016 0.00040
H24 0.00002 0.00001 0.00042
H25 -0.00019 0.00004 0.00039
H26 0.00041 -0.00008 0.00011
H27 0.00374 -0.00609 -0.00180
H28 -0.00004 -0.00006 0.00043
H29 -0.00012 0.00058 -0.00121
H30 -0.00002 -0.00018 -0.00192
Cl1 0.00003 0.00001 0.00714
Cl2 -0.00328 -0.00565 -0.00622
Cl3 -0.00009 -0.00018 0.00704
Cl4 0.00533 0.00011 -0.00590
Cl5 -0.00011 0.00001 0.00656
Cl6 -0.00237 0.00469 -0.00534
Tb1 -0.00093 -0.00194 -0.00062
Tb2 0.00014 -0.00021 -0.00060
Tb3 -0.00495 -0.00135 0.01185
Tb4 -0.00021 -0.00051 -0.00145
Tb5 0.00255 0.00008 -0.00107
Tb6 0.00046 0.00035 -0.00054
Tb7 -0.00159 -0.00175 0.01072
Tb8 -0.00044 0.00026 -0.00147
Tb9 -0.00153 0.00193 -0.00121
Tb10 -0.00023 0.00007 -0.00058
Tb11 0.00195 -0.00416 0.01183
Tb12 0.00062 0.00023 -0.00127

H10 moved by 0.00098 0.00169 -0.01487
H1 -0.00004 -0.00008 -0.00270
H2 -0.00026 0.00015 -0.00025
H3 0.00006 -0.00003 -0.00043
H4 0.00003 0.00001 -0.00014
H5 -0.00023 -0.00017 -0.00024
H6 -0.00010 0.00002 -0.00018
H7 -0.00251 -0.00451 0.00182
H8 0.00001 -0.00004 -0.00023
H9 -0.00084 0.00007 0.00103
H10 -0.00597 -0.01043 0.02473
H11 -0.00003 0.00002 -0.00055
H12 0.00016 -0.00001 -0.00032
H13 0.00008 0.00005 -0.00041
H14 0.00002 0.00004 -0.00003
H15 0.00011 -0.00001 -0.00021
H16 0.00025 -0.00011 -0.00026
H17 0.00727 0.00027 0.00189
H18 -0.00001 0.00002 0.00033
H19 0.00072 0.00092 0.00090
H20 0.00015 0.00021 0.00125
H21 -0.00002 -0.00001 -0.00019
H22 -0.00025 -0.00027 -0.00041
H23 0.00008 -0.00007 -0.00036
H24 0.00002 0.00001 0.00000
H25 -0.00029 0.00018 -0.00023
H26 0.00021 0.00024 -0.00011
H27 -0.00391 0.00631 0.00181
H28 -0.00004 -0.00006 0.00016
H29 0.00062 -0.00085 0.00105
H30 0.00011 0.00030 0.00133
Cl1 0.00002 0.00001 0.00617
Cl2 0.00338 0.00587 -0.00707
Cl3 -0.00008 -0.00016 0.00632
Cl4 -0.00529 -0.00014 -0.00737
Cl5 -0.00012 0.00001 0.00562
Cl6 0.00256 -0.00463 -0.00680
Tb1 0.00160 0.00134 0.00174
Tb2 0.00013 -0.00019 0.00133
Tb3 0.00422 0.00061 -0.01284
Tb4 -0.00042 -0.00036 0.00041
Tb5 -0.00195 0.00079 0.00214
Tb6 0.00033 0.00038 0.00138
Tb7 0.00120 0.00198 -0.01156
Tb8 -0.00022 0.00035 0.00037
Tb9 0.00035 -0.00217 0.00192
Tb10 -0.00009 0.00002 0.00134
Tb11 -0.00163 0.00413 -0.01274
Tb12 0.00059 -0.00002 0.00059

H21 moved by 0.01500 0.00000 0.00000
H1 0.00200 0.00092 -0.00019
H2 0.00134 0.00382 0.00076
H3 0.00001 -0.00002 -0.00002
H4 -0.00003 0.00001 0.00000
H5 -0.00008 -0.00013 0.00002
H6 0.00099 0.00006 -0.00085
H7 0.00014 -0.00003 0.00124
H8 0.00004 -0.00003 -0.00008
H9 0.00173 0.00348 -0.00055
H10 0.00002 0.00001 -0.00053
H11 0.00139 -0.00077 0.00000
H12 0.00199 -0.00337 0.00092
H13 0.00013 0.00007 -0.00005
H14 0.00012 0.00008 0.00019
H15 0.00006 -0.00008 0.00018
H16 0.00033 -0.00089 0.00031
H17 0.00007 -0.00006 -0.00053
H18 -0.00002 0.00002 0.00054
H19 0.00191 -0.00326 -0.00014
H20 0.00000 0.00000 0.00008
H21 -0.09627 0.00002 -0.00060
H22 0.00733 0.00067 -0.00144
H23 0.00010 -0.00010 -0.00001
H24 0.00027 0.00001 0.00021
H25 -0.00019 0.00013 0.00006
H26 0.00041 0.00031 0.00031
H27 -0.00003 0.00023 -0.00062
H28 -0.00005 -0.00007 0.00030
H29 0.00797 -0.00010 0.00044
H30 -0.00027 0.00005 -0.00030
Cl1 0.00002 0.00002 0.00665
Cl2 0.00002 0.00018 -0.00662
Cl3 -0.00008 -0.00018 0.00668
Cl4 -0.00003 0.00002 -0.00666
Cl5 -0.00010 0.00001 0.00609
Cl6 0.00010 -0.00003 -0.00612
Tb1 0.04077 -0.00069 0.00675
Tb2 0.00016 -0.00021 0.00036
Tb3 -0.00009 -0.00059 -0.00046
Tb4 -0.00001 -0.00121 0.00000
Tb5 0.01451 -0.01368 -0.00312
Tb6 0.00036 0.00034 0.00040
Tb7 0.00012 0.00041 -0.00034
Tb8 -0.00011 0.00118 0.00029
Tb9 0.01364 0.01341 -0.00183
Tb10 -0.00017 0.00007 0.00040
Tb11 0.00005 -0.00008 -0.00036
Tb12 -0.00056 0.00007 -0.00172

H21 moved by -0.01500 0.00000 0.00000
H1 -0.00202 -0.00095 -0.00019
H2 -0.00145 -0.00362 -0.00044
H3 0.00002 -0.00002 -0.00009
H4 0.00009 0.00001 0.00000
H5 -0.00031 -0.00007 0.00012
H6 -0.00106 0.00031 0.00067
H7 -0.00037 -0.00012 -0.00112
H8 -0.00001 -0.00004 -0.00008
H9 -0.00182 -0.00350 0.00034
H10 0.00001 -0.00004 -0.00053
H11 -0.00145 0.00071 0.00000
H12 -0.00197 0.00303 -0.00074
H13 0.00010 0.00008 -0.00003
H14 -0.00008 0.00000 0.00019
H15 -0.00001 0.00004 0.00002
H16 -0.00020 0.00064 -0.00061
H17 -0.00011 0.00010 0.00063
H18 -0.00001 0.00001 0.00054
H19 -0.00154 0.00351 -0.00003
H20 -0.00003 0.00007 0.00008
H21 0.09336 0.00002 -0.00055
H22 -0.00802 -0.00086 0.00141
H23 0.00008 -0.00013 0.00004
H24 -0.00023 0.00001 0.00021
H25 -0.00029 0.00009 0.00011
H26 0.00023 -0.00012 -0.00030
H27 -0.00015 -0.00001 0.00058
H28 -0.00003 -0.00005 0.00030
H29 -0.00743 -0.00011 -0.00055
H30 0.00036 0.00008 -0.00030
Cl1 0.00003 0.00000 0.00665
Cl2 0.00014 0.00016 -0.00673
Cl3 -0.00008 -0.00016 0.00669
Cl4 -0.00002 -0.00004 -0.00664
Cl5 -0.00013 0.00001 0.00609
Cl6 0.00013 0.00002 -0.00605
Tb1 -0.03678 0.00003 -0.00512
Tb2 0.00012 -0.00018 0.00037
Tb3 -0.00068 -0.00014 -0.00037
Tb4 -0.00062 0.00033 -0.00106
Tb5 -0.01405 0.01511 0.00429
Tb6 0.00043 0.00039 0.00044
Tb7 -0.00039 -0.00001 -0.00037
Tb8 -0.00054 -0.00056 -0.00141
Tb9 -0.01507 -0.01418 0.00259
Tb10 -0.00015 0.00002 0.00036
Tb11 0.00025 0.00000 -0.00041
Tb12 0.00176 0.00013 0.00105

H21 moved by -0.00750 0.01299 0.00000
H1 -0.00185 0.00123 -0.00019
H2 0.00172 0.00341 0.00099
H3 0.00001 0.00000 -0.00006
H4 0.00006 -0.00005 0.00000
H5 -0.00024 -0.00006 0.00005
H6 -0.00027 0.00015 0.00022
H7 -0.00025 -0.00008 -0.00056
H8 0.00000 -0.00002 -0.00008
H9 0.00202 0.00318 -0.00016
H10 -0.00001 -0.00002 -0.00053
H11 -0.00008 0.00161 0.00000
H12 -0.00446 0.00606 -0.00136
H13 0.00010 0.00008 -0.00007
H14 -0.00007 0.00010 0.00019
H15 0.00000 0.00009 0.00005
H16 -0.00034 0.00083 -0.00092
H17 -0.00018 0.00021 0.00125
H18 -0.00002 0.00001 0.00054
H19 -0.00368 0.00679 0.00045
H20 0.00000 0.00007 0.00008
H21 0.04808 -0.08337 -0.00059
H22 -0.00421 -0.00073 0.00061
H23 0.00009 -0.00012 0.00005
H24 -0.00010 0.00023 0.00021
H25 -0.00020 0.00017 0.00016
H26 0.00084 0.00070 0.00046
H27 -0.00007 0.00023 -0.00060
H28 -0.00003 -0.00007 0.00030
H29 -0.00364 -0.00032 -0.00054
H30 0.00021 -0.00020 -0.00030
Cl1 0.00004 0.00001 0.00665
Cl2 0.00011 0.00017 -0.00672
Cl3 -0.00009 -0.00016 0.00669
Cl4 0.00000 -0.00007 -0.00660
Cl5 -0.00012 0.00000 0.00609
Cl6 0.00009 -0.00003 -0.00610
Tb1 -0.01850 0.00527 -0.00163
Tb2 0.00012 -0.00022 0.00038
Tb3 -0.00071 -0.00025 -0.00040
Tb4 -0.00119 -0.00069 0.00032
Tb5 -0.01956 0.03564 0.00672
Tb6 0.00040 0.00039 0.00042
Tb7 -0.00005 0.00012 -0.00035
Tb8 0.00028 -0.00068 -0.00193
Tb9 0.00452 0.01925 -0.00330
Tb10 -0.00012 0.00002 0.00036
Tb11 0.00021 0.00033 -0.00042
Tb12 0.00112 0.00076 0.00018

H21 moved by 0.00750 -0.01299 0.00000
H1 0.00178 -0.00132 -0.00019
H2 -0.00184 -0.00322 -0.00067
H3 0.00002 -0.00003 -0.00004
H4 0.00000 0.00006 0.00000
H5 -0.00015 -0.00013 0.00010
H6 0.00020 0.00021 -0.00039
H7 0.00002 -0.00006 0.00064
H8 0.00003 -0.00005 -0.00008
H9 -0.00212 -0.00319 -0.00006
H10 0.00003 -0.00001 -0.00053
H11 0.00005 -0.00159 0.00000
H12 0.00455 -0.00647 0.00150
H13 0.00013 0.00007 -0.00002
H14 0.00010 -0.00002 0.00019
H15 0.00006 -0.00013 0.00015
H16 0.00047 -0.00108 0.00060
H17 0.00015 -0.00018 -0.00112
H18 -0.00001 0.00002 0.00054
H19 0.00403 -0.00654 -0.00054
H20 -0.00003 0.00000 0.00008
H21 -0.04674 0.08084 -0.00056
H22 0.00362 0.00058 -0.00060
H23 0.00009 -0.00011 -0.00002
H24 0.00015 -0.00021 0.00021
H25 -0.00027 0.00005 0.00000
H26 -0.00021 -0.00052 -0.00046
H27 -0.00012 -0.00001 0.00056
H28 -0.00006 -0.00006 0.00030
H29 0.00418 0.00009 0.00036
H30 -0.00012 0.00033 -0.00030
Cl1 0.00002 0.00001 0.00666
Cl2 0.00005 0.00017 -0.00664
Cl3 -0.00007 -0.00018 0.00668
Cl4 -0.00005 0.00004 -0.00671
Cl5 -0.00011 0.00001 0.00609
Cl6 0.00013 0.00001 -0.00607
Tb1 0.01976 -0.00580 0.00281
Tb2 0.00015 -0.00017 0.00035
Tb3 -0.00009 -0.00048 -0.00044
Tb4 0.00054 -0.00019 -0.00138
Tb5 0.01857 -0.03187 -0.00514
Tb6 0.00039 0.00034 0.00043
Tb7 -0.00022 0.00025 -0.00041
Tb8 -0.00093 0.00129 0.00083
Tb9 -0.00612 -0.01988 0.00410
Tb10 -0.00020 0.00006 0.00040
Tb11 0.00011 -0.00041 -0.00034
Tb12 0.00009 -0.00054 -0.00088

H21 moved by -0.00098 -0.00169 0.01487
H1 -0.00004 -0.00033 -0.00140
H2 -0.00249 -0.00491 -0.00191
H3 0.00001 -0.00001 0.00007
H4 0.00003 0.00001 0.00046
H5 -0.00037 -0.00008 0.00055
H6 -0.00296 0.00046 -0.00028
H7 -0.00078 -0.00025 -0.00022
H8 0.00001 -0.00004 0.00004
H9 0.00268 0.00316 -0.00030
H10 0.00001 -0.00002 -0.00056
H11 -0.00021 -0.00012 -0.00027
H12 -0.00221 0.00323 -0.00171
H13 0.00013 0.00008 0.00009
H14 0.00002 0.00003 0.00068
H15 0.00009 -0.00018 0.00057
H16 0.00127 -0.00273 -0.00037
H17 0.00047 -0.00048 -0.00022
H18 -0.00001 0.00002 0.00075
H19 0.00234 -0.00512 -0.00039
H20 -0.00002 0.00004 0.00005
H21 0.00620 0.01075 -0.02049
H22 0.00378 0.00022 -0.00177
H23 0.00009 -0.00013 0.00014
H24 0.00001 -0.00002 0.00120
H25 -0.00015 0.00024 0.00055
H26 0.00188 0.00231 -0.00036
H27 0.00008 0.00073 -0.00006
H28 -0.00004 -0.00006 0.00050
H29 -0.00534 0.00069 -0.00035
H30 0.00006 0.00010 0.00168
Cl1 0.00003 0.00001 0.00705
Cl2 0.00029 0.00017 -0.00633
Cl3 -0.00008 -0.00017 0.00708
Cl4 -0.00013 0.00017 -0.00631
Cl5 -0.00012 0.00001 0.00649
Cl6 0.00002 -0.00018 -0.00573
Tb1 0.00325 0.00018 0.01014
Tb2 0.00005 -0.00020 -0.00055
Tb3 -0.00084 -0.00109 -0.00128
Tb4 0.00006 -0.00035 -0.00195
Tb5 -0.00280 0.00209 0.01031
Tb6 0.00045 0.00030 -0.00049
Tb7 -0.00060 0.00093 -0.00123
Tb8 -0.00062 0.00008 -0.00174
Tb9 -0.00495 -0.00985 0.01116
Tb10 -0.00013 0.00012 -0.00054
Tb11 0.00103 -0.00011 -0.00124
Tb12 0.00057 0.00031 -0.00148

H21 moved by 0.00098 0.00169 -0.01487
H1 0.00001 0.00025 0.00101
H2 0.00237 0.00514 0.00224
H3 0.00002 -0.00003 -0.00017
H4 0.00003 0.00000 -0.00049
H5 -0.00001 -0.00012 -0.00042
H6 0.00300 -0.00010 0.00010
H7 0.00054 0.00010 0.00030
H8 0.00002 -0.00003 -0.00021
H9 -0.00270 -0.00307 0.00008
H10 0.00001 -0.00001 -0.00051
H11 0.00014 0.00010 0.00027
H12 0.00224 -0.00358 0.00191
H13 0.00010 0.00007 -0.00017
H14 0.00002 0.00005 -0.00031
H15 -0.00004 0.00015 -0.00037
H16 -0.00119 0.00257 0.00005
H17 -0.00049 0.00050 0.00031
H18 -0.00001 0.00002 0.00032
H19 -0.00192 0.00524 0.00024
H20 -0.00001 0.00004 0.00011
H21 -0.00612 -0.01057 0.02043
H22 -0.00438 -0.00038 0.00180
H23 0.00010 -0.00010 -0.00010
H24 0.00004 0.00004 -0.00078
H25 -0.00033 -0.00002 -0.00039
H26 -0.00129 -0.00219 0.00034
H27 -0.00025 -0.00049 0.00001
H28 -0.00004 -0.00006 0.00009
H29 0.00573 -0.00091 0.00017
H30 0.00003 0.00003 -0.00222
Cl1 0.00003 0.00001 0.00625
Cl2 -0.00012 0.00017 -0.00703
Cl3 -0.00008 -0.00017 0.00628
Cl4 0.00008 -0.00018 -0.00700
Cl5 -0.00011 0.00001 0.00568
Cl6 0.00020 0.00016 -0.00645
Tb1 -0.00280 -0.00077 -0.00916
Tb2 0.00023 -0.00019 0.00129
Tb3 0.00005 0.00033 0.00045
Tb4 -0.00070 -0.00054 0.00093
Tb5 0.00353 -0.00140 -0.00938
Tb6 0.00034 0.00043 0.00134
Tb7 0.00031 -0.00053 0.00051
Tb8 -0.00004 0.00054 0.00065
Tb9 0.00374 0.00961 -0.01064
Tb10 -0.00019 -0.00004 0.00130
Tb11 -0.00069 0.00002 0.00049
Tb12 0.00064 -0.00010 0.00082

H22 moved by 0.01500 0.00000 0.00000
H1 0.00152 -0.00315 -0.00248
H2 0.00038 -0.00129 0.00011
H3 0.00004 -0.00018 -0.00005
H4 0.00023 0.00004 0.00023
H5 0.00013 -0.00018 0.00065
H6 0.00532 -0.00013 0.00185
H7 -0.00003 -0.00001 -0.00089
H8 0.00006 -0.00003 -0.00012
H9 -0.00021 -0.00171 -0.00034
H10 0.00001 -0.00010 -0.00060
H11 0.00126 0.00320 -0.00191
H12 0.00146 0.00180 0.00061
H13 0.00023 0.00029 0.00000
H14 0.00010 -0.00033 0.00009
H15 -0.00011 0.00033 -0.00013
H16 0.00099 0.00276 -0.00247
H17 -0.00006 0.00041 0.00038
H18 0.00001 0.00000 0.00064
H19 0.00058 0.00113 -0.00019
H20 -0.00007 0.00001 -0.00007
H21 0.00770 -0.00011 0.00442
H22 -0.05136 0.00896 0.00967
H23 0.00038 -0.00023 -0.00063
H24 0.00012 0.00068 0.00189
H25 -0.00038 -0.00026 -0.00018
H26 0.00294 -0.00388 -0.00243
H27 -0.00010 -0.00031 0.00051
H28 -0.00001 -0.00004 0.00035
H29 0.00011 -0.00005 0.00154
H30 0.00017 0.00008 -0.00028
Cl1 0.00005 -0.00003 0.00660
Cl2 0.00003 0.00016 -0.00684
Cl3 -0.00004 -0.00013 0.00664
Cl4 0.00001 0.00002 -0.00663
Cl5 -0.00017 0.00002 0.00597
Cl6 0.00012 -0.00005 -0.00606
Tb1 0.01565 -0.00161 -0.00887
Tb2 0.00002 -0.00027 0.00000
Tb3 -0.00053 0.00007 -0.00007
Tb4 0.00002 0.00184 -0.00030
Tb5 0.00113 -0.00814 -0.00210
Tb6 0.00036 0.00007 0.00065
Tb7 -0.00055 -0.00019 -0.00016
Tb8 -0.00141 -0.00250 -0.00038
Tb9 0.00746 0.00118 0.00334
Tb10 -0.00025 0.00036 0.00064
Tb11 0.00087 -0.00001 -0.00059
Tb12 0.00585 0.00149 -0.00201

H22 moved by -0.01500 0.00000 0.00000
H1 -0.00151 0.00303 0.00203
H2 -0.00050 0.00153 0.00018
H3 -0.00001 0.00015 -0.00006
H4 -0.00018 -0.00003 -0.00023
H5 -0.00051 -0.00002 -0.00050
H6 -0.00540 0.00050 -0.00205
H7 -0.00018 -0.00014 0.00100
H8 -0.00003 -0.00004 -0.00004
H9 0.00016 0.00178 0.00015
H10 0.00002 0.00007 -0.00046
H11 -0.00130 -0.00318 0.00186
H12 -0.00141 -0.00217 -0.00046
H13 0.00000 -0.00014 -0.00009
H14 -0.00006 0.00040 0.00028
H15 0.00016 -0.00037 0.00033
H16 -0.00089 -0.00298 0.00215
H17 0.00003 -0.00038 -0.00028
H18 -0.00003 0.00003 0.00043
H19 -0.00021 -0.00097 0.00005
H20 0.00004 0.00006 0.00024
H21 -0.00765 0.00008 -0.00480
H22 0.05201 -0.00902 -0.01095
H23 -0.00019 0.00000 0.00073
H24 -0.00007 -0.00065 -0.00147
H25 -0.00010 0.00049 0.00034
H26 -0.00235 0.00403 0.00242
H27 -0.00010 0.00055 -0.00055
H28 -0.00008 -0.00008 0.00024
H29 0.00036 -0.00018 -0.00184
H30 -0.00009 0.00004 -0.00030
Cl1 0.00000 0.00005 0.00671
Cl2 0.00014 0.00018 -0.00651
Cl3 -0.00012 -0.00021 0.00673
Cl4 -0.00006 -0.00005 -0.00667
Cl5 -0.00005 0.00000 0.00622
Cl6 0.00011 0.00003 -0.00611
Tb1 -0.01668 0.00112 0.01100
Tb2 0.00024 -0.00013 0.00071
Tb3 -0.00025 -0.00081 -0.00080
Tb4 -0.00065 -0.00271 -0.00072
Tb5 -0.00034 0.00911 0.00323
Tb6 0.00043 0.00068 0.00018
Tb7 0.00028 0.00059 -0.00059
Tb8 0.00076 0.00311 -0.00070
Tb9 -0.00841 -0.00169 -0.00240
Tb10 -0.00006 -0.00029 0.00011
Tb11 -0.00055 -0.00008 -0.00017
Tb12 -0.00471 -0.00128 0.00142

H22 moved by -0.00750 0.01299 0.00000
H1 -0.00435 0.00732 0.00613
H2 0.00144 0.00205 0.00049
H3 0.00031 0.00010 -0.00006
H4 0.00000 -0.00006 -0.00021
H5 -0.00043 -0.00051 -0.00017
H6 -0.00353 -0.00078 -0.00134
H7 -0.00017 -0.00042 0.00049
H8 0.00000 -0.00006 -0.00008
H9 0.00041 0.00061 -0.00016
H10 0.00000 0.00011 -0.00033
H11 0.00215 0.00272 -0.00278
H12 -0.00192 -0.00079 -0.00030
H13 -0.00020 -0.00005 -0.00007
H14 -0.00006 0.00068 0.00035
H15 0.00054 0.00021 -0.00024
H16 0.00264 0.00116 -0.00171
H17 0.00037 0.00010 0.00024
H18 -0.00005 0.00007 0.00035
H19 -0.00106 -0.00097 -0.00025
H20 -0.00003 -0.00003 -0.00002
H21 -0.00322 -0.00023 -0.00226
H22 0.03315 -0.03347 -0.00065
H23 -0.00012 0.00029 -0.00038
H24 0.00016 0.00040 0.00143
H25 -0.00063 0.00069 0.00077
H26 -0.00442 0.00479 0.00331
H27 -0.00038 0.00048 -0.00096
H28 -0.00004 -0.00004 0.00047
H29 0.00032 -0.00013 0.00035
H30 -0.00002 0.00006 -0.00025
Cl1 0.00004 0.00007 0.00665
Cl2 0.00009 0.00014 -0.00665
Cl3 -0.00013 -0.00016 0.00666
Cl4 -0.00001 0.00001 -0.00664
Cl5 -0.00008 -0.00006 0.00604
Cl6 0.00010 -0.00001 -0.00625
Tb1 -0.00846 0.00969 0.00599
Tb2 0.00037 0.00007 0.00064
Tb3 -0.00047 -0.00089 -0.00031
Tb4 -0.00251 -0.00243 -0.00054
Tb5 -0.00800 -0.00260 -0.00176
Tb6 0.00005 0.00012 0.00074
Tb7 0.00026 0.00030 -0.00012
Tb8 0.00181 0.00196 -0.00079
Tb9 -0.00295 0.00401 -0.00443
Tb10 0.00002 -0.00013 -0.00002
Tb11 -0.00021 0.00058 -0.00032
Tb12 -0.00077 0.00503 -0.00105

H22 moved by 0.00750 -0.01299 0.00000
H1 0.00428 -0.00734 -0.00646
H2 -0.00157 -0.00184 -0.00020
H3 -0.00028 -0.00013 -0.00005
H4 0.00005 0.00007 0.00020
H5 0.00005 0.00032 0.00031
H6 0.00352 0.00112 0.00117
H7 -0.00005 0.00027 -0.00040
H8 0.00002 -0.00002 -0.00009
H9 -0.00048 -0.00060 -0.00004
H10 0.00003 -0.00014 -0.00073
H11 -0.00219 -0.00271 0.00275
H12 0.00197 0.00043 0.00046
H13 0.00042 0.00020 -0.00002
H14 0.00011 -0.00061 0.00001
H15 -0.00049 -0.00024 0.00044
H16 -0.00253 -0.00142 0.00141
H17 -0.00040 -0.00008 -0.00013
H18 0.00002 -0.00003 0.00072
H19 0.00147 0.00118 0.00011
H20 -0.00001 0.00010 0.00019
H21 0.00313 0.00022 0.00180
H22 -0.03411 0.03423 -0.00047
H23 0.00031 -0.00051 0.00048
H24 -0.00012 -0.00037 -0.00101
H25 0.00015 -0.00047 -0.00060
H26 0.00508 -0.00466 -0.00334
H27 0.00018 -0.00024 0.00094
H28 -0.00004 -0.00009 0.00012
H29 0.00015 -0.00010 -0.00065
H30 0.00011 0.00006 -0.00034
Cl1 0.00001 -0.00005 0.00667
Cl2 0.00008 0.00020 -0.00670
Cl3 -0.00004 -0.00018 0.00671
Cl4 -0.00004 -0.00004 -0.00667
Cl5 -0.00015 0.00007 0.00615
Cl6 0.00013 0.00000 -0.00592
Tb1 0.00867 -0.01028 -0.00460
Tb2 -0.00011 -0.00046 0.00008
Tb3 -0.00031 0.00016 -0.00056
Tb4 0.00189 0.00156 -0.00049
Tb5 0.00867 0.00364 0.00289
Tb6 0.00074 0.00063 0.00010
Tb7 -0.00054 0.00009 -0.00064
Tb8 -0.00248 -0.00136 -0.00030
Tb9 0.00252 -0.00528 0.00590
Tb10 -0.00033 0.00019 0.00077
Tb11 0.00053 -0.00066 -0.00045
Tb12 0.00197 -0.00484 0.00050

H22 moved by -0.00098 -0.00169 0.01487
H1 0.00082 -0.00183 -0.00235
H2 -0.00069 -0.00035 -0.00212
H3 0.00002 -0.00007 -0.00016
H4 -0.00109 0.00000 0.00004
H5 0.00071 -0.00020 0.00037
H6 0.00359 -0.00009 -0.00088
H7 -0.00069 0.00003 0.00037
H8 -0.00003 -0.00004 0.00012
H9 -0.00011 0.00039 -0.00032
H10 0.00001 -0.00003 -0.00015
H11 -0.00063 -0.00095 0.00100
H12 -0.00022 -0.00058 -0.00217
H13 0.00006 0.00007 -0.00015
H14 0.00045 -0.00074 -0.00049
H15 -0.00027 -0.00054 0.00017
H16 -0.00165 -0.00217 -0.00036
H17 0.00018 0.00036 0.00009
H18 0.00002 -0.00003 0.00065
H19 0.00048 0.00005 -0.00030
H20 -0.00004 -0.00001 0.00031
H21 -0.00205 -0.00010 -0.00245
H22 0.01231 0.00899 -0.07611
H23 0.00016 0.00014 0.00652
H24 0.00029 0.00057 -0.00040
H25 -0.00070 0.00071 0.00023
H26 -0.00184 0.00242 -0.00038
H27 0.00030 -0.00035 0.00035
H28 0.00002 0.00005 0.00054
H29 0.00063 0.00067 0.00967
H30 0.00001 0.00004 0.00011
Cl1 0.00003 0.00004 0.00754
Cl2 -0.00015 0.00016 -0.00568
Cl3 -0.00008 -0.00018 0.00756
Cl4 0.00011 0.00023 -0.00563
Cl5 -0.00009 0.00000 0.00761
Cl6 0.00022 -0.00022 -0.00506
Tb1 -0.00754 -0.00079 0.02032
Tb2 -0.00148 -0.00011 -0.00153
Tb3 -0.00022 -0.00043 -0.00214
Tb4 -0.00010 0.00025 0.00261
Tb5 -0.00075 -0.00172 0.00937
Tb6 0.00111 0.00175 -0.00137
Tb7 -0.00027 0.00038 -0.00207
Tb8 0.00020 0.00021 0.00256
Tb9 0.00028 -0.00260 0.01531
Tb10 0.00072 -0.00145 -0.00151
Tb11 0.00025 0.00009 -0.00297
Tb12 -0.00231 -0.00201 0.02333

H22 moved by 0.00098 0.00169 -0.01487
H1 -0.00083 0.00169 0.00193
H2 0.00057 0.00057 0.00245
H3 0.00000 0.00004 0.00006
H4 0.00117 0.00002 -0.00004
H5 -0.00111 0.00001 -0.00021
H6 -0.00360 0.00044 0.00073
H7 0.00046 -0.00018 -0.00029
H8 0.00006 -0.00003 -0.00028
H9 0.00006 -0.00036 0.00011
H10 0.00002 0.00000 -0.00092
H11 0.00056 0.00092 -0.00100
H12 0.00026 0.00021 0.00237
H13 0.00017 0.00008 0.00007
H14 -0.00042 0.00083 0.00090
H15 0.00033 0.00052 0.00004
H16 0.00176 0.00193 0.00008
H17 -0.00021 -0.00033 0.00001
H18 -0.00005 0.00007 0.00042
H19 -0.00009 0.00014 0.00015
H20 0.00001 0.00008 -0.00015
H21 0.00195 0.00007 0.00201
H22 -0.01285 -0.00909 0.07802
H23 0.00003 -0.00038 -0.00660
H24 -0.00025 -0.00055 0.00086
H25 0.00022 -0.00050 -0.00005
H26 0.00243 -0.00221 0.00042
H27 -0.00048 0.00058 -0.00039
H28 -0.00011 -0.00017 0.00006
H29 -0.00015 -0.00089 -0.00973
H30 0.00008 0.00008 -0.00070
Cl1 0.00003 -0.00001 0.00576
Cl2 0.00031 0.00018 -0.00769
Cl3 -0.00009 -0.00016 0.00579
Cl4 -0.00016 -0.00025 -0.00768
Cl5 -0.00014 0.00001 0.00454
Cl6 0.00001 0.00020 -0.00712
Tb1 0.00765 0.00022 -0.01905
Tb2 0.00179 -0.00028 0.00226
Tb3 -0.00057 -0.00031 0.00132
Tb4 -0.00053 -0.00112 -0.00372
Tb5 0.00147 0.00271 -0.00829
Tb6 -0.00034 -0.00104 0.00222
Tb7 -0.00002 0.00002 0.00136
Tb8 -0.00085 0.00041 -0.00372
Tb9 -0.00124 0.00206 -0.01449
Tb10 -0.00106 0.00157 0.00227
Tb11 0.00007 -0.00017 0.00228
Tb12 0.00371 0.00236 -0.02635

H23 moved by 0.01500 0.00000 0.00000
H1 -0.00003 -0.00004 -0.00022
H2 -0.00001 -0.00006 0.00020
H3 0.00194 -0.00175 0.00006
H4 0.00110 0.00000 0.00114
H5 0.00582 -0.00015 -0.00373
H6 0.00056 0.00015 -0.00056
H7 -0.00007 -0.00006 -0.00004
H8 0.01149 -0.00005 -0.00677
H9 -0.00005 -0.00003 -0.00012
H10 0.00001 -0.00002 -0.00052
H11 -0.00004 0.00001 0.00003
H12 0.00014 0.00003 0.00012
H13 0.00209 0.00183 0.00007
H14 0.00009 -0.00001 0.00030
H15 0.00013 0.00246 0.00100
H16 -0.00021 0.00002 0.00019
H17 -0.00003 0.00004 0.00011
H18 0.00322 -0.00524 0.00402
H19 0.00019 0.00016 -0.00008
H20 -0.00001 0.00004 0.00009
H21 -0.00001 0.00000 -0.00022
H22 -0.00003 -0.00017 0.00005
H23 -0.03959 0.00010 0.00591
H24 0.00008 0.00008 0.00038
H25 -0.00014 -0.00244 0.00102
H26 0.00031 -0.00024 0.00035
H27 -0.00009 0.00008 0.00004
H28 0.00326 0.00528 0.00389
H29 0.00025 -0.00011 -0.00009
H30 0.00005 0.00006 -0.00031
Cl1 0.00078 -0.00024 0.00636
Cl2 0.00009 0.00016 -0.00667
Cl3 0.00074 0.00009 0.00640
Cl4 -0.00002 0.00000 -0.00663
Cl5 -0.00081 0.00002 0.00754
Cl6 0.00011 -0.00001 -0.00610
Tb1 0.00016 -0.00037 0.00105
Tb2 -0.01027 -0.00015 -0.00208
Tb3 -0.00040 -0.00030 -0.00043
Tb4 -0.00070 0.00185 -0.00016
Tb5 0.00036 0.00032 0.00029
Tb6 0.00770 -0.00209 -0.00151
Tb7 -0.00017 0.00014 -0.00038
Tb8 -0.00098 -0.00200 -0.00002
Tb9 -0.00067 0.00009 0.00005
Tb10 0.00733 0.00227 -0.00155
Tb11 0.00020 -0.00005 -0.00039
Tb12 0.00615 0.00034 -0.00207

H23 moved by -0.01500 0.00000 0.00000
H1 0.00000 -0.00004 -0.00017
H2 -0.00011 0.00030 0.00011
H3 -0.00193 0.00174 -0.00015
H4 -0.00104 0.00002 -0.00110
H5 -0.00629 -0.00004 0.00393
H6 -0.00061 0.00021 0.00039
H7 -0.00016 -0.00009 0.00012
H8 -0.01143 -0.00002 0.00656
H9 0.00000 0.00007 -0.00009
H10 0.00001 -0.00001 -0.00055
H11 -0.00002 -0.00002 -0.00002
H12 -0.00009 -0.00040 0.00006
H13 -0.00188 -0.00171 -0.00015
H14 -0.00006 0.00008 0.00009
H15 -0.00010 -0.00253 -0.00080
H16 0.00033 -0.00025 -0.00051
H17 0.00000 -0.00001 -0.00001
H18 -0.00323 0.00526 -0.00293
H19 0.00019 0.00003 -0.00006
H20 -0.00002 0.00003 0.00008
H21 -0.00003 -0.00002 -0.00020
H22 -0.00059 0.00001 -0.00010
H23 0.04033 -0.00032 -0.00511
H24 -0.00004 -0.00005 0.00003
H25 -0.00036 0.00269 -0.00086
H26 0.00031 0.00041 -0.00036
H27 -0.00010 0.00015 -0.00008
H28 -0.00333 -0.00538 -0.00328
H29 0.00022 -0.00011 -0.00008
H30 0.00003 0.00006 -0.00028
Cl1 -0.00075 0.00030 0.00694
Cl2 0.00008 0.00018 -0.00669
Cl3 -0.00092 -0.00046 0.00696
Cl4 -0.00003 -0.00002 -0.00668
Cl5 0.00061 0.00000 0.00477
Cl6 0.00012 -0.00001 -0.00608
Tb1 0.00049 -0.00024 0.00005
Tb2 0.00981 -0.00024 0.00241
Tb3 -0.00039 -0.00043 -0.00041
Tb4 0.00007 -0.00275 -0.00089
Tb5 0.00028 0.00057 0.00076
Tb6 -0.00677 0.00308 0.00217
Tb7 -0.00011 0.00025 -0.00035
Tb8 0.00033 0.00265 -0.00109
Tb9 -0.00052 -0.00030 0.00065
Tb10 -0.00751 -0.00245 0.00212
Tb11 0.00013 -0.00004 -0.00036
Tb12 -0.00495 -0.00014 0.00124

H23 moved by -0.00750 0.01299 0.00000
H1 -0.00001 -0.00002 -0.00015
H2 0.00020 0.00025 0.00019
H3 0.00084 0.00242 0.00011
H4 -0.00049 -0.00001 -0.00051
H5 -0.00320 -0.00155 0.00198
H6 -0.00036 -0.00007 0.00016
H7 -0.00016 -0.00012 0.00009
H8 -0.00571 0.00014 0.00323
H9 0.00007 0.00004 -0.00009
H10 0.00001 -0.00001 -0.00058
H11 -0.00002 0.00000 0.00000
H12 -0.00030 -0.00034 0.00014
H13 -0.00263 0.00072 -0.00028
H14 -0.00012 0.00020 -0.00045
H15 0.00250 0.00271 0.00168
H16 0.00039 -0.00020 0.00008
H17 0.00005 0.00002 0.00010
H18 -0.00580 0.01004 -0.00608
H19 0.00014 0.00001 -0.00007
H20 -0.00001 0.00004 0.00008
H21 -0.00001 -0.00001 -0.00022
H22 -0.00055 0.00031 0.00019
H23 0.01997 -0.04230 -0.00258
H24 0.00010 0.00016 0.00068
H25 -0.00292 0.00559 -0.00246
H26 -0.00006 0.00039 -0.00059
H27 -0.00012 0.00018 -0.00012
H28 0.00247 0.00473 0.00350
H29 0.00021 -0.00006 -0.00007
H30 0.00004 0.00006 -0.00027
Cl1 0.00086 0.00115 0.00687
Cl2 0.00009 0.00018 -0.00670
Cl3 -0.00171 0.00068 0.00678
Cl4 -0.00004 -0.00001 -0.00664
Cl5 0.00025 -0.00101 0.00542
Cl6 0.00012 0.00000 -0.00609
Tb1 0.00051 -0.00014 0.00027
Tb2 0.00511 0.00664 0.00145
Tb3 -0.00045 -0.00043 -0.00040
Tb4 -0.00290 -0.00179 -0.00053
Tb5 0.00008 0.00030 0.00030
Tb6 -0.00603 0.00492 -0.00056
Tb7 -0.00008 0.00025 -0.00034
Tb8 0.00273 0.00154 -0.00106
Tb9 -0.00044 -0.00039 0.00084
Tb10 -0.00088 0.00190 0.00276
Tb11 0.00016 -0.00002 -0.00036
Tb12 -0.00187 0.00291 0.00034

H23 moved by 0.00750 -0.01299 0.00000
H1 -0.00002 -0.00005 -0.00024
H2 -0.00032 -0.00002 0.00012
H3 -0.00081 -0.00246 -0.00020
H4 0.00055 0.00003 0.00051
H5 0.00285 0.00133 -0.00185
H6 0.00031 0.00043 -0.00033
H7 -0.00007 -0.00003 0.00000
H8 0.00568 -0.00020 -0.00333
H9 -0.00012 -0.00001 -0.00012
H10 0.00002 -0.00003 -0.00049
H11 -0.00005 -0.00001 0.00001
H12 0.00034 -0.00003 0.00004
H13 0.00288 -0.00056 0.00021
H14 0.00016 -0.00014 0.00084
H15 -0.00244 -0.00278 -0.00149
H16 -0.00027 -0.00004 -0.00039
H17 -0.00008 0.00002 0.00001
H18 0.00572 -0.00991 0.00709
H19 0.00024 0.00018 -0.00008
H20 -0.00002 0.00004 0.00008
H21 -0.00003 -0.00001 -0.00020
H22 -0.00007 -0.00047 -0.00025
H23 -0.02035 0.04290 0.00368
H24 -0.00005 -0.00013 -0.00026
H25 0.00248 -0.00542 0.00266
H26 0.00068 -0.00022 0.00059
H27 -0.00006 0.00005 0.00008
H28 -0.00254 -0.00479 -0.00286
H29 0.00027 -0.00016 -0.00011
H30 0.00005 0.00007 -0.00032
Cl1 -0.00086 -0.00117 0.00642
Cl2 0.00008 0.00016 -0.00667
Cl3 0.00160 -0.00099 0.00659
Cl4 -0.00001 -0.00001 -0.00667
Cl5 -0.00048 0.00105 0.00690
Cl6 0.00011 -0.00001 -0.00609
Tb1 0.00013 -0.00047 0.00084
Tb2 -0.00507 -0.00698 -0.00087
Tb3 -0.00033 -0.00030 -0.00043
Tb4 0.00227 0.00093 -0.00053
Tb5 0.00056 0.00058 0.00075
Tb6 0.00696 -0.00384 0.00118
Tb7 -0.00020 0.00014 -0.00038
Tb8 -0.00340 -0.00092 -0.00006
Tb9 -0.00075 0.00017 -0.00015
Tb10 0.00122 -0.00308 -0.00271
Tb11 0.00016 -0.00006 -0.00039
Tb12 0.00309 -0.00275 -0.00117

H23 moved by -0.00098 -0.00169 0.01487
H1 0.00002 -0.00005 -0.00004
H2 -0.00012 0.00009 0.00004
H3 -0.00058 -0.00009 -0.00276
H4 0.00076 0.00002 -0.00068
H5 -0.00376 0.00016 0.00006
H6 -0.00057 0.00030 0.00004
H7 -0.00022 -0.00006 0.00095
H8 -0.00124 -0.00005 -0.00022
H9 -0.00007 0.00009 0.00057
H10 0.00002 -0.00002 -0.00015
H11 -0.00006 -0.00007 0.00037
H12 0.00005 -0.00018 -0.00003
H13 -0.00003 -0.00026 -0.00270
H14 -0.00054 0.00097 0.00003
H15 0.00118 0.00249 -0.00076
H16 0.00050 0.00071 0.00003
H17 0.00003 0.00008 0.00095
H18 0.00013 -0.00042 -0.00084
H19 0.00027 0.00010 0.00059
H20 -0.00002 0.00003 0.00042
H21 -0.00005 0.00001 -0.00008
H22 -0.00100 -0.00102 0.00643
H23 0.00809 0.00485 -0.07838
H24 -0.00060 -0.00104 -0.00007
H25 0.00182 -0.00376 -0.00016
H26 0.00089 -0.00070 0.00034
H27 -0.00003 0.00003 0.00092
H28 -0.00097 -0.00151 -0.00230
H29 0.00028 -0.00009 0.00124
H30 0.00004 0.00006 0.00008
Cl1 -0.00026 0.00003 0.00669
Cl2 0.00009 0.00010 -0.00552
Cl3 -0.00006 -0.00043 0.00674
Cl4 0.00003 0.00008 -0.00549
Cl5 0.00026 0.00014 0.01928
Cl6 0.00006 -0.00004 -0.00493
Tb1 0.00189 -0.00050 -0.00105
Tb2 -0.00360 -0.00106 0.01015
Tb3 -0.00036 -0.00035 -0.00276
Tb4 0.00027 -0.00023 0.00276
Tb5 -0.00025 -0.00062 -0.00111
Tb6 0.00058 0.00056 0.01437
Tb7 -0.00016 0.00020 -0.00270
Tb8 -0.00041 0.00023 0.00283
Tb9 -0.00157 0.00125 -0.00140
Tb10 -0.00081 -0.00078 0.01420
Tb11 0.00017 -0.00004 -0.00296
Tb12 -0.00008 0.00077 0.02700

H23 moved by 0.00098 0.00169 -0.01487
H1 -0.00006 -0.00003 -0.00035
H2 0.00000 0.00014 0.00027
H3 0.00062 0.00007 0.00263
H4 -0.00069 -0.00001 0.00064
H5 0.00340 -0.00035 0.00005
H6 0.00051 0.00006 -0.00023
H7 -0.00001 -0.00009 -0.00086
H8 0.00124 -0.00001 0.00009
H9 0.00002 -0.00005 -0.00076
H10 0.00001 -0.00001 -0.00092
H11 0.00000 0.00005 -0.00036
H12 0.00000 -0.00018 0.00020
H13 0.00027 0.00041 0.00258
H14 0.00056 -0.00087 0.00035
H15 -0.00116 -0.00259 0.00091
H16 -0.00037 -0.00093 -0.00036
H17 -0.00005 -0.00005 -0.00083
H18 -0.00012 0.00041 0.00194
H19 0.00012 0.00009 -0.00073
H20 -0.00001 0.00004 -0.00025
H21 0.00000 -0.00003 -0.00034
H22 0.00037 0.00083 -0.00632
H23 -0.00802 -0.00536 0.07654
H24 0.00062 0.00103 0.00047
H25 -0.00230 0.00400 0.00030
H26 -0.00026 0.00086 -0.00035
H27 -0.00016 0.00020 -0.00095
H28 0.00092 0.00147 0.00293
H29 0.00019 -0.00013 -0.00139
H30 0.00005 0.00006 -0.00067
Cl1 0.00032 0.00000 0.00662
Cl2 0.00008 0.00024 -0.00784
Cl3 -0.00011 0.00009 0.00663
Cl4 -0.00008 -0.00011 -0.00781
Cl5 -0.00050 -0.00014 -0.00749
Cl6 0.00017 0.00002 -0.00724
Tb1 -0.00120 -0.00012 0.00215
Tb2 0.00372 0.00066 -0.00945
Tb3 -0.00042 -0.00038 0.00190
Tb4 -0.00090 -0.00064 -0.00375
Tb5 0.00088 0.00148 0.00216
Tb6 0.00042 0.00059 -0.01372
Tb7 -0.00012 0.00019 0.00196
Tb8 -0.00026 0.00038 -0.00387
Tb9 0.00035 -0.00143 0.00208
Tb10 0.00057 0.00067 -0.01346
Tb11 0.00015 -0.00005 0.00218
Tb12 0.00123 -0.00050 -0.02528

H25 moved by 0.01500 0.00000 0.00000
H1 -0.00002 -0.00007 0.00006
H2 -0.00030 0.00052 -0.00046
H3 0.00030 0.00340 0.00161
H4 0.00208 0.00397 0.00263
H5 0.00083 0.00195 0.00036
H6 -0.00087 0.00154 -0.00026
H7 -0.00010 0.00000 0.00001
H8 0.00018 0.00022 0.00040
H9 -0.00012 0.00007 -0.00018
H10 0.00001 -0.00002 -0.00048
H11 -0.00006 0.00000 -0.00002
H12 0.00070 -0.00006 0.00062
H13 0.00599 0.00089 -0.00363
H14 0.00186 -0.00354 0.00378
H15 0.00060 -0.00180 -0.00003
H16 -0.00022 -0.00077 -0.00029
H17 -0.00006 -0.00002 0.00002
H18 0.00030 -0.00026 0.00014
H19 0.00028 0.00015 0.00002
H20 -0.00001 0.00004 0.00008
H21 0.00003 0.00006 -0.00010
H22 -0.00045 -0.00062 -0.00053
H23 0.00022 -0.00318 0.00176
H24 0.00773 -0.00006 -0.00485
H25 -0.03810 -0.00639 0.00294
H26 0.00018 0.00010 0.00033
H27 -0.00008 0.00009 0.00002
H28 0.00064 -0.00019 0.00121
H29 0.00025 -0.00021 -0.00017
H30 0.00004 0.00007 -0.00030
Cl1 -0.00024 -0.00032 0.00705
Cl2 0.00007 0.00016 -0.00669
Cl3 -0.00060 -0.00005 0.00613
Cl4 -0.00001 -0.00001 -0.00666
Cl5 -0.00031 0.00034 0.00645
Cl6 0.00010 0.00000 -0.00608
Tb1 0.00016 -0.00062 0.00078
Tb2 -0.00021 -0.00289 0.00058
Tb3 -0.00035 -0.00035 -0.00041
Tb4 0.01024 -0.00028 -0.00384
Tb5 0.00009 0.00073 0.00077
Tb6 -0.00008 0.00302 0.00043
Tb7 -0.00019 0.00016 -0.00041
Tb8 -0.00566 0.00038 -0.00086
Tb9 -0.00012 -0.00011 0.00023
Tb10 0.00961 -0.00104 -0.00106
Tb11 0.00016 -0.00002 -0.00036
Tb12 0.00552 0.00504 -0.00071

H25 moved by -0.01500 0.00000 0.00000
H1 -0.00001 -0.00001 -0.00044
H2 0.00019 -0.00029 0.00077
H3 -0.00023 -0.00340 -0.00171
H4 -0.00203 -0.00397 -0.00267
H5 -0.00120 -0.00212 -0.00023
H6 0.00084 -0.00117 0.00009
H7 -0.00013 -0.00015 0.00009
H8 -0.00016 -0.00031 -0.00056
H9 0.00007 -0.00003 -0.00002
H10 0.00001 -0.00001 -0.00058
H11 0.00000 -0.00001 0.00003
H12 -0.00067 -0.00031 -0.00043
H13 -0.00570 -0.00073 0.00350
H14 -0.00182 0.00362 -0.00341
H15 -0.00053 0.00175 0.00021
H16 0.00037 0.00053 -0.00003
H17 0.00003 0.00005 0.00009
H18 -0.00032 0.00030 0.00091
H19 0.00011 0.00005 -0.00016
H20 -0.00002 0.00004 0.00009
H21 -0.00007 -0.00008 -0.00031
H22 -0.00017 0.00045 0.00054
H23 -0.00001 0.00293 -0.00171
H24 -0.00767 0.00007 0.00532
H25 0.03689 0.00668 -0.00360
H26 0.00043 0.00005 -0.00045
H27 -0.00011 0.00014 -0.00006
H28 -0.00073 0.00007 -0.00068
H29 0.00022 -0.00001 0.00001
H30 0.00005 0.00006 -0.00029
Cl1 0.00031 0.00035 0.00626
Cl2 0.00009 0.00018 -0.00667
Cl3 0.00042 -0.00029 0.00723
Cl4 -0.00004 -0.00001 -0.00664
Cl5 0.00010 -0.00034 0.00573
Cl6 0.00013 -0.00002 -0.00609
Tb1 0.00049 0.00000 0.00030
Tb2 0.00049 0.00248 0.00016
Tb3 -0.00044 -0.00038 -0.00045
Tb4 -0.01105 -0.00083 0.00301
Tb5 0.00054 0.00014 0.00027
Tb6 0.00086 -0.00226 0.00042
Tb7 -0.00008 0.00023 -0.00033
Tb8 0.00588 0.00030 0.00027
Tb9 -0.00108 -0.00010 0.00046
Tb10 -0.00995 0.00112 0.00203
Tb11 0.00016 -0.00007 -0.00041
Tb12 -0.00446 -0.00469 0.00017

H25 moved by -0.00750 0.01299 0.00000
H1 0.00001 -0.00004 -0.00051
H2 0.00042 -0.00005 -0.00016
H3 0.00278 0.00186 0.00150
H4 0.00224 0.00357 0.00278
H5 -0.00212 -0.00055 -0.00006
H6 -0.00030 -0.00017 -0.00014
H7 -0.00018 -0.00014 0.00001
H8 0.00013 0.00022 0.00037
H9 0.00012 0.00003 -0.00016
H10 0.00001 -0.00001 -0.00062
H11 -0.00002 -0.00001 0.00001
H12 -0.00036 -0.00056 -0.00017
H13 -0.00250 -0.00129 0.00148
H14 -0.00391 0.00685 -0.00543
H15 0.00138 0.00183 0.00041
H16 0.00163 0.00027 -0.00020
H17 0.00008 0.00003 0.00002
H18 -0.00048 0.00062 0.00135
H19 0.00014 -0.00004 -0.00014
H20 -0.00002 0.00003 0.00007
H21 -0.00003 0.00003 -0.00014
H22 -0.00056 0.00058 0.00083
H23 -0.00220 0.00566 -0.00393
H24 -0.00382 -0.00016 0.00342
H25 0.01308 -0.03764 0.00230
H26 0.00042 0.00008 0.00044
H27 -0.00010 0.00017 -0.00002
H28 -0.00038 0.00008 -0.00009
H29 0.00014 0.00003 0.00004
H30 0.00005 0.00006 -0.00027
Cl1 -0.00010 -0.00035 0.00701
Cl2 0.00008 0.00018 -0.00672
Cl3 0.00028 -0.00016 0.00698
Cl4 -0.00003 -0.00002 -0.00668
Cl5 0.00027 -0.00041 0.00546
Cl6 0.00013 -0.00002 -0.00611
Tb1 0.00071 -0.00030 0.00067
Tb2 0.00267 0.00071 0.00043
Tb3 -0.00045 -0.00038 -0.00032
Tb4 -0.00565 0.00855 -0.00412
Tb5 0.00010 0.00012 0.00055
Tb6 -0.00182 -0.00139 0.00067
Tb7 -0.00013 0.00027 -0.00026
Tb8 0.00250 0.00664 -0.00046
Tb9 -0.00079 0.00030 0.00020
Tb10 -0.00593 0.00800 -0.00052
Tb11 0.00022 -0.00010 -0.00034
Tb12 0.00231 -0.00299 0.00059

H25 moved by 0.00750 -0.01299 0.00000
H1 -0.00004 -0.00004 0.00013
H2 -0.00053 0.00029 0.00047
H3 -0.00275 -0.00184 -0.00160
H4 -0.00219 -0.00358 -0.00282
H5 0.00171 0.00036 0.00018
H6 0.00023 0.00055 -0.00004
H7 -0.00005 -0.00001 0.00008
H8 -0.00011 -0.00030 -0.00053
H9 -0.00017 0.00000 -0.00004
H10 0.00002 -0.00003 -0.00045
H11 -0.00004 0.00000 0.00000
H12 0.00040 0.00019 0.00034
H13 0.00269 0.00144 -0.00156
H14 0.00394 -0.00678 0.00587
H15 -0.00132 -0.00185 -0.00022
H16 -0.00150 -0.00049 -0.00011
H17 -0.00011 0.00001 0.00010
H18 0.00046 -0.00058 -0.00035
H19 0.00025 0.00023 0.00000
H20 -0.00001 0.00004 0.00009
H21 -0.00001 -0.00005 -0.00028
H22 -0.00006 -0.00075 -0.00081
H23 0.00236 -0.00583 0.00392
H24 0.00387 0.00018 -0.00302
H25 -0.01310 0.03722 -0.00300
H26 0.00018 0.00007 -0.00056
H27 -0.00008 0.00005 -0.00002
H28 0.00030 -0.00020 0.00067
H29 0.00034 -0.00025 -0.00020
H30 0.00004 0.00007 -0.00032
Cl1 0.00016 0.00039 0.00630
Cl2 0.00009 0.00016 -0.00664
Cl3 -0.00046 -0.00017 0.00638
Cl4 -0.00002 0.00000 -0.00662
Cl5 -0.00048 0.00041 0.00670
Cl6 0.00010 0.00000 -0.00606
Tb1 -0.00005 -0.00031 0.00042
Tb2 -0.00236 -0.00109 0.00030
Tb3 -0.00034 -0.00035 -0.00053
Tb4 0.00487 -0.00969 0.00330
Tb5 0.00053 0.00074 0.00047
Tb6 0.00258 0.00211 0.00018
Tb7 -0.00015 0.00012 -0.00048
Tb8 -0.00295 -0.00606 -0.00052
Tb9 -0.00042 -0.00051 0.00049
Tb10 0.00561 -0.00794 0.00149
Tb11 0.00010 0.00002 -0.00043
Tb12 -0.00151 0.00403 -0.00070

H25 moved by -0.00098 -0.00169 0.01487
H1 -0.00005 -0.00009 0.00014
H2 -0.00033 -0.00043 0.00061
H3 0.00154 0.00262 -0.00069
H4 -0.00135 -0.00230 -0.00266
H5 -0.00027 -0.00055 -0.00230
H6 0.00043 -0.00005 -0.00031
H7 -0.00011 -0.00009 0.00071
H8 -0.00082 -0.00148 -0.00062
H9 -0.00010 -0.00006 0.00060
H10 0.00003 -0.00003 -0.00022
H11 -0.00012 -0.00001 0.00020
H12 0.00055 -0.00009 0.00004
H13 -0.00279 -0.00025 -0.00027
H14 -0.00032 0.00014 0.00000
H15 -0.00035 -0.00030 -0.00227
H16 -0.00028 0.00016 -0.00040
H17 -0.00002 0.00003 0.00072
H18 -0.00040 0.00070 -0.00058
H19 0.00032 0.00010 0.00061
H20 -0.00003 0.00004 0.00038
H21 -0.00005 0.00005 0.00024
H22 -0.00052 0.00053 0.00016
H23 0.00131 -0.00287 -0.00011
H24 0.00001 -0.00019 0.00019
H25 0.00627 0.01089 -0.07873
H26 0.00200 0.00163 0.00992
H27 -0.00010 0.00013 0.00129
H28 0.00074 -0.00005 -0.00075
H29 0.00016 -0.00003 0.00062
H30 0.00006 0.00008 0.00001
Cl1 0.00103 0.00177 0.00717
Cl2 0.00008 0.00017 -0.00572
Cl3 -0.00229 -0.00008 0.00716
Cl4 -0.00003 -0.00001 -0.00569
Cl5 0.00105 -0.00184 0.00658
Cl6 0.00012 -0.00001 -0.00506
Tb1 0.00023 -0.00012 -0.00076
Tb2 0.00052 0.00004 0.00292
Tb3 -0.00030 -0.00020 -0.00245
Tb4 -0.00362 -0.00592 0.01672
Tb5 0.00045 0.00028 -0.00076
Tb6 0.00036 0.00086 0.00298
Tb7 -0.00032 0.00018 -0.00236
Tb8 -0.00210 -0.00037 0.01151
Tb9 -0.00027 0.00014 -0.00248
Tb10 -0.00100 -0.00166 0.03448
Tb11 0.00024 -0.00021 -0.00240
Tb12 0.00042 -0.00125 0.01160

H25 moved by 0.00098 0.00169 -0.01487
H1 0.00002 0.00002 -0.00053
H2 0.00021 0.00067 -0.00030
H3 -0.00148 -0.00259 0.00064
H4 0.00137 0.00224 0.00263
H5 -0.00012 0.00036 0.00246
H6 -0.00047 0.00042 0.00013
H7 -0.00012 -0.00006 -0.00063
H8 0.00087 0.00144 0.00047
H9 0.00005 0.00009 -0.00081
H10 0.00000 0.00000 -0.00085
H11 0.00006 0.00000 -0.00020
H12 -0.00051 -0.00028 0.00013
H13 0.00299 0.00039 0.00023
H14 0.00034 -0.00005 0.00037
H15 0.00039 0.00025 0.00249
H16 0.00040 -0.00039 0.00008
H17 -0.00001 0.00000 -0.00062
H18 0.00038 -0.00068 0.00168
H19 0.00006 0.00010 -0.00076
H20 0.00000 0.00003 -0.00022
H21 0.00001 -0.00007 -0.00066
H22 -0.00010 -0.00071 -0.00016
H23 -0.00112 0.00261 0.00020
H24 0.00003 0.00020 0.00022
H25 -0.00660 -0.01042 0.08117
H26 -0.00136 -0.00144 -0.00982
H27 -0.00009 0.00010 -0.00133
H28 -0.00084 -0.00007 0.00137
H29 0.00032 -0.00019 -0.00079
H30 0.00003 0.00004 -0.00061
Cl1 -0.00101 -0.00179 0.00615
Cl2 0.00009 0.00017 -0.00765
Cl3 0.00217 -0.00026 0.00622
Cl4 -0.00002 -0.00001 -0.00762
Cl5 -0.00130 0.00189 0.00561
Cl6 0.00011 -0.00001 -0.00713
Tb1 0.00043 -0.00050 0.00188
Tb2 -0.00024 -0.00043 -0.00227
Tb3 -0.00049 -0.00053 0.00163
Tb4 0.00267 0.00450 -0.01757
Tb5 0.00019 0.00059 0.00183
Tb6 0.00043 -0.00012 -0.00221
Tb7 0.00004 0.00021 0.00165
Tb8 0.00164 0.00100 -0.01259
Tb9 -0.00093 -0.00035 0.00323
Tb10 0.00075 0.00185 -0.03653
Tb11 0.00008 0.00013 0.00166
Tb12 0.00070 0.00165 -0.01227

H28 moved by 0.01500 0.00000 0.00000
H1 -0.00002 -0.00005 -0.00020
H2 -0.00004 0.00010 0.00022
H3 0.00287 -0.00506 -0.00013
H4 0.00023 -0.00008 0.00000
H5 -0.00001 -0.00026 -0.00036
H6 0.00003 0.00011 -0.00006
H7 -0.00012 -0.00008 0.00005
H8 0.00183 0.00038 -0.00007
H9 -0.00003 0.00001 -0.00009
H10 0.00002 -0.00002 -0.00053
H11 -0.00002 -0.00001 0.00000
H12 0.00008 -0.00019 -0.00005
H13 0.01169 -0.00044 0.00024
H14 0.00004 0.00005 0.00019
H15 0.00032 0.00035 -0.00031
H16 0.00009 -0.00008 -0.00016
H17 -0.00002 0.00002 0.00005
H18 0.00187 -0.00052 0.00054
H19 0.00019 0.00010 -0.00010
H20 -0.00002 0.00004 0.00008
H21 -0.00003 0.00000 -0.00021
H22 -0.00028 -0.00006 0.00007
H23 0.00337 0.00465 -0.00019
H24 -0.00029 0.00003 0.00020
H25 0.00044 0.00012 0.00093
H26 0.00044 0.00009 -0.00002
H27 -0.00008 0.00011 -0.00003
H28 -0.09506 -0.00006 0.00064
H29 0.00023 -0.00010 -0.00007
H30 0.00005 0.00006 -0.00030
Cl1 0.00058 -0.00366 0.00745
Cl2 0.00008 0.00019 -0.00668
Cl3 0.00688 -0.00034 0.00509
Cl4 0.00004 -0.00001 -0.00666
Cl5 0.00056 0.00354 0.00685
Cl6 0.00011 -0.00003 -0.00609
Tb1 0.00034 -0.00026 0.00053
Tb2 0.01379 -0.01192 0.00299
Tb3 -0.00040 -0.00037 -0.00044
Tb4 -0.00006 0.00017 -0.00146
Tb5 0.00033 0.00039 0.00051
Tb6 0.01419 0.01294 0.00361
Tb7 -0.00013 0.00020 -0.00035
Tb8 -0.00124 0.00030 0.00154
Tb9 -0.00067 -0.00010 0.00039
Tb10 0.03686 0.00038 -0.00577
Tb11 0.00016 -0.00004 -0.00037
Tb12 0.00082 -0.00060 -0.00148

H28 moved by -0.01500 0.00000 0.00000
H1 -0.00001 -0.00003 -0.00019
H2 -0.00008 0.00013 0.00009
H3 -0.00287 0.00509 0.00000
H4 -0.00016 0.00009 0.00000
H5 -0.00037 0.00006 0.00050
H6 -0.00007 0.00025 -0.00012
H7 -0.00011 -0.00007 0.00004
H8 -0.00179 -0.00040 -0.00007
H9 -0.00002 0.00002 -0.00011
H10 0.00000 -0.00002 -0.00054
H11 -0.00004 -0.00001 0.00000
H12 -0.00003 -0.00017 0.00023
H13 -0.01156 0.00059 -0.00028
H14 -0.00001 0.00003 0.00019
H15 -0.00026 -0.00038 0.00051
H16 0.00003 -0.00015 -0.00015
H17 -0.00001 0.00001 0.00005
H18 -0.00188 0.00050 0.00054
H19 0.00019 0.00010 -0.00005
H20 -0.00001 0.00003 0.00008
H21 -0.00001 -0.00002 -0.00021
H22 -0.00034 -0.00010 -0.00007
H23 -0.00322 -0.00493 0.00020
H24 0.00033 -0.00001 0.00021
H25 -0.00093 0.00010 -0.00075
H26 0.00018 0.00008 0.00002
H27 -0.00010 0.00011 -0.00001
H28 0.09226 -0.00009 0.00069
H29 0.00025 -0.00012 -0.00010
H30 0.00004 0.00006 -0.00030
Cl1 -0.00058 0.00372 0.00588
Cl2 0.00009 0.00015 -0.00669
Cl3 -0.00698 -0.00001 0.00816
Cl4 -0.00009 -0.00001 -0.00665
Cl5 -0.00083 -0.00356 0.00535
Cl6 0.00012 0.00002 -0.00609
Tb1 0.00032 -0.00036 0.00058
Tb2 -0.01370 0.01209 -0.00237
Tb3 -0.00039 -0.00036 -0.00040
Tb4 -0.00056 -0.00104 0.00043
Tb5 0.00031 0.00048 0.00055
Tb6 -0.01359 -0.01278 -0.00289
Tb7 -0.00014 0.00020 -0.00037
Tb8 0.00056 0.00032 -0.00265
Tb9 -0.00053 -0.00010 0.00030
Tb10 -0.03391 -0.00028 0.00604
Tb11 0.00017 -0.00005 -0.00038
Tb12 0.00040 0.00080 0.00081

H28 moved by -0.00750 0.01299 0.00000
H1 -0.00001 -0.00004 -0.00020
H2 -0.00008 0.00017 0.00002
H3 -0.00533 0.01026 0.00023
H4 0.00001 0.00022 0.00000
H5 -0.00054 0.00049 0.00092
H6 -0.00009 0.00029 -0.00011
H7 -0.00012 -0.00007 0.00004
H8 -0.00125 0.00133 -0.00007
H9 -0.00003 0.00002 -0.00013
H10 0.00001 -0.00002 -0.00054
H11 -0.00004 0.00000 0.00000
H12 -0.00001 -0.00016 0.00016
H13 -0.00564 0.00053 -0.00025
H14 -0.00001 0.00006 0.00019
H15 0.00008 0.00022 -0.00033
H16 0.00009 -0.00004 -0.00013
H17 -0.00001 0.00002 0.00006
H18 -0.00049 0.00191 0.00054
H19 0.00019 0.00009 -0.00006
H20 -0.00001 0.00004 0.00008
H21 -0.00003 -0.00002 -0.00021
H22 -0.00031 -0.00006 0.00006
H23 0.00304 0.00489 -0.00005
H24 0.00016 -0.00027 0.00021
H25 -0.00070 0.00018 -0.00033
H26 0.00026 0.00009 -0.00001
H27 -0.00010 0.00011 -0.00002
H28 0.04748 -0.08233 0.00064
H29 0.00025 -0.00011 -0.00007
H30 0.00004 0.00007 -0.00029
Cl1 -0.00331 0.00613 0.00506
Cl2 0.00006 0.00016 -0.00668
Cl3 -0.00351 -0.00136 0.00744
Cl4 -0.00006 0.00004 -0.00666
Cl5 0.00277 0.00231 0.00688
Cl6 0.00014 0.00000 -0.00609
Tb1 0.00036 -0.00037 0.00060
Tb2 -0.01864 0.03170 -0.00579
Tb3 -0.00040 -0.00036 -0.00040
Tb4 0.00015 -0.00122 0.00157
Tb5 0.00027 0.00042 0.00050
Tb6 0.00371 0.01805 0.00307
Tb7 -0.00014 0.00019 -0.00038
Tb8 0.00017 0.00085 -0.00169
Tb9 -0.00057 -0.00007 0.00032
Tb10 -0.01795 0.00569 0.00354
Tb11 0.00017 -0.00004 -0.00037
Tb12 -0.00005 0.00002 -0.00128

H28 moved by 0.00750 -0.01299 0.00000
H1 -0.00003 -0.00004 -0.00019
H2 -0.00004 0.00006 0.00030
H3 0.00540 -0.01039 -0.00029
H4 0.00005 -0.00021 0.00000
H5 0.00016 -0.00069 -0.00076
H6 0.00005 0.00007 -0.00006
H7 -0.00011 -0.00008 0.00005
H8 0.00123 -0.00142 -0.00008
H9 -0.00002 0.00002 -0.00008
H10 0.00002 -0.00002 -0.00053
H11 -0.00003 -0.00002 0.00000
H12 0.00006 -0.00020 0.00001
H13 0.00594 -0.00039 0.00014
H14 0.00004 0.00002 0.00019
H15 -0.00002 -0.00025 0.00053
H16 0.00003 -0.00019 -0.00019
H17 -0.00002 0.00001 0.00005
H18 0.00050 -0.00185 0.00054
H19 0.00019 0.00011 -0.00009
H20 -0.00002 0.00004 0.00008
H21 -0.00002 0.00000 -0.00021
H22 -0.00031 -0.00011 -0.00007
H23 -0.00290 -0.00518 0.00007
H24 -0.00012 0.00029 0.00021
H25 0.00022 0.00004 0.00049
H26 0.00036 0.00008 0.00000
H27 -0.00009 0.00012 -0.00002
H28 -0.04620 0.07988 0.00069
H29 0.00023 -0.00011 -0.00009
H30 0.00005 0.00005 -0.00030
Cl1 0.00333 -0.00605 0.00813
Cl2 0.00010 0.00018 -0.00668
Cl3 0.00339 0.00100 0.00595
Cl4 0.00001 -0.00006 -0.00665
Cl5 -0.00300 -0.00235 0.00531
Cl6 0.00009 -0.00002 -0.00609
Tb1 0.00030 -0.00025 0.00051
Tb2 0.01727 -0.02927 0.00603
Tb3 -0.00039 -0.00037 -0.00044
Tb4 -0.00077 0.00033 -0.00262
Tb5 0.00037 0.00045 0.00055
Tb6 -0.00331 -0.01777 -0.00234
Tb7 -0.00014 0.00021 -0.00035
Tb8 -0.00083 -0.00022 0.00060
Tb9 -0.00064 -0.00014 0.00037
Tb10 0.01822 -0.00548 -0.00290
Tb11 0.00015 -0.00004 -0.00038
Tb12 0.00124 0.00019 0.00061

H28 moved by -0.00098 -0.00169 0.01487
H1 -0.00002 -0.00004 0.00004
H2 0.00012 -0.00005 0.00043
H3 0.00350 -0.00663 -0.00183
H4 0.00001 -0.00001 0.00063
H5 -0.00075 0.00063 -0.00097
H6 -0.00007 0.00016 0.00033
H7 -0.00012 -0.00010 0.00042
H8 -0.00006 -0.00026 -0.00133
H9 0.00000 0.00001 0.00021
H10 0.00001 -0.00002 -0.00040
H11 -0.00003 -0.00001 0.00014
H12 -0.00021 -0.00025 0.00036
H13 -0.00736 0.00032 -0.00180
H14 0.00002 0.00004 0.00022
H15 -0.00041 -0.00100 -0.00078
H16 0.00009 -0.00017 0.00025
H17 0.00001 0.00002 0.00042
H18 -0.00019 -0.00016 -0.00110
H19 0.00017 0.00008 0.00024
H20 -0.00002 0.00004 0.00022
H21 -0.00002 -0.00001 -0.00001
H22 -0.00026 0.00014 0.00025
H23 0.00283 0.00430 -0.00171
H24 0.00004 0.00004 0.00219
H25 0.00070 0.00021 -0.00096
H26 0.00031 0.00014 0.00042
H27 -0.00011 0.00013 0.00036
H28 0.00599 0.01037 -0.02470
H29 0.00023 -0.00009 0.00022
H30 0.00004 0.00006 -0.00013
Cl1 -0.00251 0.00468 0.00739
Cl2 0.00009 0.00017 -0.00621
Cl3 0.00523 0.00002 0.00742
Cl4 -0.00003 -0.00002 -0.00630
Cl5 -0.00342 -0.00571 0.00650
Cl6 0.00011 -0.00001 -0.00563
Tb1 0.00024 -0.00014 -0.00038
Tb2 0.00154 -0.00472 0.01279
Tb3 -0.00044 -0.00037 -0.00135
Tb4 -0.00179 0.00110 -0.00243
Tb5 0.00022 0.00029 -0.00039
Tb6 -0.00042 -0.00177 0.01164
Tb7 -0.00013 0.00018 -0.00129
Tb8 0.00172 0.00068 -0.00244
Tb9 -0.00042 -0.00012 -0.00059
Tb10 -0.00467 -0.00041 0.01273
Tb11 0.00020 -0.00003 -0.00131
Tb12 0.00005 -0.00174 -0.00182

H28 moved by 0.00098 0.00169 -0.01487
H1 -0.00002 -0.00004 -0.00042
H2 -0.00023 0.00028 -0.00012
H3 -0.00346 0.00660 0.00168
H4 0.00005 0.00002 -0.00063
H5 0.00033 -0.00077 0.00111
H6 0.00002 0.00021 -0.00050
H7 -0.00011 -0.00005 -0.00034
H8 0.00009 0.00019 0.00117
H9 -0.00005 0.00003 -0.00041
H10 0.00001 -0.00002 -0.00067
H11 -0.00003 -0.00001 -0.00014
H12 0.00025 -0.00011 -0.00019
H13 0.00759 -0.00018 0.00167
H14 0.00002 0.00004 0.00018
H15 0.00043 0.00089 0.00097
H16 0.00003 -0.00007 -0.00056
H17 -0.00004 0.00001 -0.00031
H18 0.00017 0.00019 0.00215
H19 0.00021 0.00011 -0.00038
H20 -0.00002 0.00004 -0.00005
H21 -0.00002 -0.00001 -0.00041
H22 -0.00036 -0.00031 -0.00025
H23 -0.00266 -0.00454 0.00169
H24 0.00000 -0.00002 -0.00172
H25 -0.00112 0.00001 0.00112
H26 0.00031 0.00003 -0.00041
H27 -0.00007 0.00009 -0.00040
H28 -0.00615 -0.01062 0.02522
H29 0.00024 -0.00013 -0.00039
H30 0.00004 0.00006 -0.00046
Cl1 0.00261 -0.00474 0.00588
Cl2 0.00008 0.00017 -0.00716
Cl3 -0.00549 -0.00037 0.00591
Cl4 -0.00002 0.00000 -0.00701
Cl5 0.00325 0.00583 0.00560
Cl6 0.00012 -0.00001 -0.00654
Tb1 0.00041 -0.00047 0.00148
Tb2 -0.00122 0.00428 -0.01191
Tb3 -0.00034 -0.00037 0.00051
Tb4 0.00113 -0.00193 0.00135
Tb5 0.00041 0.00058 0.00143
Tb6 0.00129 0.00268 -0.01069
Tb7 -0.00015 0.00021 0.00056
Tb8 -0.00233 -0.00006 0.00130
Tb9 -0.00078 -0.00009 0.00126
Tb10 0.00430 0.00047 -0.01183
Tb11 0.00012 -0.00006 0.00055
Tb12 0.00114 0.00191 0.00112

Cl1 moved by 0.01500 0.00000 0.00000
H1 0.00000 -0.00004 -0.00019
H2 -0.00013 0.00012 0.00013
H3 -0.00106 0.00019 -0.00028
H4 0.00003 0.00002 -0.00026
H5 -0.00016 0.00010 0.00111
H6 -0.00008 0.00019 0.00003
H7 -0.00011 -0.00008 -0.00002
H8 0.00122 0.00455 -0.00397
H9 -0.00004 0.00003 -0.00011
H10 0.00001 0.00001 -0.00053
H11 -0.00003 -0.00001 0.00000
H12 0.00006 -0.00022 0.00009
H13 0.00065 -0.00035 0.00011
H14 -0.00003 0.00004 0.00045
H15 -0.00050 -0.00016 -0.00212
H16 0.00006 -0.00008 -0.00040
H17 -0.00002 0.00001 0.00006
H18 0.00692 0.00000 0.00640
H19 0.00019 0.00009 -0.00007
H20 -0.00002 0.00001 0.00008
H21 -0.00003 0.00000 -0.00021
H22 -0.00028 -0.00006 0.00001
H23 0.00085 0.00131 -0.00005
H24 0.00002 0.00003 0.00010
H25 -0.00052 -0.00021 0.00106
H26 0.00034 0.00012 0.00014
H27 -0.00009 0.00011 0.00004
H28 0.00054 -0.00355 -0.00265
H29 0.00025 -0.00011 -0.00008
H30 0.00011 0.00006 -0.00030
Cl1 -0.06200 -0.00249 0.00592
Cl2 0.00162 0.00018 -0.00919
Cl3 0.00859 -0.00138 0.00677
Cl4 0.00033 -0.00075 -0.00536
Cl5 0.00666 0.00010 0.00615
Cl6 0.00038 0.00065 -0.00495
Tb1 0.00033 -0.00032 0.00053
Tb2 0.00998 -0.00413 0.00847
Tb3 -0.00023 -0.00065 -0.00038
Tb4 0.00114 -0.00045 -0.00043
Tb5 0.00031 0.00044 0.00062
Tb6 0.01562 0.00085 -0.01564
Tb7 0.00000 0.00052 -0.00034
Tb8 -0.00094 0.00065 -0.00076
Tb9 -0.00060 -0.00009 0.00028
Tb10 0.01094 0.00509 0.01066
Tb11 -0.00022 -0.00006 -0.00046
Tb12 -0.00005 -0.00026 -0.00046

Cl1 moved by -0.01500 0.00000 0.00000
H1 -0.00003 -0.00004 -0.00020
H2 0.00001 0.00011 0.00018
H3 0.00111 -0.00021 0.00005
H4 0.00004 -0.00001 0.00025
H5 -0.00023 -0.00029 -0.00097
H6 0.00004 0.00018 -0.00021
H7 -0.00012 -0.00007 0.00011
H8 -0.00117 -0.00465 0.00381
H9 -0.00001 0.00001 -0.00009
H10 0.00001 -0.00004 -0.00054
H11 -0.00003 0.00000 0.00001
H12 -0.00001 -0.00014 0.00009
H13 -0.00044 0.00052 -0.00019
H14 0.00007 0.00004 -0.00006
H15 0.00058 0.00013 0.00238
H16 0.00006 -0.00016 0.00009
H17 -0.00001 0.00002 0.00005
H18 -0.00690 0.00004 -0.00522
H19 0.00020 0.00010 -0.00007
H20 -0.00001 0.00007 0.00008
H21 -0.00001 -0.00002 -0.00021
H22 -0.00034 -0.00011 0.00000
H23 -0.00068 -0.00157 0.00010
H24 0.00003 -0.00001 0.00032
H25 0.00004 0.00042 -0.00090
H26 0.00028 0.00005 -0.00014
H27 -0.00010 0.00012 -0.00007
H28 -0.00062 0.00346 0.00324
H29 0.00022 -0.00011 -0.00008
H30 -0.00002 0.00006 -0.00029
Cl1 0.06309 0.00249 0.00563
Cl2 -0.00143 0.00016 -0.00423
Cl3 -0.00877 0.00125 0.00662
Cl4 -0.00037 0.00073 -0.00795
Cl5 -0.00687 -0.00028 0.00605
Cl6 -0.00014 -0.00066 -0.00722
Tb1 0.00033 -0.00030 0.00057
Tb2 -0.00961 0.00346 -0.00752
Tb3 -0.00056 -0.00008 -0.00047
Tb4 -0.00179 -0.00042 -0.00060
Tb5 0.00033 0.00043 0.00042
Tb6 -0.01619 -0.00014 0.01775
Tb7 -0.00027 -0.00012 -0.00040
Tb8 0.00028 -0.00004 -0.00036
Tb9 -0.00061 -0.00011 0.00040
Tb10 -0.01117 -0.00471 -0.00964
Tb11 0.00055 -0.00003 -0.00031
Tb12 0.00126 0.00048 -0.00024

Cl1 moved by -0.00750 0.01299 0.00000
H1 -0.00003 -0.00004 -0.00020
H2 -0.00002 0.00007 0.00015
H3 0.00073 -0.00083 -0.00030
H4 0.00005 0.00002 -0.00026
H5 -0.00006 -0.00059 -0.00217
H6 0.00003 0.00015 -0.00032
H7 -0.00012 -0.00007 0.00005
H8 0.00340 0.00333 -0.00398
H9 -0.00001 0.00001 -0.00010
H10 -0.00001 -0.00003 -0.00054
H11 -0.00003 0.00000 0.00000
H12 0.00002 -0.00013 0.00009
H13 0.00093 0.00150 -0.00012
H14 0.00003 0.00004 0.00007
H15 0.00019 0.00011 0.00113
H16 0.00007 -0.00016 -0.00003
H17 0.00000 0.00003 -0.00001
H18 -0.00333 -0.00121 -0.00239
H19 0.00019 0.00010 -0.00007
H20 0.00001 0.00005 0.00008
H21 -0.00001 -0.00001 -0.00021
H22 -0.00036 -0.00006 0.00003
H23 -0.00051 0.00019 0.00017
H24 0.00005 -0.00004 0.00041
H25 -0.00039 -0.00028 0.00106
H26 0.00032 0.00011 0.00015
H27 -0.00009 0.00012 0.00004
H28 -0.00354 0.00595 0.00621
H29 0.00023 -0.00012 -0.00008
H30 0.00001 0.00012 -0.00029
Cl1 0.02887 -0.05492 0.00573
Cl2 -0.00069 0.00006 -0.00545
Cl3 -0.00335 0.00571 0.00674
Cl4 -0.00085 0.00129 -0.00916
Cl5 -0.00553 0.00693 0.00618
Cl6 0.00054 0.00061 -0.00490
Tb1 0.00035 -0.00031 0.00064
Tb2 -0.00705 0.01314 -0.01556
Tb3 -0.00074 -0.00039 -0.00039
Tb4 -0.00106 0.00083 -0.00048
Tb5 0.00031 0.00042 0.00050
Tb6 -0.00795 0.00686 0.00860
Tb7 0.00004 -0.00014 -0.00045
Tb8 -0.00032 -0.00041 -0.00065
Tb9 -0.00059 -0.00009 0.00027
Tb10 -0.00133 0.01211 0.01070
Tb11 0.00036 0.00023 -0.00034
Tb12 0.00121 -0.00024 -0.00058

Cl1 moved by 0.00750 -0.01299 0.00000
H1 -0.00001 -0.00004 -0.00019
H2 -0.00010 0.00017 0.00016
H3 -0.00071 0.00081 0.00006
H4 0.00001 0.00000 0.00025
H5 -0.00034 0.00042 0.00236
H6 -0.00007 0.00022 0.00015
H7 -0.00011 -0.00008 0.00004
H8 -0.00340 -0.00340 0.00382
H9 -0.00004 0.00003 -0.00010
H10 0.00003 0.00000 -0.00053
H11 -0.00003 -0.00002 0.00000
H12 0.00002 -0.00023 0.00009
H13 -0.00072 -0.00137 0.00005
H14 0.00000 0.00004 0.00032
H15 -0.00014 -0.00014 -0.00094
H16 0.00005 -0.00007 -0.00028
H17 -0.00003 0.00001 0.00012
H18 0.00333 0.00126 0.00346
H19 0.00020 0.00009 -0.00007
H20 -0.00004 0.00003 0.00008
H21 -0.00003 -0.00001 -0.00021
H22 -0.00026 -0.00011 -0.00002
H23 0.00073 -0.00042 -0.00013
H24 -0.00001 0.00006 0.00001
H25 -0.00009 0.00049 -0.00090
H26 0.00030 0.00006 -0.00015
H27 -0.00010 0.00011 -0.00007
H28 0.00343 -0.00603 -0.00551
H29 0.00025 -0.00010 -0.00008
H30 0.00007 0.00001 -0.00029
Cl1 -0.02936 0.05584 0.00581
Cl2 0.00086 0.00029 -0.00792
Cl3 0.00300 -0.00613 0.00665
Cl4 0.00078 -0.00129 -0.00420
Cl5 0.00549 -0.00682 0.00603
Cl6 -0.00032 -0.00062 -0.00728
Tb1 0.00031 -0.00031 0.00045
Tb2 0.00797 -0.01471 0.01754
Tb3 -0.00005 -0.00034 -0.00046
Tb4 0.00043 -0.00172 -0.00055
Tb5 0.00032 0.00045 0.00054
Tb6 0.00845 -0.00618 -0.00754
Tb7 -0.00032 0.00053 -0.00029
Tb8 -0.00033 0.00104 -0.00048
Tb9 -0.00061 -0.00011 0.00041
Tb10 0.00122 -0.01180 -0.00968
Tb11 -0.00004 -0.00032 -0.00043
Tb12 -0.00002 0.00044 -0.00012

Cl1 moved by -0.00098 -0.00169 0.01487
H1 -0.00001 -0.00004 0.00022
H2 -0.00011 0.00030 0.00167
H3 -0.00068 -0.00113 0.01374
H4 -0.00004 -0.00010 0.00054
H5 0.00004 -0.00055 0.00066
H6 0.00011 0.00007 0.00091
H7 -0.00014 -0.00008 0.00121
H8 -0.00062 -0.00112 0.00213
H9 -0.00005 0.00004 0.00091
H10 0.00001 -0.00002 -0.00006
H11 -0.00004 0.00000 0.00041
H12 0.00008 -0.00020 0.00096
H13 0.00012 -0.00027 -0.00004
H14 0.00008 0.00006 0.00052
H15 -0.00056 -0.00007 0.00070
H16 -0.00010 -0.00006 0.00086
H17 -0.00002 -0.00001 0.00122
H18 -0.00209 0.00021 0.00079
H19 0.00024 0.00010 0.00088
H20 -0.00002 0.00004 0.00049
H21 -0.00002 -0.00002 0.00019
H22 -0.00036 -0.00013 0.00087
H23 -0.00022 -0.00026 0.00002
H24 0.00000 0.00007 0.00054
H25 0.00022 0.00085 0.00043
H26 0.00033 0.00011 0.00098
H27 -0.00007 0.00014 0.00113
H28 0.00113 -0.00172 0.00057
H29 0.00022 -0.00015 0.00087
H30 0.00004 0.00005 0.00006
Cl1 0.00465 0.00778 -0.10757
Cl2 -0.00242 0.00018 -0.00268
Cl3 -0.00072 -0.00087 0.00163
Cl4 0.00129 -0.00213 -0.00266
Cl5 -0.00040 -0.00089 0.00100
Cl6 0.00110 0.00175 -0.00282
Tb1 0.00019 -0.00019 -0.00197
Tb2 0.00674 -0.01441 0.03472
Tb3 -0.00044 -0.00044 -0.00313
Tb4 -0.00045 -0.00094 -0.00524
Tb5 0.00054 0.00041 -0.00201
Tb6 -0.01523 -0.00104 0.03498
Tb7 -0.00025 0.00033 -0.00302
Tb8 -0.00041 0.00040 -0.00238
Tb9 -0.00068 -0.00018 -0.00217
Tb10 0.00793 0.01402 0.03410
Tb11 0.00034 -0.00009 -0.00303
Tb12 0.00075 0.00019 -0.00216

Cl1 moved by 0.00098 0.00169 -0.01487
H1 -0.00002 -0.00003 -0.00062
H2 -0.00001 -0.00007 -0.00136
H3 0.00070 0.00107 -0.01344
H4 0.00010 0.00011 -0.00055
H5 -0.00041 0.00034 -0.00054
H6 -0.00016 0.00029 -0.00110
H7 -0.00009 -0.00007 -0.00113
H8 0.00064 0.00102 -0.00226
H9 0.00000 0.00000 -0.00113
H10 0.00001 -0.00002 -0.00102
H11 -0.00003 -0.00001 -0.00040
H12 -0.00004 -0.00016 -0.00080
H13 0.00011 0.00042 -0.00008
H14 -0.00004 0.00002 -0.00014
H15 0.00059 0.00003 -0.00052
H16 0.00022 -0.00018 -0.00119
H17 -0.00001 0.00005 -0.00113
H18 0.00200 -0.00018 0.00027
H19 0.00015 0.00009 -0.00104
H20 -0.00001 0.00003 -0.00033
H21 -0.00002 0.00000 -0.00061
H22 -0.00026 -0.00003 -0.00088
H23 0.00040 0.00002 -0.00001
H24 0.00004 -0.00005 -0.00013
H25 -0.00068 -0.00061 -0.00028
H26 0.00030 0.00006 -0.00100
H27 -0.00012 0.00009 -0.00117
H28 -0.00118 0.00154 0.00001
H29 0.00025 -0.00007 -0.00105
H30 0.00005 0.00007 -0.00065
Cl1 -0.00437 -0.00737 0.11842
Cl2 0.00270 0.00016 -0.01083
Cl3 0.00056 0.00053 0.01174
Cl4 -0.00140 0.00221 -0.01079
Cl5 0.00017 0.00091 0.01118
Cl6 -0.00091 -0.00183 -0.00945
Tb1 0.00046 -0.00042 0.00311
Tb2 -0.00588 0.01298 -0.03305
Tb3 -0.00034 -0.00029 0.00230
Tb4 -0.00020 0.00006 0.00419
Tb5 0.00010 0.00046 0.00309
Tb6 0.01482 0.00176 -0.03318
Tb7 -0.00002 0.00006 0.00230
Tb8 -0.00025 0.00022 0.00133
Tb9 -0.00052 -0.00002 0.00289
Tb10 -0.00782 -0.01319 -0.03280
Tb11 -0.00002 0.00001 0.00229
Tb12 0.00046 0.00001 0.00152

Cl2 moved by 0.01500 0.00000 0.00000
H1 -0.00002 -0.00005 -0.00032
H2 -0.00004 0.00009 0.00029
H3 0.00002 -0.00001 -0.00012
H4 0.00004 0.00001 0.00000
H5 -0.00021 -0.00009 0.00007
H6 -0.00009 0.00017 -0.00009
H7 -0.00119 -0.00028 -0.00007
H8 0.00001 -0.00001 -0.00008
H9 -0.00028 0.00034 0.00088
H10 0.00061 0.00350 -0.00346
H11 -0.00003 -0.00003 -0.00025
H12 -0.00002 -0.00017 0.00022
H13 0.00011 0.00008 0.00001
H14 0.00001 0.00005 0.00019
H15 0.00004 -0.00002 0.00010
H16 0.00011 -0.00009 -0.00014
H17 0.00057 0.00041 0.00020
H18 0.00005 0.00002 0.00053
H19 0.00022 -0.00010 0.00097
H20 0.00119 -0.00461 -0.00382
H21 -0.00008 -0.00001 -0.00001
H22 -0.00037 -0.00011 -0.00024
H23 0.00010 -0.00011 0.00002
H24 0.00002 0.00000 0.00021
H25 -0.00025 0.00010 0.00008
H26 0.00035 0.00006 0.00000
H27 0.00074 -0.00133 -0.00011
H28 -0.00005 -0.00009 0.00030
H29 -0.00028 0.00002 -0.00237
H30 0.00695 0.00008 0.00551
Cl1 0.00154 0.00000 0.00420
Cl2 -0.06295 0.00264 -0.00585
Cl3 0.00026 0.00057 0.00798
Cl4 0.00866 0.00143 -0.00660
Cl5 0.00014 -0.00065 0.00722
Cl6 0.00685 -0.00030 -0.00606
Tb1 0.00181 -0.00030 0.00057
Tb2 0.00030 -0.00050 0.00041
Tb3 0.01055 -0.00510 0.00964
Tb4 -0.00031 -0.00044 -0.00054
Tb5 -0.00029 0.00007 0.00030
Tb6 0.00001 0.00035 0.00035
Tb7 0.00956 0.00390 0.00760
Tb8 -0.00034 0.00032 -0.00063
Tb9 -0.00123 0.00027 0.00026
Tb10 -0.00002 0.00035 0.00043
Tb11 0.01665 -0.00051 -0.01755
Tb12 0.00059 0.00008 -0.00024

Cl2 moved by -0.01500 0.00000 0.00000
H1 -0.00001 -0.00003 -0.00007
H2 -0.00007 0.00014 0.00002
H3 0.00001 -0.00003 0.00001
H4 0.00002 0.00000 -0.00001
H5 -0.00018 -0.00010 0.00007
H6 0.00004 0.00019 -0.00008
H7 0.00094 0.00014 0.00029
H8 0.00002 -0.00007 -0.00008
H9 0.00023 -0.00031 -0.00108
H10 -0.00059 -0.00350 0.00239
H11 -0.00003 0.00002 0.00026
H12 0.00007 -0.00019 -0.00005
H13 0.00012 0.00007 -0.00010
H14 0.00002 0.00003 0.00019
H15 0.00001 -0.00002 0.00010
H16 0.00001 -0.00015 -0.00018
H17 -0.00058 -0.00035 -0.00010
H18 -0.00008 0.00001 0.00054
H19 0.00017 0.00030 -0.00111
H20 -0.00124 0.00465 0.00399
H21 0.00004 -0.00001 -0.00041
H22 -0.00026 -0.00006 0.00024
H23 0.00009 -0.00012 0.00001
H24 0.00002 0.00002 0.00021
H25 -0.00023 0.00012 0.00008
H26 0.00027 0.00011 -0.00001
H27 -0.00092 0.00153 0.00006
H28 -0.00004 -0.00004 0.00029
H29 0.00073 -0.00024 0.00215
H30 -0.00691 0.00005 -0.00621
Cl1 -0.00151 0.00002 0.00916
Cl2 0.06209 -0.00232 -0.00576
Cl3 -0.00044 -0.00091 0.00539
Cl4 -0.00870 -0.00125 -0.00674
Cl5 -0.00038 0.00066 0.00496
Cl6 -0.00664 0.00010 -0.00615
Tb1 -0.00114 -0.00031 0.00051
Tb2 -0.00002 0.00011 0.00034
Tb3 -0.01143 0.00466 -0.01074
Tb4 -0.00032 -0.00043 -0.00050
Tb5 0.00092 0.00079 0.00077
Tb6 0.00078 0.00038 0.00052
Tb7 -0.00993 -0.00378 -0.00856
Tb8 -0.00032 0.00029 -0.00047
Tb9 0.00002 -0.00046 0.00044
Tb10 -0.00030 -0.00026 0.00035
Tb11 -0.01498 0.00040 0.01553
Tb12 0.00061 0.00012 -0.00043

Cl2 moved by -0.00750 0.01299 0.00000
H1 -0.00003 -0.00007 -0.00032
H2 -0.00009 0.00019 -0.00012
H3 0.00001 -0.00002 -0.00004
H4 0.00002 0.00000 0.00000
H5 -0.00018 -0.00010 0.00008
H6 0.00001 0.00013 -0.00006
H7 0.00023 -0.00070 0.00045
H8 -0.00001 -0.00006 -0.00008
H9 0.00037 -0.00071 -0.00208
H10 0.00291 0.00246 -0.00341
H11 -0.00005 0.00002 0.00051
H12 0.00003 -0.00017 0.00021
H13 0.00011 0.00008 0.00001
H14 0.00002 0.00004 0.00019
H15 0.00002 -0.00003 0.00010
H16 0.00000 -0.00011 -0.00019
H17 -0.00147 0.00101 -0.00003
H18 -0.00004 0.00007 0.00054
H19 0.00003 -0.00024 0.00114
H20 -0.00459 0.00795 0.00780
H21 0.00001 -0.00001 -0.00031
H22 -0.00029 -0.00011 0.00010
H23 0.00008 -0.00011 -0.00005
H24 0.00001 0.00002 0.00021
H25 -0.00024 0.00012 0.00008
H26 0.00032 0.00012 -0.00001
H27 -0.00025 0.00182 -0.00008
H28 -0.00002 -0.00005 0.00029
H29 0.00059 -0.00012 0.00114
H30 -0.00357 -0.00122 -0.00320
Cl1 -0.00072 -0.00009 0.00789
Cl2 0.03377 -0.05820 -0.00577
Cl3 0.00039 0.00037 0.00787
Cl4 -0.00560 0.00456 -0.00679
Cl5 -0.00080 0.00126 0.00379
Cl6 -0.00108 0.00715 -0.00622
Tb1 -0.00041 0.00096 0.00042
Tb2 -0.00020 -0.00020 0.00041
Tb3 -0.01047 0.01718 -0.02147
Tb4 -0.00033 -0.00042 -0.00044
Tb5 0.00092 0.00005 0.00087
Tb6 0.00061 0.00064 0.00047
Tb7 -0.00247 0.01023 0.00812
Tb8 -0.00033 0.00029 -0.00062
Tb9 -0.00058 -0.00083 0.00063
Tb10 0.00002 -0.00030 0.00030
Tb11 -0.00729 0.00703 0.00803
Tb12 0.00061 0.00011 -0.00036

Cl2 moved by 0.00750 -0.01299 0.00000
H1 0.00000 -0.00001 -0.00007
H2 -0.00003 0.00004 0.00043
H3 0.00002 -0.00001 -0.00007
H4 0.00004 0.00001 -0.00001
H5 -0.00021 -0.00009 0.00006
H6 -0.00005 0.00023 -0.00011
H7 -0.00047 0.00056 -0.00024
H8 0.00004 -0.00002 -0.00008
H9 -0.00041 0.00072 0.00183
H10 -0.00285 -0.00249 0.00235
H11 -0.00002 -0.00003 -0.00051
H12 0.00001 -0.00019 -0.00003
H13 0.00012 0.00007 -0.00010
H14 0.00001 0.00004 0.00020
H15 0.00003 -0.00001 0.00010
H16 0.00012 -0.00012 -0.00013
H17 0.00140 -0.00099 0.00012
H18 0.00002 -0.00003 0.00053
H19 0.00037 0.00044 -0.00129
H20 0.00461 -0.00797 -0.00779
H21 -0.00006 -0.00001 -0.00011
H22 -0.00033 -0.00006 -0.00010
H23 0.00010 -0.00011 0.00008
H24 0.00003 0.00000 0.00021
H25 -0.00023 0.00010 0.00008
H26 0.00030 0.00005 0.00000
H27 0.00010 -0.00156 0.00004
H28 -0.00007 -0.00007 0.00029
H29 -0.00013 -0.00011 -0.00131
H30 0.00364 0.00132 0.00262
Cl1 0.00078 0.00010 0.00541
Cl2 -0.03304 0.05756 -0.00556
Cl3 -0.00055 -0.00072 0.00550
Cl4 0.00536 -0.00462 -0.00655
Cl5 0.00058 -0.00127 0.00844
Cl6 0.00144 -0.00703 -0.00599
Tb1 0.00106 -0.00156 0.00066
Tb2 0.00047 -0.00019 0.00033
Tb3 0.00896 -0.01666 0.01921
Tb4 -0.00031 -0.00045 -0.00060
Tb5 -0.00028 0.00082 0.00019
Tb6 0.00018 0.00009 0.00039
Tb7 0.00198 -0.01011 -0.00912
Tb8 -0.00033 0.00033 -0.00048
Tb9 -0.00063 0.00062 0.00006
Tb10 -0.00034 0.00038 0.00047
Tb11 0.00796 -0.00706 -0.00907
Tb12 0.00059 0.00009 -0.00031

Cl2 moved by -0.00098 -0.00169 0.01487
H1 -0.00002 -0.00009 0.00018
H2 -0.00005 0.00008 0.00121
H3 -0.00001 -0.00003 0.00113
H4 0.00004 0.00001 0.00040
H5 -0.00016 -0.00007 0.00110
H6 0.00016 0.00015 0.00143
H7 -0.00067 0.00124 0.01337
H8 0.00002 -0.00004 0.00033
H9 0.00031 -0.00058 0.00064
H10 0.00038 0.00056 0.00083
H11 -0.00008 0.00010 0.00046
H12 0.00016 -0.00007 0.00107
H13 0.00012 0.00011 0.00111
H14 0.00001 0.00003 0.00062
H15 -0.00002 0.00001 0.00106
H16 0.00004 -0.00005 0.00073
H17 0.00032 0.00005 0.00009
H18 -0.00002 0.00002 0.00090
H19 0.00047 0.00072 0.00010
H20 0.00039 -0.00033 0.00077
H21 0.00003 -0.00003 0.00013
H22 -0.00047 -0.00014 0.00102
H23 0.00010 -0.00013 0.00119
H24 0.00002 0.00001 0.00062
H25 -0.00024 0.00006 0.00105
H26 0.00026 0.00003 0.00089
H27 -0.00045 0.00003 0.00004
H28 -0.00004 -0.00006 0.00077
H29 -0.00028 -0.00010 0.00050
H30 -0.00188 0.00020 -0.00002
Cl1 -0.00259 0.00002 0.01080
Cl2 0.00377 0.00702 -0.11840
Cl3 0.00112 0.00180 0.01032
Cl4 -0.00037 -0.00070 -0.01168
Cl5 0.00106 -0.00207 0.00992
Cl6 -0.00072 -0.00092 -0.01116
Tb1 -0.00004 -0.00028 -0.00414
Tb2 0.00009 -0.00030 -0.00234
Tb3 0.00819 -0.01717 0.03645
Tb4 -0.00033 -0.00034 -0.00310
Tb5 0.00025 0.00041 -0.00140
Tb6 0.00058 0.00035 -0.00224
Tb7 0.00529 0.01043 0.03018
Tb8 -0.00047 0.00013 -0.00309
Tb9 -0.00042 0.00006 -0.00160
Tb10 -0.00029 0.00017 -0.00229
Tb11 -0.01433 -0.00047 0.03296
Tb12 0.00076 0.00018 -0.00290

Cl2 moved by 0.00098 0.00169 -0.01487
H1 -0.00001 0.00001 -0.00057
H2 -0.00007 0.00016 -0.00088
H3 0.00003 0.00000 -0.00122
H4 0.00002 0.00001 -0.00041
H5 -0.00022 -0.00012 -0.00094
H6 -0.00021 0.00021 -0.00160
H7 0.00045 -0.00142 -0.01368
H8 0.00001 -0.00003 -0.00049
H9 -0.00037 0.00064 -0.00083
H10 -0.00036 -0.00060 -0.00194
H11 0.00002 -0.00011 -0.00044
H12 -0.00012 -0.00029 -0.00088
H13 0.00011 0.00004 -0.00119
H14 0.00003 0.00004 -0.00022
H15 0.00007 -0.00004 -0.00085
H16 0.00007 -0.00018 -0.00103
H17 -0.00035 -0.00001 0.00005
H18 -0.00001 0.00002 0.00018
H19 -0.00010 -0.00055 -0.00022
H20 -0.00045 0.00045 -0.00059
H21 -0.00008 0.00001 -0.00054
H22 -0.00015 -0.00002 -0.00100
H23 0.00008 -0.00010 -0.00114
H24 0.00002 0.00001 -0.00019
H25 -0.00023 0.00016 -0.00087
H26 0.00036 0.00014 -0.00087
H27 0.00027 0.00020 -0.00005
H28 -0.00005 -0.00006 -0.00018
H29 0.00078 -0.00012 -0.00065
H30 0.00203 -0.00008 -0.00056
Cl1 0.00253 0.00000 0.00265
Cl2 -0.00375 -0.00712 0.10752
Cl3 -0.00124 -0.00206 0.00314
Cl4 0.00031 0.00065 -0.00163
Cl5 -0.00123 0.00199 0.00238
Cl6 0.00095 0.00089 -0.00102
Tb1 0.00070 -0.00034 0.00524
Tb2 0.00019 -0.00009 0.00305
Tb3 -0.00968 0.01762 -0.03834
Tb4 -0.00030 -0.00054 0.00202
Tb5 0.00039 0.00046 0.00240
Tb6 0.00021 0.00038 0.00306
Tb7 -0.00592 -0.01068 -0.03141
Tb8 -0.00019 0.00049 0.00196
Tb9 -0.00079 -0.00027 0.00224
Tb10 -0.00003 -0.00009 0.00303
Tb11 0.01583 0.00034 -0.03465
Tb12 0.00044 0.00003 0.00218

Cl5 moved by 0.01500 0.00000 0.00000
H1 -0.00002 -0.00005 -0.00020
H2 -0.00004 0.00008 0.00015
H3 0.00155 -0.00068 -0.00011
H4 0.00006 0.00001 0.00051
H5 -0.00099 -0.00008 -0.00186
H6 0.00005 0.00017 -0.00036
H7 -0.00011 -0.00007 0.00005
H8 0.00920 -0.00004 0.00774
H9 -0.00003 0.00001 -0.00010
H10 0.00001 -0.00004 -0.00053
H11 -0.00003 0.00000 0.00001
H12 0.00006 -0.00014 0.00006
H13 0.00168 0.00079 -0.00011
H14 0.00000 0.00007 0.00007
H15 -0.00016 -0.00033 0.00132
H16 0.00003 -0.00012 -0.00004
H17 -0.00001 0.00001 0.00011
H18 0.00069 -0.00367 -0.00233
H19 0.00021 0.00010 -0.00007
H20 0.00003 0.00004 0.00008
H21 -0.00001 -0.00001 -0.00021
H22 -0.00037 -0.00008 0.00002
H23 -0.00062 -0.00010 0.00029
H24 0.00001 -0.00002 0.00011
H25 -0.00045 0.00043 0.00129
H26 0.00032 0.00007 0.00011
H27 -0.00010 0.00012 -0.00007
H28 0.00066 0.00366 -0.00260
H29 0.00022 -0.00010 -0.00007
H30 0.00004 0.00008 -0.00029
Cl1 0.00677 -0.00235 0.00654
Cl2 0.00035 -0.00047 -0.00558
Cl3 0.00663 0.00218 0.00657
Cl4 0.00024 0.00063 -0.00555
Cl5 -0.06580 0.00002 0.00497
Cl6 0.00149 -0.00001 -0.00822
Tb1 0.00035 -0.00031 0.00063
Tb2 0.01864 -0.00023 -0.01898
Tb3 -0.00027 -0.00008 -0.00038
Tb4 -0.00095 -0.00010 -0.00025
Tb5 0.00032 0.00042 0.00045
Tb6 0.01030 0.00349 0.00897
Tb7 -0.00048 0.00018 -0.00045
Tb8 -0.00096 -0.00001 -0.00022
Tb9 -0.00062 -0.00009 0.00031
Tb10 0.00975 -0.00316 0.00900
Tb11 0.00031 -0.00032 -0.00034
Tb12 0.00205 0.00011 -0.00045

Cl5 moved by -0.01500 0.00000 0.00000
H1 -0.00002 -0.00003 -0.00019
H2 -0.00008 0.00015 0.00016
H3 -0.00153 0.00069 0.00001
H4 0.00000 0.00001 -0.00051
H5 0.00064 -0.00012 0.00205
H6 -0.00010 0.00019 0.00019
H7 -0.00012 -0.00008 0.00004
H8 -0.00906 -0.00004 -0.00776
H9 -0.00002 0.00003 -0.00010
H10 0.00002 0.00001 -0.00053
H11 -0.00003 -0.00001 0.00000
H12 -0.00001 -0.00023 0.00012
H13 -0.00147 -0.00069 0.00003
H14 0.00004 0.00001 0.00032
H15 0.00021 0.00028 -0.00112
H16 0.00009 -0.00011 -0.00027
H17 -0.00002 0.00003 0.00000
H18 -0.00070 0.00373 0.00339
H19 0.00018 0.00010 -0.00007
H20 -0.00006 0.00004 0.00008
H21 -0.00003 -0.00001 -0.00021
H22 -0.00025 -0.00009 -0.00003
H23 0.00080 -0.00012 -0.00038
H24 0.00004 0.00004 0.00031
H25 -0.00003 -0.00020 -0.00112
H26 0.00030 0.00010 -0.00011
H27 -0.00009 0.00011 0.00004
H28 -0.00074 -0.00381 0.00318
H29 0.00025 -0.00012 -0.00009
H30 0.00005 0.00004 -0.00029
Cl1 -0.00677 0.00256 0.00679
Cl2 -0.00018 0.00082 -0.00778
Cl3 -0.00686 -0.00270 0.00682
Cl4 -0.00028 -0.00066 -0.00776
Cl5 0.06669 -0.00001 0.00519
Cl6 -0.00123 -0.00001 -0.00401
Tb1 0.00031 -0.00031 0.00046
Tb2 -0.01979 -0.00016 0.02111
Tb3 -0.00052 -0.00065 -0.00048
Tb4 0.00032 -0.00078 -0.00082
Tb5 0.00032 0.00045 0.00059
Tb6 -0.00938 -0.00244 -0.00785
Tb7 0.00021 0.00021 -0.00030
Tb8 0.00030 0.00063 -0.00090
Tb9 -0.00059 -0.00011 0.00037
Tb10 -0.00995 0.00293 -0.00796
Tb11 0.00001 0.00023 -0.00043
Tb12 -0.00086 0.00010 -0.00021

Cl5 moved by -0.00750 0.01299 0.00000
H1 -0.00002 -0.00003 -0.00019
H2 -0.00004 0.00017 0.00016
H3 0.00011 0.00066 0.00010
H4 0.00002 -0.00001 -0.00026
H5 0.00022 -0.00018 0.00104
H6 -0.00007 0.00019 0.00004
H7 -0.00011 -0.00008 -0.00001
H8 -0.00452 -0.00128 -0.00395
H9 -0.00004 0.00003 -0.00010
H10 0.00003 -0.00001 -0.00053
H11 -0.00002 -0.00001 0.00000
H12 -0.00001 -0.00018 0.00010
H13 -0.00149 0.00002 -0.00011
H14 0.00004 0.00000 0.00045
H15 -0.00016 -0.00009 0.00113
H16 0.00008 -0.00017 -0.00002
H17 -0.00003 0.00002 0.00010
H18 -0.00344 0.00599 0.00635
H19 0.00019 0.00009 -0.00007
H20 -0.00004 0.00008 0.00008
H21 -0.00003 -0.00002 -0.00021
H22 -0.00027 -0.00014 -0.00002
H23 0.00045 -0.00114 -0.00020
H24 0.00001 -0.00001 0.00010
H25 0.00015 -0.00027 -0.00213
H26 0.00027 0.00007 -0.00024
H27 -0.00009 0.00012 -0.00001
H28 0.00267 0.00217 -0.00263
H29 0.00025 -0.00012 -0.00009
H30 0.00003 0.00005 -0.00029
Cl1 -0.00328 0.00815 0.00675
Cl2 -0.00062 0.00144 -0.00896
Cl3 -0.00355 0.00566 0.00675
Cl4 0.00041 0.00061 -0.00550
Cl5 0.03277 -0.05201 0.00537
Cl6 -0.00057 -0.00007 -0.00504
Tb1 0.00032 -0.00031 0.00053
Tb2 -0.00964 0.00688 0.01050
Tb3 -0.00023 -0.00067 -0.00052
Tb4 -0.00030 -0.00113 -0.00073
Tb5 0.00033 0.00043 0.00046
Tb6 -0.00119 0.01074 0.00841
Tb7 0.00004 0.00044 -0.00034
Tb8 0.00031 -0.00007 -0.00067
Tb9 -0.00060 -0.00012 0.00044
Tb10 -0.00806 0.01278 -0.01543
Tb11 -0.00015 -0.00005 -0.00035
Tb12 -0.00012 0.00136 -0.00024

Cl5 moved by 0.00750 -0.01299 0.00000
H1 -0.00001 -0.00005 -0.00020
H2 -0.00008 0.00006 0.00016
H3 -0.00010 -0.00071 -0.00020
H4 0.00004 0.00002 0.00025
H5 -0.00060 -0.00001 -0.00090
H6 0.00003 0.00017 -0.00022
H7 -0.00012 -0.00007 0.00010
H8 0.00457 0.00123 0.00379
H9 -0.00002 0.00001 -0.00010
H10 -0.00001 -0.00003 -0.00054
H11 -0.00004 -0.00001 0.00001
H12 0.00006 -0.00019 0.00008
H13 0.00175 0.00014 0.00004
H14 -0.00001 0.00008 -0.00005
H15 0.00021 0.00005 -0.00094
H16 0.00003 -0.00006 -0.00029
H17 0.00000 0.00002 0.00001
H18 0.00339 -0.00592 -0.00518
H19 0.00020 0.00010 -0.00007
H20 0.00001 -0.00001 0.00008
H21 -0.00002 0.00000 -0.00021
H22 -0.00035 -0.00002 0.00002
H23 -0.00028 0.00092 0.00011
H24 0.00004 0.00003 0.00032
H25 -0.00064 0.00051 0.00235
H26 0.00035 0.00010 0.00025
H27 -0.00010 0.00011 -0.00002
H28 -0.00279 -0.00231 0.00322
H29 0.00022 -0.00010 -0.00008
H30 0.00006 0.00008 -0.00029
Cl1 0.00316 -0.00824 0.00659
Cl2 0.00078 -0.00108 -0.00446
Cl3 0.00354 -0.00588 0.00664
Cl4 -0.00047 -0.00063 -0.00781
Cl5 -0.03349 0.05293 0.00506
Cl6 0.00079 0.00006 -0.00714
Tb1 0.00034 -0.00030 0.00057
Tb2 0.00962 -0.00734 -0.00951
Tb3 -0.00056 -0.00006 -0.00034
Tb4 -0.00033 0.00027 -0.00033
Tb5 0.00031 0.00044 0.00059
Tb6 0.00217 -0.00979 -0.00733
Tb7 -0.00032 -0.00005 -0.00041
Tb8 -0.00098 0.00068 -0.00045
Tb9 -0.00060 -0.00009 0.00024
Tb10 0.00842 -0.01384 0.01744
Tb11 0.00047 -0.00004 -0.00043
Tb12 0.00133 -0.00117 -0.00042

Cl5 moved by -0.00098 -0.00169 0.01487
H1 -0.00001 -0.00003 0.00022
H2 -0.00008 0.00018 0.00103
H3 -0.00011 0.00025 -0.00005
H4 0.00015 0.00000 0.00044
H5 -0.00090 -0.00007 0.00080
H6 -0.00006 0.00018 0.00095
H7 -0.00012 -0.00009 0.00120
H8 -0.00055 0.00012 0.00059
H9 -0.00005 0.00004 0.00086
H10 0.00001 -0.00002 -0.00007
H11 -0.00004 -0.00002 0.00040
H12 0.00008 -0.00021 0.00096
H13 0.00019 -0.00031 -0.00001
H14 -0.00003 0.00008 0.00052
H15 0.00038 0.00050 0.00024
H16 0.00009 0.00007 0.00080
H17 0.00000 0.00004 0.00119
H18 0.00112 -0.00168 0.00078
H19 0.00023 0.00011 0.00089
H20 -0.00001 0.00003 0.00039
H21 -0.00002 -0.00001 0.00019
H22 -0.00043 -0.00021 0.00152
H23 0.00153 -0.00003 0.01367
H24 -0.00002 -0.00002 0.00058
H25 0.00010 -0.00040 0.00066
H26 0.00034 -0.00008 0.00102
H27 -0.00010 0.00011 0.00114
H28 0.00025 0.00049 0.00172
H29 0.00024 -0.00014 0.00094
H30 0.00004 0.00006 0.00016
Cl1 -0.00038 -0.00061 0.00158
Cl2 0.00124 -0.00188 -0.00298
Cl3 -0.00045 -0.00134 0.00162
Cl4 0.00099 0.00180 -0.00337
Cl5 0.00425 0.00713 -0.10652
Cl6 -0.00201 0.00000 -0.00266
Tb1 0.00043 -0.00033 -0.00199
Tb2 -0.01975 -0.00109 0.03810
Tb3 -0.00048 -0.00026 -0.00311
Tb4 -0.00019 -0.00054 -0.00241
Tb5 0.00029 0.00025 -0.00198
Tb6 0.00678 0.01062 0.03118
Tb7 -0.00001 0.00016 -0.00306
Tb8 -0.00040 0.00052 -0.00245
Tb9 -0.00067 0.00011 -0.00220
Tb10 0.00722 -0.01346 0.03468
Tb11 0.00012 -0.00010 -0.00311
Tb12 0.00081 0.00008 -0.00504

Cl5 moved by 0.00098 0.00169 -0.01487
H1 -0.00002 -0.00005 -0.00062
H2 -0.00003 0.00006 -0.00073
H3 0.00013 -0.00028 -0.00009
H4 -0.00009 0.00001 -0.00046
H5 0.00049 -0.00013 -0.00067
H6 0.00001 0.00018 -0.00114
H7 -0.00011 -0.00006 -0.00113
H8 0.00053 -0.00019 -0.00078
H9 0.00000 -0.00001 -0.00107
H10 0.00001 -0.00001 -0.00100
H11 -0.00003 0.00000 -0.00040
H12 -0.00004 -0.00015 -0.00080
H13 0.00004 0.00046 -0.00011
H14 0.00006 0.00000 -0.00014
H15 -0.00031 -0.00051 -0.00007
H16 0.00003 -0.00030 -0.00113
H17 -0.00003 0.00000 -0.00109
H18 -0.00111 0.00167 0.00028
H19 0.00016 0.00008 -0.00105
H20 -0.00002 0.00004 -0.00023
H21 -0.00002 -0.00001 -0.00062
H22 -0.00019 0.00004 -0.00151
H23 -0.00131 -0.00019 -0.01323
H24 0.00006 0.00004 -0.00017
H25 -0.00056 0.00060 -0.00052
H26 0.00028 0.00025 -0.00103
H27 -0.00008 0.00012 -0.00119
H28 -0.00034 -0.00061 -0.00109
H29 0.00023 -0.00008 -0.00112
H30 0.00004 0.00006 -0.00076
Cl1 0.00045 0.00066 0.01173
Cl2 -0.00112 0.00231 -0.01052
Cl3 0.00030 0.00101 0.01175
Cl4 -0.00108 -0.00190 -0.01002
Cl5 -0.00417 -0.00676 0.11619
Cl6 0.00234 -0.00001 -0.00963
Tb1 0.00024 -0.00029 0.00313
Tb2 0.01866 0.00071 -0.03632
Tb3 -0.00031 -0.00048 0.00229
Tb4 -0.00045 -0.00033 0.00141
Tb5 0.00035 0.00062 0.00306
Tb6 -0.00561 -0.00927 -0.02983
Tb7 -0.00027 0.00023 0.00236
Tb8 -0.00026 0.00010 0.00140
Tb9 -0.00053 -0.00031 0.00292
Tb10 -0.00692 0.01255 -0.03298
Tb11 0.00020 0.00002 0.00237
Tb12 0.00039 0.00012 0.00436

Tb1 moved by 0.01500 0.00000 0.00000
H1 0.01498 0.01438 -0.00360
H2 0.00134 0.00828 -0.00204
H3 0.00002 0.00013 -0.00070
H4 -0.00006 -0.00002 -0.00009
H5 0.00030 -0.00008 -0.00037
H6 0.00747 0.00003 0.00250
H7 0.00414 -0.00108 -0.00092
H8 -0.00005 -0.00004 -0.00008
H9 0.01035 -0.00004 -0.00228
H10 0.00025 -0.00073 -0.00187
H11 0.01526 -0.01436 0.00227
H12 0.00778 -0.00173 0.00067
H13 0.00008 -0.00009 -0.00073
H14 0.00026 -0.00033 0.00066
H15 -0.00014 -0.00035 -0.00007
H16 -0.00057 -0.00183 0.00048
H17 0.00008 -0.00257 0.00024
H18 -0.00003 0.00000 0.00042
H19 0.00469 -0.00506 0.00070
H20 0.00047 0.00036 -0.00062
H21 0.03697 0.00027 0.00518
H22 0.01682 -0.00072 -0.00709
H23 -0.00007 0.00001 0.00158
H24 0.00024 0.00083 0.00003
H25 -0.00041 0.00045 0.00001
H26 -0.00077 0.00192 0.00066
H27 -0.00075 0.00327 0.00023
H28 -0.00003 -0.00002 0.00022
H29 -0.00501 -0.00030 -0.00223
H30 -0.00083 0.00012 0.00166
Cl1 0.00002 0.00003 0.00652
Cl2 0.00156 0.00017 -0.00695
Cl3 -0.00010 -0.00018 0.00653
Cl4 -0.00063 -0.00036 -0.00682
Cl5 -0.00009 0.00001 0.00618
Cl6 -0.00052 0.00038 -0.00616
Tb1 -0.19114 0.00036 0.00513
Tb2 -0.00035 -0.00018 0.00064
Tb3 -0.00121 -0.00276 -0.00505
Tb4 -0.00046 -0.00216 0.00577
Tb5 0.03572 0.00710 -0.00235
Tb6 0.00062 0.00093 0.00062
Tb7 -0.00123 0.00245 -0.00625
Tb8 0.00095 0.00288 0.00509
Tb9 0.03683 -0.00791 -0.00012
Tb10 0.00011 -0.00053 0.00050
Tb11 0.00380 -0.00110 0.01205
Tb12 0.00337 0.00018 -0.01012

Tb1 moved by -0.01500 0.00000 0.00000
H1 -0.01470 -0.01397 0.00319
H2 -0.00159 -0.00813 0.00237
H3 0.00001 -0.00017 0.00060
H4 0.00013 0.00003 0.00008
H5 -0.00069 -0.00011 0.00052
H6 -0.00737 0.00032 -0.00240
H7 -0.00424 0.00096 0.00063
H8 0.00008 -0.00003 -0.00008
H9 -0.01071 0.00038 0.00223
H10 -0.00022 0.00070 0.00082
H11 -0.01495 0.01379 -0.00219
H12 -0.00794 0.00122 -0.00057
H13 0.00014 0.00025 0.00064
H14 -0.00023 0.00041 -0.00028
H15 0.00019 0.00032 0.00027
H16 0.00068 0.00161 -0.00081
H17 -0.00015 0.00261 -0.00012
H18 0.00001 0.00003 0.00065
H19 -0.00452 0.00512 -0.00077
H20 -0.00050 -0.00027 0.00077
H21 -0.04059 -0.00028 -0.00608
H22 -0.01552 0.00042 0.00625
H23 0.00026 -0.00024 -0.00154
H24 -0.00019 -0.00081 0.00041
H25 -0.00008 -0.00023 0.00016
H26 0.00140 -0.00178 -0.00068
H27 0.00056 -0.00305 -0.00026
H28 -0.00006 -0.00011 0.00038
H29 0.00651 0.00007 0.00232
H30 0.00097 0.00000 -0.00233
Cl1 0.00003 -0.00001 0.00679
Cl2 -0.00139 0.00017 -0.00640
Cl3 -0.00007 -0.00016 0.00683
Cl4 0.00058 0.00033 -0.00649
Cl5 -0.00013 0.00001 0.00599
Cl6 0.00075 -0.00038 -0.00602
Tb1 0.19204 -0.00075 -0.00287
Tb2 0.00062 -0.00021 0.00008
Tb3 0.00046 0.00210 0.00418
Tb4 -0.00014 0.00133 -0.00685
Tb5 -0.03502 -0.00582 0.00332
Tb6 0.00017 -0.00020 0.00023
Tb7 0.00096 -0.00216 0.00553
Tb8 -0.00161 -0.00232 -0.00617
Tb9 -0.03796 0.00733 0.00071
Tb10 -0.00042 0.00062 0.00026
Tb11 -0.00344 0.00103 -0.01272
Tb12 -0.00211 0.00004 0.00944

Tb1 moved by -0.00750 0.01299 0.00000
H1 0.00582 0.02049 0.00010
H2 0.00672 -0.01191 0.00449
H3 0.00026 -0.00026 0.00121
H4 0.00010 0.00036 -0.00004
H5 -0.00048 0.00028 0.00044
H6 -0.00390 0.00400 -0.00243
H7 -0.00320 0.00460 -0.00040
H8 0.00005 -0.00005 -0.00007
H9 -0.00572 0.01020 0.00499
H10 -0.00068 -0.00017 -0.00139
H11 -0.01888 0.03242 -0.00504
H12 -0.00524 0.00573 0.00146
H13 0.00003 -0.00006 -0.00101
H14 -0.00055 -0.00003 0.00134
H15 0.00041 -0.00006 0.00020
H16 0.00290 0.00072 -0.00078
H17 0.00245 0.00066 -0.00033
H18 -0.00002 -0.00002 0.00055
H19 -0.00668 0.00175 0.00072
H20 0.00000 0.00002 0.00143
H21 -0.02001 0.00521 -0.00204
H22 -0.00926 0.00946 0.00376
H23 0.00012 -0.00004 -0.00092
H24 0.00066 -0.00095 0.00012
H25 -0.00043 -0.00021 0.00025
H26 -0.00157 -0.00061 -0.00056
H27 -0.00176 -0.00140 -0.00032
H28 -0.00001 -0.00012 0.00048
H29 0.00322 0.00627 0.00121
H30 0.00049 0.00056 -0.00090
Cl1 0.00002 0.00000 0.00682
Cl2 -0.00065 0.00143 -0.00637
Cl3 -0.00006 -0.00017 0.00660
Cl4 0.00058 -0.00039 -0.00654
Cl5 -0.00013 0.00000 0.00602
Cl6 0.00015 -0.00073 -0.00595
Tb1 0.09603 -0.15420 -0.00462
Tb2 0.00036 -0.00059 0.00025
Tb3 -0.00246 0.00308 0.00897
Tb4 -0.00260 0.00144 -0.01334
Tb5 -0.02543 0.02876 0.00171
Tb6 -0.00025 0.00028 0.00036
Tb7 0.00163 0.00141 -0.00649
Tb8 0.00126 0.00127 0.00516
Tb9 -0.01227 0.03377 0.00278
Tb10 0.00025 0.00053 0.00031
Tb11 -0.00139 -0.00130 -0.00664
Tb12 0.00014 -0.00145 0.00446

Tb1 moved by 0.00750 -0.01299 0.00000
H1 -0.00557 -0.02006 -0.00052
H2 -0.00702 0.01242 -0.00414
H3 -0.00022 0.00022 -0.00128
H4 -0.00003 -0.00035 0.00004
H5 0.00010 -0.00048 -0.00029
H6 0.00390 -0.00366 0.00260
H7 0.00293 -0.00467 0.00013
H8 -0.00002 -0.00002 -0.00010
H9 0.00483 -0.00874 -0.00446
H10 0.00071 0.00014 0.00032
H11 0.02071 -0.03567 0.00561
H12 0.00516 -0.00660 -0.00145
H13 0.00020 0.00021 0.00092
H14 0.00058 0.00011 -0.00096
H15 -0.00034 0.00004 0.00000
H16 -0.00275 -0.00095 0.00045
H17 -0.00249 -0.00065 0.00044
H18 0.00000 0.00006 0.00052
H19 0.00713 -0.00178 -0.00082
H20 -0.00005 0.00007 -0.00132
H21 0.01936 -0.00522 0.00158
H22 0.00926 -0.00971 -0.00398
H23 0.00007 -0.00018 0.00095
H24 -0.00063 0.00098 0.00036
H25 -0.00006 0.00043 -0.00009
H26 0.00220 0.00073 0.00054
H27 0.00161 0.00163 0.00030
H28 -0.00008 -0.00001 0.00012
H29 -0.00262 -0.00665 -0.00133
H30 -0.00039 -0.00043 0.00032
Cl1 0.00003 0.00002 0.00649
Cl2 0.00082 -0.00109 -0.00699
Cl3 -0.00010 -0.00017 0.00677
Cl4 -0.00062 0.00037 -0.00676
Cl5 -0.00010 0.00001 0.00616
Cl6 0.00007 0.00071 -0.00623
Tb1 -0.09650 0.15530 0.00459
Tb2 -0.00008 0.00019 0.00046
Tb3 0.00164 -0.00375 -0.00979
Tb4 0.00195 -0.00227 0.01213
Tb5 0.02563 -0.02811 -0.00056
Tb6 0.00102 0.00045 0.00048
Tb7 -0.00197 -0.00105 0.00576
Tb8 -0.00196 -0.00067 -0.00621
Tb9 0.01145 -0.03368 -0.00198
Tb10 -0.00056 -0.00043 0.00044
Tb11 0.00176 0.00127 0.00587
Tb12 0.00107 0.00168 -0.00508

Tb1 moved by -0.00098 -0.00169 0.01487
H1 -0.00605 -0.00770 0.00873
H2 -0.00345 0.00501 0.00801
H3 -0.00024 0.00039 -0.00182
H4 -0.00001 -0.00009 -0.00092
H5 0.00004 -0.00013 -0.00283
H6 0.00185 -0.00083 0.02318
H7 0.00067 -0.00198 0.02768
H8 -0.00002 -0.00005 -0.00090
H9 -0.00445 0.00497 0.01587
H10 -0.00087 -0.00180 -0.00173
H11 0.00480 -0.01030 0.01058
H12 0.00191 0.00374 0.01440
H13 -0.00006 -0.00034 -0.00155
H14 0.00081 0.00099 -0.00093
H15 0.00004 -0.00027 -0.00114
H16 -0.00024 -0.00022 0.00301
H17 -0.00036 -0.00015 0.00339
H18 0.00000 0.00000 -0.00038
H19 0.00023 -0.00019 0.01179
H20 -0.00039 0.00055 -0.00037
H21 0.00345 0.00013 0.00944
H22 -0.01075 -0.00090 0.01930
H23 0.00061 -0.00018 -0.00164
H24 0.00074 -0.00104 -0.00098
H25 0.00004 0.00038 -0.00120
H26 0.00085 -0.00026 0.00310
H27 0.00075 -0.00037 0.00336
H28 -0.00007 -0.00002 -0.00064
H29 0.00006 -0.00123 0.01206
H30 0.00223 -0.00013 -0.00226
Cl1 0.00001 0.00011 0.00412
Cl2 0.00002 -0.00011 -0.01136
Cl3 -0.00016 -0.00029 0.00416
Cl4 -0.00023 -0.00013 -0.00854
Cl5 -0.00003 0.00003 0.00352
Cl6 0.00053 0.00011 -0.00799
Tb1 0.01654 0.01698 -0.16957
Tb2 0.00025 -0.00013 0.00632
Tb3 -0.00660 0.01126 0.00836
Tb4 0.00493 -0.00874 0.00841
Tb5 -0.00290 -0.00570 -0.01876
Tb6 0.00047 0.00034 0.00557
Tb7 -0.00592 -0.01078 0.01155
Tb8 0.00485 0.00954 0.00622
Tb9 -0.00278 -0.00087 -0.01942
Tb10 -0.00019 -0.00003 0.00555
Tb11 0.01133 0.00011 0.00879
Tb12 -0.01221 0.00035 0.00844

Tb1 moved by 0.00098 0.00169 -0.01487
H1 0.00604 0.00765 -0.00902
H2 0.00333 -0.00478 -0.00780
H3 0.00027 -0.00043 0.00172
H4 0.00007 0.00010 0.00092
H5 -0.00043 -0.00006 0.00293
H6 -0.00217 0.00121 -0.02583
H7 -0.00083 0.00174 -0.02499
H8 0.00005 -0.00003 0.00073
H9 0.00428 -0.00472 -0.01593
H10 0.00086 0.00169 0.00060
H11 -0.00481 0.01022 -0.01067
H12 -0.00194 -0.00423 -0.01428
H13 0.00029 0.00049 0.00146
H14 -0.00082 -0.00097 0.00139
H15 0.00001 0.00025 0.00135
H16 0.00038 0.00001 -0.00334
H17 0.00032 0.00018 -0.00326
H18 -0.00002 0.00004 0.00145
H19 0.00002 0.00015 -0.01173
H20 0.00034 -0.00045 0.00049
H21 -0.00334 -0.00015 -0.00982
H22 0.01074 0.00069 -0.01959
H23 -0.00042 -0.00005 0.00167
H24 -0.00073 0.00112 0.00146
H25 -0.00052 -0.00017 0.00137
H26 -0.00024 0.00042 -0.00312
H27 -0.00092 0.00060 -0.00337
H28 -0.00001 -0.00010 0.00123
H29 0.00046 0.00099 -0.01217
H30 -0.00205 0.00025 0.00159
Cl1 0.00004 -0.00009 0.00918
Cl2 0.00015 0.00045 -0.00196
Cl3 -0.00001 -0.00005 0.00919
Cl4 0.00017 0.00011 -0.00477
Cl5 -0.00020 -0.00002 0.00864
Cl6 -0.00030 -0.00012 -0.00419
Tb1 -0.01626 -0.01722 0.17063
Tb2 0.00003 -0.00026 -0.00559
Tb3 0.00573 -0.01183 -0.00902
Tb4 -0.00565 0.00795 -0.00974
Tb5 0.00353 0.00656 0.01977
Tb6 0.00031 0.00039 -0.00473
Tb7 0.00557 0.01102 -0.01195
Tb8 -0.00555 -0.00899 -0.00750
Tb9 0.00160 0.00067 0.02006
Tb10 -0.00013 0.00011 -0.00479
Tb11 -0.01088 -0.00019 -0.00929
Tb12 0.01364 -0.00017 -0.00935

Tb2 moved by 0.01500 0.00000 0.00000
H1 -0.00006 -0.00004 -0.00022
H2 -0.00010 0.00043 0.00096
H3 0.00687 0.00281 0.00009
H4 -0.00116 0.00000 0.00114
H5 0.00783 -0.00007 0.00090
H6 0.00071 0.00016 -0.00034
H7 -0.00007 -0.00008 0.00002
H8 0.03974 -0.00003 0.00030
H9 0.00000 0.00002 0.00000
H10 0.00001 -0.00001 -0.00053
H11 -0.00003 0.00002 -0.00001
H12 0.00019 -0.00035 0.00093
H13 0.00731 -0.00245 0.00000
H14 0.00027 -0.00021 -0.00024
H15 -0.00040 -0.00270 0.00081
H16 -0.00035 -0.00040 -0.00030
H17 -0.00002 -0.00002 0.00005
H18 0.01378 0.01289 0.00155
H19 0.00019 0.00007 0.00003
H20 -0.00001 0.00004 0.00004
H21 0.00000 -0.00002 -0.00030
H22 -0.00042 0.00014 -0.00164
H23 -0.00955 -0.00004 -0.00424
H24 0.00028 0.00026 -0.00020
H25 -0.00060 0.00283 0.00074
H26 -0.00010 0.00031 -0.00013
H27 -0.00012 0.00017 -0.00003
H28 0.01381 -0.01306 0.00123
H29 0.00018 -0.00013 -0.00027
H30 0.00005 0.00006 -0.00028
Cl1 0.00973 -0.00292 0.01324
Cl2 0.00024 -0.00013 -0.00675
Cl3 0.00958 0.00280 0.01325
Cl4 0.00011 0.00028 -0.00673
Cl5 0.01985 -0.00002 -0.01265
Cl6 -0.00023 0.00001 -0.00598
Tb1 -0.00016 -0.00033 0.00063
Tb2 -0.19636 -0.00026 0.00414
Tb3 -0.00042 -0.00037 -0.00044
Tb4 -0.00131 -0.00205 -0.00610
Tb5 0.00057 0.00100 0.00058
Tb6 0.03894 0.00921 0.00016
Tb7 -0.00012 0.00020 -0.00039
Tb8 -0.00140 0.00176 -0.00625
Tb9 -0.00035 -0.00068 0.00037
Tb10 0.03836 -0.00878 -0.00007
Tb11 0.00016 -0.00005 -0.00029
Tb12 0.00459 -0.00027 0.01323

Tb2 moved by -0.01500 0.00000 0.00000
H1 0.00003 -0.00004 -0.00017
H2 -0.00001 -0.00019 -0.00065
H3 -0.00720 -0.00261 -0.00012
H4 0.00126 0.00001 -0.00119
H5 -0.00812 -0.00013 -0.00089
H6 -0.00076 0.00020 0.00019
H7 -0.00016 -0.00007 0.00007
H8 -0.04392 -0.00005 -0.00028
H9 -0.00004 0.00002 -0.00020
H10 0.00002 -0.00002 -0.00054
H11 -0.00003 -0.00003 0.00001
H12 -0.00016 -0.00002 -0.00076
H13 -0.00745 0.00235 -0.00001
H14 -0.00024 0.00028 0.00062
H15 0.00044 0.00264 -0.00063
H16 0.00048 0.00017 -0.00002
H17 0.00000 0.00006 0.00006
H18 -0.01360 -0.01242 -0.00031
H19 0.00019 0.00012 -0.00018
H20 -0.00002 0.00003 0.00012
H21 -0.00004 0.00000 -0.00012
H22 -0.00020 -0.00030 0.00163
H23 0.01052 -0.00018 0.00444
H24 -0.00023 -0.00024 0.00062
H25 0.00011 -0.00258 -0.00060
H26 0.00072 -0.00013 0.00013
H27 -0.00006 0.00006 0.00000
H28 -0.01369 0.01250 -0.00046
H29 0.00029 -0.00009 0.00010
H30 0.00004 0.00006 -0.00031
Cl1 -0.00985 0.00312 -0.00009
Cl2 -0.00007 0.00047 -0.00660
Cl3 -0.00992 -0.00332 -0.00005
Cl4 -0.00016 -0.00029 -0.00657
Cl5 -0.01858 0.00003 0.02356
Cl6 0.00046 -0.00002 -0.00620
Tb1 0.00081 -0.00028 0.00047
Tb2 0.19889 -0.00011 -0.00276
Tb3 -0.00037 -0.00036 -0.00041
Tb4 0.00071 0.00117 0.00506
Tb5 0.00006 -0.00013 0.00047
Tb6 -0.03809 -0.00790 0.00079
Tb7 -0.00016 0.00020 -0.00034
Tb8 0.00079 -0.00113 0.00515
Tb9 -0.00085 0.00047 0.00031
Tb10 -0.03860 0.00828 0.00093
Tb11 0.00017 -0.00004 -0.00047
Tb12 -0.00339 0.00045 -0.01379

Tb2 moved by -0.00750 0.01299 0.00000
H1 0.00002 -0.00004 -0.00016
H2 0.00034 -0.00043 -0.00134
H3 -0.00092 0.00251 -0.00008
H4 0.00063 0.00069 -0.00054
H5 -0.00424 0.00892 -0.00031
H6 -0.00037 0.00080 0.00006
H7 -0.00017 -0.00006 0.00006
H8 -0.02124 0.00572 -0.00021
H9 0.00002 0.00004 -0.00029
H10 0.00002 -0.00002 -0.00054
H11 -0.00001 -0.00005 0.00000
H12 -0.00006 -0.00035 0.00100
H13 -0.00629 0.00476 0.00013
H14 -0.00029 0.00020 -0.00031
H15 0.00265 0.00082 -0.00025
H16 0.00056 -0.00004 -0.00017
H17 0.00007 0.00001 0.00004
H18 0.00359 0.01827 0.00199
H19 0.00014 0.00006 0.00002
H20 -0.00001 0.00003 0.00010
H21 -0.00004 -0.00004 -0.00017
H22 -0.00032 0.00004 0.00091
H23 0.00519 0.00659 0.00221
H24 0.00007 -0.00007 0.00106
H25 -0.00237 -0.00168 -0.00026
H26 0.00018 -0.00012 0.00019
H27 -0.00013 0.00012 -0.00001
H28 -0.01647 0.02931 -0.00171
H29 0.00023 -0.00004 0.00001
H30 0.00004 0.00005 -0.00032
Cl1 -0.00852 0.01418 -0.00804
Cl2 -0.00026 0.00016 -0.00677
Cl3 -0.00171 0.01027 0.01408
Cl4 0.00018 -0.00033 -0.00650
Cl5 -0.00958 0.00712 0.01504
Cl6 0.00028 0.00022 -0.00614
Tb1 0.00058 -0.00068 0.00052
Tb2 0.09896 -0.17624 -0.00122
Tb3 -0.00041 -0.00040 -0.00036
Tb4 -0.00237 0.00256 0.01098
Tb5 -0.00036 0.00036 0.00057
Tb6 -0.02762 0.02872 -0.00047
Tb7 -0.00015 0.00031 -0.00039
Tb8 0.00221 0.00199 -0.00681
Tb9 -0.00021 0.00036 0.00027
Tb10 -0.01067 0.03715 0.00180
Tb11 0.00018 -0.00010 -0.00040
Tb12 -0.00135 -0.00168 -0.00723

Tb2 moved by 0.00750 -0.01299 0.00000
H1 -0.00005 -0.00004 -0.00022
H2 -0.00045 0.00066 0.00164
H3 0.00013 -0.00122 0.00050
H4 -0.00056 -0.00067 0.00053
H5 0.00378 -0.00904 0.00038
H6 0.00032 -0.00045 -0.00021
H7 -0.00006 -0.00009 0.00003
H8 0.02063 -0.00578 0.00025
H9 -0.00007 0.00000 0.00009
H10 0.00000 -0.00002 -0.00052
H11 -0.00005 0.00003 0.00001
H12 0.00010 -0.00003 -0.00082
H13 0.00651 -0.00495 -0.00019
H14 0.00032 -0.00013 0.00070
H15 -0.00259 -0.00089 0.00043
H16 -0.00043 -0.00019 -0.00015
H17 -0.00010 0.00002 0.00006
H18 -0.00341 -0.01779 -0.00073
H19 0.00025 0.00014 -0.00016
H20 -0.00002 0.00004 0.00007
H21 0.00000 0.00002 -0.00024
H22 -0.00030 -0.00020 -0.00091
H23 -0.00493 -0.00701 -0.00220
H24 -0.00004 0.00010 -0.00066
H25 0.00192 0.00191 0.00040
H26 0.00044 0.00029 -0.00019
H27 -0.00006 0.00011 -0.00003
H28 0.01810 -0.03245 0.00282
H29 0.00024 -0.00018 -0.00017
H30 0.00005 0.00007 -0.00027
Cl1 0.00785 -0.01290 0.02023
Cl2 0.00043 0.00018 -0.00659
Cl3 0.00139 -0.01085 -0.00091
Cl4 -0.00024 0.00031 -0.00680
Cl5 0.00969 -0.00710 -0.00311
Cl6 -0.00004 -0.00024 -0.00603
Tb1 0.00007 0.00006 0.00057
Tb2 -0.09852 0.17634 0.00174
Tb3 -0.00038 -0.00033 -0.00049
Tb4 0.00173 -0.00344 -0.01196
Tb5 0.00099 0.00051 0.00047
Tb6 0.02789 -0.02811 0.00150
Tb7 -0.00013 0.00008 -0.00035
Tb8 -0.00287 -0.00133 0.00572
Tb9 -0.00099 -0.00056 0.00040
Tb10 0.01077 -0.03683 -0.00086
Tb11 0.00014 0.00001 -0.00037
Tb12 0.00254 0.00191 0.00660

Tb2 moved by -0.00098 -0.00169 0.01487
H1 -0.00003 -0.00004 -0.00113
H2 0.00021 -0.00030 -0.00147
H3 -0.00173 0.00204 0.01374
H4 0.00218 -0.00010 -0.00137
H5 0.00194 -0.00159 0.03666
H6 0.00007 -0.00006 -0.00268
H7 -0.00011 -0.00009 -0.00251
H8 -0.00490 -0.00080 0.00872
H9 0.00007 -0.00007 -0.00210
H10 0.00002 -0.00001 -0.00149
H11 -0.00004 0.00001 -0.00083
H12 0.00015 0.00024 -0.00204
H13 -0.00102 -0.00304 0.01405
H14 -0.00001 -0.00015 -0.00051
H15 -0.00001 0.00007 0.00269
H16 0.00018 -0.00058 -0.00180
H17 -0.00002 0.00003 -0.00227
H18 0.00047 0.00135 0.01213
H19 0.00013 0.00010 -0.00211
H20 -0.00004 0.00004 -0.00077
H21 -0.00002 0.00002 -0.00112
H22 -0.00064 -0.00002 -0.00180
H23 -0.00146 -0.00097 0.01002
H24 -0.00001 0.00003 -0.00072
H25 0.00029 0.00018 0.00268
H26 0.00060 0.00052 -0.00166
H27 -0.00010 0.00012 -0.00234
H28 0.00310 -0.00771 0.01237
H29 0.00021 -0.00002 -0.00206
H30 0.00006 0.00005 -0.00122
Cl1 0.00744 -0.01518 0.03994
Cl2 0.00014 0.00028 -0.00933
Cl3 0.00667 0.01218 0.03756
Cl4 -0.00004 -0.00007 -0.00931
Cl5 -0.02054 -0.00095 0.04264
Cl6 0.00006 -0.00004 -0.00880
Tb1 0.00063 -0.00022 0.00650
Tb2 0.01618 0.02311 -0.17954
Tb3 -0.00045 -0.00028 0.00541
Tb4 -0.00603 0.01013 0.00864
Tb5 0.00033 0.00048 0.00567
Tb6 -0.00181 -0.00548 -0.02713
Tb7 -0.00017 0.00014 0.00565
Tb8 -0.00640 -0.01058 0.01132
Tb9 -0.00074 -0.00028 0.00551
Tb10 -0.00474 -0.00271 -0.02745
Tb11 0.00025 -0.00008 0.00545
Tb12 0.00967 0.00029 0.00819

Tb2 moved by 0.00098 0.00169 -0.01487
H1 -0.00001 -0.00004 0.00074
H2 -0.00033 0.00054 0.00180
H3 0.00163 -0.00189 -0.01365
H4 -0.00201 0.00011 0.00126
H5 -0.00210 0.00138 -0.03354
H6 -0.00012 0.00042 0.00258
H7 -0.00012 -0.00006 0.00262
H8 0.00501 0.00071 -0.00902
H9 -0.00012 0.00011 0.00191
H10 0.00001 -0.00003 0.00043
H11 -0.00002 -0.00002 0.00084
H12 -0.00011 -0.00061 0.00223
H13 0.00098 0.00276 -0.01376
H14 0.00004 0.00021 0.00088
H15 0.00006 -0.00011 -0.00247
H16 -0.00006 0.00034 0.00149
H17 -0.00001 0.00000 0.00239
H18 -0.00049 -0.00132 -0.01112
H19 0.00025 0.00010 0.00198
H20 0.00001 0.00003 0.00094
H21 -0.00002 -0.00004 0.00070
H22 0.00003 -0.00015 0.00182
H23 0.00171 0.00074 -0.00985
H24 0.00004 0.00000 0.00113
H25 -0.00077 0.00004 -0.00250
H26 0.00003 -0.00034 0.00166
H27 -0.00009 0.00011 0.00232
H28 -0.00311 0.00744 -0.01186
H29 0.00027 -0.00021 0.00191
H30 0.00003 0.00007 0.00064
Cl1 -0.00799 0.01630 -0.02754
Cl2 0.00002 0.00006 -0.00400
Cl3 -0.00721 -0.01325 -0.02469
Cl4 -0.00002 0.00005 -0.00397
Cl5 0.02171 0.00094 -0.03150
Cl6 0.00017 0.00003 -0.00336
Tb1 0.00002 -0.00040 -0.00544
Tb2 -0.01644 -0.02337 0.17838
Tb3 -0.00034 -0.00045 -0.00630
Tb4 0.00534 -0.01084 -0.00951
Tb5 0.00031 0.00039 -0.00465
Tb6 0.00260 0.00623 0.02812
Tb7 -0.00011 0.00025 -0.00643
Tb8 0.00566 0.01100 -0.01217
Tb9 -0.00046 0.00007 -0.00485
Tb10 0.00443 0.00276 0.02835
Tb11 0.00007 -0.00001 -0.00625
Tb12 -0.00840 -0.00008 -0.00870

Tb3 moved by 0.01500 0.00000 0.00000
H1 -0.00012 -0.00004 0.00075
H2 0.00066 0.00008 0.00027
H3 0.00003 -0.00002 -0.00005
H4 0.00003 -0.00001 0.00001
H5 -0.00018 -0.00002 0.00017
H6 0.00021 0.00045 0.00064
H7 0.00342 0.00774 0.00221
H8 0.00001 -0.00004 -0.00006
H9 0.00970 0.00110 -0.00061
H10 0.03694 0.00045 -0.00306
H11 0.00025 0.00086 -0.00062
H12 -0.00023 0.00030 0.00003
H13 0.00011 0.00015 -0.00003
H14 0.00002 0.00005 0.00018
H15 -0.00005 0.00000 -0.00009
H16 -0.00018 -0.00036 -0.00190
H17 0.00182 0.00043 -0.00037
H18 0.00000 0.00002 0.00060
H19 -0.00025 0.00273 -0.00039
H20 0.01525 -0.01491 -0.00007
H21 0.00028 -0.00019 -0.00066
H22 -0.00045 -0.00026 0.00015
H23 0.00009 -0.00019 0.00004
H24 -0.00001 0.00000 0.00026
H25 -0.00019 0.00007 0.00017
H26 0.00028 -0.00034 0.00068
H27 0.00728 -0.00313 0.00015
H28 -0.00005 -0.00007 0.00024
H29 -0.00023 -0.00294 -0.00045
H30 0.01379 0.01193 0.00102
Cl1 0.00019 -0.00029 0.00657
Cl2 0.01115 -0.00485 0.00263
Cl3 -0.00047 -0.00015 0.00684
Cl4 0.01515 -0.00030 -0.02023
Cl5 0.00001 0.00027 0.00604
Cl6 0.01002 0.00387 0.00134
Tb1 -0.00054 -0.00316 -0.00607
Tb2 0.00011 -0.00023 0.00031
Tb3 -0.20271 -0.00291 -0.00238
Tb4 -0.00077 -0.00043 -0.00056
Tb5 0.00374 0.00073 0.01246
Tb6 0.00038 0.00039 0.00045
Tb7 0.03831 -0.00937 -0.00127
Tb8 -0.00010 -0.00030 -0.00052
Tb9 -0.00095 0.00325 -0.00555
Tb10 -0.00012 0.00007 0.00032
Tb11 0.03756 0.00889 0.00086
Tb12 0.00081 0.00071 -0.00044

Tb3 moved by -0.01500 0.00000 0.00000
H1 0.00007 -0.00004 -0.00112
H2 -0.00078 0.00016 0.00002
H3 0.00000 -0.00001 -0.00006
H4 0.00003 0.00003 -0.00002
H5 -0.00021 -0.00017 -0.00003
H6 -0.00025 -0.00008 -0.00081
H7 -0.00345 -0.00784 -0.00210
H8 0.00002 -0.00004 -0.00011
H9 -0.00987 -0.00105 0.00049
H10 -0.03349 -0.00047 0.00149
H11 -0.00031 -0.00088 0.00063
H12 0.00028 -0.00066 0.00015
H13 0.00012 0.00000 -0.00005
H14 0.00002 0.00003 0.00020
H15 0.00010 -0.00004 0.00029
H16 0.00028 0.00013 0.00160
H17 -0.00346 -0.00035 -0.00007
H18 -0.00002 0.00002 0.00047
H19 0.00067 -0.00251 0.00027
H20 -0.01562 0.01553 0.00004
H21 -0.00032 0.00018 0.00023
H22 -0.00017 0.00008 -0.00014
H23 0.00010 -0.00004 0.00000
H24 0.00005 0.00002 0.00015
H25 -0.00028 0.00015 -0.00001
H26 0.00035 0.00050 -0.00068
H27 -0.00719 0.00351 -0.00021
H28 -0.00004 -0.00005 0.00035
H29 0.00072 0.00268 0.00032
H30 -0.01400 -0.01222 -0.00182
Cl1 -0.00014 0.00032 0.00672
Cl2 -0.01083 0.00489 -0.01575
Cl3 0.00030 -0.00019 0.00652
Cl4 -0.01666 0.00027 0.00805
Cl5 -0.00024 -0.00026 0.00613
Cl6 -0.00966 -0.00362 -0.01331
Tb1 0.00114 0.00253 0.00712
Tb2 0.00016 -0.00017 0.00043
Tb3 0.20172 0.00181 0.00174
Tb4 0.00015 -0.00044 -0.00047
Tb5 -0.00307 0.00014 -0.01147
Tb6 0.00041 0.00034 0.00040
Tb7 -0.03872 0.01025 0.00036
Tb8 -0.00055 0.00091 -0.00058
Tb9 -0.00030 -0.00345 0.00622
Tb10 -0.00021 0.00002 0.00045
Tb11 -0.03724 -0.00944 -0.00180
Tb12 0.00039 -0.00050 -0.00023

Tb3 moved by -0.00750 0.01299 0.00000
H1 0.00007 0.00030 -0.00062
H2 -0.00042 0.00077 -0.00011
H3 -0.00002 0.00002 -0.00007
H4 0.00001 -0.00001 -0.00001
H5 -0.00015 -0.00013 -0.00011
H6 -0.00015 -0.00002 -0.00171
H7 0.00508 -0.00920 -0.00439
H8 0.00001 -0.00004 -0.00007
H9 -0.00402 0.00687 0.00089
H10 -0.01758 0.00552 0.00030
H11 0.00059 -0.00107 0.00120
H12 0.00004 -0.00064 -0.00004
H13 0.00008 0.00004 -0.00005
H14 0.00004 0.00000 0.00017
H15 0.00004 -0.00001 0.00021
H16 0.00010 0.00012 0.00069
H17 -0.00181 0.00770 0.00003
H18 -0.00002 0.00001 0.00049
H19 -0.00197 -0.00155 0.00061
H20 -0.02202 0.03813 0.00028
H21 -0.00036 0.00009 -0.00062
H22 0.00014 -0.00031 -0.00013
H23 0.00015 -0.00011 0.00002
H24 0.00002 0.00003 0.00012
H25 -0.00024 0.00012 0.00018
H26 0.00007 -0.00012 0.00081
H27 -0.00593 0.00508 0.00005
H28 -0.00005 -0.00006 0.00032
H29 0.00275 0.00086 0.00066
H30 0.00410 0.01817 0.00046
Cl1 -0.00030 0.00000 0.00658
Cl2 -0.00926 0.01642 -0.02446
Cl3 0.00010 0.00009 0.00661
Cl4 -0.00767 0.00694 0.00008
Cl5 0.00007 -0.00028 0.00621
Cl6 -0.00221 0.00999 0.00052
Tb1 -0.00136 0.00331 0.01399
Tb2 0.00015 -0.00022 0.00046
Tb3 0.09924 -0.17259 0.00310
Tb4 -0.00005 -0.00084 -0.00046
Tb5 -0.00037 -0.00125 -0.00520
Tb6 0.00042 0.00036 0.00041
Tb7 -0.01222 0.03761 -0.00092
Tb8 0.00005 0.00080 -0.00053
Tb9 0.00131 -0.00018 -0.00526
Tb10 -0.00018 0.00007 0.00036
Tb11 -0.02624 0.02915 -0.00076
Tb12 -0.00002 0.00004 -0.00030

Tb3 moved by 0.00750 -0.01299 0.00000
H1 -0.00011 -0.00039 0.00023
H2 0.00029 -0.00053 0.00040
H3 0.00004 -0.00005 -0.00004
H4 0.00005 0.00002 0.00000
H5 -0.00024 -0.00006 0.00026
H6 0.00011 0.00038 0.00155
H7 -0.00491 0.00838 0.00432
H8 0.00002 -0.00003 -0.00009
H9 0.00401 -0.00691 -0.00096
H10 0.01808 -0.00552 -0.00154
H11 -0.00063 0.00102 -0.00114
H12 0.00001 0.00029 0.00021
H13 0.00015 0.00011 -0.00004
H14 0.00000 0.00008 0.00022
H15 0.00001 -0.00003 -0.00001
H16 0.00000 -0.00035 -0.00100
H17 0.00138 -0.00747 -0.00001
H18 -0.00001 0.00002 0.00058
H19 0.00237 0.00177 -0.00073
H20 0.01988 -0.03441 -0.00030
H21 0.00033 -0.00010 0.00020
H22 -0.00076 0.00013 0.00013
H23 0.00004 -0.00012 0.00001
H24 0.00002 -0.00001 0.00030
H25 -0.00023 0.00009 -0.00002
H26 0.00056 0.00028 -0.00081
H27 0.00577 -0.00443 -0.00016
H28 -0.00004 -0.00007 0.00027
H29 -0.00229 -0.00108 -0.00080
H30 -0.00429 -0.01845 -0.00124
Cl1 0.00036 0.00003 0.00672
Cl2 0.01018 -0.01740 0.01238
Cl3 -0.00027 -0.00043 0.00675
Cl4 0.00738 -0.00689 -0.01322
Cl5 -0.00030 0.00030 0.00597
Cl6 0.00250 -0.00977 -0.01254
Tb1 0.00201 -0.00393 -0.01300
Tb2 0.00013 -0.00017 0.00027
Tb3 -0.09888 0.16993 -0.00461
Tb4 -0.00059 -0.00002 -0.00058
Tb5 0.00105 0.00209 0.00624
Tb6 0.00036 0.00037 0.00043
Tb7 0.01148 -0.03758 0.00010
Tb8 -0.00070 -0.00019 -0.00057
Tb9 -0.00250 -0.00005 0.00594
Tb10 -0.00014 0.00001 0.00040
Tb11 0.02710 -0.02900 -0.00010
Tb12 0.00122 0.00016 -0.00038

Tb3 moved by -0.00098 -0.00169 0.01487
H1 0.00016 -0.00002 -0.00107
H2 -0.00004 0.00025 -0.00251
H3 0.00003 0.00000 -0.00263
H4 0.00002 0.00000 -0.00084
H5 -0.00027 -0.00018 -0.00192
H6 0.00004 -0.00019 -0.00188
H7 -0.00009 -0.00196 0.00989
H8 0.00002 -0.00003 -0.00095
H9 -0.00173 0.00123 0.03355
H10 -0.00812 -0.00110 0.01159
H11 -0.00111 0.00172 -0.00126
H12 -0.00042 -0.00021 -0.00154
H13 0.00012 0.00006 -0.00238
H14 0.00002 0.00003 -0.00073
H15 0.00007 -0.00008 -0.00191
H16 -0.00032 -0.00019 -0.00196
H17 0.00242 -0.00048 0.01390
H18 0.00000 0.00000 -0.00043
H19 0.00027 0.00006 0.00251
H20 0.00182 -0.00461 0.00900
H21 -0.00005 0.00000 -0.00096
H22 0.00001 0.00032 -0.00166
H23 0.00007 -0.00010 -0.00232
H24 0.00001 0.00000 -0.00071
H25 -0.00022 0.00025 -0.00197
H26 0.00058 0.00067 -0.00192
H27 -0.00198 -0.00190 0.01346
H28 -0.00006 -0.00005 -0.00064
H29 -0.00003 0.00041 0.00249
H30 0.00092 0.00107 0.01138
Cl1 0.00009 0.00012 0.00396
Cl2 0.01038 -0.01946 0.03111
Cl3 -0.00014 -0.00021 0.00400
Cl4 -0.01830 -0.00120 0.02773
Cl5 -0.00011 -0.00006 0.00336
Cl6 0.00770 0.01238 0.02498
Tb1 -0.00390 0.00766 0.00888
Tb2 0.00013 -0.00012 0.00624
Tb3 0.01084 0.02569 -0.17845
Tb4 -0.00047 -0.00016 0.00548
Tb5 0.01180 0.00073 0.00983
Tb6 0.00042 0.00037 0.00631
Tb7 -0.00393 -0.00472 -0.02806
Tb8 -0.00021 0.00036 0.00462
Tb9 -0.00694 -0.01104 0.01152
Tb10 -0.00018 -0.00005 0.00644
Tb11 0.00011 -0.00517 -0.02837
Tb12 0.00059 -0.00006 0.00486

Tb3 moved by 0.00098 0.00169 -0.01487
H1 -0.00021 -0.00006 0.00070
H2 -0.00008 -0.00001 0.00274
H3 0.00000 -0.00003 0.00250
H4 0.00004 0.00001 0.00083
H5 -0.00012 -0.00001 0.00205
H6 -0.00009 0.00055 0.00169
H7 -0.00010 0.00176 -0.00994
H8 0.00001 -0.00005 0.00077
H9 0.00178 -0.00140 -0.03672
H10 0.00832 0.00107 -0.01259
H11 0.00111 -0.00183 0.00136
H12 0.00047 -0.00015 0.00172
H13 0.00011 0.00009 0.00228
H14 0.00002 0.00005 0.00112
H15 -0.00002 0.00004 0.00210
H16 0.00043 -0.00005 0.00162
H17 -0.00266 0.00052 -0.01400
H18 -0.00002 0.00003 0.00149
H19 0.00013 0.00014 -0.00267
H20 -0.00181 0.00463 -0.00870
H21 0.00002 -0.00001 0.00055
H22 -0.00064 -0.00050 0.00166
H23 0.00011 -0.00013 0.00234
H24 0.00003 0.00003 0.00112
H25 -0.00026 -0.00003 0.00212
H26 0.00004 -0.00050 0.00191
H27 0.00203 0.00257 -0.01386
H28 -0.00003 -0.00007 0.00122
H29 0.00050 -0.00063 -0.00268
H30 -0.00082 -0.00094 -0.01191
Cl1 -0.00004 -0.00010 0.00932
Cl2 -0.00949 0.01859 -0.04344
Cl3 -0.00003 -0.00013 0.00934
Cl4 0.01700 0.00116 -0.04012
Cl5 -0.00012 0.00007 0.00879
Cl6 -0.00703 -0.01171 -0.03665
Tb1 0.00459 -0.00833 -0.00795
Tb2 0.00015 -0.00027 -0.00547
Tb3 -0.01197 -0.02599 0.17948
Tb4 -0.00017 -0.00071 -0.00648
Tb5 -0.01133 0.00010 -0.00895
Tb6 0.00037 0.00037 -0.00542
Tb7 0.00363 0.00511 0.02718
Tb8 -0.00044 0.00025 -0.00570
Tb9 0.00587 0.01101 -0.01110
Tb10 -0.00014 0.00013 -0.00563
Tb11 0.00025 0.00508 0.02746
Tb12 0.00062 0.00027 -0.00551

Tb4 moved by 0.01500 0.00000 0.00000
H1 -0.00057 0.00002 -0.00184
H2 0.00485 -0.00112 0.00005
H3 0.00367 0.00083 0.00119
H4 0.01480 0.01375 0.00307
H5 0.00391 0.00545 0.00105
H6 0.01136 -0.00141 0.00277
H7 -0.00001 0.00015 -0.00058
H8 0.00053 -0.00033 -0.00075
H9 0.00042 0.00004 -0.00003
H10 -0.00004 -0.00002 -0.00043
H11 0.00024 0.00019 0.00013
H12 -0.00044 0.00299 -0.00003
H13 0.00040 0.00293 0.00002
H14 0.04200 -0.00052 0.00345
H15 -0.00453 0.00031 -0.00155
H16 0.00471 -0.00012 -0.00195
H17 -0.00034 -0.00003 0.00169
H18 -0.00102 -0.00002 0.00277
H19 0.00004 0.00041 -0.00017
H20 -0.00005 0.00005 0.00007
H21 0.00028 -0.00083 0.00009
H22 0.00004 -0.00244 -0.00002
H23 -0.00029 -0.00332 0.00022
H24 0.01416 -0.01350 -0.00359
H25 0.01057 0.00034 -0.00246
H26 0.00111 -0.00916 -0.00211
H27 -0.00005 -0.00014 -0.00062
H28 0.00020 0.00062 -0.00109
H29 0.00002 -0.00049 -0.00001
H30 0.00006 0.00001 -0.00040
Cl1 0.00149 -0.00001 0.00662
Cl2 0.00009 0.00016 -0.00670
Cl3 -0.00069 0.00017 0.00661
Cl4 -0.00004 -0.00003 -0.00643
Cl5 -0.00075 -0.00034 0.00614
Cl6 0.00011 0.00001 -0.00612
Tb1 0.00016 -0.00305 0.00553
Tb2 -0.00087 -0.00319 -0.00577
Tb3 -0.00085 -0.00032 -0.00059
Tb4 -0.18198 0.00518 -0.00030
Tb5 0.00483 -0.00028 -0.01077
Tb6 0.00376 0.00152 0.01240
Tb7 0.00012 -0.00044 -0.00041
Tb8 0.03502 -0.00854 -0.00248
Tb9 -0.00173 0.00209 0.00678
Tb10 -0.00075 0.00307 -0.00437
Tb11 0.00037 0.00056 -0.00052
Tb12 0.03569 0.00882 0.00142

Tb4 moved by -0.01500 0.00000 0.00000
H1 0.00051 -0.00009 0.00141
H2 -0.00505 0.00128 -0.00009
H3 -0.00371 -0.00083 -0.00089
H4 -0.01508 -0.01429 -0.00313
H5 -0.00409 -0.00577 -0.00098
H6 -0.01116 0.00151 -0.00282
H7 -0.00021 -0.00029 0.00067
H8 -0.00049 0.00027 0.00060
H9 -0.00047 0.00000 -0.00018
H10 0.00007 -0.00002 -0.00063
H11 -0.00030 -0.00021 -0.00012
H12 0.00049 -0.00335 0.00021
H13 -0.00012 -0.00278 -0.00012
H14 -0.03828 0.00059 -0.00277
H15 0.00350 -0.00034 0.00144
H16 -0.00610 -0.00021 0.00222
H17 0.00031 0.00007 -0.00159
H18 0.00095 0.00005 -0.00164
H19 0.00035 -0.00021 0.00002
H20 0.00001 0.00002 0.00010
H21 -0.00033 0.00081 -0.00053
H22 -0.00063 0.00226 0.00004
H23 0.00048 0.00309 -0.00019
H24 -0.01442 0.01401 0.00404
H25 -0.01072 0.00020 0.00246
H26 -0.00036 0.00924 0.00212
H27 -0.00014 0.00036 0.00058
H28 -0.00030 -0.00074 0.00167
H29 0.00046 0.00027 -0.00015
H30 0.00003 0.00011 -0.00020
Cl1 -0.00144 0.00002 0.00668
Cl2 0.00008 0.00018 -0.00667
Cl3 0.00052 -0.00052 0.00675
Cl4 -0.00001 0.00000 -0.00687
Cl5 0.00052 0.00037 0.00604
Cl6 0.00012 -0.00002 -0.00606
Tb1 0.00048 0.00239 -0.00449
Tb2 0.00115 0.00271 0.00650
Tb3 0.00007 -0.00041 -0.00024
Tb4 0.18046 -0.00569 -0.00133
Tb5 -0.00425 0.00115 0.01185
Tb6 -0.00305 -0.00078 -0.01164
Tb7 -0.00039 0.00083 -0.00032
Tb8 -0.03572 0.00958 0.00142
Tb9 0.00051 -0.00223 -0.00607
Tb10 0.00041 -0.00292 0.00517
Tb11 -0.00005 -0.00064 -0.00025
Tb12 -0.03459 -0.00901 -0.00202

Tb4 moved by -0.00750 0.01299 0.00000
H1 0.00018 0.00036 0.00028
H2 -0.00362 0.00655 0.00247
H3 -0.00115 0.00407 -0.00064
H4 0.00451 0.01983 0.00220
H5 0.00311 -0.00545 -0.00233
H6 -0.00719 0.01361 -0.00633
H7 -0.00014 -0.00028 0.00161
H8 -0.00050 0.00023 -0.00077
H9 -0.00028 0.00044 -0.00055
H10 0.00003 -0.00003 -0.00065
H11 0.00004 -0.00008 -0.00009
H12 -0.00104 -0.00205 0.00076
H13 -0.00231 -0.00208 0.00019
H14 -0.01939 0.00578 -0.00319
H15 0.00201 0.00658 0.00080
H16 -0.00271 0.00748 0.00050
H17 0.00015 0.00008 -0.00063
H18 0.00049 0.00057 -0.00082
H19 -0.00002 -0.00021 -0.00015
H20 0.00002 -0.00002 0.00009
H21 -0.00084 -0.00024 -0.00041
H22 0.00149 0.00024 0.00065
H23 0.00227 0.00130 0.00019
H24 -0.02049 0.03500 0.00608
H25 -0.00526 0.00955 -0.00225
H26 -0.00759 -0.00271 -0.00222
H27 -0.00022 0.00004 -0.00067
H28 0.00036 -0.00089 0.00233
H29 0.00061 -0.00008 -0.00025
H30 0.00000 0.00005 -0.00038
Cl1 -0.00072 0.00128 0.00637
Cl2 0.00007 0.00019 -0.00659
Cl3 -0.00009 -0.00090 0.00661
Cl4 -0.00001 -0.00001 -0.00679
Cl5 0.00049 -0.00035 0.00593
Cl6 0.00010 -0.00002 -0.00623
Tb1 -0.00108 0.00201 -0.00923
Tb2 -0.00074 0.00346 0.01271
Tb3 -0.00016 -0.00079 -0.00014
Tb4 0.09515 -0.16667 0.00292
Tb5 -0.00260 0.00023 0.00613
Tb6 -0.00109 -0.00176 -0.00547
Tb7 0.00023 0.00071 -0.00025
Tb8 -0.01257 0.03638 -0.00092
Tb9 0.00101 0.00063 0.00666
Tb10 0.00241 0.00053 -0.00422
Tb11 -0.00044 -0.00013 -0.00019
Tb12 -0.02248 0.02759 -0.00314

Tb4 moved by 0.00750 -0.01299 0.00000
H1 -0.00021 -0.00044 -0.00066
H2 0.00355 -0.00644 -0.00243
H3 0.00127 -0.00421 0.00091
H4 -0.00475 -0.02041 -0.00227
H5 -0.00299 0.00435 0.00223
H6 0.00799 -0.01497 0.00701
H7 -0.00009 0.00013 -0.00152
H8 0.00053 -0.00030 0.00062
H9 0.00023 -0.00040 0.00034
H10 -0.00001 -0.00001 -0.00042
H11 -0.00010 0.00006 0.00009
H12 0.00107 0.00168 -0.00057
H13 0.00253 0.00222 -0.00029
H14 0.02001 -0.00573 0.00361
H15 -0.00219 -0.00649 -0.00067
H16 0.00260 -0.00761 -0.00074
H17 -0.00018 -0.00004 0.00074
H18 -0.00051 -0.00055 0.00187
H19 0.00040 0.00042 0.00000
H20 -0.00005 0.00009 0.00008
H21 0.00080 0.00021 -0.00003
H22 -0.00211 -0.00039 -0.00064
H23 -0.00210 -0.00149 -0.00017
H24 0.01876 -0.03187 -0.00518
H25 0.00490 -0.00890 0.00226
H26 0.00808 0.00295 0.00220
H27 0.00003 0.00019 0.00063
H28 -0.00043 0.00073 -0.00166
H29 -0.00013 -0.00013 0.00009
H30 0.00009 0.00007 -0.00022
Cl1 0.00077 -0.00127 0.00692
Cl2 0.00009 0.00015 -0.00677
Cl3 -0.00007 0.00057 0.00675
Cl4 -0.00004 -0.00001 -0.00651
Cl5 -0.00073 0.00036 0.00625
Cl6 0.00013 0.00001 -0.00594
Tb1 0.00177 -0.00267 0.01034
Tb2 0.00104 -0.00388 -0.01206
Tb3 -0.00063 0.00006 -0.00070
Tb4 -0.09547 0.16570 -0.00512
Tb5 0.00319 0.00061 -0.00512
Tb6 0.00180 0.00243 0.00631
Tb7 -0.00050 -0.00033 -0.00049
Tb8 0.01162 -0.03601 -0.00009
Tb9 -0.00216 -0.00083 -0.00595
Tb10 -0.00265 -0.00044 0.00500
Tb11 0.00076 0.00005 -0.00058
Tb12 0.02407 -0.02723 0.00254

Tb4 moved by -0.00098 -0.00169 0.01487
H1 -0.00119 0.00011 -0.00102
H2 -0.00106 0.00196 0.02554
H3 0.00041 0.00076 0.02484
H4 0.00208 0.00313 0.00957
H5 -0.00056 -0.00057 0.01219
H6 0.00426 -0.01050 0.01966
H7 -0.00033 0.00038 -0.00165
H8 -0.00029 -0.00055 -0.00023
H9 -0.00019 0.00017 -0.00292
H10 0.00004 0.00000 -0.00146
H11 -0.00001 -0.00004 -0.00094
H12 0.00029 -0.00012 0.00315
H13 0.00037 0.00058 0.00326
H14 0.00174 -0.00196 0.00869
H15 0.00084 -0.00077 0.01212
H16 -0.00564 -0.00144 0.01476
H17 0.00049 0.00008 -0.00179
H18 0.00208 0.00007 -0.00099
H19 -0.00012 0.00017 -0.00133
H20 0.00001 0.00001 -0.00073
H21 0.00059 0.00144 -0.00153
H22 -0.00037 0.00027 0.00311
H23 0.00022 0.00033 0.00326
H24 -0.00292 0.00206 0.01009
H25 -0.00422 -0.00705 0.01675
H26 -0.00143 -0.00256 0.00875
H27 -0.00031 -0.00024 -0.00155
H28 -0.00105 0.00177 -0.00149
H29 0.00047 0.00013 -0.00133
H30 0.00003 0.00003 -0.00119
Cl1 0.00002 -0.00006 0.00198
Cl2 0.00007 0.00025 -0.00923
Cl3 -0.00023 0.00014 0.00482
Cl4 0.00007 0.00002 -0.00920
Cl5 0.00017 0.00003 0.00420
Cl6 0.00004 -0.00012 -0.00859
Tb1 0.00685 -0.01133 0.00952
Tb2 -0.00513 0.00958 0.00926
Tb3 -0.00041 -0.00027 0.00554
Tb4 0.01145 0.02539 -0.17134
Tb5 -0.01119 0.00053 0.00971
Tb6 0.01194 0.00078 0.00970
Tb7 -0.00016 0.00030 0.00480
Tb8 -0.00614 -0.00355 -0.01971
Tb9 0.00407 0.00802 0.00703
Tb10 -0.00721 -0.01180 0.01078
Tb11 0.00014 -0.00009 0.00478
Tb12 0.00140 -0.00548 -0.01966

Tb4 moved by 0.00098 0.00169 -0.01487
H1 0.00109 -0.00019 0.00058
H2 0.00083 -0.00148 -0.02280
H3 -0.00044 -0.00089 -0.02750
H4 -0.00192 -0.00295 -0.00950
H5 0.00020 0.00031 -0.01211
H6 -0.00398 0.01027 -0.01952
H7 0.00011 -0.00053 0.00174
H8 0.00034 0.00050 0.00010
H9 0.00014 -0.00014 0.00277
H10 -0.00001 -0.00004 0.00039
H11 -0.00005 0.00002 0.00094
H12 -0.00026 -0.00024 -0.00296
H13 -0.00013 -0.00043 -0.00338
H14 -0.00188 0.00205 -0.00834
H15 -0.00088 0.00074 -0.01199
H16 0.00532 0.00119 -0.01483
H17 -0.00053 -0.00004 0.00190
H18 -0.00219 -0.00004 0.00214
H19 0.00050 0.00003 0.00118
H20 -0.00005 0.00006 0.00090
H21 -0.00060 -0.00139 0.00103
H22 -0.00023 -0.00044 -0.00309
H23 -0.00004 -0.00055 -0.00325
H24 0.00304 -0.00215 -0.00970
H25 0.00403 0.00779 -0.01692
H26 0.00201 0.00270 -0.00873
H27 0.00013 0.00046 0.00151
H28 0.00100 -0.00197 0.00216
H29 0.00001 -0.00035 0.00116
H30 0.00006 0.00009 0.00060
Cl1 0.00003 0.00009 0.01129
Cl2 0.00010 0.00009 -0.00412
Cl3 0.00007 -0.00048 0.00855
Cl4 -0.00012 -0.00004 -0.00409
Cl5 -0.00040 -0.00002 0.00798
Cl6 0.00018 0.00011 -0.00357
Tb1 -0.00607 0.01052 -0.00820
Tb2 0.00545 -0.01010 -0.00878
Tb3 -0.00037 -0.00046 -0.00639
Tb4 -0.01199 -0.02627 0.17020
Tb5 0.01168 0.00037 -0.00842
Tb6 -0.01128 -0.00007 -0.00910
Tb7 -0.00011 0.00009 -0.00553
Tb8 0.00554 0.00415 0.01865
Tb9 -0.00526 -0.00816 -0.00615
Tb10 0.00700 0.01209 -0.01027
Tb11 0.00017 0.00001 -0.00554
Tb12 -0.00024 0.00570 0.01902

Tb9 moved by 0.01500 0.00000 0.00000
H1 0.01484 -0.01536 0.00009
H2 0.01268 0.00309 0.00392
H3 0.00007 -0.00008 -0.00100
H4 0.00031 -0.00023 -0.00004
H5 -0.00042 -0.00040 0.00017
H6 -0.00072 -0.00270 -0.00071
H7 -0.00079 -0.00253 -0.00034
H8 -0.00001 -0.00006 -0.00007
H9 0.00401 -0.00575 0.00118
H10 0.00023 0.00066 -0.00139
H11 0.03748 0.00010 -0.00504
H12 -0.01378 -0.00004 0.00442
H13 -0.00022 -0.00001 0.00122
H14 0.00024 0.00057 0.00134
H15 -0.00016 0.00031 0.00027
H16 0.00040 0.00186 -0.00072
H17 -0.00049 0.00223 -0.00025
H18 -0.00004 0.00004 0.00055
H19 0.01190 -0.00007 0.00504
H20 -0.00003 0.00003 0.00143
H21 0.01450 0.01469 -0.00203
H22 0.00744 0.00152 0.00137
H23 0.00002 0.00003 -0.00094
H24 -0.00113 -0.00007 0.00012
H25 0.00024 0.00017 0.00045
H26 0.00557 0.00154 -0.00234
H27 0.00550 0.00045 -0.00045
H28 -0.00011 -0.00006 0.00048
H29 0.00511 0.00501 0.00071
H30 0.00025 -0.00057 -0.00090
Cl1 0.00003 0.00003 0.00657
Cl2 -0.00054 -0.00016 -0.00657
Cl3 -0.00009 -0.00017 0.00685
Cl4 -0.00067 0.00033 -0.00651
Cl5 -0.00013 -0.00001 0.00601
Cl6 0.00156 0.00000 -0.00578
Tb1 0.03774 0.00782 0.00174
Tb2 0.00039 0.00041 0.00030
Tb3 -0.00071 0.00161 -0.00668
Tb4 -0.00143 0.00073 0.00428
Tb5 0.03549 -0.00639 0.00297
Tb6 0.00060 -0.00024 0.00035
Tb7 0.00389 0.00025 0.00903
Tb8 0.00244 0.00135 -0.01337
Tb9 -0.18180 -0.00603 -0.00486
Tb10 -0.00061 0.00005 0.00026
Tb11 0.00033 -0.00218 -0.00651
Tb12 0.00065 -0.00176 0.00537

Tb9 moved by -0.01500 0.00000 0.00000
H1 -0.01458 0.01478 -0.00051
H2 -0.01318 -0.00335 -0.00383
H3 -0.00004 0.00004 0.00088
H4 -0.00025 0.00023 0.00004
H5 0.00004 0.00020 -0.00003
H6 0.00066 0.00303 0.00052
H7 0.00055 0.00240 0.00043
H8 0.00004 -0.00001 -0.00010
H9 -0.00427 0.00576 -0.00135
H10 -0.00020 -0.00070 0.00032
H11 -0.04129 -0.00014 0.00561
H12 0.01416 -0.00031 -0.00421
H13 0.00044 0.00016 -0.00127
H14 -0.00020 -0.00048 -0.00096
H15 0.00021 -0.00033 -0.00007
H16 -0.00033 -0.00208 0.00038
H17 0.00045 -0.00222 0.00037
H18 0.00002 -0.00001 0.00052
H19 -0.00986 0.00027 -0.00445
H20 0.00003 0.00005 -0.00132
H21 -0.01422 -0.01419 0.00157
H22 -0.00844 -0.00133 -0.00154
H23 0.00017 -0.00025 0.00098
H24 0.00119 0.00009 0.00036
H25 -0.00071 0.00005 -0.00028
H26 -0.00499 -0.00139 0.00268
H27 -0.00559 -0.00022 0.00006
H28 0.00002 -0.00006 0.00012
H29 -0.00486 -0.00517 -0.00083
H30 -0.00017 0.00069 0.00032
Cl1 0.00002 0.00000 0.00673
Cl2 0.00071 0.00049 -0.00679
Cl3 -0.00007 -0.00017 0.00652
Cl4 0.00063 -0.00034 -0.00679
Cl5 -0.00010 0.00002 0.00616
Cl6 -0.00134 -0.00001 -0.00639
Tb1 -0.03705 -0.00796 -0.00054
Tb2 -0.00011 -0.00078 0.00042
Tb3 -0.00006 -0.00241 0.00582
Tb4 0.00081 -0.00163 -0.00526
Tb5 -0.03479 0.00679 -0.00180
Tb6 0.00019 0.00096 0.00049
Tb7 -0.00409 0.00014 -0.00973
Tb8 -0.00305 -0.00075 0.01210
Tb9 0.18265 0.00594 0.00441
Tb10 0.00029 0.00004 0.00048
Tb11 0.00000 0.00217 0.00574
Tb12 0.00057 0.00201 -0.00600

Tb9 moved by -0.00750 0.01299 0.00000
H1 -0.01868 0.03339 0.00276
H2 -0.00448 0.01043 0.00289
H3 -0.00022 -0.00004 -0.00068
H4 -0.00028 0.00014 0.00012
H5 0.00025 -0.00011 0.00014
H6 0.00185 0.00162 -0.00012
H7 0.00286 0.00120 0.00025
H8 0.00001 -0.00007 -0.00010
H9 -0.00688 0.00058 0.00095
H10 0.00052 -0.00083 0.00164
H11 -0.01997 0.00593 0.00312
H12 0.00762 0.00498 -0.00203
H13 0.00031 0.00024 -0.00064
H14 0.00024 -0.00044 -0.00141
H15 -0.00017 -0.00031 0.00001
H16 -0.00245 -0.00210 -0.00028
H17 -0.00261 -0.00120 0.00013
H18 0.00002 -0.00003 0.00063
H19 -0.00499 0.00922 -0.00246
H20 -0.00001 0.00063 -0.00060
H21 0.00489 0.01949 -0.00403
H22 -0.00347 0.00519 -0.00237
H23 0.00030 -0.00036 0.00166
H24 0.00057 0.00069 0.00052
H25 -0.00048 0.00049 0.00016
H26 -0.00118 0.00500 0.00025
H27 -0.00266 0.00293 0.00081
H28 -0.00001 -0.00003 0.00020
H29 0.00168 -0.00326 -0.00141
H30 -0.00067 -0.00006 -0.00167
Cl1 0.00004 0.00002 0.00662
Cl2 0.00072 -0.00020 -0.00663
Cl3 -0.00009 -0.00017 0.00666
Cl4 -0.00002 -0.00070 -0.00672
Cl5 -0.00010 0.00000 0.00631
Cl6 -0.00061 0.00126 -0.00612
Tb1 -0.02516 0.02561 0.00223
Tb2 -0.00048 -0.00032 0.00023
Tb3 0.00263 0.00022 -0.00656
Tb4 0.00209 0.00078 0.00452
Tb5 -0.00936 0.03572 -0.00145
Tb6 0.00081 0.00090 0.00038
Tb7 -0.00242 -0.00178 -0.00515
Tb8 -0.00162 -0.00172 0.00587
Tb9 0.08526 -0.15931 0.00116
Tb10 0.00004 -0.00038 0.00020
Tb11 -0.00257 0.00237 0.01168
Tb12 -0.00106 0.00442 -0.01167

Tb9 moved by 0.00750 -0.01299 0.00000
H1 0.02049 -0.03666 -0.00345
H2 0.00425 -0.01054 -0.00270
H3 0.00026 0.00000 0.00057
H4 0.00034 -0.00013 -0.00013
H5 -0.00063 -0.00009 0.00000
H6 -0.00188 -0.00130 -0.00007
H7 -0.00308 -0.00135 -0.00016
H8 0.00002 0.00000 -0.00007
H9 0.00683 -0.00078 -0.00107
H10 -0.00052 0.00083 -0.00277
H11 0.01926 -0.00592 -0.00306
H12 -0.00758 -0.00550 0.00220
H13 -0.00009 -0.00009 0.00056
H14 -0.00021 0.00055 0.00184
H15 0.00022 0.00028 0.00020
H16 0.00257 0.00187 -0.00004
H17 0.00260 0.00120 -0.00001
H18 -0.00004 0.00007 0.00043
H19 0.00581 -0.00914 0.00248
H20 -0.00001 -0.00055 0.00075
H21 -0.00466 -0.01901 0.00358
H22 0.00200 -0.00411 0.00179
H23 -0.00011 0.00014 -0.00162
H24 -0.00053 -0.00066 -0.00009
H25 0.00000 -0.00026 0.00001
H26 0.00170 -0.00479 0.00010
H27 0.00246 -0.00263 -0.00126
H28 -0.00008 -0.00010 0.00040
H29 -0.00174 0.00398 0.00156
H30 0.00075 0.00018 0.00109
Cl1 0.00002 0.00000 0.00668
Cl2 -0.00054 0.00055 -0.00673
Cl3 -0.00007 -0.00017 0.00670
Cl4 -0.00003 0.00067 -0.00658
Cl5 -0.00013 0.00001 0.00587
Cl6 0.00083 -0.00127 -0.00605
Tb1 0.02542 -0.02633 -0.00120
Tb2 0.00076 -0.00007 0.00051
Tb3 -0.00349 -0.00099 0.00570
Tb4 -0.00277 -0.00166 -0.00551
Tb5 0.01034 -0.03460 0.00245
Tb6 -0.00003 -0.00018 0.00048
Tb7 0.00219 0.00222 0.00438
Tb8 0.00101 0.00238 -0.00699
Tb9 -0.08660 0.16005 0.00010
Tb10 -0.00035 0.00046 0.00056
Tb11 0.00285 -0.00239 -0.01236
Tb12 0.00223 -0.00417 0.01095

Tb9 moved by -0.00098 -0.00169 0.01487
H1 -0.00052 0.00199 0.00787
H2 0.00400 0.00656 0.01834
H3 -0.00025 -0.00042 -0.00143
H4 0.00001 0.00008 -0.00095
H5 -0.00051 0.00006 -0.00120
H6 -0.00036 0.00049 0.00317
H7 -0.00077 0.00030 0.00338
H8 0.00003 0.00001 -0.00089
H9 0.00028 0.00120 0.01169
H10 -0.00125 0.00177 -0.00220
H11 -0.01138 -0.00059 0.01046
H12 0.00579 -0.00106 0.00793
H13 0.00059 0.00006 -0.00182
H14 0.00036 -0.00106 -0.00067
H15 0.00020 -0.00036 -0.00118
H16 0.00010 -0.00015 0.00305
H17 -0.00012 -0.00045 0.00346
H18 -0.00004 0.00003 -0.00041
H19 0.00670 -0.00090 0.01594
H20 0.00062 -0.00004 -0.00037
H21 -0.00466 -0.00983 0.01068
H22 0.00175 -0.00498 0.01458
H23 -0.00022 0.00029 -0.00179
H24 -0.00124 -0.00025 -0.00105
H25 -0.00039 -0.00018 -0.00289
H26 -0.00181 -0.00250 0.02356
H27 -0.00218 -0.00038 0.02721
H28 0.00001 -0.00006 -0.00064
H29 -0.00108 0.00020 0.01200
H30 -0.00105 -0.00161 -0.00180
Cl1 -0.00004 -0.00011 0.00412
Cl2 0.00000 0.00054 -0.00859
Cl3 0.00002 -0.00014 0.00413
Cl4 -0.00005 -0.00030 -0.00854
Cl5 -0.00014 0.00011 0.00351
Cl6 -0.00010 -0.00014 -0.01080
Tb1 -0.00167 -0.00221 -0.01932
Tb2 0.00022 -0.00031 0.00556
Tb3 -0.00664 -0.01056 0.01117
Tb4 0.00583 0.01007 0.00636
Tb5 -0.00126 -0.00555 -0.01903
Tb6 0.00020 0.00036 0.00561
Tb7 0.01313 0.00027 0.00843
Tb8 -0.01016 0.00030 0.00837
Tb9 0.00754 0.01914 -0.16914
Tb10 -0.00016 0.00004 0.00640
Tb11 -0.00575 0.01012 0.00916
Tb12 0.00641 -0.00985 0.00859

Tb9 moved by 0.00098 0.00169 -0.01487
H1 0.00039 -0.00190 -0.00821
H2 -0.00427 -0.00655 -0.01811
H3 0.00028 0.00038 0.00131
H4 0.00005 -0.00007 0.00095
H5 0.00013 -0.00026 0.00135
H6 0.00032 -0.00015 -0.00336
H7 0.00054 -0.00043 -0.00327
H8 0.00000 -0.00008 0.00073
H9 -0.00046 -0.00137 -0.01170
H10 0.00123 -0.00173 0.00104
H11 0.01124 0.00059 -0.01055
H12 -0.00575 0.00072 -0.00786
H13 -0.00036 0.00009 0.00173
H14 -0.00035 0.00120 0.00111
H15 -0.00015 0.00033 0.00139
H16 0.00002 -0.00007 -0.00338
H17 0.00009 0.00047 -0.00333
H18 0.00001 0.00000 0.00148
H19 -0.00608 0.00113 -0.01594
H20 -0.00061 0.00012 0.00050
H21 0.00470 0.00995 -0.01103
H22 -0.00257 0.00513 -0.01479
H23 0.00041 -0.00052 0.00182
H24 0.00135 0.00027 0.00152
H25 -0.00009 0.00040 0.00300
H26 0.00260 0.00290 -0.02611
H27 0.00188 0.00061 -0.02464
H28 -0.00010 -0.00006 0.00123
H29 0.00154 -0.00037 -0.01211
H30 0.00110 0.00167 0.00116
Cl1 0.00009 0.00013 0.00918
Cl2 0.00017 -0.00020 -0.00477
Cl3 -0.00018 -0.00020 0.00922
Cl4 0.00000 0.00027 -0.00476
Cl5 -0.00009 -0.00009 0.00865
Cl6 0.00032 0.00013 -0.00133
Tb1 0.00230 0.00161 0.02039
Tb2 0.00006 -0.00008 -0.00484
Tb3 0.00575 0.00969 -0.01168
Tb4 -0.00657 -0.01110 -0.00758
Tb5 0.00191 0.00640 0.02005
Tb6 0.00058 0.00037 -0.00477
Tb7 -0.01323 0.00014 -0.00898
Tb8 0.00961 0.00033 -0.00976
Tb9 -0.00838 -0.01991 0.16988
Tb10 -0.00016 0.00005 -0.00563
Tb11 0.00602 -0.01010 -0.00968
Tb12 -0.00528 0.01017 -0.00952

Tb10 moved by 0.01500 0.00000 0.00000
H1 -0.00003 -0.00007 -0.00016
H2 0.00005 0.00006 0.00107
H3 0.00325 -0.00782 0.00214
H4 0.00033 -0.00085 -0.00054
H5 -0.00078 -0.00279 -0.00028
H6 -0.00020 -0.00029 -0.00010
H7 -0.00015 -0.00014 0.00003
H8 0.01564 0.01552 -0.00021
H9 0.00004 -0.00001 -0.00001
H10 0.00001 -0.00002 -0.00060
H11 -0.00007 0.00000 0.00000
H12 -0.00065 -0.00025 -0.00141
H13 0.00279 -0.00039 -0.00006
H14 0.00031 0.00022 -0.00031
H15 -0.00045 0.00272 -0.00025
H16 -0.00005 0.00010 0.00003
H17 -0.00001 0.00005 0.00007
H18 0.01400 -0.01223 0.00198
H19 0.00019 0.00005 -0.00026
H20 -0.00002 0.00003 0.00010
H21 -0.00003 0.00002 -0.00017
H22 -0.00041 0.00007 0.00091
H23 0.00737 0.00305 0.00018
H24 -0.00008 0.00001 0.00106
H25 0.00960 -0.00089 -0.00030
H26 0.00102 0.00007 0.00015
H27 -0.00006 0.00014 0.00000
H28 0.03361 -0.00053 -0.00171
H29 0.00023 -0.00004 0.00001
H30 0.00004 0.00007 -0.00026
Cl1 0.01100 0.00477 0.01576
Cl2 0.00022 0.00046 -0.00677
Cl3 0.01645 0.00015 -0.00801
Cl4 -0.00041 -0.00001 -0.00650
Cl5 0.00967 -0.00369 0.01334
Cl6 0.00026 -0.00028 -0.00615
Tb1 0.00060 0.00032 0.00060
Tb2 0.03869 0.00989 -0.00052
Tb3 -0.00035 -0.00037 -0.00045
Tb4 -0.00088 0.00215 -0.00741
Tb5 0.00052 -0.00014 0.00045
Tb6 0.03779 -0.00908 0.00184
Tb7 -0.00014 0.00022 -0.00028
Tb8 0.00330 0.00058 0.01095
Tb9 -0.00105 -0.00014 0.00030
Tb10 -0.20207 0.00229 -0.00123
Tb11 0.00015 -0.00007 -0.00042
Tb12 0.00079 -0.00294 -0.00660

Tb10 moved by -0.01500 0.00000 0.00000
H1 0.00000 -0.00001 -0.00022
H2 -0.00016 0.00017 -0.00076
H3 -0.00342 0.00782 -0.00227
H4 -0.00026 0.00086 0.00053
H5 0.00036 0.00261 0.00040
H6 0.00015 0.00064 -0.00008
H7 -0.00008 -0.00001 0.00006
H8 -0.01528 -0.01505 0.00024
H9 -0.00008 0.00005 -0.00019
H10 0.00002 -0.00001 -0.00046
H11 0.00001 -0.00001 0.00001
H12 0.00069 -0.00012 0.00157
H13 -0.00101 0.00058 0.00050
H14 -0.00028 -0.00014 0.00070
H15 0.00050 -0.00279 0.00042
H16 0.00017 -0.00033 -0.00035
H17 -0.00002 -0.00002 0.00004
H18 -0.01374 0.01186 -0.00072
H19 0.00019 0.00014 0.00012
H20 -0.00001 0.00004 0.00007
H21 -0.00001 -0.00004 -0.00024
H22 -0.00022 -0.00022 -0.00091
H23 -0.00748 -0.00311 -0.00011
H24 0.00013 0.00001 -0.00066
H25 -0.00996 0.00114 0.00039
H26 -0.00040 0.00010 -0.00013
H27 -0.00013 0.00009 -0.00003
H28 -0.03717 0.00042 0.00281
H29 0.00024 -0.00018 -0.00017
H30 0.00005 0.00006 -0.00033
Cl1 -0.01111 -0.00504 -0.00270
Cl2 -0.00006 -0.00012 -0.00659
Cl3 -0.01517 -0.00050 0.02026
Cl4 0.00036 -0.00001 -0.00681
Cl5 -0.01003 0.00396 -0.00136
Cl6 -0.00003 0.00026 -0.00602
Tb1 0.00006 -0.00093 0.00049
Tb2 -0.03826 -0.00978 0.00144
Tb3 -0.00044 -0.00037 -0.00041
Tb4 0.00028 -0.00301 0.00642
Tb5 0.00011 0.00100 0.00058
Tb6 -0.03701 0.00934 -0.00082
Tb7 -0.00013 0.00017 -0.00046
Tb8 -0.00395 0.00004 -0.01198
Tb9 -0.00015 -0.00007 0.00036
Tb10 0.20209 -0.00260 0.00178
Tb11 0.00018 -0.00002 -0.00035
Tb12 0.00046 0.00312 0.00593

Tb10 moved by -0.00750 0.01299 0.00000
H1 -0.00002 -0.00005 -0.00020
H2 -0.00040 0.00018 0.00087
H3 -0.00837 -0.00100 0.00208
H4 -0.00087 -0.00019 -0.00063
H5 0.00247 0.00089 -0.00033
H6 0.00019 0.00014 0.00005
H7 -0.00004 -0.00005 0.00006
H8 0.00563 0.02121 -0.00004
H9 -0.00009 -0.00001 0.00000
H10 0.00001 -0.00001 -0.00048
H11 -0.00001 0.00000 0.00002
H12 0.00040 -0.00001 0.00076
H13 -0.00048 0.00792 0.00015
H14 0.00006 -0.00004 0.00111
H15 -0.00199 -0.00173 -0.00025
H16 -0.00022 -0.00058 -0.00022
H17 -0.00008 0.00000 0.00005
H18 -0.01715 0.02880 -0.00149
H19 0.00020 0.00016 0.00002
H20 -0.00001 0.00004 0.00006
H21 0.00001 -0.00003 -0.00015
H22 0.00001 -0.00015 -0.00175
H23 -0.00197 0.00273 0.00015
H24 0.00004 0.00036 -0.00023
H25 -0.00608 0.00811 -0.00053
H26 -0.00002 0.00073 0.00013
H27 -0.00012 0.00012 -0.00002
H28 -0.01769 0.00595 0.00181
H29 0.00026 -0.00019 -0.00028
H30 0.00005 0.00006 -0.00030
Cl1 -0.00134 0.01183 0.01572
Cl2 0.00028 -0.00016 -0.00653
Cl3 -0.00824 0.00649 0.01405
Cl4 0.00016 0.00026 -0.00674
Cl5 -0.00804 0.01433 -0.00833
Cl6 -0.00020 -0.00001 -0.00614
Tb1 -0.00030 -0.00042 0.00045
Tb2 -0.02669 0.02750 0.00179
Tb3 -0.00040 -0.00033 -0.00050
Tb4 0.00254 0.00028 -0.00707
Tb5 0.00073 0.00093 0.00057
Tb6 -0.01019 0.03881 -0.00029
Tb7 -0.00014 0.00013 -0.00046
Tb8 -0.00307 -0.00162 -0.00641
Tb9 -0.00037 -0.00051 0.00030
Tb10 0.10278 -0.17373 -0.00214
Tb11 0.00015 -0.00003 -0.00035
Tb12 -0.00136 0.00289 0.01167

Tb10 moved by 0.00750 -0.01299 0.00000
H1 -0.00001 -0.00003 -0.00018
H2 0.00029 0.00005 -0.00056
H3 0.00854 0.00082 -0.00221
H4 0.00092 0.00020 0.00063
H5 -0.00288 -0.00111 0.00044
H6 -0.00024 0.00021 -0.00023
H7 -0.00020 -0.00010 0.00003
H8 -0.00529 -0.02072 0.00007
H9 0.00005 0.00004 -0.00020
H10 0.00002 -0.00002 -0.00059
H11 -0.00005 -0.00002 -0.00001
H12 -0.00036 -0.00037 -0.00059
H13 0.00098 -0.00794 -0.00021
H14 -0.00003 0.00013 -0.00075
H15 0.00209 0.00168 0.00043
H16 0.00035 0.00034 -0.00009
H17 0.00005 0.00004 0.00006
H18 0.01885 -0.03173 0.00306
H19 0.00018 0.00003 -0.00016
H20 -0.00002 0.00003 0.00011
H21 -0.00005 0.00001 -0.00026
H22 -0.00064 0.00000 0.00175
H23 0.00139 -0.00154 0.00044
H24 0.00001 -0.00034 0.00067
H25 0.00556 -0.00777 0.00061
H26 0.00064 -0.00056 -0.00011
H27 -0.00007 0.00011 -0.00001
H28 0.01710 -0.00602 -0.00102
H29 0.00021 -0.00003 0.00011
H30 0.00004 0.00006 -0.00029
Cl1 0.00122 -0.01209 -0.00266
Cl2 -0.00011 0.00050 -0.00683
Cl3 0.00836 -0.00681 -0.00088
Cl4 -0.00021 -0.00028 -0.00656
Cl5 0.00709 -0.01307 0.01940
Cl6 0.00042 0.00000 -0.00603
Tb1 0.00096 -0.00018 0.00064
Tb2 0.02657 -0.02812 -0.00088
Tb3 -0.00039 -0.00041 -0.00036
Tb4 -0.00322 -0.00111 0.00608
Tb5 -0.00010 -0.00006 0.00047
Tb6 0.01133 -0.03772 0.00132
Tb7 -0.00014 0.00027 -0.00029
Tb8 0.00240 0.00228 0.00532
Tb9 -0.00083 0.00030 0.00037
Tb10 -0.10353 0.17382 0.00268
Tb11 0.00017 -0.00006 -0.00043
Tb12 0.00258 -0.00272 -0.01230

Tb10 moved by -0.00098 -0.00169 0.01487
H1 -0.00001 -0.00003 -0.00113
H2 0.00024 0.00036 -0.00195
H3 0.00180 0.00298 0.00913
H4 -0.00094 -0.00164 -0.00113
H5 -0.00072 -0.00002 0.00280
H6 -0.00052 0.00038 -0.00177
H7 -0.00012 -0.00008 -0.00228
H8 -0.00162 -0.00287 0.00881
H9 0.00008 0.00001 -0.00212
H10 0.00000 -0.00002 -0.00149
H11 -0.00001 -0.00001 -0.00083
H12 -0.00049 -0.00024 -0.00152
H13 0.00271 -0.00145 0.01374
H14 -0.00018 0.00016 -0.00069
H15 0.00042 -0.00043 0.00283
H16 0.00038 -0.00049 -0.00182
H17 0.00001 0.00002 -0.00227
H18 0.00383 -0.00747 0.01254
H19 0.00007 0.00005 -0.00207
H20 0.00000 0.00002 -0.00077
H21 0.00000 -0.00002 -0.00114
H22 -0.00008 -0.00040 -0.00178
H23 -0.00252 0.00138 0.01407
H24 0.00007 -0.00007 -0.00072
H25 -0.00236 -0.00292 0.03690
H26 0.00005 -0.00004 -0.00264
H27 -0.00011 0.00011 -0.00258
H28 -0.00831 -0.00047 0.01230
H29 0.00026 -0.00004 -0.00208
H30 0.00005 0.00007 -0.00123
Cl1 0.00859 0.01489 0.04006
Cl2 0.00008 0.00011 -0.00934
Cl3 -0.01685 -0.00079 0.03987
Cl4 -0.00008 -0.00004 -0.00931
Cl5 0.00767 -0.01472 0.03928
Cl6 0.00018 0.00010 -0.00879
Tb1 0.00049 -0.00039 0.00572
Tb2 -0.00190 -0.00386 -0.02740
Tb3 -0.00046 -0.00043 0.00559
Tb4 -0.00538 -0.00893 0.01067
Tb5 0.00010 0.00059 0.00568
Tb6 -0.00176 -0.00303 -0.02736
Tb7 -0.00005 0.00024 0.00547
Tb8 0.01192 0.00045 0.00865
Tb9 -0.00068 -0.00030 0.00631
Tb10 0.01132 0.01883 -0.17887
Tb11 0.00014 -0.00001 0.00546
Tb12 -0.00528 0.01045 0.00919

Tb10 moved by 0.00098 0.00169 -0.01487
H1 -0.00003 -0.00005 0.00074
H2 -0.00036 -0.00013 0.00228
H3 -0.00187 -0.00318 -0.00900
H4 0.00095 0.00156 0.00105
H5 0.00033 -0.00017 -0.00264
H6 0.00047 -0.00002 0.00159
H7 -0.00011 -0.00006 0.00238
H8 0.00162 0.00275 -0.00903
H9 -0.00013 0.00003 0.00193
H10 0.00002 -0.00002 0.00043
H11 -0.00005 0.00000 0.00084
H12 0.00054 -0.00012 0.00171
H13 -0.00228 0.00161 -0.01364
H14 0.00020 -0.00006 0.00106
H15 -0.00036 0.00039 -0.00261
H16 -0.00026 0.00025 0.00151
H17 -0.00004 0.00001 0.00239
H18 -0.00378 0.00735 -0.01154
H19 0.00032 0.00014 0.00194
H20 -0.00003 0.00005 0.00094
H21 -0.00004 0.00000 0.00072
H22 -0.00055 0.00024 0.00181
H23 0.00261 -0.00143 -0.01383
H24 -0.00001 0.00009 0.00112
H25 0.00176 0.00298 -0.03369
H26 0.00057 0.00021 0.00272
H27 -0.00007 0.00012 0.00256
H28 0.00807 0.00034 -0.01178
H29 0.00021 -0.00018 0.00193
H30 0.00004 0.00006 0.00064
Cl1 -0.00899 -0.01567 -0.02733
Cl2 0.00008 0.00023 -0.00400
Cl3 0.01792 0.00040 -0.02740
Cl4 0.00003 0.00002 -0.00397
Cl5 -0.00855 0.01578 -0.02800
Cl6 0.00005 -0.00012 -0.00336
Tb1 0.00017 -0.00023 -0.00464
Tb2 0.00217 0.00345 0.02827
Tb3 -0.00033 -0.00030 -0.00648
Tb4 0.00468 0.00795 -0.01145
Tb5 0.00054 0.00028 -0.00466
Tb6 0.00254 0.00375 0.02835
Tb7 -0.00023 0.00016 -0.00624
Tb8 -0.01241 0.00016 -0.00957
Tb9 -0.00052 0.00010 -0.00567
Tb10 -0.01150 -0.01853 0.17758
Tb11 0.00019 -0.00008 -0.00626
Tb12 0.00640 -0.01011 -0.00969
```

### The stretched cell

Its vectors, as rows in Å, are:

```
 6.3953  -0.0001   0.0010
-3.1976   5.5386   0.0008
-1.0691  -1.8497  16.4703
```

It returned this stress in GPa, positive in tension:

```
0.5183  0.0000  0.0003
0.0000  0.5189  0.0001
0.0003  0.0001  0.5079
```

So its pressure is -0.5141 GPa from the relaxed cell's -0.0010, at a volume +1.20% from it. The largest force left on an atom is 5.8 meV/Å. Its displaced cells returned these forces in eV/Å, with the shifts in Å:

```
at rest
H1 -0.00003 -0.00003 -0.00019
H2 -0.00007 0.00014 0.00015
H3 0.00000 -0.00003 0.00001
H4 0.00008 0.00003 0.00003
H5 -0.00019 -0.00010 0.00005
H6 -0.00010 0.00021 -0.00008
H7 -0.00017 -0.00013 0.00002
H8 0.00000 -0.00003 -0.00011
H9 -0.00002 0.00002 -0.00007
H10 0.00004 -0.00001 -0.00054
H11 -0.00008 -0.00003 -0.00003
H12 0.00010 -0.00021 0.00008
H13 0.00017 0.00013 -0.00002
H14 0.00003 0.00003 0.00019
H15 0.00002 -0.00002 0.00007
H16 0.00007 -0.00014 -0.00015
H17 0.00000 0.00003 -0.00001
H18 -0.00004 0.00001 0.00054
H19 0.00019 0.00010 -0.00005
H20 0.00000 0.00003 0.00011
H21 -0.00003 -0.00001 -0.00023
H22 -0.00034 -0.00012 -0.00001
H23 0.00011 -0.00013 0.00002
H24 0.00003 0.00001 0.00023
H25 -0.00024 0.00016 0.00006
H26 0.00034 0.00012 0.00001
H27 -0.00011 0.00013 -0.00002
H28 -0.00001 -0.00003 0.00030
H29 0.00024 -0.00016 -0.00006
H30 0.00001 0.00003 -0.00030
Cl1 0.00007 0.00002 0.00579
Cl2 0.00009 0.00020 -0.00577
Cl3 -0.00009 -0.00020 0.00577
Cl4 -0.00007 -0.00002 -0.00579
Cl5 -0.00020 -0.00005 0.00525
Cl6 0.00020 0.00005 -0.00525
Tb1 0.00043 -0.00029 0.00055
Tb2 0.00021 -0.00016 0.00023
Tb3 -0.00042 -0.00040 -0.00028
Tb4 -0.00033 -0.00055 -0.00053
Tb5 0.00033 0.00055 0.00053
Tb6 0.00042 0.00040 0.00028
Tb7 -0.00021 0.00016 -0.00023
Tb8 -0.00043 0.00029 -0.00055
Tb9 -0.00058 -0.00011 0.00032
Tb10 -0.00015 0.00008 0.00023
Tb11 0.00015 -0.00008 -0.00023
Tb12 0.00058 0.00011 -0.00032

H1 moved by 0.01500 0.00000 0.00000
H1 -0.09637 -0.00005 -0.00045
H2 0.00833 -0.00080 -0.00112
H3 0.00001 -0.00005 -0.00001
H4 0.00010 0.00001 0.00003
H5 -0.00021 -0.00007 0.00012
H6 0.00014 0.00069 0.00037
H7 -0.00010 -0.00007 -0.00052
H8 0.00000 -0.00004 -0.00011
H9 0.00788 0.00011 0.00059
H10 -0.00035 0.00001 -0.00055
H11 0.00169 0.00057 -0.00003
H12 0.00230 0.00329 0.00087
H13 0.00018 0.00014 -0.00004
H14 -0.00059 0.00003 0.00021
H15 0.00000 0.00001 0.00003
H16 0.00068 -0.00008 -0.00104
H17 0.00023 -0.00001 0.00111
H18 0.00000 0.00000 0.00054
H19 0.00192 0.00360 -0.00015
H20 0.00001 0.00007 0.00011
H21 0.00199 -0.00099 -0.00023
H22 0.00111 -0.00417 0.00045
H23 0.00009 -0.00013 0.00006
H24 0.00012 -0.00003 0.00023
H25 -0.00025 0.00018 0.00003
H26 0.00041 0.00006 0.00045
H27 -0.00004 0.00000 -0.00059
H28 -0.00001 -0.00002 0.00030
H29 0.00205 -0.00363 -0.00061
H30 0.00004 0.00002 -0.00030
Cl1 0.00008 0.00002 0.00579
Cl2 0.00008 0.00019 -0.00577
Cl3 -0.00009 -0.00020 0.00576
Cl4 -0.00011 -0.00003 -0.00573
Cl5 -0.00020 -0.00005 0.00525
Cl6 0.00018 0.00006 -0.00529
Tb1 0.01480 0.01360 -0.00267
Tb2 0.00017 -0.00015 0.00021
Tb3 -0.00051 -0.00035 -0.00007
Tb4 -0.00087 -0.00064 -0.00171
Tb5 0.04008 0.00098 0.00497
Tb6 0.00042 0.00042 0.00028
Tb7 0.00005 -0.00004 -0.00028
Tb8 -0.00018 -0.00021 0.00022
Tb9 0.01365 -0.01294 -0.00066
Tb10 -0.00017 0.00007 0.00024
Tb11 0.00046 0.00014 -0.00038
Tb12 0.00080 0.00049 0.00009

H1 moved by -0.01500 0.00000 0.00000
H1 0.09346 -0.00005 -0.00042
H2 -0.00851 0.00110 0.00137
H3 -0.00001 -0.00001 0.00003
H4 0.00007 0.00004 0.00003
H5 -0.00018 -0.00012 -0.00002
H6 -0.00034 -0.00026 -0.00052
H7 -0.00025 -0.00019 0.00056
H8 0.00000 -0.00003 -0.00011
H9 -0.00787 -0.00008 -0.00067
H10 0.00042 -0.00002 -0.00055
H11 -0.00185 -0.00058 -0.00003
H12 -0.00214 -0.00375 -0.00071
H13 0.00016 0.00011 0.00000
H14 0.00065 0.00003 0.00021
H15 0.00003 -0.00006 0.00011
H16 -0.00055 -0.00020 0.00073
H17 -0.00024 0.00007 -0.00110
H18 -0.00007 0.00001 0.00054
H19 -0.00155 -0.00346 0.00002
H20 0.00000 0.00000 0.00011
H21 -0.00204 0.00092 -0.00023
H22 -0.00180 0.00399 -0.00046
H23 0.00013 -0.00012 -0.00001
H24 -0.00007 0.00006 0.00023
H25 -0.00023 0.00013 0.00009
H26 0.00027 0.00017 -0.00043
H27 -0.00018 0.00026 0.00054
H28 0.00000 -0.00003 0.00030
H29 -0.00161 0.00337 0.00048
H30 -0.00002 0.00004 -0.00030
Cl1 0.00005 0.00003 0.00578
Cl2 0.00010 0.00022 -0.00575
Cl3 -0.00009 -0.00021 0.00577
Cl4 -0.00002 -0.00001 -0.00584
Cl5 -0.00020 -0.00004 0.00525
Cl6 0.00022 0.00003 -0.00520
Tb1 -0.01412 -0.01476 0.00386
Tb2 0.00025 -0.00017 0.00024
Tb3 -0.00034 -0.00045 -0.00050
Tb4 0.00020 -0.00046 0.00067
Tb5 -0.03607 0.00015 -0.00356
Tb6 0.00042 0.00038 0.00027
Tb7 -0.00046 0.00036 -0.00017
Tb8 -0.00067 0.00080 -0.00133
Tb9 -0.01502 0.01329 0.00133
Tb10 -0.00014 0.00010 0.00022
Tb11 -0.00014 -0.00030 -0.00006
Tb12 0.00036 -0.00026 -0.00073

H1 moved by -0.00750 0.01299 0.00000
H1 0.04816 -0.08344 -0.00045
H2 -0.00421 0.00029 0.00094
H3 -0.00001 -0.00003 -0.00001
H4 0.00009 0.00005 0.00003
H5 -0.00021 -0.00011 0.00002
H6 -0.00009 0.00031 0.00036
H7 -0.00010 0.00000 -0.00055
H8 0.00000 -0.00003 -0.00011
H9 -0.00392 -0.00023 -0.00017
H10 0.00021 -0.00035 -0.00055
H11 -0.00149 0.00121 -0.00003
H12 0.00289 0.00307 0.00053
H13 0.00018 0.00011 0.00002
H14 0.00034 -0.00051 0.00021
H15 0.00000 -0.00005 0.00014
H16 -0.00046 -0.00016 0.00030
H17 -0.00009 0.00006 -0.00055
H18 -0.00005 0.00004 0.00054
H19 0.00230 0.00340 -0.00060
H20 -0.00003 0.00002 0.00011
H21 -0.00018 0.00222 -0.00023
H22 -0.00373 0.00762 -0.00127
H23 0.00012 -0.00011 0.00000
H24 0.00002 0.00012 0.00023
H25 -0.00026 0.00013 0.00002
H26 -0.00001 0.00062 -0.00089
H27 -0.00019 0.00035 0.00109
H28 -0.00001 -0.00004 0.00030
H29 -0.00379 0.00664 0.00059
H30 0.00000 0.00006 -0.00030
Cl1 0.00006 0.00002 0.00578
Cl2 0.00009 0.00018 -0.00581
Cl3 -0.00009 -0.00020 0.00577
Cl4 -0.00005 -0.00002 -0.00580
Cl5 -0.00020 -0.00004 0.00525
Cl6 0.00023 0.00001 -0.00519
Tb1 0.00443 0.01844 -0.00042
Tb2 0.00023 -0.00016 0.00023
Tb3 -0.00038 -0.00007 -0.00032
Tb4 -0.00001 -0.00008 0.00025
Tb5 -0.01889 0.00605 -0.00270
Tb6 0.00043 0.00036 0.00026
Tb7 -0.00056 0.00031 -0.00038
Tb8 -0.00087 0.00030 -0.00014
Tb9 -0.02083 0.03410 0.00476
Tb10 -0.00017 0.00007 0.00023
Tb11 0.00016 -0.00019 -0.00002
Tb12 0.00092 -0.00032 -0.00150

H1 moved by 0.00750 -0.01299 0.00000
H1 -0.04675 0.08095 -0.00042
H2 0.00411 -0.00004 -0.00064
H3 0.00002 -0.00003 0.00003
H4 0.00008 0.00001 0.00003
H5 -0.00017 -0.00008 0.00008
H6 -0.00011 0.00012 -0.00052
H7 -0.00025 -0.00025 0.00058
H8 -0.00001 -0.00004 -0.00011
H9 0.00394 0.00029 0.00001
H10 -0.00014 0.00033 -0.00055
H11 0.00128 -0.00128 -0.00003
H12 -0.00273 -0.00352 -0.00037
H13 0.00016 0.00014 -0.00006
H14 -0.00028 0.00056 0.00021
H15 0.00003 0.00001 0.00000
H16 0.00060 -0.00011 -0.00059
H17 0.00009 -0.00001 0.00053
H18 -0.00002 -0.00002 0.00054
H19 -0.00193 -0.00327 0.00048
H20 0.00003 0.00005 0.00011
H21 0.00017 -0.00222 -0.00023
H22 0.00305 -0.00791 0.00121
H23 0.00010 -0.00015 0.00004
H24 0.00004 -0.00009 0.00023
H25 -0.00022 0.00018 0.00010
H26 0.00071 -0.00039 0.00088
H27 -0.00003 -0.00010 -0.00111
H28 -0.00001 -0.00002 0.00030
H29 0.00425 -0.00691 -0.00067
H30 0.00001 0.00000 -0.00030
Cl1 0.00007 0.00003 0.00580
Cl2 0.00010 0.00023 -0.00572
Cl3 -0.00010 -0.00020 0.00577
Cl4 -0.00008 -0.00002 -0.00578
Cl5 -0.00019 -0.00006 0.00524
Cl6 0.00017 0.00008 -0.00530
Tb1 -0.00396 -0.01950 0.00155
Tb2 0.00019 -0.00016 0.00022
Tb3 -0.00046 -0.00072 -0.00022
Tb4 -0.00064 -0.00101 -0.00131
Tb5 0.02014 -0.00482 0.00385
Tb6 0.00041 0.00044 0.00029
Tb7 0.00013 0.00001 -0.00006
Tb8 0.00000 0.00029 -0.00096
Tb9 0.01796 -0.03142 -0.00377
Tb10 -0.00013 0.00010 0.00022
Tb11 0.00016 0.00001 -0.00045
Tb12 0.00024 0.00052 0.00087

H1 moved by -0.00097 -0.00167 0.01488
H1 0.00611 0.01060 -0.01817
H2 0.00548 -0.00080 -0.00139
H3 0.00004 -0.00002 0.00016
H4 0.00008 0.00003 0.00003
H5 -0.00012 0.00022 0.00036
H6 -0.00020 0.00000 -0.00086
H7 0.00035 0.00028 -0.00008
H8 0.00000 -0.00003 0.00003
H9 -0.00616 -0.00082 -0.00057
H10 0.00006 0.00004 0.00184
H11 -0.00013 -0.00026 -0.00070
H12 -0.00448 -0.00585 -0.00169
H13 0.00016 0.00009 0.00012
H14 0.00007 0.00009 0.00389
H15 -0.00029 -0.00012 0.00038
H16 0.00022 -0.00013 -0.00076
H17 -0.00067 0.00028 -0.00033
H18 -0.00004 0.00000 0.00076
H19 0.00177 0.00451 -0.00041
H20 0.00001 0.00003 0.00010
H21 -0.00026 -0.00017 -0.00144
H22 -0.00225 0.00521 -0.00150
H23 0.00008 -0.00010 0.00017
H24 0.00002 0.00000 0.00069
H25 0.00000 -0.00007 0.00038
H26 0.00029 0.00019 -0.00061
H27 0.00000 -0.00057 -0.00034
H28 -0.00001 -0.00003 0.00052
H29 0.00408 -0.00503 -0.00051
H30 0.00000 0.00003 -0.00030
Cl1 0.00007 0.00003 0.00619
Cl2 -0.00003 0.00000 -0.00543
Cl3 -0.00010 -0.00021 0.00617
Cl4 0.00018 -0.00003 -0.00547
Cl5 -0.00020 -0.00004 0.00565
Cl6 0.00008 0.00026 -0.00492
Tb1 -0.00527 -0.00597 0.00966
Tb2 0.00019 -0.00014 -0.00067
Tb3 0.00049 -0.00041 -0.00108
Tb4 -0.00184 -0.00099 -0.00137
Tb5 0.00074 -0.00235 0.00901
Tb6 0.00042 0.00038 -0.00062
Tb7 -0.00062 -0.00064 -0.00098
Tb8 0.00002 0.00188 -0.00159
Tb9 0.00053 0.00087 0.00851
Tb10 -0.00012 0.00009 -0.00067
Tb11 -0.00038 0.00066 -0.00102
Tb12 0.00161 -0.00102 -0.00111

H1 moved by 0.00097 0.00167 -0.01488
H1 -0.00608 -0.01050 0.01803
H2 -0.00562 0.00106 0.00172
H3 -0.00003 -0.00004 -0.00014
H4 0.00009 0.00003 0.00002
H5 -0.00027 -0.00043 -0.00026
H6 0.00000 0.00041 0.00072
H7 -0.00068 -0.00053 0.00011
H8 0.00000 -0.00003 -0.00024
H9 0.00605 0.00086 0.00042
H10 0.00001 -0.00005 -0.00286
H11 -0.00003 0.00021 0.00064
H12 0.00469 0.00544 0.00187
H13 0.00018 0.00016 -0.00016
H14 -0.00001 -0.00004 -0.00359
H15 0.00034 0.00008 -0.00024
H16 -0.00006 -0.00014 0.00048
H17 0.00065 -0.00022 0.00029
H18 -0.00003 0.00001 0.00033
H19 -0.00135 -0.00427 0.00028
H20 0.00000 0.00004 0.00010
H21 0.00021 0.00015 0.00098
H22 0.00158 -0.00544 0.00152
H23 0.00014 -0.00015 -0.00012
H24 0.00004 0.00002 -0.00022
H25 -0.00050 0.00039 -0.00026
H26 0.00038 0.00006 0.00063
H27 -0.00021 0.00081 0.00028
H28 -0.00001 -0.00003 0.00009
H29 -0.00356 0.00464 0.00037
H30 0.00001 0.00003 -0.00031
Cl1 0.00006 0.00002 0.00538
Cl2 0.00022 0.00040 -0.00610
Cl3 -0.00009 -0.00019 0.00536
Cl4 -0.00031 -0.00002 -0.00611
Cl5 -0.00019 -0.00005 0.00484
Cl6 0.00031 -0.00016 -0.00557
Tb1 0.00614 0.00543 -0.00870
Tb2 0.00023 -0.00018 0.00112
Tb3 -0.00131 -0.00040 0.00054
Tb4 0.00121 -0.00011 0.00031
Tb5 -0.00031 0.00344 -0.00801
Tb6 0.00042 0.00042 0.00117
Tb7 0.00018 0.00094 0.00054
Tb8 -0.00090 -0.00133 0.00050
Tb9 -0.00157 -0.00126 -0.00793
Tb10 -0.00018 0.00007 0.00113
Tb11 0.00067 -0.00081 0.00057
Tb12 -0.00047 0.00126 0.00048

H2 moved by 0.01500 0.00000 0.00000
H1 0.00842 0.00004 0.00599
H2 -0.04458 -0.01192 -0.00060
H3 0.00044 -0.00004 -0.00039
H4 0.00004 0.00009 -0.00017
H5 -0.00025 -0.00064 -0.00029
H6 -0.00029 -0.00264 -0.00163
H7 -0.00027 -0.00049 0.00020
H8 -0.00002 -0.00002 -0.00010
H9 -0.00012 -0.00004 0.00037
H10 0.00015 -0.00006 -0.00034
H11 0.00115 -0.00327 -0.00283
H12 0.00103 -0.00243 0.00042
H13 0.00013 -0.00017 -0.00003
H14 0.00064 -0.00023 0.00033
H15 0.00071 0.00003 0.00076
H16 0.00654 0.00167 0.00322
H17 0.00044 0.00010 -0.00095
H18 0.00002 0.00001 0.00037
H19 0.00052 -0.00054 -0.00011
H20 -0.00005 0.00007 0.00000
H21 0.00133 0.00284 -0.00221
H22 0.00008 0.00181 -0.00039
H23 0.00016 0.00019 0.00000
H24 0.00028 -0.00029 0.00140
H25 -0.00048 0.00056 -0.00018
H26 0.00130 0.00364 -0.00126
H27 -0.00038 0.00033 0.00044
H28 0.00001 -0.00004 0.00047
H29 -0.00003 0.00142 -0.00023
H30 0.00004 0.00008 -0.00027
Cl1 0.00000 0.00003 0.00574
Cl2 0.00011 0.00018 -0.00575
Cl3 -0.00005 -0.00024 0.00575
Cl4 -0.00006 -0.00001 -0.00594
Cl5 -0.00017 -0.00002 0.00523
Cl6 0.00016 0.00006 -0.00521
Tb1 0.00179 0.00852 -0.00186
Tb2 0.00017 0.00024 0.00053
Tb3 0.00030 -0.00038 -0.00021
Tb4 0.00476 -0.00179 -0.00117
Tb5 0.00437 0.00041 -0.00373
Tb6 0.00021 0.00033 -0.00013
Tb7 -0.00062 0.00048 -0.00011
Tb8 -0.00111 0.00316 -0.00056
Tb9 0.01228 0.00223 0.00550
Tb10 -0.00005 -0.00024 0.00049
Tb11 0.00004 -0.00047 0.00002
Tb12 0.00091 -0.00255 -0.00055

H2 moved by -0.01500 0.00000 0.00000
H1 -0.00841 -0.00008 -0.00632
H2 0.04537 0.01203 -0.00018
H3 -0.00042 -0.00002 0.00048
H4 0.00013 -0.00003 0.00023
H5 -0.00014 0.00044 0.00040
H6 0.00006 0.00309 0.00148
H7 -0.00007 0.00024 -0.00016
H8 0.00001 -0.00005 -0.00011
H9 0.00008 0.00009 -0.00064
H10 -0.00008 0.00004 -0.00073
H11 -0.00131 0.00319 0.00273
H12 -0.00084 0.00202 -0.00029
H13 0.00021 0.00043 -0.00002
H14 -0.00059 0.00028 0.00003
H15 -0.00067 -0.00007 -0.00062
H16 -0.00644 -0.00196 -0.00354
H17 -0.00044 -0.00003 0.00094
H18 -0.00010 0.00000 0.00071
H19 -0.00015 0.00077 0.00000
H20 0.00006 0.00000 0.00021
H21 -0.00136 -0.00284 0.00170
H22 -0.00076 -0.00205 0.00036
H23 0.00006 -0.00044 0.00004
H24 -0.00022 0.00031 -0.00094
H25 -0.00002 -0.00025 0.00030
H26 -0.00065 -0.00342 0.00127
H27 0.00016 -0.00009 -0.00048
H28 -0.00002 -0.00002 0.00014
H29 0.00051 -0.00177 0.00012
H30 -0.00002 -0.00003 -0.00034
Cl1 0.00014 0.00002 0.00584
Cl2 0.00008 0.00023 -0.00577
Cl3 -0.00014 -0.00016 0.00578
Cl4 -0.00007 -0.00004 -0.00562
Cl5 -0.00022 -0.00008 0.00527
Cl6 0.00023 0.00004 -0.00527
Tb1 -0.00080 -0.00920 0.00304
Tb2 0.00027 -0.00057 -0.00009
Tb3 -0.00113 -0.00041 -0.00034
Tb4 -0.00542 0.00070 0.00024
Tb5 -0.00499 0.00055 0.00554
Tb6 0.00061 0.00046 0.00067
Tb7 0.00020 -0.00017 -0.00036
Tb8 0.00025 -0.00259 -0.00051
Tb9 -0.01319 -0.00208 -0.00458
Tb10 -0.00024 0.00041 -0.00005
Tb11 0.00026 0.00031 -0.00050
Tb12 0.00024 0.00279 -0.00007

H2 moved by -0.00750 0.01299 0.00000
H1 -0.00505 -0.00036 -0.00417
H2 0.01193 -0.02700 -0.01025
H3 -0.00020 0.00015 0.00117
H4 0.00022 0.00018 0.00000
H5 -0.00050 0.00050 0.00063
H6 -0.00192 0.00532 0.00378
H7 -0.00042 0.00040 -0.00048
H8 0.00003 -0.00001 -0.00007
H9 -0.00007 -0.00003 -0.00236
H10 -0.00001 -0.00001 -0.00067
H11 -0.00343 0.00584 0.00469
H12 0.00056 0.00167 -0.00025
H13 0.00037 0.00037 -0.00003
H14 -0.00023 0.00016 0.00013
H15 -0.00042 -0.00037 -0.00035
H16 -0.00157 -0.00158 -0.00104
H17 -0.00007 -0.00024 0.00039
H18 -0.00007 0.00001 0.00062
H19 0.00126 -0.00026 0.00025
H20 0.00004 -0.00006 0.00037
H21 0.00248 0.00364 -0.00275
H22 -0.00173 0.00015 -0.00019
H23 -0.00007 -0.00024 0.00000
H24 -0.00075 0.00071 -0.00262
H25 0.00022 -0.00002 -0.00027
H26 0.00233 0.00105 -0.00070
H27 0.00013 -0.00001 0.00047
H28 -0.00003 0.00002 0.00009
H29 -0.00015 -0.00088 0.00023
H30 0.00002 0.00010 -0.00035
Cl1 0.00010 -0.00003 0.00597
Cl2 0.00006 0.00028 -0.00579
Cl3 -0.00009 -0.00016 0.00583
Cl4 -0.00003 -0.00006 -0.00565
Cl5 -0.00023 -0.00003 0.00531
Cl6 0.00021 -0.00002 -0.00511
Tb1 0.00703 -0.01318 0.00589
Tb2 0.00051 -0.00076 -0.00032
Tb3 -0.00081 0.00022 -0.00013
Tb4 -0.00389 0.00608 0.00185
Tb5 -0.00209 0.00815 0.00267
Tb6 0.00029 0.00054 0.00041
Tb7 -0.00024 -0.00006 -0.00074
Tb8 -0.00157 -0.00118 -0.00070
Tb9 -0.00439 0.01056 0.00482
Tb10 -0.00023 0.00030 0.00030
Tb11 0.00039 -0.00024 -0.00073
Tb12 0.00208 0.00039 -0.00018

H2 moved by 0.00750 -0.01299 0.00000
H1 0.00501 0.00031 0.00378
H2 -0.01230 0.02756 0.01006
H3 0.00021 -0.00022 -0.00110
H4 -0.00004 -0.00012 0.00005
H5 0.00011 -0.00070 -0.00053
H6 0.00174 -0.00497 -0.00399
H7 0.00008 -0.00065 0.00053
H8 -0.00003 -0.00006 -0.00014
H9 0.00004 0.00007 0.00211
H10 0.00008 -0.00001 -0.00042
H11 0.00329 -0.00593 -0.00468
H12 -0.00038 -0.00213 0.00040
H13 -0.00003 -0.00012 -0.00002
H14 0.00028 -0.00011 0.00026
H15 0.00046 0.00033 0.00049
H16 0.00177 0.00131 0.00077
H17 0.00007 0.00030 -0.00042
H18 0.00000 0.00001 0.00047
H19 -0.00087 0.00043 -0.00035
H20 -0.00004 0.00013 -0.00015
H21 -0.00254 -0.00369 0.00228
H22 0.00108 -0.00039 0.00016
H23 0.00029 -0.00001 0.00005
H24 0.00080 -0.00068 0.00302
H25 -0.00070 0.00033 0.00040
H26 -0.00167 -0.00086 0.00072
H27 -0.00035 0.00025 -0.00052
H28 0.00001 -0.00008 0.00052
H29 0.00065 0.00055 -0.00035
H30 -0.00001 -0.00004 -0.00026
Cl1 0.00003 0.00008 0.00561
Cl2 0.00012 0.00013 -0.00573
Cl3 -0.00009 -0.00024 0.00570
Cl4 -0.00010 0.00001 -0.00592
Cl5 -0.00016 -0.00007 0.00518
Cl6 0.00019 0.00011 -0.00538
Tb1 -0.00601 0.01231 -0.00460
Tb2 -0.00008 0.00043 0.00078
Tb3 -0.00003 -0.00101 -0.00043
Tb4 0.00323 -0.00715 -0.00282
Tb5 0.00255 -0.00704 -0.00149
Tb6 0.00053 0.00026 0.00014
Tb7 -0.00017 0.00039 0.00026
Tb8 0.00073 0.00178 -0.00039
Tb9 0.00338 -0.01058 -0.00402
Tb10 -0.00007 -0.00012 0.00015
Tb11 -0.00009 0.00007 0.00025
Tb12 -0.00096 -0.00020 -0.00044

H2 moved by -0.00097 -0.00167 0.01488
H1 -0.00173 0.00020 -0.00210
H2 0.00406 -0.00645 -0.07121
H3 0.00020 -0.00028 0.00614
H4 0.00061 0.00096 0.00009
H5 -0.00041 0.00034 0.00000
H6 -0.00056 0.00180 -0.00115
H7 0.00011 -0.00057 0.00014
H8 0.00002 0.00001 0.00007
H9 0.00052 -0.00067 0.01012
H10 0.00003 0.00001 -0.00016
H11 0.00005 -0.00005 0.00015
H12 -0.00026 0.00036 -0.00223
H13 0.00007 0.00012 -0.00015
H14 -0.00088 0.00004 -0.00049
H15 0.00079 0.00016 0.00022
H16 0.00283 0.00072 -0.00079
H17 -0.00065 -0.00001 0.00035
H18 -0.00010 0.00000 0.00066
H19 0.00023 0.00017 -0.00037
H20 -0.00003 0.00010 0.00027
H21 0.00008 0.00043 -0.00153
H22 -0.00024 -0.00001 -0.00224
H23 0.00017 -0.00009 -0.00010
H24 0.00057 -0.00067 0.00023
H25 -0.00087 -0.00058 0.00044
H26 -0.00235 -0.00357 -0.00053
H27 0.00024 0.00059 0.00009
H28 0.00006 -0.00016 0.00058
H29 0.00020 -0.00039 -0.00038
H30 -0.00001 0.00003 0.00008
Cl1 0.00005 0.00001 0.00723
Cl2 0.00023 -0.00004 -0.00478
Cl3 -0.00008 -0.00022 0.00659
Cl4 -0.00031 -0.00002 -0.00482
Cl5 -0.00020 -0.00006 0.00608
Cl6 0.00031 0.00027 -0.00432
Tb1 -0.00282 0.00400 0.00832
Tb2 0.00096 -0.00135 -0.00138
Tb3 -0.00033 -0.00069 -0.00289
Tb4 -0.00044 0.00142 0.02129
Tb5 -0.00180 -0.00086 0.01543
Tb6 -0.00123 0.00036 -0.00151
Tb7 -0.00029 0.00006 -0.00174
Tb8 0.00042 -0.00022 0.00268
Tb9 0.00193 0.00339 0.01817
Tb10 0.00073 0.00140 -0.00163
Tb11 0.00032 0.00002 -0.00175
Tb12 -0.00020 -0.00004 0.00285

H2 moved by 0.00097 0.00167 -0.01488
H1 0.00160 -0.00025 0.00169
H2 -0.00400 0.00695 0.07331
H3 -0.00019 0.00023 -0.00623
H4 -0.00046 -0.00093 -0.00003
H5 0.00004 -0.00054 0.00012
H6 0.00034 -0.00133 0.00105
H7 -0.00045 0.00032 -0.00010
H8 -0.00002 -0.00007 -0.00029
H9 -0.00055 0.00071 -0.01013
H10 0.00004 -0.00002 -0.00093
H11 -0.00021 -0.00003 -0.00023
H12 0.00045 -0.00078 0.00241
H13 0.00027 0.00013 0.00011
H14 0.00096 0.00001 0.00089
H15 -0.00077 -0.00020 -0.00007
H16 -0.00263 -0.00098 0.00054
H17 0.00064 0.00007 -0.00037
H18 0.00003 0.00001 0.00043
H19 0.00015 0.00003 0.00026
H20 0.00004 -0.00003 -0.00007
H21 -0.00012 -0.00043 0.00106
H22 -0.00044 -0.00022 0.00225
H23 0.00005 -0.00016 0.00015
H24 -0.00052 0.00070 0.00025
H25 0.00040 0.00091 -0.00032
H26 0.00303 0.00381 0.00056
H27 -0.00046 -0.00034 -0.00015
H28 -0.00008 0.00010 0.00003
H29 0.00028 0.00007 0.00025
H30 0.00002 0.00002 -0.00069
Cl1 0.00008 0.00003 0.00433
Cl2 -0.00004 0.00044 -0.00675
Cl3 -0.00011 -0.00018 0.00493
Cl4 0.00018 -0.00003 -0.00676
Cl5 -0.00019 -0.00004 0.00441
Cl6 0.00008 -0.00017 -0.00618
Tb1 0.00376 -0.00474 -0.00714
Tb2 -0.00055 0.00105 0.00185
Tb3 -0.00051 -0.00012 0.00241
Tb4 -0.00019 -0.00281 -0.02450
Tb5 0.00201 0.00191 -0.01421
Tb6 0.00210 0.00044 0.00208
Tb7 -0.00014 0.00026 0.00131
Tb8 -0.00129 0.00081 -0.00384
Tb9 -0.00295 -0.00341 -0.01756
Tb10 -0.00105 -0.00127 0.00211
Tb11 -0.00001 -0.00018 0.00131
Tb12 0.00136 0.00025 -0.00355

H3 moved by 0.01500 0.00000 0.00000
H1 -0.00002 -0.00004 -0.00016
H2 0.00036 0.00015 0.00035
H3 -0.04512 0.00365 -0.00267
H4 0.00032 0.00049 -0.00046
H5 0.00096 -0.00365 0.00168
H6 -0.00034 -0.00002 0.00016
H7 -0.00020 -0.00018 0.00006
H8 0.00294 0.00481 0.00316
H9 0.00004 0.00002 -0.00005
H10 0.00005 -0.00001 -0.00058
H11 -0.00009 -0.00004 -0.00003
H12 0.00009 -0.00049 0.00011
H13 0.00182 -0.00177 0.00013
H14 0.00026 0.00006 -0.00045
H15 0.00616 -0.00042 -0.00253
H16 0.00051 0.00004 -0.00075
H17 0.00007 0.00002 -0.00011
H18 0.01141 0.00001 -0.00594
H19 0.00017 0.00001 -0.00004
H20 0.00000 0.00003 0.00010
H21 -0.00003 -0.00002 -0.00024
H22 -0.00031 0.00022 0.00005
H23 0.00200 0.00191 -0.00022
H24 0.00012 -0.00014 0.00071
H25 0.00004 0.00352 0.00200
H26 0.00030 0.00052 0.00025
H27 -0.00013 0.00019 0.00002
H28 0.00282 -0.00458 0.00345
H29 0.00020 -0.00008 -0.00006
H30 0.00001 0.00004 -0.00028
Cl1 -0.00102 0.00022 0.00511
Cl2 0.00010 0.00020 -0.00578
Cl3 0.00049 -0.00147 0.00598
Cl4 -0.00007 -0.00002 -0.00579
Cl5 0.00133 0.00091 0.00534
Cl6 0.00020 0.00004 -0.00524
Tb1 0.00043 -0.00004 0.00033
Tb2 0.00706 0.00356 -0.00044
Tb3 -0.00040 -0.00042 -0.00026
Tb4 0.00354 0.00013 0.00015
Tb5 0.00002 0.00055 0.00102
Tb6 0.00169 0.00013 0.00220
Tb7 -0.00022 0.00025 -0.00021
Tb8 -0.00036 0.00322 -0.00056
Tb9 -0.00053 -0.00034 0.00003
Tb10 0.00309 -0.00786 0.00152
Tb11 0.00015 -0.00015 -0.00021
Tb12 0.00008 -0.00316 -0.00083

H3 moved by -0.01500 0.00000 0.00000
H1 -0.00004 -0.00001 -0.00023
H2 -0.00050 0.00012 -0.00011
H3 0.04609 -0.00363 0.00371
H4 -0.00015 -0.00043 0.00052
H5 -0.00138 0.00346 -0.00158
H6 0.00013 0.00044 -0.00032
H7 -0.00014 -0.00007 -0.00003
H8 -0.00290 -0.00483 -0.00331
H9 -0.00007 0.00002 -0.00009
H10 0.00003 -0.00001 -0.00050
H11 -0.00008 -0.00001 -0.00002
H12 0.00012 0.00007 0.00005
H13 -0.00149 0.00204 -0.00015
H14 -0.00022 -0.00001 0.00084
H15 -0.00619 0.00039 0.00270
H16 -0.00037 -0.00032 0.00046
H17 -0.00007 0.00003 0.00009
H18 -0.01137 0.00000 0.00697
H19 0.00021 0.00019 -0.00007
H20 0.00000 0.00004 0.00011
H21 -0.00002 -0.00001 -0.00023
H22 -0.00037 -0.00046 -0.00006
H23 -0.00179 -0.00218 0.00029
H24 -0.00006 0.00016 -0.00024
H25 -0.00056 -0.00322 -0.00188
H26 0.00038 -0.00029 -0.00024
H27 -0.00009 0.00007 -0.00007
H28 -0.00279 0.00448 -0.00279
H29 0.00029 -0.00024 -0.00007
H30 0.00001 0.00002 -0.00033
Cl1 0.00117 -0.00017 0.00661
Cl2 0.00009 0.00020 -0.00576
Cl3 -0.00069 0.00112 0.00554
Cl4 -0.00006 -0.00003 -0.00579
Cl5 -0.00173 -0.00106 0.00515
Cl6 0.00019 0.00006 -0.00526
Tb1 0.00044 -0.00056 0.00078
Tb2 -0.00642 -0.00417 0.00067
Tb3 -0.00044 -0.00038 -0.00028
Tb4 -0.00423 -0.00122 -0.00133
Tb5 0.00062 0.00054 0.00004
Tb6 -0.00223 0.00072 -0.00234
Tb7 -0.00020 0.00007 -0.00023
Tb8 -0.00050 -0.00265 -0.00055
Tb9 -0.00062 0.00013 0.00061
Tb10 -0.00324 0.00819 -0.00121
Tb11 0.00015 -0.00001 -0.00023
Tb12 0.00108 0.00340 0.00018

H3 moved by -0.00750 0.01299 0.00000
H1 -0.00005 -0.00003 -0.00020
H2 -0.00029 0.00031 -0.00020
H3 0.02576 -0.03669 -0.00167
H4 0.00038 0.00048 -0.00056
H5 -0.00347 0.00478 -0.00249
H6 -0.00011 0.00027 -0.00067
H7 -0.00017 -0.00008 -0.00009
H8 0.00278 0.00499 0.00330
H9 -0.00006 0.00003 -0.00009
H10 0.00003 -0.00001 -0.00051
H11 -0.00009 -0.00001 -0.00005
H12 0.00029 0.00002 0.00000
H13 0.00095 0.00280 -0.00026
H14 -0.00013 0.00002 0.00073
H15 -0.00385 -0.00083 0.00171
H16 -0.00009 -0.00046 0.00010
H17 -0.00004 0.00002 0.00002
H18 -0.00537 0.00014 0.00360
H19 0.00024 0.00014 -0.00005
H20 0.00000 0.00004 0.00010
H21 -0.00002 0.00000 -0.00021
H22 -0.00050 -0.00026 -0.00008
H23 -0.00232 0.00038 0.00017
H24 -0.00009 0.00024 -0.00043
H25 0.00259 0.00203 0.00198
H26 0.00069 0.00020 0.00025
H27 -0.00008 0.00011 0.00001
H28 -0.00582 0.01001 -0.00641
H29 0.00023 -0.00021 -0.00006
H30 0.00001 0.00003 -0.00031
Cl1 0.00077 -0.00080 0.00523
Cl2 0.00010 0.00020 -0.00577
Cl3 -0.00011 0.00161 0.00583
Cl4 -0.00007 -0.00002 -0.00581
Cl5 -0.00149 -0.00017 0.00541
Cl6 0.00019 0.00005 -0.00524
Tb1 0.00056 -0.00059 0.00100
Tb2 -0.00007 -0.00003 0.00202
Tb3 -0.00043 -0.00035 -0.00026
Tb4 -0.00160 0.00379 0.00027
Tb5 0.00042 0.00057 0.00033
Tb6 -0.00041 0.00837 -0.00049
Tb7 -0.00024 0.00009 -0.00021
Tb8 -0.00272 -0.00182 -0.00091
Tb9 -0.00063 -0.00003 0.00010
Tb10 -0.00863 -0.00093 0.00143
Tb11 0.00018 -0.00005 -0.00022
Tb12 0.00276 0.00163 -0.00035

H3 moved by 0.00750 -0.01299 0.00000
H1 -0.00001 -0.00002 -0.00019
H2 0.00016 -0.00004 0.00043
H3 -0.02614 0.03746 0.00270
H4 -0.00021 -0.00042 0.00062
H5 0.00312 -0.00503 0.00263
H6 -0.00010 0.00016 0.00051
H7 -0.00017 -0.00018 0.00012
H8 -0.00277 -0.00501 -0.00345
H9 0.00003 0.00001 -0.00005
H10 0.00004 0.00000 -0.00057
H11 -0.00007 -0.00004 -0.00001
H12 -0.00009 -0.00045 0.00016
H13 -0.00062 -0.00257 0.00024
H14 0.00018 0.00003 -0.00034
H15 0.00391 0.00076 -0.00158
H16 0.00024 0.00019 -0.00039
H17 0.00004 0.00004 -0.00005
H18 0.00524 -0.00011 -0.00248
H19 0.00014 0.00005 -0.00006
H20 0.00001 0.00003 0.00011
H21 -0.00003 -0.00003 -0.00025
H22 -0.00018 0.00002 0.00007
H23 0.00255 -0.00063 -0.00010
H24 0.00015 -0.00023 0.00089
H25 -0.00308 -0.00175 -0.00186
H26 -0.00001 0.00003 -0.00024
H27 -0.00014 0.00015 -0.00006
H28 0.00575 -0.00998 0.00696
H29 0.00025 -0.00011 -0.00007
H30 0.00000 0.00003 -0.00030
Cl1 -0.00066 0.00086 0.00648
Cl2 0.00009 0.00020 -0.00576
Cl3 -0.00012 -0.00204 0.00570
Cl4 -0.00006 -0.00003 -0.00577
Cl5 0.00116 0.00009 0.00507
Cl6 0.00020 0.00005 -0.00526
Tb1 0.00031 -0.00001 0.00011
Tb2 0.00120 -0.00140 -0.00224
Tb3 -0.00041 -0.00045 -0.00028
Tb4 0.00095 -0.00491 -0.00145
Tb5 0.00022 0.00052 0.00073
Tb6 0.00087 -0.00753 0.00082
Tb7 -0.00018 0.00023 -0.00023
Tb8 0.00187 0.00242 -0.00020
Tb9 -0.00051 -0.00018 0.00054
Tb10 0.00841 0.00132 -0.00112
Tb11 0.00012 -0.00011 -0.00022
Tb12 -0.00162 -0.00142 -0.00030

H3 moved by -0.00097 -0.00167 0.01488
H1 -0.00005 -0.00006 -0.00005
H2 -0.00053 0.00117 0.00650
H3 -0.00066 -0.00011 -0.07547
H4 -0.00039 -0.00081 -0.00042
H5 0.00211 -0.00317 -0.00042
H6 0.00042 -0.00059 0.00020
H7 -0.00013 -0.00020 0.00090
H8 -0.00041 -0.00074 -0.00151
H9 -0.00001 -0.00003 0.00122
H10 0.00003 -0.00001 -0.00018
H11 -0.00012 0.00004 0.00033
H12 0.00005 -0.00017 -0.00005
H13 0.00000 0.00024 -0.00275
H14 0.00113 0.00003 -0.00004
H15 -0.00418 0.00038 -0.00033
H16 -0.00091 -0.00020 0.00018
H17 -0.00011 0.00001 0.00090
H18 -0.00063 0.00006 -0.00076
H19 0.00026 0.00010 0.00058
H20 0.00000 0.00004 0.00044
H21 0.00001 -0.00001 -0.00012
H22 -0.00031 -0.00014 -0.00014
H23 0.00029 -0.00022 -0.00271
H24 -0.00055 0.00103 0.00004
H25 0.00102 0.00222 -0.00079
H26 0.00062 0.00045 0.00001
H27 -0.00005 0.00021 0.00083
H28 0.00036 -0.00056 -0.00091
H29 0.00022 -0.00022 0.00057
H30 0.00001 0.00003 0.00005
Cl1 -0.00005 -0.00020 0.01913
Cl2 0.00005 0.00018 -0.00464
Cl3 -0.00002 -0.00027 0.00571
Cl4 -0.00007 -0.00008 -0.00466
Cl5 -0.00028 -0.00002 0.00519
Cl6 0.00024 0.00012 -0.00414
Tb1 -0.00021 0.00074 -0.00109
Tb2 -0.00013 -0.00155 0.01353
Tb3 -0.00042 -0.00041 -0.00276
Tb4 0.00042 -0.00155 0.02538
Tb5 0.00197 0.00071 -0.00116
Tb6 -0.00044 -0.00063 0.01393
Tb7 -0.00021 0.00014 -0.00247
Tb8 0.00004 -0.00015 0.00289
Tb9 -0.00151 -0.00133 -0.00111
Tb10 0.00294 0.00535 0.00943
Tb11 0.00016 -0.00008 -0.00247
Tb12 0.00005 0.00024 0.00321

H3 moved by 0.00097 0.00167 -0.01488
H1 -0.00001 0.00000 -0.00034
H2 0.00038 -0.00088 -0.00609
H3 0.00057 -0.00010 0.07367
H4 0.00055 0.00085 0.00046
H5 -0.00251 0.00300 0.00049
H6 -0.00062 0.00099 -0.00037
H7 -0.00021 -0.00005 -0.00085
H8 0.00045 0.00074 0.00135
H9 -0.00002 0.00007 -0.00134
H10 0.00004 -0.00001 -0.00091
H11 -0.00005 -0.00009 -0.00038
H12 0.00015 -0.00025 0.00020
H13 0.00035 0.00002 0.00268
H14 -0.00104 0.00002 0.00041
H15 0.00425 -0.00042 0.00043
H16 0.00104 -0.00008 -0.00049
H17 0.00010 0.00004 -0.00091
H18 0.00051 -0.00005 0.00188
H19 0.00012 0.00009 -0.00068
H20 0.00001 0.00003 -0.00022
H21 -0.00006 -0.00002 -0.00035
H22 -0.00037 -0.00009 0.00012
H23 -0.00007 -0.00002 0.00273
H24 0.00059 -0.00098 0.00042
H25 -0.00154 -0.00196 0.00085
H26 0.00006 -0.00021 -0.00002
H27 -0.00017 0.00005 -0.00088
H28 -0.00035 0.00046 0.00155
H29 0.00026 -0.00009 -0.00069
H30 0.00001 0.00002 -0.00065
Cl1 0.00018 0.00025 -0.00796
Cl2 0.00014 0.00022 -0.00688
Cl3 -0.00016 -0.00014 0.00583
Cl4 -0.00007 0.00003 -0.00690
Cl5 -0.00012 -0.00007 0.00531
Cl6 0.00015 -0.00002 -0.00635
Tb1 0.00106 -0.00131 0.00219
Tb2 0.00068 0.00105 -0.01311
Tb3 -0.00042 -0.00039 0.00219
Tb4 -0.00100 0.00052 -0.02413
Tb5 -0.00129 0.00039 0.00221
Tb6 0.00106 0.00145 -0.01341
Tb7 -0.00021 0.00018 0.00200
Tb8 -0.00089 0.00073 -0.00392
Tb9 0.00034 0.00109 0.00174
Tb10 -0.00311 -0.00496 -0.00910
Tb11 0.00014 -0.00009 0.00200
Tb12 0.00109 -0.00002 -0.00377

H4 moved by 0.01500 0.00000 0.00000
H1 -0.00002 -0.00001 -0.00019
H2 -0.00012 0.00026 0.00069
H3 0.00023 0.00044 -0.00039
H4 -0.09226 0.00004 -0.00044
H5 0.00850 -0.00023 0.00153
H6 0.00664 0.00024 0.00030
H7 -0.00015 -0.00013 0.00010
H8 -0.00075 -0.00003 -0.00010
H9 -0.00002 0.00000 -0.00003
H10 0.00004 -0.00001 -0.00054
H11 -0.00005 -0.00003 -0.00003
H12 0.00016 -0.00034 0.00065
H13 0.00041 -0.00033 -0.00044
H14 0.00180 -0.00052 0.00020
H15 0.00200 -0.00397 -0.00063
H16 0.00132 -0.00334 -0.00031
H17 -0.00001 0.00001 -0.00005
H18 0.00013 -0.00008 0.00054
H19 0.00018 0.00010 0.00000
H20 0.00001 0.00004 0.00011
H21 -0.00009 -0.00001 -0.00023
H22 -0.00012 -0.00002 -0.00111
H23 0.00117 -0.00011 0.00085
H24 0.00146 0.00074 0.00023
H25 0.00179 0.00393 -0.00073
H26 0.00159 0.00339 -0.00022
H27 -0.00012 0.00014 -0.00006
H28 0.00018 0.00006 0.00030
H29 0.00022 -0.00017 -0.00015
H30 0.00002 0.00003 -0.00030
Cl1 0.00006 0.00005 0.00572
Cl2 0.00010 0.00020 -0.00575
Cl3 -0.00010 -0.00022 0.00571
Cl4 -0.00007 -0.00003 -0.00579
Cl5 -0.00016 -0.00005 0.00537
Cl6 0.00019 0.00005 -0.00525
Tb1 0.00033 -0.00028 0.00044
Tb2 -0.00095 -0.00017 0.00221
Tb3 -0.00042 -0.00043 -0.00029
Tb4 0.01447 0.01298 0.00398
Tb5 0.00059 0.00078 0.00063
Tb6 0.00070 0.00124 -0.00071
Tb7 -0.00021 0.00019 -0.00024
Tb8 0.01455 -0.01342 0.00362
Tb9 -0.00031 -0.00030 0.00033
Tb10 0.00014 -0.00076 -0.00078
Tb11 0.00011 -0.00009 -0.00021
Tb12 0.03683 0.00016 -0.00853

H4 moved by -0.01500 0.00000 0.00000
H1 -0.00004 -0.00004 -0.00019
H2 -0.00002 0.00002 -0.00040
H3 -0.00023 -0.00051 0.00042
H4 0.09520 0.00003 -0.00042
H5 -0.00880 0.00004 -0.00146
H6 -0.00691 0.00018 -0.00043
H7 -0.00019 -0.00013 -0.00006
H8 0.00074 -0.00004 -0.00009
H9 -0.00001 0.00004 -0.00011
H10 0.00004 0.00000 -0.00054
H11 -0.00011 -0.00003 -0.00003
H12 0.00004 -0.00009 -0.00050
H13 -0.00008 0.00060 0.00041
H14 -0.00175 0.00063 0.00020
H15 -0.00195 0.00389 0.00077
H16 -0.00113 0.00300 -0.00001
H17 0.00000 0.00004 0.00003
H18 -0.00020 0.00010 0.00054
H19 0.00020 0.00010 -0.00011
H20 0.00000 0.00003 0.00011
H21 0.00004 -0.00001 -0.00023
H22 -0.00056 -0.00021 0.00113
H23 -0.00094 -0.00014 -0.00081
H24 -0.00142 -0.00076 0.00023
H25 -0.00225 -0.00358 0.00085
H26 -0.00088 -0.00308 0.00021
H27 -0.00010 0.00011 0.00001
H28 -0.00020 -0.00012 0.00031
H29 0.00027 -0.00015 0.00004
H30 0.00000 0.00003 -0.00030
Cl1 0.00007 0.00000 0.00585
Cl2 0.00008 0.00020 -0.00578
Cl3 -0.00009 -0.00018 0.00582
Cl4 -0.00007 -0.00002 -0.00578
Cl5 -0.00023 -0.00005 0.00512
Cl6 0.00020 0.00004 -0.00524
Tb1 0.00054 -0.00031 0.00064
Tb2 0.00140 -0.00015 -0.00175
Tb3 -0.00042 -0.00037 -0.00027
Tb4 -0.01492 -0.01352 -0.00491
Tb5 0.00006 0.00031 0.00043
Tb6 0.00013 -0.00045 0.00125
Tb7 -0.00021 0.00014 -0.00022
Tb8 -0.01518 0.01344 -0.00460
Tb9 -0.00085 0.00009 0.00032
Tb10 -0.00046 0.00093 0.00122
Tb11 0.00020 -0.00008 -0.00025
Tb12 -0.03901 0.00004 0.00858

H4 moved by -0.00750 0.01299 0.00000
H1 -0.00005 -0.00002 -0.00019
H2 0.00001 0.00026 0.00072
H3 0.00028 0.00041 -0.00041
H4 0.04625 -0.07995 -0.00044
H5 -0.00447 -0.00022 -0.00074
H6 -0.00356 -0.00034 -0.00031
H7 -0.00018 -0.00014 -0.00002
H8 0.00037 -0.00068 -0.00009
H9 -0.00001 0.00001 -0.00001
H10 0.00004 -0.00001 -0.00054
H11 -0.00010 0.00000 -0.00003
H12 -0.00009 -0.00007 -0.00103
H13 -0.00037 0.00104 0.00080
H14 -0.00038 0.00183 0.00020
H15 -0.00421 0.00757 0.00155
H16 -0.00332 0.00568 0.00023
H17 -0.00001 0.00004 0.00007
H18 -0.00004 0.00019 0.00054
H19 0.00021 0.00008 -0.00014
H20 0.00000 0.00004 0.00011
H21 0.00000 -0.00007 -0.00023
H22 -0.00042 -0.00022 0.00054
H23 -0.00041 -0.00016 -0.00038
H24 -0.00132 0.00089 0.00023
H25 0.00219 0.00385 -0.00064
H26 0.00248 0.00280 -0.00015
H27 -0.00010 0.00013 -0.00006
H28 -0.00018 0.00009 0.00030
H29 0.00026 -0.00016 -0.00002
H30 0.00000 0.00004 -0.00030
Cl1 0.00009 0.00003 0.00573
Cl2 0.00009 0.00020 -0.00577
Cl3 -0.00011 -0.00018 0.00589
Cl4 -0.00007 -0.00002 -0.00578
Cl5 -0.00021 -0.00007 0.00518
Cl6 0.00020 0.00005 -0.00525
Tb1 0.00046 0.00004 0.00056
Tb2 0.00079 0.00051 -0.00078
Tb3 -0.00044 -0.00041 -0.00028
Tb4 0.00406 0.01928 0.00365
Tb5 0.00036 0.00046 0.00042
Tb6 0.00101 -0.00060 0.00226
Tb7 -0.00019 0.00012 -0.00021
Tb8 -0.01860 0.03167 -0.00877
Tb9 -0.00091 0.00000 0.00042
Tb10 -0.00102 -0.00010 -0.00076
Tb11 0.00018 -0.00007 -0.00024
Tb12 -0.01855 0.00616 0.00419

H4 moved by 0.00750 -0.01299 0.00000
H1 -0.00001 -0.00003 -0.00019
H2 -0.00014 0.00002 -0.00043
H3 -0.00028 -0.00048 0.00044
H4 -0.04748 0.08240 -0.00043
H5 0.00405 0.00003 0.00084
H6 0.00328 0.00075 0.00012
H7 -0.00016 -0.00011 0.00006
H8 -0.00037 0.00061 -0.00009
H9 -0.00002 0.00003 -0.00012
H10 0.00003 -0.00001 -0.00054
H11 -0.00007 -0.00005 -0.00003
H12 0.00030 -0.00035 0.00121
H13 0.00071 -0.00078 -0.00086
H14 0.00040 -0.00181 0.00019
H15 0.00421 -0.00754 -0.00144
H16 0.00350 -0.00602 -0.00050
H17 0.00001 0.00002 -0.00009
H18 -0.00003 -0.00018 0.00054
H19 0.00017 0.00011 0.00004
H20 0.00001 0.00003 0.00011
H21 -0.00006 0.00004 -0.00023
H22 -0.00026 -0.00001 -0.00056
H23 0.00065 -0.00009 0.00043
H24 0.00142 -0.00085 0.00023
H25 -0.00265 -0.00350 0.00076
H26 -0.00177 -0.00249 0.00014
H27 -0.00012 0.00012 0.00002
H28 0.00017 -0.00015 0.00031
H29 0.00022 -0.00016 -0.00010
H30 0.00001 0.00002 -0.00030
Cl1 0.00004 0.00002 0.00585
Cl2 0.00010 0.00021 -0.00576
Cl3 -0.00008 -0.00023 0.00564
Cl4 -0.00006 -0.00003 -0.00580
Cl5 -0.00018 -0.00003 0.00531
Cl6 0.00019 0.00005 -0.00524
Tb1 0.00040 -0.00063 0.00055
Tb2 -0.00037 -0.00085 0.00122
Tb3 -0.00040 -0.00039 -0.00027
Tb4 -0.00433 -0.01989 -0.00459
Tb5 0.00028 0.00065 0.00062
Tb6 -0.00018 0.00142 -0.00170
Tb7 -0.00024 0.00020 -0.00025
Tb8 0.01941 -0.03395 0.00835
Tb9 -0.00023 -0.00022 0.00022
Tb10 0.00073 0.00025 0.00120
Tb11 0.00013 -0.00010 -0.00022
Tb12 0.01911 -0.00604 -0.00470

H4 moved by -0.00097 -0.00167 0.01488
H1 -0.00003 -0.00003 -0.00019
H2 -0.00028 -0.00004 0.00003
H3 -0.00054 -0.00108 -0.00047
H4 0.00615 0.01053 -0.02456
H5 -0.00609 -0.00016 -0.00194
H6 0.00414 0.00078 0.00033
H7 -0.00019 -0.00011 0.00037
H8 0.00005 0.00005 0.00338
H9 -0.00002 0.00005 0.00010
H10 0.00004 -0.00001 -0.00042
H11 -0.00009 -0.00003 0.00012
H12 0.00009 0.00004 0.00018
H13 -0.00037 0.00096 -0.00065
H14 -0.00015 -0.00014 -0.00048
H15 0.00305 -0.00506 -0.00193
H16 -0.00243 0.00331 0.00025
H17 -0.00001 0.00000 0.00034
H18 -0.00006 0.00000 0.00106
H19 0.00022 0.00009 0.00014
H20 0.00000 0.00003 0.00022
H21 -0.00002 0.00000 0.00019
H22 -0.00013 -0.00022 0.00009
H23 0.00110 -0.00007 -0.00061
H24 0.00002 -0.00020 -0.00006
H25 0.00178 0.00388 -0.00164
H26 -0.00200 -0.00495 0.00049
H27 -0.00009 0.00013 0.00034
H28 -0.00001 -0.00006 0.00090
H29 0.00022 -0.00017 0.00013
H30 0.00001 0.00003 -0.00017
Cl1 -0.00018 -0.00040 0.00626
Cl2 0.00009 0.00020 -0.00538
Cl3 -0.00033 0.00022 0.00622
Cl4 -0.00007 -0.00003 -0.00540
Cl5 0.00029 -0.00005 0.00570
Cl6 0.00020 0.00005 -0.00486
Tb1 0.00037 -0.00043 -0.00034
Tb2 0.00140 -0.00020 -0.00105
Tb3 -0.00040 -0.00039 -0.00107
Tb4 0.00011 -0.00079 0.00856
Tb5 0.00041 0.00052 -0.00038
Tb6 -0.00029 0.00136 -0.00101
Tb7 -0.00022 0.00015 -0.00102
Tb8 0.00216 -0.00674 0.01019
Tb9 -0.00062 0.00001 -0.00060
Tb10 -0.00060 -0.00078 -0.00068
Tb11 0.00015 -0.00008 -0.00102
Tb12 -0.00684 -0.00018 0.01037

H4 moved by 0.00097 0.00167 -0.01488
H1 -0.00003 -0.00002 -0.00020
H2 0.00013 0.00031 0.00026
H3 0.00057 0.00107 0.00048
H4 -0.00589 -0.01031 0.02503
H5 0.00569 -0.00004 0.00207
H6 -0.00428 -0.00036 -0.00050
H7 -0.00015 -0.00015 -0.00033
H8 -0.00005 -0.00012 -0.00368
H9 -0.00002 -0.00001 -0.00024
H10 0.00004 -0.00001 -0.00067
H11 -0.00008 -0.00002 -0.00017
H12 0.00011 -0.00045 -0.00002
H13 0.00073 -0.00074 0.00061
H14 0.00021 0.00018 0.00086
H15 -0.00301 0.00501 0.00209
H16 0.00253 -0.00354 -0.00056
H17 0.00000 0.00005 -0.00036
H18 -0.00002 0.00002 0.00002
H19 0.00017 0.00011 -0.00024
H20 0.00000 0.00003 0.00000
H21 -0.00003 -0.00002 -0.00064
H22 -0.00054 -0.00002 -0.00011
H23 -0.00092 -0.00018 0.00065
H24 0.00004 0.00022 0.00052
H25 -0.00225 -0.00354 0.00179
H26 0.00264 0.00510 -0.00047
H27 -0.00013 0.00012 -0.00039
H28 0.00000 0.00000 -0.00029
H29 0.00027 -0.00014 -0.00025
H30 0.00001 0.00003 -0.00044
Cl1 0.00032 0.00045 0.00531
Cl2 0.00009 0.00020 -0.00615
Cl3 0.00015 -0.00063 0.00531
Cl4 -0.00007 -0.00002 -0.00617
Cl5 -0.00068 -0.00005 0.00479
Cl6 0.00020 0.00005 -0.00563
Tb1 0.00049 -0.00016 0.00146
Tb2 -0.00101 -0.00012 0.00154
Tb3 -0.00044 -0.00041 0.00051
Tb4 -0.00087 -0.00052 -0.00973
Tb5 0.00025 0.00058 0.00145
Tb6 0.00114 -0.00059 0.00159
Tb7 -0.00020 0.00017 0.00056
Tb8 -0.00304 0.00737 -0.01144
Tb9 -0.00054 -0.00022 0.00125
Tb10 0.00030 0.00096 0.00115
Tb11 0.00016 -0.00009 0.00056
Tb12 0.00804 0.00042 -0.01117

H5 moved by 0.01500 0.00000 0.00000
H1 -0.00005 -0.00006 -0.00012
H2 -0.00012 -0.00025 -0.00012
H3 0.00119 -0.00317 0.00206
H4 0.00869 0.00010 -0.00532
H5 -0.04942 -0.00071 -0.00619
H6 -0.00011 0.00023 -0.00101
H7 -0.00014 -0.00011 -0.00002
H8 0.00063 -0.00003 -0.00103
H9 -0.00008 -0.00005 -0.00009
H10 0.00004 0.00000 -0.00051
H11 -0.00010 -0.00001 0.00000
H12 0.00002 0.00019 -0.00021
H13 0.00143 0.00338 0.00218
H14 0.00175 0.00345 0.00224
H15 0.00095 0.00156 -0.00013
H16 0.00041 0.00130 0.00007
H17 -0.00003 0.00007 0.00007
H18 0.00015 0.00031 0.00009
H19 0.00018 0.00018 -0.00008
H20 0.00000 0.00003 0.00013
H21 0.00008 0.00000 -0.00040
H22 -0.00003 -0.00021 0.00093
H23 0.00625 -0.00013 -0.00326
H24 0.00173 -0.00345 0.00212
H25 0.00076 -0.00147 -0.00015
H26 0.00077 -0.00110 0.00017
H27 -0.00011 0.00007 0.00005
H28 0.00017 -0.00032 -0.00020
H29 0.00032 -0.00017 0.00008
H30 0.00001 0.00003 -0.00032
Cl1 0.00010 0.00019 0.00604
Cl2 0.00008 0.00021 -0.00574
Cl3 -0.00006 -0.00037 0.00604
Cl4 -0.00007 -0.00003 -0.00574
Cl5 -0.00099 -0.00005 0.00449
Cl6 0.00021 0.00005 -0.00521
Tb1 0.00092 -0.00034 0.00082
Tb2 0.00822 -0.00016 0.00272
Tb3 -0.00041 -0.00034 -0.00036
Tb4 0.00351 0.00554 0.00023
Tb5 0.00017 0.00022 0.00017
Tb6 -0.00009 -0.00241 0.00003
Tb7 -0.00021 0.00010 -0.00031
Tb8 0.00384 -0.00547 -0.00035
Tb9 -0.00080 0.00026 0.00002
Tb10 -0.00074 0.00287 0.00001
Tb11 0.00015 -0.00007 -0.00037
Tb12 0.01081 0.00011 0.00649

H5 moved by -0.01500 0.00000 0.00000
H1 -0.00001 0.00001 -0.00027
H2 -0.00001 0.00052 0.00042
H3 -0.00115 0.00310 -0.00204
H4 -0.00861 -0.00005 0.00542
H5 0.04796 0.00053 0.00518
H6 -0.00008 0.00019 0.00074
H7 -0.00020 -0.00014 0.00006
H8 -0.00061 -0.00004 0.00081
H9 0.00004 0.00009 -0.00004
H10 0.00004 -0.00001 -0.00057
H11 -0.00007 -0.00005 -0.00005
H12 0.00019 -0.00061 0.00036
H13 -0.00107 -0.00312 -0.00222
H14 -0.00172 -0.00344 -0.00191
H15 -0.00091 -0.00159 0.00024
H16 -0.00026 -0.00154 -0.00036
H17 0.00002 -0.00001 -0.00008
H18 -0.00023 -0.00030 0.00098
H19 0.00020 0.00001 -0.00002
H20 0.00001 0.00004 0.00009
H21 -0.00013 -0.00003 -0.00006
H22 -0.00065 -0.00003 -0.00093
H23 -0.00598 -0.00012 0.00327
H24 -0.00171 0.00351 -0.00170
H25 -0.00125 0.00177 0.00025
H26 -0.00009 0.00129 -0.00016
H27 -0.00011 0.00018 -0.00009
H28 -0.00018 0.00027 0.00080
H29 0.00016 -0.00014 -0.00019
H30 0.00001 0.00003 -0.00028
Cl1 0.00004 -0.00017 0.00554
Cl2 0.00011 0.00020 -0.00579
Cl3 -0.00012 -0.00002 0.00550
Cl4 -0.00006 -0.00002 -0.00583
Cl5 0.00059 -0.00004 0.00600
Cl6 0.00019 0.00005 -0.00528
Tb1 -0.00006 -0.00024 0.00028
Tb2 -0.00777 -0.00016 -0.00208
Tb3 -0.00043 -0.00046 -0.00022
Tb4 -0.00433 -0.00643 -0.00112
Tb5 0.00048 0.00087 0.00086
Tb6 0.00092 0.00320 0.00056
Tb7 -0.00021 0.00022 -0.00017
Tb8 -0.00487 0.00584 -0.00057
Tb9 -0.00035 -0.00047 0.00059
Tb10 0.00043 -0.00271 0.00048
Tb11 0.00016 -0.00009 -0.00012
Tb12 -0.00825 0.00011 -0.00628

H5 moved by -0.00750 0.01299 0.00000
H1 0.00000 -0.00002 0.00006
H2 -0.00050 0.00065 0.00068
H3 -0.00368 0.00469 -0.00358
H4 -0.00434 -0.00020 0.00261
H5 0.02376 -0.02908 0.00265
H6 -0.00002 0.00004 0.00021
H7 -0.00015 -0.00010 0.00006
H8 -0.00032 -0.00003 0.00038
H9 -0.00010 0.00007 0.00002
H10 0.00004 0.00000 -0.00050
H11 -0.00008 -0.00005 -0.00005
H12 0.00062 -0.00007 -0.00045
H13 0.00280 0.00179 0.00174
H14 0.00222 0.00340 0.00375
H15 -0.00226 -0.00017 0.00036
H16 -0.00067 -0.00152 -0.00031
H17 -0.00007 0.00001 -0.00005
H18 0.00006 0.00041 0.00016
H19 0.00027 0.00016 -0.00014
H20 0.00000 0.00004 0.00010
H21 -0.00011 0.00000 -0.00013
H22 -0.00057 -0.00051 -0.00062
H23 -0.00304 -0.00158 0.00173
H24 -0.00378 0.00678 -0.00489
H25 0.00102 0.00156 -0.00007
H26 0.00100 0.00021 -0.00012
H27 -0.00006 0.00011 -0.00005
H28 -0.00024 0.00062 0.00109
H29 0.00024 -0.00026 -0.00014
H30 0.00001 0.00002 -0.00031
Cl1 0.00022 -0.00048 0.00522
Cl2 0.00010 0.00019 -0.00576
Cl3 -0.00028 -0.00052 0.00613
Cl4 -0.00007 -0.00002 -0.00580
Cl5 0.00021 -0.00012 0.00564
Cl6 0.00019 0.00005 -0.00525
Tb1 0.00020 0.00013 0.00043
Tb2 -0.00372 0.00879 -0.00108
Tb3 -0.00037 -0.00043 -0.00033
Tb4 0.00246 -0.00544 -0.00110
Tb5 0.00066 0.00055 0.00074
Tb6 0.00295 0.00145 0.00049
Tb7 -0.00023 0.00014 -0.00021
Tb8 -0.00738 0.00178 -0.00065
Tb9 -0.00071 -0.00046 0.00054
Tb10 -0.00222 -0.00172 0.00023
Tb11 0.00012 -0.00005 -0.00022
Tb12 -0.00419 0.00918 -0.00325

H5 moved by 0.00750 -0.01299 0.00000
H1 -0.00006 -0.00004 -0.00044
H2 0.00037 -0.00039 -0.00037
H3 0.00365 -0.00470 0.00356
H4 0.00453 0.00025 -0.00259
H5 -0.02385 0.02824 -0.00334
H6 -0.00016 0.00038 -0.00049
H7 -0.00019 -0.00015 -0.00002
H8 0.00032 -0.00004 -0.00059
H9 0.00007 -0.00003 -0.00016
H10 0.00003 -0.00001 -0.00059
H11 -0.00009 0.00000 0.00000
H12 -0.00042 -0.00035 0.00061
H13 -0.00245 -0.00150 -0.00178
H14 -0.00216 -0.00335 -0.00339
H15 0.00227 0.00013 -0.00024
H16 0.00080 0.00125 0.00002
H17 0.00006 0.00005 0.00003
H18 -0.00014 -0.00040 0.00091
H19 0.00011 0.00003 0.00004
H20 0.00001 0.00003 0.00011
H21 0.00005 -0.00002 -0.00033
H22 -0.00011 0.00028 0.00061
H23 0.00322 0.00135 -0.00167
H24 0.00384 -0.00674 0.00540
H25 -0.00149 -0.00122 0.00017
H26 -0.00033 0.00006 0.00013
H27 -0.00016 0.00015 0.00001
H28 0.00022 -0.00068 -0.00055
H29 0.00024 -0.00006 0.00002
H30 0.00001 0.00004 -0.00030
Cl1 -0.00008 0.00051 0.00634
Cl2 0.00008 0.00021 -0.00577
Cl3 0.00010 0.00014 0.00541
Cl4 -0.00006 -0.00003 -0.00577
Cl5 -0.00062 0.00002 0.00485
Cl6 0.00020 0.00005 -0.00524
Tb1 0.00066 -0.00071 0.00067
Tb2 0.00416 -0.00912 0.00174
Tb3 -0.00047 -0.00037 -0.00024
Tb4 -0.00360 0.00505 0.00054
Tb5 -0.00001 0.00054 0.00030
Tb6 -0.00209 -0.00064 0.00008
Tb7 -0.00020 0.00017 -0.00026
Tb8 0.00646 -0.00139 -0.00032
Tb9 -0.00044 0.00023 0.00007
Tb10 0.00189 0.00186 0.00024
Tb11 0.00019 -0.00011 -0.00026
Tb12 0.00563 -0.00899 0.00283

H5 moved by -0.00097 -0.00167 0.01488
H1 0.00004 -0.00002 0.00007
H2 -0.00035 0.00059 0.00008
H3 0.00195 -0.00224 -0.00034
H4 0.00105 -0.00001 -0.00153
H5 -0.00252 0.00396 -0.07527
H6 -0.00234 0.00094 0.00994
H7 -0.00019 -0.00015 0.00130
H8 0.00154 -0.00004 -0.00047
H9 -0.00006 0.00014 0.00058
H10 0.00004 0.00001 -0.00025
H11 -0.00003 -0.00010 0.00016
H12 -0.00037 -0.00083 0.00036
H13 0.00133 0.00158 -0.00100
H14 -0.00057 -0.00154 -0.00097
H15 0.00050 -0.00026 -0.00237
H16 0.00007 0.00016 -0.00044
H17 0.00002 0.00004 0.00062
H18 -0.00051 -0.00082 -0.00039
H19 0.00016 -0.00004 0.00064
H20 0.00001 0.00002 0.00039
H21 -0.00009 -0.00008 0.00023
H22 0.00021 0.00000 0.00026
H23 -0.00412 0.00007 -0.00007
H24 0.00030 0.00004 0.00037
H25 -0.00023 0.00023 -0.00232
H26 0.00008 -0.00001 -0.00030
H27 -0.00013 0.00013 0.00060
H28 -0.00044 0.00067 -0.00068
H29 0.00032 -0.00017 0.00059
H30 -0.00002 0.00003 0.00000
Cl1 0.00105 -0.00189 0.00624
Cl2 0.00009 0.00021 -0.00479
Cl3 0.00094 0.00180 0.00611
Cl4 -0.00007 -0.00003 -0.00487
Cl5 -0.00204 -0.00004 0.00587
Cl6 0.00019 0.00004 -0.00432
Tb1 -0.00004 -0.00017 -0.00230
Tb2 0.00044 -0.00119 0.03226
Tb3 -0.00033 -0.00055 -0.00218
Tb4 -0.00013 -0.00283 0.01154
Tb5 0.00021 0.00046 -0.00064
Tb6 -0.00017 0.00117 0.00296
Tb7 -0.00010 0.00033 -0.00216
Tb8 0.00076 0.00231 0.01135
Tb9 -0.00044 0.00002 -0.00084
Tb10 -0.00013 -0.00067 0.00293
Tb11 -0.00003 -0.00009 -0.00215
Tb12 0.00414 -0.00120 0.01523

H5 moved by 0.00097 0.00167 -0.01488
H1 -0.00010 -0.00003 -0.00047
H2 0.00021 -0.00031 0.00021
H3 -0.00192 0.00216 0.00041
H4 -0.00083 0.00006 0.00157
H5 0.00232 -0.00398 0.07756
H6 0.00211 -0.00051 -0.00999
H7 -0.00015 -0.00011 -0.00127
H8 -0.00159 -0.00003 0.00027
H9 0.00002 -0.00010 -0.00072
H10 0.00003 -0.00003 -0.00083
H11 -0.00014 0.00005 -0.00021
H12 0.00058 0.00041 -0.00021
H13 -0.00095 -0.00128 0.00103
H14 0.00061 0.00155 0.00133
H15 -0.00047 0.00020 0.00253
H16 0.00007 -0.00045 0.00014
H17 -0.00003 0.00002 -0.00064
H18 0.00045 0.00085 0.00150
H19 0.00023 0.00023 -0.00076
H20 0.00000 0.00005 -0.00018
H21 0.00004 0.00005 -0.00070
H22 -0.00090 -0.00023 -0.00028
H23 0.00431 -0.00033 0.00016
H24 -0.00025 -0.00001 0.00008
H25 -0.00024 0.00009 0.00247
H26 0.00059 0.00024 0.00030
H27 -0.00009 0.00012 -0.00065
H28 0.00044 -0.00074 0.00132
H29 0.00016 -0.00014 -0.00072
H30 0.00003 0.00003 -0.00061
Cl1 -0.00094 0.00198 0.00534
Cl2 0.00010 0.00020 -0.00675
Cl3 -0.00115 -0.00226 0.00543
Cl4 -0.00007 -0.00002 -0.00671
Cl5 0.00169 -0.00005 0.00463
Cl6 0.00020 0.00005 -0.00618
Tb1 0.00090 -0.00041 0.00347
Tb2 -0.00017 0.00086 -0.03445
Tb3 -0.00051 -0.00025 0.00165
Tb4 -0.00064 0.00190 -0.01256
Tb5 0.00044 0.00064 0.00172
Tb6 0.00102 -0.00037 -0.00248
Tb7 -0.00032 -0.00001 0.00173
Tb8 -0.00184 -0.00203 -0.01230
Tb9 -0.00072 -0.00024 0.00150
Tb10 -0.00018 0.00084 -0.00255
Tb11 0.00034 -0.00007 0.00171
Tb12 -0.00269 0.00143 -0.01585

H6 moved by 0.01500 0.00000 0.00000
H1 0.00021 0.00013 -0.00026
H2 -0.00023 -0.00209 -0.00057
H3 -0.00023 -0.00017 0.00051
H4 0.00688 -0.00001 0.00468
H5 -0.00021 -0.00003 -0.00212
H6 -0.02997 0.00333 -0.00999
H7 0.00009 -0.00004 0.00113
H8 -0.00011 -0.00002 0.00015
H9 -0.00040 -0.00029 -0.00040
H10 0.00006 0.00002 -0.00047
H11 -0.00002 -0.00021 -0.00005
H12 -0.00030 0.00198 -0.00083
H13 -0.00003 0.00032 0.00039
H14 0.00226 0.00456 -0.00378
H15 -0.00039 0.00068 0.00036
H16 0.00101 0.00096 -0.00032
H17 -0.00002 0.00024 -0.00003
H18 -0.00001 0.00005 0.00042
H19 0.00011 0.00065 -0.00048
H20 0.00001 0.00000 0.00014
H21 0.00096 0.00031 -0.00302
H22 0.00507 -0.00112 0.00391
H23 0.00069 -0.00017 -0.00049
H24 0.00195 -0.00400 -0.00228
H25 -0.00106 -0.00059 0.00035
H26 0.00176 -0.00125 -0.00031
H27 0.00000 -0.00017 -0.00003
H28 0.00004 -0.00008 0.00026
H29 0.00091 -0.00019 0.00052
H30 0.00006 0.00002 -0.00052
Cl1 0.00001 0.00005 0.00592
Cl2 0.00003 0.00020 -0.00559
Cl3 -0.00014 -0.00021 0.00590
Cl4 -0.00003 0.00000 -0.00572
Cl5 -0.00012 -0.00006 0.00521
Cl6 0.00023 0.00003 -0.00519
Tb1 0.00792 -0.00051 0.00284
Tb2 0.00094 -0.00013 0.00038
Tb3 -0.00020 -0.00043 -0.00020
Tb4 0.01072 -0.00237 0.00381
Tb5 -0.00017 -0.00093 0.00065
Tb6 0.00016 0.00027 -0.00020
Tb7 -0.00004 0.00019 -0.00009
Tb8 0.00726 -0.00158 0.00146
Tb9 -0.00128 0.00164 0.00016
Tb10 -0.00033 0.00023 -0.00026
Tb11 -0.00050 -0.00004 -0.00078
Tb12 -0.01356 0.00083 0.00483

H6 moved by -0.01500 0.00000 0.00000
H1 -0.00027 -0.00019 -0.00013
H2 0.00012 0.00233 0.00086
H3 0.00024 0.00011 -0.00049
H4 -0.00667 0.00007 -0.00469
H5 -0.00018 -0.00017 0.00234
H6 0.02940 -0.00297 0.01032
H7 -0.00043 -0.00021 -0.00114
H8 0.00010 -0.00005 -0.00037
H9 0.00036 0.00033 0.00027
H10 0.00002 -0.00004 -0.00062
H11 -0.00015 0.00016 0.00000
H12 0.00053 -0.00236 0.00097
H13 0.00037 -0.00006 -0.00042
H14 -0.00219 -0.00449 0.00416
H15 0.00045 -0.00072 -0.00023
H16 -0.00086 -0.00120 0.00003
H17 0.00001 -0.00018 0.00002
H18 -0.00006 -0.00003 0.00067
H19 0.00028 -0.00045 0.00037
H20 0.00000 0.00007 0.00007
H21 -0.00102 -0.00034 0.00262
H22 -0.00568 0.00087 -0.00386
H23 -0.00047 -0.00008 0.00052
H24 -0.00189 0.00401 0.00275
H25 0.00059 0.00090 -0.00024
H26 -0.00106 0.00146 0.00034
H27 -0.00022 0.00042 -0.00002
H28 -0.00006 0.00002 0.00035
H29 -0.00043 -0.00012 -0.00064
H30 -0.00004 0.00003 -0.00009
Cl1 0.00013 0.00000 0.00565
Cl2 0.00016 0.00020 -0.00595
Cl3 -0.00005 -0.00019 0.00563
Cl4 -0.00010 -0.00005 -0.00586
Cl5 -0.00028 -0.00004 0.00527
Cl6 0.00016 0.00007 -0.00531
Tb1 -0.00709 -0.00006 -0.00183
Tb2 -0.00052 -0.00019 0.00007
Tb3 -0.00065 -0.00036 -0.00034
Tb4 -0.01147 0.00148 -0.00502
Tb5 0.00083 0.00200 0.00039
Tb6 0.00068 0.00052 0.00077
Tb7 -0.00040 0.00012 -0.00035
Tb8 -0.00822 0.00200 -0.00269
Tb9 0.00013 -0.00183 0.00046
Tb10 0.00002 -0.00006 0.00073
Tb11 0.00082 -0.00012 0.00033
Tb12 0.01504 -0.00062 -0.00566

H6 moved by -0.00750 0.01299 0.00000
H1 0.00026 0.00022 -0.00027
H2 -0.00247 0.00498 0.00214
H3 -0.00008 -0.00003 -0.00095
H4 -0.00326 -0.00049 -0.00185
H5 -0.00017 -0.00029 0.00185
H6 0.01782 -0.04839 0.01091
H7 -0.00020 0.00016 -0.00071
H8 0.00004 -0.00008 -0.00026
H9 -0.00010 0.00033 0.00050
H10 0.00004 0.00002 -0.00045
H11 -0.00023 0.00015 0.00020
H12 0.00218 0.00416 -0.00239
H13 0.00054 0.00035 0.00052
H14 0.00196 0.00279 -0.00195
H15 -0.00109 -0.00016 -0.00005
H16 -0.00233 0.00011 0.00041
H17 -0.00024 0.00002 0.00003
H18 0.00004 0.00004 0.00047
H19 0.00058 0.00016 -0.00032
H20 -0.00002 0.00007 0.00007
H21 -0.00063 -0.00027 0.00142
H22 -0.00332 -0.00070 -0.00233
H23 -0.00021 -0.00035 0.00035
H24 -0.00366 0.00656 0.00469
H25 0.00134 0.00088 -0.00018
H26 0.00132 0.00117 -0.00001
H27 0.00002 0.00023 -0.00001
H28 -0.00009 0.00007 0.00031
H29 0.00001 -0.00044 -0.00030
H30 -0.00002 0.00004 -0.00025
Cl1 0.00010 -0.00002 0.00562
Cl2 0.00012 0.00015 -0.00590
Cl3 -0.00006 -0.00018 0.00579
Cl4 -0.00012 -0.00001 -0.00584
Cl5 -0.00025 -0.00004 0.00526
Cl6 0.00022 0.00009 -0.00530
Tb1 -0.00346 0.00375 -0.00112
Tb2 -0.00018 0.00044 0.00001
Tb3 -0.00032 -0.00044 -0.00061
Tb4 -0.00728 0.01424 -0.01049
Tb5 0.00331 0.00097 0.00062
Tb6 0.00096 0.00023 0.00051
Tb7 -0.00044 -0.00009 0.00005
Tb8 -0.00584 0.00590 0.00188
Tb9 -0.00270 -0.00100 0.00048
Tb10 -0.00047 -0.00026 0.00061
Tb11 0.00045 0.00003 0.00002
Tb12 0.00793 0.00490 -0.00315

H6 moved by 0.00750 -0.01299 0.00000
H1 -0.00032 -0.00028 -0.00011
H2 0.00232 -0.00467 -0.00182
H3 0.00009 -0.00005 0.00096
H4 0.00347 0.00054 0.00196
H5 -0.00022 0.00009 -0.00161
H6 -0.01732 0.04780 -0.00982
H7 -0.00013 -0.00041 0.00069
H8 -0.00005 0.00001 0.00004
H9 0.00007 -0.00029 -0.00064
H10 0.00003 -0.00003 -0.00064
H11 0.00005 -0.00019 -0.00025
H12 -0.00200 -0.00456 0.00256
H13 -0.00019 -0.00009 -0.00056
H14 -0.00192 -0.00280 0.00240
H15 0.00109 0.00011 0.00019
H16 0.00246 -0.00039 -0.00069
H17 0.00023 0.00004 -0.00005
H18 -0.00011 -0.00003 0.00061
H19 -0.00019 0.00004 0.00021
H20 0.00003 0.00000 0.00015
H21 0.00058 0.00024 -0.00188
H22 0.00264 0.00049 0.00233
H23 0.00042 0.00010 -0.00030
H24 0.00375 -0.00662 -0.00426
H25 -0.00179 -0.00054 0.00030
H26 -0.00064 -0.00093 0.00004
H27 -0.00024 0.00002 -0.00004
H28 0.00007 -0.00013 0.00029
H29 0.00047 0.00012 0.00017
H30 0.00004 0.00001 -0.00036
Cl1 0.00003 0.00007 0.00595
Cl2 0.00007 0.00026 -0.00564
Cl3 -0.00013 -0.00023 0.00574
Cl4 -0.00001 -0.00004 -0.00574
Cl5 -0.00015 -0.00006 0.00523
Cl6 0.00018 0.00001 -0.00520
Tb1 0.00430 -0.00427 0.00213
Tb2 0.00060 -0.00075 0.00045
Tb3 -0.00053 -0.00035 0.00006
Tb4 0.00591 -0.01385 0.00843
Tb5 -0.00266 0.00012 0.00041
Tb6 -0.00012 0.00056 0.00007
Tb7 0.00001 0.00040 -0.00049
Tb8 0.00485 -0.00570 -0.00323
Tb9 0.00155 0.00077 0.00013
Tb10 0.00016 0.00042 -0.00012
Tb11 -0.00012 -0.00020 -0.00047
Tb12 -0.00663 -0.00476 0.00244

H6 moved by -0.00097 -0.00167 0.01488
H1 0.00035 0.00069 -0.00086
H2 -0.00128 0.00334 -0.00083
H3 0.00028 -0.00055 0.00032
H4 0.00002 0.00006 0.00012
H5 -0.00106 -0.00018 0.00995
H6 -0.00864 0.01190 -0.07459
H7 -0.00052 -0.00026 0.00630
H8 0.00007 -0.00003 0.00007
H9 -0.00027 0.00091 0.00020
H10 0.00006 0.00004 -0.00047
H11 0.00050 -0.00099 -0.00003
H12 -0.00101 -0.00439 0.00015
H13 0.00039 0.00062 0.00015
H14 0.00027 0.00005 -0.00063
H15 0.00017 0.00007 -0.00025
H16 0.00061 -0.00047 -0.00252
H17 0.00006 -0.00007 -0.00015
H18 -0.00004 -0.00001 0.00096
H19 -0.00013 -0.00076 0.00021
H20 0.00003 -0.00001 0.00029
H21 -0.00087 -0.00012 -0.00031
H22 0.00129 -0.00023 -0.00103
H23 -0.00041 -0.00009 0.00013
H24 0.00104 -0.00144 -0.00188
H25 -0.00050 0.00000 -0.00023
H26 0.00058 0.00004 -0.00228
H27 -0.00011 0.00022 -0.00016
H28 0.00002 -0.00004 0.00070
H29 0.00071 -0.00010 -0.00015
H30 -0.00014 0.00003 -0.00002
Cl1 0.00019 -0.00017 0.00675
Cl2 0.00010 0.00024 -0.00430
Cl3 0.00004 0.00001 0.00672
Cl4 -0.00006 -0.00003 -0.00495
Cl5 -0.00047 -0.00005 0.00624
Cl6 0.00016 0.00004 -0.00440
Tb1 0.00249 -0.00228 0.02465
Tb2 -0.00008 -0.00025 -0.00243
Tb3 0.00025 -0.00183 -0.00207
Tb4 0.00154 -0.00747 0.01910
Tb5 -0.00011 0.00137 0.00371
Tb6 0.00032 0.00027 -0.00127
Tb7 0.00062 0.00170 -0.00211
Tb8 -0.00034 0.00128 0.01336
Tb9 -0.00082 -0.00060 0.00359
Tb10 -0.00011 0.00026 -0.00134
Tb11 -0.00126 -0.00018 -0.00183
Tb12 0.00606 -0.00056 0.00741

H6 moved by 0.00097 0.00167 -0.01488
H1 -0.00040 -0.00072 0.00045
H2 0.00115 -0.00310 0.00109
H3 -0.00027 0.00049 -0.00029
H4 0.00017 0.00000 -0.00003
H5 0.00068 -0.00001 -0.00997
H6 0.00838 -0.01177 0.07263
H7 0.00017 0.00000 -0.00615
H8 -0.00008 -0.00004 -0.00028
H9 0.00023 -0.00085 -0.00035
H10 0.00001 -0.00006 -0.00062
H11 -0.00065 0.00092 -0.00003
H12 0.00122 0.00399 -0.00002
H13 -0.00005 -0.00037 -0.00018
H14 -0.00023 -0.00002 0.00102
H15 -0.00014 -0.00012 0.00039
H16 -0.00047 0.00021 0.00220
H17 -0.00007 0.00012 0.00012
H18 -0.00003 0.00002 0.00013
H19 0.00051 0.00094 -0.00032
H20 -0.00003 0.00007 -0.00008
H21 0.00080 0.00009 -0.00017
H22 -0.00201 0.00000 0.00097
H23 0.00063 -0.00017 -0.00007
H24 -0.00102 0.00152 0.00236
H25 0.00001 0.00031 0.00036
H26 0.00010 0.00019 0.00226
H27 -0.00011 0.00003 0.00010
H28 -0.00003 -0.00002 -0.00009
H29 -0.00022 -0.00021 0.00000
H30 0.00015 0.00003 -0.00059
Cl1 -0.00006 0.00022 0.00483
Cl2 0.00009 0.00017 -0.00721
Cl3 -0.00023 -0.00041 0.00482
Cl4 -0.00007 -0.00002 -0.00662
Cl5 0.00008 -0.00004 0.00426
Cl6 0.00023 0.00006 -0.00608
Tb1 -0.00136 0.00164 -0.02137
Tb2 0.00051 -0.00007 0.00281
Tb3 -0.00108 0.00100 0.00151
Tb4 -0.00244 0.00689 -0.02035
Tb5 0.00076 -0.00027 -0.00260
Tb6 0.00051 0.00053 0.00179
Tb7 -0.00103 -0.00135 0.00165
Tb8 -0.00060 -0.00087 -0.01445
Tb9 -0.00034 0.00037 -0.00289
Tb10 -0.00020 -0.00010 0.00177
Tb11 0.00154 0.00001 0.00137
Tb12 -0.00474 0.00078 -0.00813

H7 moved by 0.01500 0.00000 0.00000
H1 0.00004 0.00010 0.00034
H2 -0.00017 -0.00021 0.00039
H3 -0.00003 -0.00004 0.00005
H4 0.00010 0.00003 0.00001
H5 -0.00016 -0.00006 0.00004
H6 0.00016 0.00032 -0.00036
H7 -0.04572 -0.00402 -0.00268
H8 0.00000 -0.00003 -0.00011
H9 0.00021 -0.00339 0.00186
H10 0.00277 0.00450 0.00248
H11 0.00015 -0.00051 -0.00062
H12 -0.00010 0.00010 0.00032
H13 0.00018 0.00017 0.00002
H14 0.00004 0.00005 0.00019
H15 -0.00002 0.00001 0.00008
H16 0.00003 0.00007 -0.00023
H17 0.00165 0.00190 0.00012
H18 -0.00004 0.00001 0.00058
H19 0.00146 0.00386 0.00160
H20 0.00293 -0.00484 0.00345
H21 0.00025 -0.00002 -0.00089
H22 -0.00029 -0.00014 -0.00060
H23 0.00015 -0.00015 -0.00008
H24 0.00004 0.00000 0.00025
H25 -0.00023 0.00009 0.00006
H26 0.00045 -0.00017 -0.00007
H27 0.00183 -0.00190 -0.00029
H28 -0.00001 -0.00003 0.00030
H29 0.00617 0.00025 -0.00264
H30 0.01150 0.00005 -0.00696
Cl1 0.00007 0.00003 0.00577
Cl2 -0.00099 -0.00001 -0.00646
Cl3 -0.00010 -0.00021 0.00578
Cl4 0.00049 0.00122 -0.00561
Cl5 -0.00020 -0.00004 0.00524
Cl6 0.00177 -0.00089 -0.00519
Tb1 0.00484 -0.00137 0.00147
Tb2 0.00026 -0.00019 0.00023
Tb3 0.00279 0.00763 0.00108
Tb4 -0.00023 -0.00053 -0.00075
Tb5 0.00055 -0.00212 0.00051
Tb6 0.00042 0.00036 0.00027
Tb7 0.00689 -0.00342 -0.00077
Tb8 -0.00046 0.00019 -0.00075
Tb9 -0.00127 0.00294 -0.00003
Tb10 -0.00019 0.00015 0.00023
Tb11 0.00173 0.00014 0.00224
Tb12 0.00027 0.00014 0.00013

H7 moved by -0.01500 0.00000 0.00000
H1 -0.00011 -0.00016 -0.00073
H2 0.00003 0.00048 -0.00009
H3 0.00003 -0.00002 -0.00002
H4 0.00007 0.00002 0.00005
H5 -0.00022 -0.00013 0.00008
H6 -0.00036 0.00010 0.00027
H7 0.04447 0.00385 0.00171
H8 -0.00001 -0.00003 -0.00010
H9 -0.00022 0.00341 -0.00199
H10 -0.00274 -0.00456 -0.00361
H11 -0.00033 0.00046 0.00056
H12 0.00030 -0.00051 -0.00017
H13 0.00016 0.00009 -0.00006
H14 0.00002 0.00000 0.00020
H15 0.00006 -0.00005 0.00006
H16 0.00011 -0.00034 -0.00007
H17 -0.00166 -0.00183 -0.00016
H18 -0.00003 0.00000 0.00051
H19 -0.00104 -0.00365 -0.00170
H20 -0.00296 0.00495 -0.00329
H21 -0.00028 0.00000 0.00043
H22 -0.00039 -0.00010 0.00058
H23 0.00007 -0.00010 0.00013
H24 0.00001 0.00002 0.00022
H25 -0.00026 0.00022 0.00006
H26 0.00023 0.00040 0.00008
H27 -0.00204 0.00214 0.00022
H28 -0.00001 -0.00002 0.00031
H29 -0.00562 -0.00056 0.00248
H30 -0.01159 0.00000 0.00641
Cl1 0.00006 0.00002 0.00581
Cl2 0.00116 0.00041 -0.00521
Cl3 -0.00009 -0.00020 0.00576
Cl4 -0.00061 -0.00121 -0.00595
Cl5 -0.00020 -0.00006 0.00525
Cl6 -0.00137 0.00093 -0.00531
Tb1 -0.00396 0.00078 -0.00025
Tb2 0.00017 -0.00013 0.00022
Tb3 -0.00378 -0.00825 -0.00149
Tb4 -0.00042 -0.00056 -0.00032
Tb5 0.00010 0.00320 0.00056
Tb6 0.00042 0.00044 0.00028
Tb7 -0.00753 0.00344 0.00053
Tb8 -0.00041 0.00038 -0.00036
Tb9 0.00011 -0.00314 0.00067
Tb10 -0.00012 0.00001 0.00022
Tb11 -0.00011 -0.00025 -0.00203
Tb12 0.00090 0.00008 -0.00077

H7 moved by -0.00750 0.01299 0.00000
H1 -0.00002 0.00006 -0.00009
H2 -0.00034 0.00066 -0.00034
H3 -0.00003 0.00000 -0.00007
H4 0.00008 0.00001 0.00005
H5 -0.00019 -0.00009 0.00005
H6 -0.00016 0.00048 0.00003
H7 0.01910 -0.03408 0.00501
H8 -0.00001 -0.00003 -0.00010
H9 -0.00302 0.00540 -0.00396
H10 0.00297 0.00532 0.00286
H11 -0.00061 0.00089 0.00104
H12 0.00037 -0.00005 0.00044
H13 0.00020 0.00015 0.00005
H14 0.00004 0.00001 0.00017
H15 -0.00004 -0.00005 0.00006
H16 -0.00017 -0.00015 -0.00012
H17 -0.00250 0.00083 0.00009
H18 -0.00003 0.00001 0.00055
H19 0.00239 0.00151 0.00092
H20 -0.00565 0.00986 -0.00648
H21 -0.00011 0.00000 -0.00004
H22 -0.00031 -0.00041 0.00034
H23 0.00010 -0.00015 0.00008
H24 0.00002 0.00002 0.00022
H25 -0.00019 0.00016 0.00005
H26 0.00047 0.00025 0.00005
H27 0.00044 0.00264 0.00008
H28 -0.00001 -0.00002 0.00029
H29 -0.00201 -0.00132 0.00087
H30 -0.00620 0.00017 0.00325
Cl1 0.00006 0.00002 0.00580
Cl2 0.00046 -0.00046 -0.00445
Cl3 -0.00009 -0.00020 0.00579
Cl4 -0.00072 0.00058 -0.00605
Cl5 -0.00019 -0.00005 0.00524
Cl6 0.00005 0.00084 -0.00552
Tb1 -0.00262 0.00448 -0.00098
Tb2 0.00018 -0.00014 0.00021
Tb3 0.00465 -0.00930 -0.00273
Tb4 -0.00020 -0.00064 -0.00003
Tb5 0.00271 0.00114 0.00106
Tb6 0.00048 0.00042 0.00027
Tb7 -0.00626 0.00498 -0.00175
Tb8 -0.00056 0.00013 -0.00085
Tb9 -0.00241 -0.00164 0.00067
Tb10 -0.00019 0.00004 0.00022
Tb11 -0.00059 0.00748 -0.00171
Tb12 0.00067 0.00020 -0.00054

H7 moved by 0.00750 -0.01299 0.00000
H1 -0.00005 -0.00012 -0.00030
H2 0.00020 -0.00038 0.00063
H3 0.00003 -0.00006 0.00009
H4 0.00009 0.00004 0.00000
H5 -0.00019 -0.00011 0.00006
H6 -0.00004 -0.00006 -0.00014
H7 -0.01917 0.03338 -0.00568
H8 0.00000 -0.00003 -0.00011
H9 0.00295 -0.00529 0.00377
H10 -0.00290 -0.00535 -0.00396
H11 0.00044 -0.00094 -0.00113
H12 -0.00017 -0.00037 -0.00028
H13 0.00014 0.00011 -0.00008
H14 0.00002 0.00004 0.00022
H15 0.00007 0.00001 0.00008
H16 0.00031 -0.00013 -0.00018
H17 0.00246 -0.00077 -0.00013
H18 -0.00004 0.00000 0.00053
H19 -0.00199 -0.00127 -0.00102
H20 0.00568 -0.00982 0.00673
H21 0.00007 -0.00002 -0.00042
H22 -0.00037 0.00018 -0.00035
H23 0.00012 -0.00010 -0.00003
H24 0.00004 0.00001 0.00024
H25 -0.00029 0.00016 0.00008
H26 0.00021 -0.00001 -0.00004
H27 -0.00065 -0.00236 -0.00015
H28 0.00000 -0.00004 0.00032
H29 0.00246 0.00101 -0.00099
H30 0.00624 -0.00012 -0.00388
Cl1 0.00007 0.00003 0.00578
Cl2 -0.00026 0.00084 -0.00720
Cl3 -0.00010 -0.00021 0.00575
Cl4 0.00055 -0.00063 -0.00552
Cl5 -0.00020 -0.00004 0.00526
Cl6 0.00037 -0.00071 -0.00496
Tb1 0.00347 -0.00507 0.00221
Tb2 0.00024 -0.00018 0.00024
Tb3 -0.00584 0.00910 0.00256
Tb4 -0.00046 -0.00045 -0.00103
Tb5 -0.00202 -0.00003 0.00000
Tb6 0.00036 0.00038 0.00028
Tb7 0.00568 -0.00492 0.00147
Tb8 -0.00031 0.00045 -0.00026
Tb9 0.00122 0.00140 -0.00003
Tb10 -0.00012 0.00012 0.00024
Tb11 0.00118 -0.00765 0.00143
Tb12 0.00050 0.00002 -0.00010

H7 moved by -0.00097 -0.00167 0.01488
H1 -0.00057 -0.00100 -0.00051
H2 0.00015 -0.00035 0.00027
H3 0.00005 -0.00013 0.00088
H4 0.00016 0.00003 0.00038
H5 -0.00024 -0.00008 0.00133
H6 0.00099 0.00001 0.00617
H7 0.00109 0.00971 -0.07474
H8 0.00001 -0.00003 0.00022
H9 0.00189 -0.00308 -0.00012
H10 -0.00076 -0.00153 -0.00315
H11 -0.00046 0.00062 -0.00066
H12 0.00049 0.00058 0.00030
H13 0.00020 0.00022 0.00086
H14 0.00001 0.00006 0.00034
H15 -0.00001 0.00003 0.00070
H16 0.00010 -0.00017 -0.00027
H17 0.00024 -0.00053 -0.00276
H18 -0.00003 0.00001 0.00089
H19 0.00195 0.00274 -0.00087
H20 0.00064 -0.00111 -0.00008
H21 0.00111 -0.00002 -0.00038
H22 -0.00129 -0.00010 0.00027
H23 0.00003 -0.00012 0.00089
H24 0.00002 -0.00002 0.00035
H25 -0.00029 0.00010 0.00070
H26 0.00035 0.00014 -0.00011
H27 -0.00031 -0.00016 -0.00273
H28 0.00000 -0.00003 0.00067
H29 -0.00378 -0.00037 -0.00041
H30 -0.00047 -0.00007 -0.00161
Cl1 0.00002 -0.00001 0.00690
Cl2 0.00000 0.00061 0.00770
Cl3 -0.00005 -0.00012 0.00688
Cl4 0.00009 -0.00028 -0.00580
Cl5 -0.00020 -0.00010 0.00636
Cl6 -0.00006 -0.00006 -0.00525
Tb1 -0.00062 -0.00147 0.02443
Tb2 0.00019 -0.00016 -0.00224
Tb3 0.00073 -0.00419 0.00952
Tb4 -0.00096 0.00087 -0.00205
Tb5 0.00007 0.00112 0.00385
Tb6 0.00042 0.00040 -0.00195
Tb7 -0.00026 0.00030 0.01404
Tb8 -0.00107 -0.00113 -0.00213
Tb9 -0.00064 -0.00029 0.00364
Tb10 -0.00016 0.00008 -0.00200
Tb11 -0.00056 -0.00105 0.01324
Tb12 0.00179 0.00012 -0.00195

H7 moved by 0.00097 0.00167 -0.01488
H1 0.00053 0.00097 0.00013
H2 -0.00030 0.00064 0.00004
H3 -0.00005 0.00007 -0.00087
H4 0.00001 0.00002 -0.00033
H5 -0.00014 -0.00011 -0.00124
H6 -0.00121 0.00042 -0.00645
H7 -0.00127 -0.00975 0.07659
H8 -0.00001 -0.00003 -0.00044
H9 -0.00192 0.00310 0.00003
H10 0.00079 0.00144 0.00202
H11 0.00030 -0.00068 0.00063
H12 -0.00029 -0.00101 -0.00013
H13 0.00014 0.00004 -0.00090
H14 0.00005 -0.00001 0.00005
H15 0.00004 -0.00008 -0.00057
H16 0.00004 -0.00010 -0.00002
H17 -0.00025 0.00057 0.00277
H18 -0.00004 0.00000 0.00019
H19 -0.00152 -0.00249 0.00081
H20 -0.00065 0.00120 0.00026
H21 -0.00119 0.00000 -0.00007
H22 0.00063 -0.00014 -0.00027
H23 0.00019 -0.00014 -0.00085
H24 0.00004 0.00004 0.00012
H25 -0.00020 0.00021 -0.00058
H26 0.00033 0.00009 0.00014
H27 0.00010 0.00041 0.00270
H28 -0.00001 -0.00002 -0.00006
H29 0.00424 0.00005 0.00032
H30 0.00054 0.00012 0.00097
Cl1 0.00011 0.00005 0.00467
Cl2 0.00018 -0.00019 -0.01885
Cl3 -0.00014 -0.00028 0.00465
Cl4 -0.00022 0.00022 -0.00578
Cl5 -0.00020 0.00000 0.00413
Cl6 0.00045 0.00016 -0.00525
Tb1 0.00145 0.00092 -0.02568
Tb2 0.00024 -0.00016 0.00271
Tb3 -0.00165 0.00353 -0.01004
Tb4 0.00031 -0.00199 0.00100
Tb5 0.00059 -0.00003 -0.00286
Tb6 0.00042 0.00040 0.00252
Tb7 -0.00041 -0.00037 -0.01430
Tb8 0.00021 0.00174 0.00103
Tb9 -0.00052 0.00008 -0.00308
Tb10 -0.00014 0.00008 0.00247
Tb11 0.00107 0.00091 -0.01366
Tb12 -0.00066 0.00010 0.00133

H8 moved by 0.01500 0.00000 0.00000
H1 -0.00003 -0.00002 -0.00019
H2 -0.00008 0.00017 0.00017
H3 0.00290 0.00482 0.00030
H4 -0.00066 0.00002 0.00001
H5 0.00042 -0.00011 0.00169
H6 -0.00021 0.00020 -0.00001
H7 -0.00016 -0.00013 0.00003
H8 -0.10496 -0.00003 0.00002
H9 -0.00002 0.00003 -0.00006
H10 0.00004 -0.00001 -0.00054
H11 -0.00008 -0.00003 -0.00003
H12 0.00011 -0.00024 0.00011
H13 0.00309 -0.00467 0.00026
H14 0.00004 -0.00001 0.00020
H15 0.00018 -0.00029 -0.00074
H16 0.00002 -0.00013 -0.00019
H17 0.00000 0.00003 -0.00001
H18 0.00174 0.00049 0.00055
H19 0.00019 0.00009 -0.00005
H20 0.00001 0.00003 0.00011
H21 -0.00001 -0.00002 -0.00023
H22 -0.00030 -0.00010 -0.00005
H23 0.01146 -0.00008 -0.00055
H24 0.00005 0.00004 0.00023
H25 -0.00008 0.00041 -0.00075
H26 0.00028 0.00008 -0.00003
H27 -0.00011 0.00013 -0.00003
H28 0.00181 -0.00048 0.00031
H29 0.00025 -0.00016 -0.00008
H30 0.00001 0.00003 -0.00030
Cl1 0.00122 0.00461 0.00572
Cl2 0.00009 0.00018 -0.00576
Cl3 0.00109 -0.00478 0.00572
Cl4 -0.00007 -0.00001 -0.00579
Cl5 0.00895 -0.00002 0.00532
Cl6 0.00022 0.00005 -0.00524
Tb1 0.00037 -0.00029 0.00051
Tb2 0.04201 -0.00022 -0.00196
Tb3 -0.00042 -0.00040 -0.00027
Tb4 0.00018 -0.00085 -0.00085
Tb5 0.00030 0.00057 0.00056
Tb6 0.01539 -0.01362 0.00132
Tb7 -0.00021 0.00016 -0.00024
Tb8 0.00005 0.00060 -0.00087
Tb9 -0.00060 -0.00013 0.00032
Tb10 0.01485 0.01404 0.00126
Tb11 0.00015 -0.00008 -0.00022
Tb12 0.00054 0.00009 0.00033

H8 moved by -0.01500 0.00000 0.00000
H1 -0.00003 -0.00003 -0.00019
H2 -0.00006 0.00011 0.00013
H3 -0.00294 -0.00496 -0.00031
H4 0.00083 0.00003 0.00001
H5 -0.00081 -0.00008 -0.00155
H6 0.00000 0.00022 -0.00014
H7 -0.00018 -0.00013 0.00001
H8 0.10185 -0.00004 0.00001
H9 -0.00002 0.00001 -0.00008
H10 0.00004 0.00000 -0.00054
H11 -0.00009 -0.00002 -0.00003
H12 0.00010 -0.00018 0.00005
H13 -0.00280 0.00501 -0.00034
H14 0.00002 0.00006 0.00019
H15 -0.00014 0.00025 0.00087
H16 0.00013 -0.00015 -0.00011
H17 -0.00001 0.00003 0.00000
H18 -0.00180 -0.00042 0.00055
H19 0.00019 0.00010 -0.00006
H20 0.00000 0.00003 0.00011
H21 -0.00005 -0.00001 -0.00023
H22 -0.00039 -0.00014 0.00004
H23 -0.01127 -0.00017 0.00066
H24 0.00001 -0.00002 0.00023
H25 -0.00041 -0.00010 0.00087
H26 0.00040 0.00016 0.00004
H27 -0.00011 0.00012 -0.00002
H28 -0.00182 0.00036 0.00031
H29 0.00023 -0.00016 -0.00005
H30 0.00001 0.00003 -0.00031
Cl1 -0.00115 -0.00461 0.00587
Cl2 0.00009 0.00022 -0.00577
Cl3 -0.00133 0.00443 0.00584
Cl4 -0.00006 -0.00004 -0.00579
Cl5 -0.00934 -0.00007 0.00504
Cl6 0.00017 0.00005 -0.00525
Tb1 0.00050 -0.00029 0.00059
Tb2 -0.03780 -0.00011 0.00229
Tb3 -0.00042 -0.00040 -0.00028
Tb4 -0.00082 -0.00026 -0.00019
Tb5 0.00035 0.00053 0.00050
Tb6 -0.01478 0.01507 -0.00080
Tb7 -0.00021 0.00016 -0.00021
Tb8 -0.00090 0.00000 -0.00022
Tb9 -0.00055 -0.00009 0.00031
Tb10 -0.01538 -0.01453 -0.00083
Tb11 0.00016 -0.00008 -0.00024
Tb12 0.00059 0.00013 -0.00097

H8 moved by -0.00750 0.01299 0.00000
H1 -0.00003 -0.00003 -0.00019
H2 -0.00005 0.00016 0.00018
H3 0.00269 0.00490 0.00030
H4 0.00046 -0.00062 0.00001
H5 -0.00049 -0.00008 -0.00076
H6 -0.00004 0.00018 -0.00011
H7 -0.00017 -0.00013 0.00002
H8 0.05248 -0.09098 -0.00001
H9 -0.00001 0.00002 -0.00006
H10 0.00003 0.00000 -0.00054
H11 -0.00008 -0.00002 -0.00003
H12 0.00007 -0.00018 0.00003
H13 -0.00554 0.00993 -0.00059
H14 0.00006 0.00005 0.00019
H15 -0.00028 0.00052 0.00170
H16 0.00013 -0.00023 -0.00008
H17 -0.00001 0.00003 0.00000
H18 -0.00134 0.00130 0.00055
H19 0.00019 0.00010 -0.00007
H20 0.00000 0.00003 0.00011
H21 -0.00003 0.00000 -0.00023
H22 -0.00036 -0.00014 0.00001
H23 -0.00554 -0.00004 0.00031
H24 -0.00001 0.00002 0.00023
H25 -0.00009 0.00043 -0.00075
H26 0.00036 0.00007 -0.00003
H27 -0.00011 0.00013 -0.00003
H28 -0.00053 0.00177 0.00031
H29 0.00024 -0.00016 -0.00005
H30 0.00001 0.00003 -0.00030
Cl1 0.00344 0.00334 0.00574
Cl2 0.00011 0.00021 -0.00577
Cl3 -0.00471 0.00774 0.00583
Cl4 -0.00008 -0.00004 -0.00579
Cl5 -0.00473 -0.00134 0.00518
Cl6 0.00018 0.00007 -0.00525
Tb1 0.00046 -0.00031 0.00056
Tb2 -0.01937 0.00585 0.00126
Tb3 -0.00042 -0.00040 -0.00027
Tb4 -0.00084 -0.00028 -0.00085
Tb5 0.00036 0.00049 0.00049
Tb6 -0.02045 0.03665 -0.00188
Tb7 -0.00021 0.00016 -0.00021
Tb8 -0.00040 0.00026 0.00010
Tb9 -0.00058 -0.00015 0.00035
Tb10 0.00450 0.02005 0.00127
Tb11 0.00015 -0.00008 -0.00024
Tb12 0.00058 0.00070 -0.00064

H8 moved by 0.00750 -0.01299 0.00000
H1 -0.00003 -0.00002 -0.00019
H2 -0.00009 0.00012 0.00012
H3 -0.00274 -0.00503 -0.00031
H4 -0.00029 0.00067 0.00001
H5 0.00011 -0.00011 0.00086
H6 -0.00017 0.00024 -0.00005
H7 -0.00017 -0.00013 0.00002
H8 -0.05093 0.08822 0.00004
H9 -0.00002 0.00002 -0.00007
H10 0.00004 -0.00001 -0.00054
H11 -0.00009 -0.00003 -0.00003
H12 0.00014 -0.00024 0.00013
H13 0.00589 -0.00970 0.00062
H14 0.00000 0.00000 0.00019
H15 0.00032 -0.00057 -0.00153
H16 0.00001 -0.00006 -0.00021
H17 0.00000 0.00002 -0.00002
H18 0.00122 -0.00131 0.00055
H19 0.00020 0.00009 -0.00004
H20 0.00001 0.00004 0.00011
H21 -0.00002 -0.00003 -0.00023
H22 -0.00032 -0.00009 -0.00003
H23 0.00585 -0.00021 -0.00030
H24 0.00006 0.00001 0.00023
H25 -0.00040 -0.00012 0.00086
H26 0.00032 0.00017 0.00004
H27 -0.00011 0.00013 -0.00002
H28 0.00056 -0.00179 0.00031
H29 0.00025 -0.00015 -0.00007
H30 0.00000 0.00003 -0.00030
Cl1 -0.00333 -0.00337 0.00586
Cl2 0.00007 0.00020 -0.00576
Cl3 0.00452 -0.00814 0.00556
Cl4 -0.00005 -0.00001 -0.00579
Cl5 0.00441 0.00121 0.00534
Cl6 0.00021 0.00002 -0.00524
Tb1 0.00040 -0.00028 0.00054
Tb2 0.02047 -0.00604 -0.00084
Tb3 -0.00042 -0.00040 -0.00028
Tb4 0.00017 -0.00081 -0.00020
Tb5 0.00030 0.00061 0.00057
Tb6 0.01940 -0.03257 0.00231
Tb7 -0.00021 0.00016 -0.00024
Tb8 -0.00045 0.00029 -0.00120
Tb9 -0.00057 -0.00007 0.00029
Tb10 -0.00526 -0.02041 -0.00085
Tb11 0.00015 -0.00008 -0.00021
Tb12 0.00058 -0.00046 0.00002

H8 moved by -0.00097 -0.00167 0.01488
H1 -0.00003 -0.00003 -0.00006
H2 -0.00007 0.00017 0.00032
H3 0.00249 0.00444 -0.00067
H4 0.00013 0.00011 0.00361
H5 -0.00115 -0.00007 -0.00048
H6 0.00016 0.00019 0.00011
H7 -0.00017 -0.00012 0.00035
H8 0.00666 0.01146 -0.02762
H9 -0.00003 0.00003 0.00022
H10 0.00004 -0.00001 -0.00040
H11 -0.00009 -0.00003 0.00008
H12 0.00014 -0.00024 0.00026
H13 0.00389 -0.00617 -0.00058
H14 0.00003 0.00003 0.00019
H15 0.00047 -0.00087 -0.00047
H16 -0.00004 0.00011 0.00004
H17 0.00000 0.00002 0.00032
H18 -0.00010 -0.00022 -0.00061
H19 0.00021 0.00010 0.00023
H20 0.00000 0.00003 0.00023
H21 -0.00003 -0.00001 -0.00011
H22 -0.00038 -0.00013 0.00018
H23 -0.00720 -0.00022 -0.00054
H24 0.00003 0.00001 0.00019
H25 0.00020 0.00087 -0.00017
H26 0.00019 -0.00008 0.00020
H27 -0.00011 0.00013 0.00030
H28 -0.00017 -0.00020 -0.00096
H29 0.00024 -0.00017 0.00023
H30 0.00001 0.00003 -0.00017
Cl1 -0.00431 -0.00757 0.00690
Cl2 0.00009 0.00020 -0.00536
Cl3 -0.00347 0.00596 0.00689
Cl4 -0.00006 -0.00003 -0.00539
Cl5 0.00681 0.00012 0.00637
Cl6 0.00020 0.00004 -0.00491
Tb1 0.00044 -0.00027 -0.00023
Tb2 -0.00209 -0.00105 0.00941
Tb3 -0.00040 -0.00038 -0.00110
Tb4 -0.00099 -0.00171 -0.00076
Tb5 0.00031 0.00055 -0.00026
Tb6 0.00101 -0.00190 0.00945
Tb7 -0.00024 0.00016 -0.00105
Tb8 -0.00117 0.00141 -0.00091
Tb9 -0.00056 -0.00011 -0.00047
Tb10 -0.00297 -0.00452 0.00895
Tb11 0.00017 -0.00010 -0.00105
Tb12 0.00191 0.00005 -0.00068

H8 moved by 0.00097 0.00167 -0.01488
H1 -0.00003 -0.00003 -0.00033
H2 -0.00007 0.00010 -0.00003
H3 -0.00247 -0.00447 0.00065
H4 0.00004 -0.00005 -0.00344
H5 0.00076 -0.00012 0.00057
H6 -0.00036 0.00023 -0.00026
H7 -0.00017 -0.00013 -0.00031
H8 -0.00667 -0.01154 0.02748
H9 0.00000 0.00001 -0.00035
H10 0.00004 -0.00001 -0.00068
H11 -0.00008 -0.00003 -0.00014
H12 0.00006 -0.00019 -0.00011
H13 -0.00352 0.00637 0.00051
H14 0.00003 0.00002 0.00019
H15 -0.00043 0.00081 0.00059
H16 0.00017 -0.00038 -0.00033
H17 0.00000 0.00003 -0.00034
H18 0.00003 0.00023 0.00169
H19 0.00017 0.00009 -0.00034
H20 0.00000 0.00003 -0.00001
H21 -0.00003 -0.00001 -0.00035
H22 -0.00030 -0.00010 -0.00019
H23 0.00735 -0.00003 0.00056
H24 0.00003 0.00002 0.00027
H25 -0.00068 -0.00055 0.00027
H26 0.00049 0.00031 -0.00019
H27 -0.00011 0.00013 -0.00035
H28 0.00016 0.00014 0.00155
H29 0.00025 -0.00014 -0.00035
H30 0.00001 0.00003 -0.00044
Cl1 0.00452 0.00776 0.00457
Cl2 0.00010 0.00020 -0.00617
Cl3 0.00334 -0.00645 0.00460
Cl4 -0.00007 -0.00002 -0.00619
Cl5 -0.00730 -0.00022 0.00408
Cl6 0.00020 0.00005 -0.00558
Tb1 0.00043 -0.00031 0.00133
Tb2 0.00229 0.00073 -0.00886
Tb3 -0.00044 -0.00042 0.00055
Tb4 0.00031 0.00058 -0.00028
Tb5 0.00034 0.00055 0.00131
Tb6 -0.00006 0.00251 -0.00881
Tb7 -0.00018 0.00016 0.00060
Tb8 0.00029 -0.00079 -0.00018
Tb9 -0.00060 -0.00011 0.00110
Tb10 0.00277 0.00487 -0.00850
Tb11 0.00014 -0.00007 0.00060
Tb12 -0.00073 0.00017 0.00005

H9 moved by 0.01500 0.00000 0.00000
H1 0.00784 -0.00002 -0.00586
H2 -0.00017 0.00001 0.00073
H3 0.00006 -0.00005 0.00001
H4 0.00008 0.00003 0.00003
H5 -0.00025 -0.00023 -0.00001
H6 -0.00048 -0.00010 -0.00039
H7 0.00003 -0.00343 0.00158
H8 0.00000 -0.00003 -0.00012
H9 -0.03745 0.00695 0.00300
H10 0.00079 0.00010 0.00031
H11 0.00190 -0.00376 0.00276
H12 -0.00032 -0.00171 0.00004
H13 0.00013 0.00004 -0.00006
H14 0.00002 0.00000 -0.00013
H15 0.00018 -0.00001 0.00018
H16 0.00076 -0.00025 0.00066
H17 0.00614 -0.00087 -0.00394
H18 -0.00002 0.00001 0.00046
H19 0.00112 -0.00197 0.00027
H20 0.00016 -0.00022 0.00054
H21 0.00177 0.00344 0.00301
H22 -0.00052 0.00024 -0.00006
H23 0.00008 -0.00004 -0.00001
H24 0.00006 0.00000 0.00030
H25 -0.00033 0.00027 -0.00001
H26 0.00021 0.00061 -0.00025
H27 -0.00001 0.00304 0.00149
H28 -0.00001 -0.00003 0.00032
H29 0.00081 0.00170 -0.00016
H30 0.00029 0.00025 -0.00062
Cl1 0.00005 0.00003 0.00576
Cl2 -0.00017 0.00050 -0.00541
Cl3 -0.00008 -0.00020 0.00572
Cl4 -0.00057 -0.00014 -0.00641
Cl5 -0.00020 -0.00006 0.00521
Cl6 0.00001 -0.00027 -0.00494
Tb1 0.01068 0.00015 -0.00288
Tb2 0.00023 -0.00011 0.00033
Tb3 0.00937 0.00056 -0.00135
Tb4 0.00012 -0.00059 -0.00068
Tb5 -0.00492 0.00077 0.00032
Tb6 0.00035 0.00038 0.00032
Tb7 -0.00066 0.00293 0.00002
Tb8 -0.00060 0.00061 -0.00049
Tb9 0.00361 -0.00568 0.00040
Tb10 -0.00010 0.00004 0.00034
Tb11 -0.00036 -0.00269 -0.00017
Tb12 0.00039 -0.00020 -0.00018

H9 moved by -0.01500 0.00000 0.00000
H1 -0.00790 -0.00004 0.00542
H2 0.00003 0.00025 -0.00032
H3 -0.00005 -0.00001 0.00001
H4 0.00009 0.00003 0.00003
H5 -0.00013 0.00003 0.00011
H6 0.00028 0.00053 0.00024
H7 -0.00041 0.00321 -0.00155
H8 0.00000 -0.00004 -0.00010
H9 0.03815 -0.00684 -0.00231
H10 -0.00073 -0.00011 -0.00133
H11 -0.00205 0.00369 -0.00278
H12 0.00052 0.00130 0.00011
H13 0.00021 0.00021 0.00002
H14 0.00004 0.00005 0.00051
H15 -0.00015 -0.00004 -0.00005
H16 -0.00061 -0.00003 -0.00097
H17 -0.00621 0.00094 0.00396
H18 -0.00005 0.00001 0.00062
H19 -0.00075 0.00218 -0.00036
H20 -0.00016 0.00028 -0.00033
H21 -0.00182 -0.00346 -0.00346
H22 -0.00019 -0.00049 0.00005
H23 0.00014 -0.00022 0.00006
H24 -0.00001 0.00002 0.00016
H25 -0.00015 0.00005 0.00013
H26 0.00047 -0.00038 0.00026
H27 -0.00023 -0.00282 -0.00155
H28 0.00000 -0.00002 0.00028
H29 -0.00034 -0.00204 0.00006
H30 -0.00027 -0.00019 0.00002
Cl1 0.00008 0.00001 0.00581
Cl2 0.00034 -0.00008 -0.00613
Cl3 -0.00010 -0.00020 0.00580
Cl4 0.00046 0.00009 -0.00515
Cl5 -0.00019 -0.00004 0.00528
Cl6 0.00037 0.00036 -0.00555
Tb1 -0.00966 -0.00098 0.00377
Tb2 0.00019 -0.00021 0.00014
Tb3 -0.01019 -0.00137 0.00060
Tb4 -0.00077 -0.00051 -0.00038
Tb5 0.00469 0.00039 0.00020
Tb6 0.00049 0.00042 0.00025
Tb7 0.00024 -0.00264 -0.00049
Tb8 -0.00026 -0.00003 -0.00058
Tb9 -0.00462 0.00562 0.00011
Tb10 -0.00021 0.00012 0.00014
Tb11 0.00067 0.00256 -0.00030
Tb12 0.00076 0.00043 -0.00044

H9 moved by -0.00750 0.01299 0.00000
H1 -0.00391 -0.00024 0.00190
H2 -0.00008 0.00010 -0.00067
H3 -0.00002 -0.00001 -0.00003
H4 0.00007 0.00001 0.00005
H5 -0.00022 -0.00002 0.00018
H6 -0.00018 0.00053 0.00084
H7 -0.00321 0.00516 -0.00322
H8 0.00000 -0.00003 -0.00009
H9 0.02459 -0.04136 -0.00518
H10 -0.00033 0.00001 -0.00098
H11 -0.00450 0.00747 -0.00542
H12 0.00090 0.00074 0.00024
H13 0.00022 0.00016 0.00004
H14 0.00006 0.00003 0.00027
H15 -0.00005 -0.00007 0.00004
H16 -0.00023 -0.00041 -0.00043
H17 -0.00343 -0.00052 0.00218
H18 -0.00004 0.00000 0.00057
H19 0.00109 0.00178 -0.00024
H20 -0.00031 0.00055 -0.00081
H21 0.00213 0.00324 0.00170
H22 -0.00172 -0.00053 0.00021
H23 0.00008 -0.00017 0.00009
H24 -0.00004 0.00010 0.00006
H25 -0.00015 0.00014 0.00004
H26 0.00070 0.00026 -0.00027
H27 0.00202 0.00269 0.00203
H28 -0.00001 -0.00003 0.00028
H29 -0.00158 -0.00014 -0.00024
H30 0.00018 0.00033 -0.00080
Cl1 0.00008 0.00002 0.00581
Cl2 0.00049 -0.00048 -0.00652
Cl3 -0.00010 -0.00021 0.00580
Cl4 0.00008 0.00009 -0.00552
Cl5 -0.00020 -0.00004 0.00528
Cl6 0.00002 -0.00002 -0.00499
Tb1 -0.00397 0.00733 0.00649
Tb2 0.00020 -0.00017 0.00011
Tb3 -0.00441 0.00652 0.00204
Tb4 -0.00053 -0.00010 -0.00026
Tb5 0.00291 0.00717 0.00055
Tb6 0.00047 0.00043 0.00022
Tb7 -0.00234 -0.00173 -0.00047
Tb8 -0.00063 -0.00008 -0.00082
Tb9 -0.00767 0.00043 0.00090
Tb10 -0.00021 0.00006 0.00017
Tb11 0.00283 0.00089 -0.00050
Tb12 0.00093 0.00014 -0.00065

H9 moved by 0.00750 -0.01299 0.00000
H1 0.00380 0.00020 -0.00224
H2 -0.00006 0.00015 0.00108
H3 0.00003 -0.00005 0.00005
H4 0.00010 0.00005 0.00000
H5 -0.00016 -0.00017 -0.00008
H6 -0.00003 -0.00010 -0.00101
H7 0.00289 -0.00545 0.00330
H8 -0.00001 -0.00003 -0.00012
H9 -0.02516 0.04234 0.00616
H10 0.00039 -0.00002 -0.00009
H11 0.00428 -0.00744 0.00532
H12 -0.00073 -0.00119 -0.00009
H13 0.00012 0.00010 -0.00009
H14 -0.00001 0.00002 0.00012
H15 0.00009 0.00003 0.00009
H16 0.00038 0.00013 0.00014
H17 0.00345 0.00056 -0.00220
H18 -0.00003 0.00001 0.00051
H19 -0.00071 -0.00159 0.00016
H20 0.00033 -0.00051 0.00103
H21 -0.00218 -0.00322 -0.00212
H22 0.00108 0.00031 -0.00023
H23 0.00014 -0.00009 -0.00005
H24 0.00010 -0.00007 0.00040
H25 -0.00033 0.00017 0.00008
H26 -0.00002 -0.00003 0.00028
H27 -0.00223 -0.00246 -0.00208
H28 -0.00001 -0.00003 0.00032
H29 0.00208 -0.00018 0.00014
H30 -0.00016 -0.00027 0.00020
Cl1 0.00005 0.00003 0.00576
Cl2 -0.00031 0.00089 -0.00501
Cl3 -0.00009 -0.00020 0.00572
Cl4 -0.00019 -0.00014 -0.00606
Cl5 -0.00019 -0.00006 0.00520
Cl6 0.00036 0.00010 -0.00550
Tb1 0.00554 -0.00913 -0.00624
Tb2 0.00022 -0.00015 0.00036
Tb3 0.00359 -0.00733 -0.00276
Tb4 -0.00012 -0.00100 -0.00080
Tb5 -0.00252 -0.00603 0.00032
Tb6 0.00036 0.00037 0.00035
Tb7 0.00191 0.00206 0.00000
Tb8 -0.00023 0.00067 -0.00026
Tb9 0.00661 -0.00039 -0.00044
Tb10 -0.00010 0.00010 0.00030
Tb11 -0.00253 -0.00105 0.00003
Tb12 0.00021 0.00008 0.00004

H9 moved by -0.00097 -0.00167 0.01488
H1 0.00007 0.00026 -0.00015
H2 0.00044 -0.00210 0.01003
H3 0.00002 -0.00004 0.00130
H4 0.00013 0.00011 0.00021
H5 -0.00020 0.00000 0.00071
H6 -0.00038 0.00068 0.00016
H7 0.00209 -0.00369 -0.00011
H8 0.00001 -0.00002 0.00018
H9 0.00428 -0.00054 -0.07753
H10 0.00086 -0.00003 -0.00165
H11 -0.00046 0.00078 -0.00160
H12 0.00034 -0.00011 -0.00023
H13 0.00018 0.00013 0.00061
H14 -0.00001 0.00009 0.00054
H15 0.00012 0.00002 0.00074
H16 0.00071 -0.00018 -0.00003
H17 -0.00294 0.00060 -0.00032
H18 -0.00006 0.00001 0.00085
H19 -0.00022 0.00038 -0.00251
H20 -0.00079 0.00141 -0.00026
H21 -0.00091 -0.00107 -0.00115
H22 -0.00038 -0.00031 -0.00031
H23 0.00010 -0.00012 0.00066
H24 0.00012 -0.00002 0.00071
H25 -0.00032 0.00003 0.00074
H26 0.00008 -0.00049 0.00005
H27 0.00052 0.00179 -0.00109
H28 0.00001 -0.00005 0.00060
H29 0.00028 -0.00011 -0.00247
H30 -0.00048 -0.00081 -0.00117
Cl1 0.00006 0.00002 0.00678
Cl2 0.00105 -0.00143 -0.00515
Cl3 -0.00009 -0.00020 0.00669
Cl4 -0.00225 -0.00012 -0.00533
Cl5 -0.00019 -0.00005 0.00618
Cl6 0.00145 0.00198 -0.00491
Tb1 -0.00207 0.00198 0.01612
Tb2 0.00031 -0.00033 -0.00172
Tb3 -0.00173 -0.00067 0.03435
Tb4 -0.00028 -0.00106 -0.00344
Tb5 -0.00144 -0.00030 0.01231
Tb6 0.00023 0.00041 -0.00168
Tb7 0.00082 0.00008 0.00252
Tb8 -0.00054 0.00032 -0.00171
Tb9 0.00127 0.00283 0.01217
Tb10 -0.00007 0.00025 -0.00172
Tb11 -0.00043 -0.00043 0.00255
Tb12 0.00071 0.00013 -0.00150

H9 moved by 0.00097 0.00167 -0.01488
H1 -0.00014 -0.00031 -0.00022
H2 -0.00059 0.00241 -0.00985
H3 -0.00001 -0.00002 -0.00127
H4 0.00004 -0.00006 -0.00015
H5 -0.00018 -0.00020 -0.00060
H6 0.00017 -0.00025 -0.00030
H7 -0.00245 0.00346 0.00010
H8 -0.00001 -0.00005 -0.00039
H9 -0.00436 0.00036 0.07522
H10 -0.00077 0.00001 0.00054
H11 0.00032 -0.00088 0.00156
H12 -0.00014 -0.00031 0.00040
H13 0.00016 0.00013 -0.00064
H14 0.00007 -0.00003 -0.00015
H15 -0.00009 -0.00006 -0.00060
H16 -0.00056 -0.00010 -0.00025
H17 0.00296 -0.00055 0.00024
H18 -0.00001 0.00001 0.00024
H19 0.00062 -0.00019 0.00238
H20 0.00077 -0.00130 0.00046
H21 0.00088 0.00108 0.00071
H22 -0.00031 0.00008 0.00031
H23 0.00012 -0.00013 -0.00060
H24 -0.00006 0.00004 -0.00024
H25 -0.00017 0.00028 -0.00061
H26 0.00060 0.00073 -0.00003
H27 -0.00076 -0.00159 0.00097
H28 -0.00002 -0.00001 0.00001
H29 0.00020 -0.00021 0.00232
H30 0.00049 0.00085 0.00054
Cl1 0.00007 0.00003 0.00481
Cl2 -0.00084 0.00180 -0.00639
Cl3 -0.00010 -0.00020 0.00485
Cl4 0.00207 0.00007 -0.00626
Cl5 -0.00020 -0.00005 0.00432
Cl6 -0.00103 -0.00184 -0.00560
Tb1 0.00308 -0.00283 -0.01503
Tb2 0.00011 0.00001 0.00216
Tb3 0.00083 0.00002 -0.03226
Tb4 -0.00037 -0.00003 0.00232
Tb5 0.00187 0.00141 -0.01128
Tb6 0.00061 0.00039 0.00221
Tb7 -0.00124 0.00024 -0.00290
Tb8 -0.00032 0.00027 0.00059
Tb9 -0.00227 -0.00275 -0.01168
Tb10 -0.00024 -0.00008 0.00215
Tb11 0.00074 0.00027 -0.00293
Tb12 0.00044 0.00008 0.00084

H10 moved by 0.01500 0.00000 0.00000
H1 -0.00041 -0.00004 -0.00019
H2 0.00005 0.00015 0.00015
H3 0.00001 -0.00003 0.00000
H4 0.00008 0.00003 0.00003
H5 -0.00019 -0.00009 0.00006
H6 -0.00008 0.00023 -0.00005
H7 0.00260 0.00488 -0.00001
H8 0.00000 -0.00004 -0.00011
H9 0.00075 0.00005 0.00080
H10 -0.08915 -0.00002 -0.00092
H11 0.00008 0.00006 -0.00003
H12 0.00012 -0.00011 0.00009
H13 0.00017 0.00013 -0.00002
H14 0.00006 0.00003 0.00019
H15 0.00003 -0.00002 0.00005
H16 0.00013 -0.00015 -0.00021
H17 0.01144 0.00049 0.00018
H18 -0.00004 0.00001 0.00054
H19 0.00038 0.00032 -0.00049
H20 0.00177 -0.00040 0.00010
H21 -0.00002 -0.00003 -0.00023
H22 -0.00035 -0.00014 -0.00001
H23 0.00011 -0.00013 0.00003
H24 0.00002 0.00001 0.00023
H25 -0.00024 0.00015 0.00008
H26 0.00036 0.00009 0.00004
H27 0.00307 -0.00467 -0.00018
H28 0.00000 -0.00003 0.00030
H29 0.00054 -0.00052 -0.00049
H30 0.00186 0.00055 -0.00031
Cl1 0.00007 0.00001 0.00579
Cl2 0.00074 0.00391 -0.00503
Cl3 -0.00006 -0.00020 0.00577
Cl4 0.00687 0.00011 -0.00716
Cl5 -0.00020 -0.00003 0.00525
Cl6 0.00093 -0.00354 -0.00458
Tb1 0.00067 -0.00094 -0.00038
Tb2 0.00021 -0.00015 0.00024
Tb3 0.03152 -0.00067 -0.00575
Tb4 -0.00038 -0.00056 -0.00051
Tb5 -0.00062 0.00056 0.00259
Tb6 0.00043 0.00040 0.00029
Tb7 0.01328 0.01159 0.00241
Tb8 -0.00045 0.00027 -0.00055
Tb9 -0.00036 0.00060 -0.00082
Tb10 -0.00016 0.00007 0.00022
Tb11 0.01380 -0.01231 0.00296
Tb12 0.00055 0.00013 -0.00034

H10 moved by -0.01500 0.00000 0.00000
H1 0.00035 -0.00001 -0.00019
H2 -0.00019 0.00013 0.00014
H3 -0.00001 -0.00003 0.00002
H4 0.00008 0.00002 0.00003
H5 -0.00019 -0.00010 0.00004
H6 -0.00012 0.00020 -0.00011
H7 -0.00291 -0.00507 0.00007
H8 0.00000 -0.00003 -0.00011
H9 -0.00077 0.00000 -0.00095
H10 0.09182 -0.00002 -0.00088
H11 -0.00025 -0.00011 -0.00003
H12 0.00008 -0.00031 0.00007
H13 0.00017 0.00012 -0.00002
H14 0.00000 0.00002 0.00019
H15 0.00001 -0.00002 0.00009
H16 0.00001 -0.00013 -0.00009
H17 -0.01135 -0.00042 -0.00025
H18 -0.00003 0.00001 0.00054
H19 0.00000 -0.00013 0.00039
H20 -0.00177 0.00052 0.00010
H21 -0.00004 0.00001 -0.00023
H22 -0.00033 -0.00009 0.00000
H23 0.00011 -0.00012 0.00002
H24 0.00003 0.00002 0.00023
H25 -0.00024 0.00016 0.00005
H26 0.00032 0.00015 -0.00003
H27 -0.00325 0.00486 0.00016
H28 -0.00001 -0.00003 0.00030
H29 -0.00006 0.00021 0.00037
H30 -0.00186 -0.00054 -0.00031
Cl1 0.00007 0.00004 0.00579
Cl2 -0.00050 -0.00347 -0.00652
Cl3 -0.00013 -0.00020 0.00577
Cl4 -0.00707 -0.00016 -0.00431
Cl5 -0.00019 -0.00006 0.00525
Cl6 -0.00049 0.00360 -0.00594
Tb1 0.00018 0.00037 0.00146
Tb2 0.00022 -0.00017 0.00022
Tb3 -0.03552 -0.00012 0.00567
Tb4 -0.00027 -0.00054 -0.00055
Tb5 0.00129 0.00055 -0.00153
Tb6 0.00041 0.00040 0.00026
Tb7 -0.01351 -0.01072 -0.00276
Tb8 -0.00042 0.00032 -0.00056
Tb9 -0.00080 -0.00082 0.00144
Tb10 -0.00015 0.00009 0.00024
Tb11 -0.01331 0.01159 -0.00330
Tb12 0.00060 0.00009 -0.00029

H10 moved by -0.00750 0.01299 0.00000
H1 0.00018 -0.00035 -0.00019
H2 -0.00017 0.00011 0.00016
H3 0.00000 -0.00003 0.00001
H4 0.00008 0.00002 0.00003
H5 -0.00019 -0.00009 0.00007
H6 -0.00009 0.00024 -0.00004
H7 0.00239 0.00502 -0.00014
H8 -0.00001 -0.00003 -0.00011
H9 -0.00030 0.00008 -0.00051
H10 0.04464 -0.07723 -0.00089
H11 -0.00024 0.00007 -0.00003
H12 0.00012 -0.00021 0.00007
H13 0.00018 0.00013 -0.00002
H14 0.00001 0.00005 0.00019
H15 0.00001 -0.00002 0.00008
H16 0.00005 -0.00013 -0.00012
H17 -0.00573 -0.00008 -0.00004
H18 -0.00003 0.00001 0.00054
H19 0.00035 0.00054 -0.00048
H20 -0.00050 0.00178 0.00010
H21 -0.00002 0.00001 -0.00023
H22 -0.00041 -0.00002 -0.00001
H23 0.00010 -0.00012 0.00002
H24 0.00003 0.00001 0.00023
H25 -0.00025 0.00017 0.00004
H26 0.00032 0.00017 -0.00006
H27 -0.00623 0.00982 0.00017
H28 -0.00001 -0.00003 0.00030
H29 -0.00016 0.00050 0.00080
H30 -0.00138 0.00137 -0.00031
Cl1 0.00008 0.00003 0.00579
Cl2 0.00284 0.00264 -0.00509
Cl3 -0.00011 -0.00017 0.00577
Cl4 -0.00360 -0.00132 -0.00506
Cl5 -0.00021 -0.00006 0.00524
Cl6 -0.00337 0.00596 -0.00662
Tb1 -0.00029 -0.00046 -0.00059
Tb2 0.00022 -0.00016 0.00023
Tb3 -0.01707 0.00557 0.00236
Tb4 -0.00030 -0.00055 -0.00052
Tb5 0.00077 0.00108 -0.00040
Tb6 0.00042 0.00039 0.00026
Tb7 0.00355 0.01809 0.00296
Tb8 -0.00044 0.00026 -0.00058
Tb9 -0.00011 -0.00093 0.00237
Tb10 -0.00015 0.00009 0.00024
Tb11 -0.01559 0.02771 -0.00572
Tb12 0.00061 0.00006 -0.00030

H10 moved by 0.00750 -0.01299 0.00000
H1 -0.00023 0.00030 -0.00019
H2 0.00003 0.00017 0.00014
H3 0.00001 -0.00003 0.00001
H4 0.00009 0.00003 0.00003
H5 -0.00020 -0.00010 0.00004
H6 -0.00012 0.00018 -0.00011
H7 -0.00270 -0.00521 0.00020
H8 0.00000 -0.00004 -0.00011
H9 0.00028 -0.00003 0.00038
H10 -0.04584 0.07948 -0.00092
H11 0.00007 -0.00012 -0.00003
H12 0.00008 -0.00022 0.00009
H13 0.00016 0.00012 -0.00002
H14 0.00005 0.00000 0.00019
H15 0.00002 -0.00002 0.00006
H16 0.00009 -0.00015 -0.00018
H17 0.00565 0.00013 0.00005
H18 -0.00004 0.00001 0.00054
H19 0.00002 -0.00035 0.00038
H20 0.00047 -0.00174 0.00010
H21 -0.00004 -0.00003 -0.00023
H22 -0.00027 -0.00021 -0.00001
H23 0.00012 -0.00014 0.00003
H24 0.00002 0.00001 0.00023
H25 -0.00024 0.00015 0.00008
H26 0.00036 0.00006 0.00007
H27 0.00596 -0.00948 -0.00026
H28 0.00000 -0.00003 0.00030
H29 0.00064 -0.00080 -0.00094
H30 0.00143 -0.00130 -0.00031
Cl1 0.00005 0.00002 0.00579
Cl2 -0.00265 -0.00218 -0.00647
Cl3 -0.00008 -0.00023 0.00576
Cl4 0.00341 0.00130 -0.00654
Cl5 -0.00018 -0.00004 0.00525
Cl6 0.00380 -0.00592 -0.00377
Tb1 0.00117 -0.00013 0.00168
Tb2 0.00021 -0.00016 0.00022
Tb3 0.01565 -0.00648 -0.00281
Tb4 -0.00036 -0.00055 -0.00053
Tb5 -0.00012 0.00000 0.00144
Tb6 0.00042 0.00040 0.00029
Tb7 -0.00359 -0.01733 -0.00329
Tb8 -0.00043 0.00032 -0.00053
Tb9 -0.00105 0.00073 -0.00174
Tb10 -0.00015 0.00008 0.00022
Tb11 0.01747 -0.03062 0.00574
Tb12 0.00054 0.00015 -0.00034

H10 moved by -0.00097 -0.00167 0.01488
H1 -0.00001 0.00002 0.00213
H2 0.00011 0.00011 0.00053
H3 -0.00004 -0.00002 0.00037
H4 0.00009 0.00003 0.00015
H5 -0.00016 -0.00003 0.00035
H6 -0.00003 0.00036 0.00002
H7 0.00217 0.00424 -0.00168
H8 0.00000 -0.00004 0.00003
H9 0.00071 -0.00003 -0.00117
H10 0.00587 0.01013 -0.02599
H11 -0.00009 -0.00005 0.00049
H12 -0.00002 -0.00037 0.00046
H13 0.00020 0.00015 0.00033
H14 0.00003 0.00002 0.00041
H15 -0.00006 -0.00003 0.00037
H16 -0.00010 -0.00015 -0.00004
H17 -0.00714 -0.00023 -0.00177
H18 -0.00004 0.00001 0.00073
H19 -0.00028 -0.00064 -0.00098
H20 -0.00016 -0.00013 -0.00104
H21 -0.00003 -0.00001 -0.00026
H22 -0.00040 0.00005 0.00038
H23 0.00012 -0.00017 0.00039
H24 0.00003 0.00001 0.00043
H25 -0.00020 0.00009 0.00036
H26 0.00044 -0.00003 0.00011
H27 0.00365 -0.00594 -0.00177
H28 -0.00001 -0.00003 0.00043
H29 -0.00010 0.00051 -0.00116
H30 -0.00005 -0.00021 -0.00187
Cl1 0.00007 0.00002 0.00625
Cl2 -0.00328 -0.00563 -0.00526
Cl3 -0.00010 -0.00021 0.00613
Cl4 0.00531 0.00010 -0.00503
Cl5 -0.00019 -0.00005 0.00570
Cl6 -0.00231 0.00478 -0.00449
Tb1 -0.00075 -0.00184 -0.00056
Tb2 0.00022 -0.00017 -0.00069
Tb3 -0.00459 -0.00141 0.01193
Tb4 -0.00023 -0.00062 -0.00142
Tb5 0.00244 0.00023 -0.00098
Tb6 0.00048 0.00039 -0.00064
Tb7 -0.00167 -0.00177 0.01087
Tb8 -0.00054 0.00026 -0.00143
Tb9 -0.00147 0.00180 -0.00116
Tb10 -0.00021 0.00010 -0.00069
Tb11 0.00175 -0.00386 0.01192
Tb12 0.00059 0.00023 -0.00120

H10 moved by 0.00097 0.00167 -0.01488
H1 -0.00005 -0.00007 -0.00257
H2 -0.00027 0.00017 -0.00024
H3 0.00005 -0.00004 -0.00036
H4 0.00008 0.00003 -0.00010
H5 -0.00022 -0.00017 -0.00024
H6 -0.00017 0.00007 -0.00017
H7 -0.00250 -0.00446 0.00177
H8 0.00000 -0.00003 -0.00025
H9 -0.00080 0.00007 0.00104
H10 -0.00573 -0.01002 0.02498
H11 -0.00008 0.00000 -0.00055
H12 0.00024 -0.00004 -0.00031
H13 0.00014 0.00010 -0.00038
H14 0.00003 0.00003 -0.00002
H15 0.00009 -0.00001 -0.00023
H16 0.00024 -0.00013 -0.00025
H17 0.00712 0.00028 0.00179
H18 -0.00004 0.00001 0.00035
H19 0.00070 0.00090 0.00089
H20 0.00017 0.00020 0.00126
H21 -0.00002 -0.00001 -0.00022
H22 -0.00028 -0.00030 -0.00040
H23 0.00010 -0.00009 -0.00034
H24 0.00003 0.00001 0.00004
H25 -0.00029 0.00022 -0.00024
H26 0.00025 0.00026 -0.00010
H27 -0.00386 0.00618 0.00177
H28 -0.00001 -0.00003 0.00017
H29 0.00062 -0.00087 0.00105
H30 0.00007 0.00027 0.00127
Cl1 0.00006 0.00002 0.00532
Cl2 0.00340 0.00592 -0.00619
Cl3 -0.00009 -0.00020 0.00539
Cl4 -0.00535 -0.00015 -0.00651
Cl5 -0.00020 -0.00005 0.00479
Cl6 0.00266 -0.00461 -0.00597
Tb1 0.00163 0.00127 0.00166
Tb2 0.00021 -0.00015 0.00115
Tb3 0.00380 0.00060 -0.01262
Tb4 -0.00042 -0.00048 0.00037
Tb5 -0.00182 0.00087 0.00206
Tb6 0.00036 0.00041 0.00120
Tb7 0.00114 0.00193 -0.01143
Tb8 -0.00033 0.00033 0.00034
Tb9 0.00033 -0.00205 0.00182
Tb10 -0.00009 0.00006 0.00115
Tb11 -0.00145 0.00375 -0.01251
Tb12 0.00056 -0.00001 0.00058

H21 moved by 0.01500 0.00000 0.00000
H1 0.00199 0.00096 -0.00019
H2 0.00128 0.00379 0.00075
H3 0.00000 -0.00003 0.00005
H4 0.00002 0.00003 0.00003
H5 -0.00009 -0.00013 -0.00001
H6 0.00088 0.00009 -0.00088
H7 0.00010 -0.00008 0.00122
H8 0.00001 -0.00003 -0.00011
H9 0.00175 0.00352 -0.00047
H10 0.00005 0.00001 -0.00054
H11 0.00136 -0.00080 -0.00003
H12 0.00201 -0.00338 0.00089
H13 0.00018 0.00012 -0.00003
H14 0.00012 0.00007 0.00019
H15 0.00005 -0.00008 0.00015
H16 0.00033 -0.00090 0.00034
H17 0.00008 -0.00006 -0.00060
H18 -0.00004 0.00001 0.00054
H19 0.00191 -0.00328 -0.00006
H20 0.00002 0.00000 0.00011
H21 -0.09382 0.00002 -0.00059
H22 0.00719 0.00062 -0.00142
H23 0.00012 -0.00011 0.00000
H24 0.00026 0.00001 0.00023
H25 -0.00019 0.00018 0.00004
H26 0.00043 0.00033 0.00032
H27 -0.00005 0.00025 -0.00063
H28 -0.00002 -0.00004 0.00030
H29 0.00804 -0.00016 0.00035
H30 -0.00031 0.00001 -0.00031
Cl1 0.00006 0.00003 0.00579
Cl2 0.00004 0.00021 -0.00571
Cl3 -0.00009 -0.00021 0.00576
Cl4 -0.00007 0.00000 -0.00580
Cl5 -0.00018 -0.00005 0.00525
Cl6 0.00018 0.00003 -0.00529
Tb1 0.03916 -0.00066 0.00623
Tb2 0.00023 -0.00018 0.00023
Tb3 -0.00012 -0.00063 -0.00035
Tb4 0.00000 -0.00130 -0.00004
Tb5 0.01422 -0.01278 -0.00287
Tb6 0.00039 0.00038 0.00026
Tb7 0.00005 0.00037 -0.00024
Tb8 -0.00021 0.00114 0.00026
Tb9 0.01336 0.01263 -0.00161
Tb10 -0.00016 0.00011 0.00025
Tb11 0.00005 -0.00013 -0.00016
Tb12 -0.00053 0.00007 -0.00163

H21 moved by -0.01500 0.00000 0.00000
H1 -0.00204 -0.00096 -0.00019
H2 -0.00142 -0.00355 -0.00045
H3 0.00001 -0.00003 -0.00002
H4 0.00015 0.00003 0.00003
H5 -0.00030 -0.00007 0.00011
H6 -0.00110 0.00034 0.00071
H7 -0.00043 -0.00017 -0.00115
H8 -0.00002 -0.00004 -0.00011
H9 -0.00184 -0.00353 0.00032
H10 0.00003 -0.00003 -0.00054
H11 -0.00152 0.00070 -0.00003
H12 -0.00183 0.00297 -0.00072
H13 0.00016 0.00013 -0.00001
H14 -0.00007 -0.00002 0.00019
H15 -0.00002 0.00004 -0.00002
H16 -0.00018 0.00060 -0.00062
H17 -0.00009 0.00012 0.00057
H18 -0.00003 0.00000 0.00054
H19 -0.00154 0.00353 -0.00007
H20 -0.00002 0.00006 0.00011
H21 0.09098 0.00002 -0.00055
H22 -0.00793 -0.00087 0.00138
H23 0.00010 -0.00014 0.00005
H24 -0.00021 0.00001 0.00023
H25 -0.00029 0.00014 0.00009
H26 0.00027 -0.00007 -0.00030
H27 -0.00017 -0.00001 0.00057
H28 0.00000 -0.00002 0.00030
H29 -0.00749 -0.00015 -0.00042
H30 0.00033 0.00004 -0.00031
Cl1 0.00007 0.00002 0.00579
Cl2 0.00014 0.00019 -0.00582
Cl3 -0.00009 -0.00019 0.00577
Cl4 -0.00006 -0.00005 -0.00577
Cl5 -0.00021 -0.00005 0.00524
Cl6 0.00021 0.00007 -0.00520
Tb1 -0.03505 0.00004 -0.00464
Tb2 0.00020 -0.00014 0.00023
Tb3 -0.00071 -0.00018 -0.00020
Tb4 -0.00064 0.00019 -0.00103
Tb5 -0.01374 0.01443 0.00404
Tb6 0.00045 0.00042 0.00029
Tb7 -0.00046 -0.00004 -0.00020
Tb8 -0.00065 -0.00055 -0.00137
Tb9 -0.01473 -0.01341 0.00232
Tb10 -0.00014 0.00006 0.00021
Tb11 0.00024 -0.00003 -0.00032
Tb12 0.00168 0.00014 0.00100

H21 moved by -0.00750 0.01299 0.00000
H1 -0.00189 0.00123 -0.00019
H2 0.00172 0.00337 0.00096
H3 0.00000 -0.00001 0.00000
H4 0.00012 -0.00003 0.00003
H5 -0.00023 -0.00007 0.00003
H6 -0.00033 0.00018 0.00024
H7 -0.00031 -0.00014 -0.00058
H8 -0.00001 -0.00002 -0.00011
H9 0.00205 0.00320 -0.00007
H10 0.00001 -0.00001 -0.00054
H11 -0.00014 0.00161 -0.00003
H12 -0.00430 0.00594 -0.00134
H13 0.00015 0.00013 -0.00004
H14 -0.00006 0.00009 0.00019
H15 -0.00001 0.00008 0.00001
H16 -0.00031 0.00077 -0.00094
H17 -0.00018 0.00024 0.00119
H18 -0.00004 0.00000 0.00054
H19 -0.00370 0.00685 0.00036
H20 0.00002 0.00007 0.00011
H21 0.04684 -0.08125 -0.00059
H22 -0.00418 -0.00078 0.00060
H23 0.00011 -0.00013 0.00006
H24 -0.00009 0.00022 0.00023
H25 -0.00021 0.00022 0.00015
H26 0.00087 0.00072 0.00049
H27 -0.00008 0.00024 -0.00061
H28 0.00001 -0.00003 0.00030
H29 -0.00367 -0.00037 -0.00046
H30 0.00018 -0.00024 -0.00031
Cl1 0.00007 0.00003 0.00578
Cl2 0.00012 0.00020 -0.00581
Cl3 -0.00010 -0.00019 0.00577
Cl4 -0.00005 -0.00007 -0.00573
Cl5 -0.00020 -0.00005 0.00525
Cl6 0.00018 0.00003 -0.00526
Tb1 -0.01758 0.00540 -0.00139
Tb2 0.00020 -0.00018 0.00025
Tb3 -0.00073 -0.00028 -0.00029
Tb4 -0.00117 -0.00079 0.00029
Tb5 -0.01872 0.03427 0.00621
Tb6 0.00043 0.00042 0.00028
Tb7 -0.00012 0.00009 -0.00016
Tb8 0.00015 -0.00065 -0.00186
Tb9 0.00402 0.01858 -0.00308
Tb10 -0.00012 0.00006 0.00021
Tb11 0.00020 0.00029 -0.00030
Tb12 0.00106 0.00076 0.00017

H21 moved by 0.00750 -0.01299 0.00000
H1 0.00178 -0.00130 -0.00019
H2 -0.00186 -0.00313 -0.00065
H3 0.00000 -0.00004 0.00002
H4 0.00005 0.00008 0.00003
H5 -0.00015 -0.00013 0.00008
H6 0.00010 0.00024 -0.00039
H7 -0.00002 -0.00011 0.00062
H8 0.00001 -0.00005 -0.00011
H9 -0.00213 -0.00320 -0.00009
H10 0.00006 -0.00001 -0.00054
H11 0.00000 -0.00163 -0.00003
H12 0.00455 -0.00641 0.00146
H13 0.00019 0.00013 0.00000
H14 0.00011 -0.00004 0.00019
H15 0.00005 -0.00013 0.00013
H16 0.00046 -0.00107 0.00064
H17 0.00017 -0.00018 -0.00118
H18 -0.00003 0.00001 0.00054
H19 0.00405 -0.00660 -0.00041
H20 -0.00001 0.00000 0.00011
H21 -0.04556 0.07878 -0.00056
H22 0.00352 0.00056 -0.00060
H23 0.00011 -0.00012 -0.00001
H24 0.00015 -0.00019 0.00023
H25 -0.00027 0.00010 -0.00002
H26 -0.00018 -0.00047 -0.00047
H27 -0.00015 0.00000 0.00056
H28 -0.00002 -0.00003 0.00030
H29 0.00423 0.00004 0.00032
H30 -0.00017 0.00030 -0.00031
Cl1 0.00006 0.00002 0.00579
Cl2 0.00007 0.00021 -0.00572
Cl3 -0.00008 -0.00021 0.00576
Cl4 -0.00008 0.00002 -0.00584
Cl5 -0.00019 -0.00004 0.00525
Cl6 0.00021 0.00007 -0.00523
Tb1 0.01903 -0.00591 0.00256
Tb2 0.00023 -0.00014 0.00021
Tb3 -0.00012 -0.00051 -0.00026
Tb4 0.00051 -0.00032 -0.00135
Tb5 0.01778 -0.03033 -0.00466
Tb6 0.00041 0.00038 0.00028
Tb7 -0.00030 0.00021 -0.00033
Tb8 -0.00101 0.00123 0.00077
Tb9 -0.00556 -0.01923 0.00382
Tb10 -0.00019 0.00010 0.00025
Tb11 0.00011 -0.00045 -0.00016
Tb12 0.00010 -0.00053 -0.00082

H21 moved by -0.00097 -0.00167 0.01488
H1 -0.00005 -0.00031 -0.00141
H2 -0.00241 -0.00475 -0.00189
H3 0.00000 -0.00001 0.00012
H4 0.00009 0.00003 0.00044
H5 -0.00036 -0.00008 0.00052
H6 -0.00296 0.00051 -0.00025
H7 -0.00085 -0.00029 -0.00028
H8 0.00000 -0.00004 0.00001
H9 0.00271 0.00322 -0.00030
H10 0.00004 -0.00001 -0.00056
H11 -0.00026 -0.00014 -0.00032
H12 -0.00208 0.00309 -0.00170
H13 0.00019 0.00012 0.00010
H14 0.00003 0.00001 0.00064
H15 0.00008 -0.00018 0.00052
H16 0.00123 -0.00269 -0.00034
H17 0.00048 -0.00048 -0.00031
H18 -0.00004 0.00001 0.00074
H19 0.00238 -0.00517 -0.00038
H20 0.00000 0.00003 0.00006
H21 0.00596 0.01035 -0.02059
H22 0.00363 0.00020 -0.00176
H23 0.00010 -0.00014 0.00014
H24 0.00001 -0.00001 0.00117
H25 -0.00016 0.00028 0.00051
H26 0.00189 0.00228 -0.00032
H27 0.00007 0.00075 -0.00009
H28 -0.00001 -0.00003 0.00049
H29 -0.00539 0.00063 -0.00034
H30 0.00003 0.00007 0.00164
Cl1 0.00006 0.00002 0.00617
Cl2 0.00030 0.00021 -0.00544
Cl3 -0.00009 -0.00020 0.00615
Cl4 -0.00017 0.00016 -0.00546
Cl5 -0.00020 -0.00005 0.00563
Cl6 0.00010 -0.00013 -0.00491
Tb1 0.00313 0.00021 0.01015
Tb2 0.00013 -0.00017 -0.00065
Tb3 -0.00085 -0.00113 -0.00108
Tb4 0.00002 -0.00050 -0.00184
Tb5 -0.00271 0.00198 0.01032
Tb6 0.00047 0.00034 -0.00060
Tb7 -0.00068 0.00089 -0.00105
Tb8 -0.00073 0.00010 -0.00164
Tb9 -0.00457 -0.00932 0.01103
Tb10 -0.00012 0.00015 -0.00065
Tb11 0.00102 -0.00013 -0.00104
Tb12 0.00058 0.00031 -0.00136

H21 moved by 0.00097 0.00167 -0.01488
H1 -0.00001 0.00026 0.00102
H2 0.00227 0.00503 0.00220
H3 0.00001 -0.00004 -0.00010
H4 0.00008 0.00002 -0.00039
H5 -0.00001 -0.00011 -0.00042
H6 0.00283 -0.00008 0.00008
H7 0.00049 0.00004 0.00030
H8 0.00000 -0.00003 -0.00023
H9 -0.00271 -0.00313 0.00014
H10 0.00003 -0.00001 -0.00052
H11 0.00009 0.00008 0.00026
H12 0.00227 -0.00350 0.00188
H13 0.00015 0.00013 -0.00014
H14 0.00003 0.00004 -0.00027
H15 -0.00005 0.00014 -0.00039
H16 -0.00113 0.00247 0.00003
H17 -0.00048 0.00052 0.00028
H18 -0.00004 0.00001 0.00035
H19 -0.00196 0.00529 0.00026
H20 0.00001 0.00003 0.00014
H21 -0.00591 -0.01019 0.02046
H22 -0.00429 -0.00043 0.00177
H23 0.00012 -0.00011 -0.00009
H24 0.00004 0.00004 -0.00071
H25 -0.00033 0.00003 -0.00039
H26 -0.00123 -0.00209 0.00033
H27 -0.00028 -0.00048 0.00003
H28 -0.00001 -0.00003 0.00012
H29 0.00579 -0.00094 0.00020
H30 -0.00001 -0.00001 -0.00220
Cl1 0.00007 0.00003 0.00540
Cl2 -0.00011 0.00020 -0.00609
Cl3 -0.00009 -0.00020 0.00538
Cl4 0.00004 -0.00020 -0.00611
Cl5 -0.00019 -0.00005 0.00486
Cl6 0.00029 0.00022 -0.00559
Tb1 -0.00246 -0.00078 -0.00916
Tb2 0.00029 -0.00015 0.00111
Tb3 0.00000 0.00031 0.00054
Tb4 -0.00067 -0.00062 0.00082
Tb5 0.00346 -0.00106 -0.00937
Tb6 0.00037 0.00046 0.00115
Tb7 0.00025 -0.00055 0.00061
Tb8 -0.00013 0.00049 0.00055
Tb9 0.00342 0.00907 -0.01055
Tb10 -0.00018 0.00001 0.00111
Tb11 -0.00069 -0.00003 0.00060
Tb12 0.00058 -0.00008 0.00075

H22 moved by 0.01500 0.00000 0.00000
H1 0.00145 -0.00312 -0.00240
H2 0.00035 -0.00124 0.00011
H3 0.00003 -0.00019 0.00002
H4 0.00030 0.00006 0.00025
H5 0.00012 -0.00018 0.00063
H6 0.00525 -0.00012 0.00189
H7 -0.00011 -0.00006 -0.00093
H8 0.00004 -0.00003 -0.00014
H9 -0.00018 -0.00167 -0.00031
H10 0.00003 -0.00009 -0.00061
H11 0.00116 0.00316 -0.00195
H12 0.00151 0.00174 0.00062
H13 0.00028 0.00034 0.00002
H14 0.00011 -0.00035 0.00011
H15 -0.00011 0.00032 -0.00017
H16 0.00104 0.00274 -0.00248
H17 -0.00004 0.00041 0.00032
H18 -0.00002 -0.00001 0.00064
H19 0.00061 0.00110 -0.00017
H20 -0.00006 0.00002 -0.00005
H21 0.00758 -0.00010 0.00426
H22 -0.05016 0.00876 0.00974
H23 0.00038 -0.00023 -0.00065
H24 0.00012 0.00067 0.00188
H25 -0.00038 -0.00021 -0.00020
H26 0.00306 -0.00388 -0.00247
H27 -0.00011 -0.00029 0.00052
H28 0.00002 -0.00001 0.00036
H29 0.00006 -0.00009 0.00161
H30 0.00013 0.00005 -0.00029
Cl1 0.00009 -0.00001 0.00574
Cl2 0.00004 0.00019 -0.00593
Cl3 -0.00005 -0.00017 0.00572
Cl4 -0.00003 0.00001 -0.00577
Cl5 -0.00026 -0.00004 0.00512
Cl6 0.00020 0.00001 -0.00522
Tb1 0.01507 -0.00153 -0.00841
Tb2 0.00011 -0.00023 -0.00012
Tb3 -0.00056 0.00004 0.00008
Tb4 -0.00003 0.00173 -0.00033
Tb5 0.00094 -0.00812 -0.00223
Tb6 0.00038 0.00010 0.00051
Tb7 -0.00062 -0.00022 -0.00001
Tb8 -0.00155 -0.00251 -0.00043
Tb9 0.00725 0.00147 0.00300
Tb10 -0.00024 0.00039 0.00049
Tb11 0.00086 -0.00005 -0.00044
Tb12 0.00596 0.00147 -0.00190

H22 moved by -0.01500 0.00000 0.00000
H1 -0.00146 0.00302 0.00195
H2 -0.00049 0.00152 0.00016
H3 -0.00002 0.00013 0.00000
H4 -0.00014 -0.00001 -0.00020
H5 -0.00050 -0.00001 -0.00052
H6 -0.00549 0.00055 -0.00207
H7 -0.00021 -0.00020 0.00098
H8 -0.00005 -0.00004 -0.00007
H9 0.00015 0.00175 0.00018
H10 0.00004 0.00008 -0.00047
H11 -0.00131 -0.00318 0.00184
H12 -0.00131 -0.00216 -0.00048
H13 0.00006 -0.00008 -0.00006
H14 -0.00004 0.00040 0.00027
H15 0.00014 -0.00036 0.00030
H16 -0.00092 -0.00301 0.00217
H17 0.00003 -0.00036 -0.00034
H18 -0.00005 0.00002 0.00045
H19 -0.00025 -0.00093 0.00006
H20 0.00006 0.00005 0.00026
H21 -0.00754 0.00007 -0.00469
H22 0.05071 -0.00889 -0.01099
H23 -0.00015 -0.00002 0.00076
H24 -0.00005 -0.00064 -0.00142
H25 -0.00011 0.00053 0.00033
H26 -0.00241 0.00410 0.00248
H27 -0.00012 0.00056 -0.00057
H28 -0.00004 -0.00005 0.00025
H29 0.00042 -0.00024 -0.00186
H30 -0.00012 0.00001 -0.00031
Cl1 0.00004 0.00006 0.00584
Cl2 0.00015 0.00021 -0.00559
Cl3 -0.00013 -0.00024 0.00581
Cl4 -0.00010 -0.00006 -0.00580
Cl5 -0.00014 -0.00006 0.00538
Cl6 0.00019 0.00009 -0.00527
Tb1 -0.01585 0.00108 0.01051
Tb2 0.00029 -0.00009 0.00056
Tb3 -0.00028 -0.00084 -0.00066
Tb4 -0.00062 -0.00283 -0.00069
Tb5 -0.00014 0.00931 0.00337
Tb6 0.00047 0.00071 0.00003
Tb7 0.00020 0.00055 -0.00046
Tb8 0.00070 0.00309 -0.00064
Tb9 -0.00814 -0.00199 -0.00211
Tb10 -0.00005 -0.00024 -0.00004
Tb11 -0.00056 -0.00012 -0.00001
Tb12 -0.00487 -0.00124 0.00135

H22 moved by -0.00750 0.01299 0.00000
H1 -0.00431 0.00726 0.00599
H2 0.00139 0.00205 0.00049
H3 0.00029 0.00008 0.00000
H4 0.00005 -0.00004 -0.00017
H5 -0.00042 -0.00050 -0.00019
H6 -0.00363 -0.00072 -0.00135
H7 -0.00021 -0.00047 0.00048
H8 -0.00001 -0.00005 -0.00010
H9 0.00037 0.00063 -0.00012
H10 0.00002 0.00012 -0.00034
H11 0.00210 0.00266 -0.00283
H12 -0.00178 -0.00081 -0.00031
H13 -0.00013 0.00001 -0.00004
H14 -0.00005 0.00069 0.00033
H15 0.00051 0.00020 -0.00028
H16 0.00264 0.00113 -0.00170
H17 0.00036 0.00012 0.00017
H18 -0.00007 0.00005 0.00037
H19 -0.00104 -0.00092 -0.00023
H20 0.00000 -0.00003 0.00000
H21 -0.00318 -0.00026 -0.00221
H22 0.03236 -0.03264 -0.00075
H23 -0.00010 0.00025 -0.00038
H24 0.00016 0.00038 0.00140
H25 -0.00063 0.00073 0.00075
H26 -0.00446 0.00481 0.00337
H27 -0.00039 0.00048 -0.00097
H28 -0.00001 -0.00001 0.00047
H29 0.00035 -0.00021 0.00038
H30 -0.00005 0.00003 -0.00027
Cl1 0.00008 0.00008 0.00578
Cl2 0.00010 0.00017 -0.00574
Cl3 -0.00013 -0.00020 0.00575
Cl4 -0.00005 0.00000 -0.00577
Cl5 -0.00016 -0.00011 0.00520
Cl6 0.00018 0.00005 -0.00540
Tb1 -0.00803 0.00967 0.00573
Tb2 0.00044 0.00009 0.00050
Tb3 -0.00049 -0.00092 -0.00016
Tb4 -0.00247 -0.00257 -0.00054
Tb5 -0.00798 -0.00268 -0.00189
Tb6 0.00010 0.00016 0.00059
Tb7 0.00018 0.00026 0.00002
Tb8 0.00171 0.00191 -0.00078
Tb9 -0.00248 0.00346 -0.00394
Tb10 0.00001 -0.00007 -0.00017
Tb11 -0.00022 0.00053 -0.00017
Tb12 -0.00090 0.00514 -0.00097

H22 moved by 0.00750 -0.01299 0.00000
H1 0.00421 -0.00726 -0.00632
H2 -0.00154 -0.00179 -0.00022
H3 -0.00028 -0.00014 0.00001
H4 0.00011 0.00010 0.00023
H5 0.00004 0.00030 0.00029
H6 0.00346 0.00112 0.00119
H7 -0.00012 0.00021 -0.00044
H8 0.00000 -0.00001 -0.00011
H9 -0.00043 -0.00061 -0.00002
H10 0.00005 -0.00013 -0.00073
H11 -0.00226 -0.00270 0.00273
H12 0.00199 0.00039 0.00044
H13 0.00047 0.00024 0.00000
H14 0.00012 -0.00064 0.00002
H15 -0.00047 -0.00024 0.00041
H16 -0.00250 -0.00144 0.00141
H17 -0.00037 -0.00007 -0.00019
H18 0.00000 -0.00004 0.00071
H19 0.00145 0.00113 0.00013
H20 0.00001 0.00010 0.00021
H21 0.00309 0.00025 0.00170
H22 -0.03336 0.03329 -0.00034
H23 0.00032 -0.00050 0.00049
H24 -0.00010 -0.00035 -0.00094
H25 0.00014 -0.00041 -0.00063
H26 0.00518 -0.00461 -0.00339
H27 0.00016 -0.00022 0.00093
H28 -0.00001 -0.00005 0.00015
H29 0.00013 -0.00011 -0.00063
H30 0.00007 0.00003 -0.00034
Cl1 0.00005 -0.00003 0.00580
Cl2 0.00009 0.00023 -0.00579
Cl3 -0.00005 -0.00021 0.00579
Cl4 -0.00008 -0.00005 -0.00580
Cl5 -0.00023 0.00001 0.00530
Cl6 0.00021 0.00005 -0.00508
Tb1 0.00844 -0.01023 -0.00434
Tb2 -0.00003 -0.00040 -0.00004
Tb3 -0.00034 0.00012 -0.00042
Tb4 0.00183 0.00148 -0.00049
Tb5 0.00866 0.00394 0.00303
Tb6 0.00075 0.00066 -0.00003
Tb7 -0.00061 0.00006 -0.00051
Tb8 -0.00258 -0.00134 -0.00030
Tb9 0.00208 -0.00471 0.00533
Tb10 -0.00030 0.00021 0.00063
Tb11 0.00052 -0.00069 -0.00030
Tb12 0.00204 -0.00493 0.00045

H22 moved by -0.00097 -0.00167 0.01488
H1 0.00079 -0.00176 -0.00233
H2 -0.00068 -0.00035 -0.00220
H3 0.00001 -0.00008 -0.00012
H4 -0.00104 0.00002 0.00005
H5 0.00071 -0.00021 0.00032
H6 0.00353 -0.00007 -0.00095
H7 -0.00076 -0.00003 0.00032
H8 -0.00006 -0.00004 0.00008
H9 -0.00010 0.00038 -0.00032
H10 0.00003 -0.00002 -0.00017
H11 -0.00074 -0.00108 0.00100
H12 -0.00016 -0.00060 -0.00225
H13 0.00012 0.00012 -0.00015
H14 0.00046 -0.00076 -0.00048
H15 -0.00028 -0.00054 0.00012
H16 -0.00165 -0.00222 -0.00043
H17 0.00020 0.00038 0.00000
H18 0.00000 -0.00005 0.00065
H19 0.00046 0.00005 -0.00032
H20 -0.00002 -0.00001 0.00032
H21 -0.00202 -0.00009 -0.00243
H22 0.01225 0.00872 -0.07398
H23 0.00019 0.00014 0.00639
H24 0.00031 0.00061 -0.00034
H25 -0.00070 0.00075 0.00019
H26 -0.00187 0.00250 -0.00043
H27 0.00028 -0.00035 0.00031
H28 0.00006 0.00009 0.00054
H29 0.00060 0.00064 0.00960
H30 -0.00002 0.00001 0.00008
Cl1 0.00007 0.00005 0.00663
Cl2 -0.00014 0.00019 -0.00480
Cl3 -0.00009 -0.00021 0.00661
Cl4 0.00007 0.00021 -0.00481
Cl5 -0.00017 -0.00005 0.00672
Cl6 0.00031 -0.00016 -0.00426
Tb1 -0.00692 -0.00080 0.02028
Tb2 -0.00138 -0.00008 -0.00158
Tb3 -0.00025 -0.00045 -0.00190
Tb4 -0.00011 0.00012 0.00266
Tb5 -0.00085 -0.00177 0.00930
Tb6 0.00113 0.00175 -0.00143
Tb7 -0.00033 0.00034 -0.00184
Tb8 0.00010 0.00020 0.00262
Tb9 0.00000 -0.00220 0.01514
Tb10 0.00072 -0.00139 -0.00158
Tb11 0.00023 0.00005 -0.00280
Tb12 -0.00230 -0.00197 0.02196

H22 moved by 0.00097 0.00167 -0.01488
H1 -0.00082 0.00164 0.00192
H2 0.00054 0.00062 0.00252
H3 -0.00001 0.00002 0.00015
H4 0.00123 0.00004 0.00001
H5 -0.00111 0.00001 -0.00021
H6 -0.00370 0.00048 0.00083
H7 0.00041 -0.00022 -0.00029
H8 0.00005 -0.00003 -0.00029
H9 0.00007 -0.00034 0.00018
H10 0.00004 0.00000 -0.00092
H11 0.00056 0.00101 -0.00106
H12 0.00036 0.00018 0.00243
H13 0.00022 0.00013 0.00012
H14 -0.00041 0.00083 0.00089
H15 0.00032 0.00052 0.00003
H16 0.00178 0.00193 0.00017
H17 -0.00021 -0.00033 -0.00003
H18 -0.00007 0.00006 0.00043
H19 -0.00008 0.00015 0.00020
H20 0.00002 0.00008 -0.00012
H21 0.00190 0.00006 0.00195
H22 -0.01285 -0.00890 0.07580
H23 0.00003 -0.00040 -0.00646
H24 -0.00026 -0.00059 0.00084
H25 0.00022 -0.00045 -0.00005
H26 0.00251 -0.00222 0.00049
H27 -0.00050 0.00060 -0.00037
H28 -0.00008 -0.00015 0.00007
H29 -0.00011 -0.00095 -0.00962
H30 0.00003 0.00005 -0.00069
Cl1 0.00007 0.00000 0.00494
Cl2 0.00032 0.00021 -0.00674
Cl3 -0.00010 -0.00019 0.00491
Cl4 -0.00020 -0.00026 -0.00677
Cl5 -0.00023 -0.00004 0.00375
Cl6 0.00009 0.00026 -0.00623
Tb1 0.00725 0.00026 -0.01901
Tb2 0.00184 -0.00024 0.00205
Tb3 -0.00059 -0.00035 0.00137
Tb4 -0.00054 -0.00122 -0.00378
Tb5 0.00158 0.00299 -0.00822
Tb6 -0.00030 -0.00098 0.00199
Tb7 -0.00010 -0.00001 0.00141
Tb8 -0.00095 0.00039 -0.00378
Tb9 -0.00092 0.00165 -0.01437
Tb10 -0.00104 0.00158 0.00204
Tb11 0.00008 -0.00021 0.00241
Tb12 0.00365 0.00235 -0.02486

H23 moved by 0.01500 0.00000 0.00000
H1 -0.00005 -0.00002 -0.00022
H2 -0.00002 -0.00004 0.00019
H3 0.00189 -0.00174 0.00013
H4 0.00114 0.00002 0.00113
H5 0.00588 -0.00018 -0.00378
H6 0.00048 0.00018 -0.00056
H7 -0.00013 -0.00012 -0.00006
H8 0.01138 -0.00005 -0.00673
H9 -0.00004 -0.00002 -0.00009
H10 0.00004 -0.00001 -0.00053
H11 -0.00009 -0.00001 0.00000
H12 0.00021 0.00000 0.00011
H13 0.00209 0.00186 0.00010
H14 0.00010 -0.00004 0.00030
H15 0.00011 0.00248 0.00100
H16 -0.00020 -0.00002 0.00020
H17 -0.00002 0.00005 0.00005
H18 0.00313 -0.00522 0.00396
H19 0.00019 0.00016 -0.00006
H20 0.00000 0.00004 0.00011
H21 -0.00002 0.00000 -0.00024
H22 -0.00007 -0.00020 0.00006
H23 -0.03848 0.00017 0.00572
H24 0.00009 0.00009 0.00042
H25 -0.00015 -0.00242 0.00103
H26 0.00035 -0.00020 0.00036
H27 -0.00011 0.00009 0.00004
H28 0.00324 0.00530 0.00388
H29 0.00025 -0.00016 -0.00007
H30 0.00002 0.00003 -0.00032
Cl1 0.00081 -0.00021 0.00551
Cl2 0.00010 0.00019 -0.00576
Cl3 0.00074 0.00003 0.00550
Cl4 -0.00006 -0.00002 -0.00577
Cl5 -0.00092 -0.00003 0.00668
Cl6 0.00019 0.00005 -0.00525
Tb1 0.00028 -0.00036 0.00105
Tb2 -0.01069 -0.00010 -0.00258
Tb3 -0.00043 -0.00034 -0.00028
Tb4 -0.00073 0.00176 -0.00018
Tb5 0.00037 0.00043 0.00031
Tb6 0.00749 -0.00248 -0.00139
Tb7 -0.00024 0.00011 -0.00023
Tb8 -0.00110 -0.00203 -0.00003
Tb9 -0.00065 0.00007 0.00003
Tb10 0.00720 0.00264 -0.00148
Tb11 0.00019 -0.00009 -0.00024
Tb12 0.00623 0.00035 -0.00197

H23 moved by -0.01500 0.00000 0.00000
H1 -0.00001 -0.00003 -0.00017
H2 -0.00012 0.00032 0.00010
H3 -0.00190 0.00170 -0.00009
H4 -0.00097 0.00003 -0.00103
H5 -0.00635 -0.00001 0.00394
H6 -0.00068 0.00024 0.00041
H7 -0.00021 -0.00014 0.00010
H8 -0.01135 -0.00002 0.00647
H9 0.00001 0.00007 -0.00005
H10 0.00003 0.00000 -0.00055
H11 -0.00008 -0.00004 -0.00005
H12 -0.00001 -0.00042 0.00005
H13 -0.00178 -0.00163 -0.00013
H14 -0.00004 0.00008 0.00009
H15 -0.00010 -0.00255 -0.00087
H16 0.00034 -0.00026 -0.00050
H17 0.00001 0.00001 -0.00007
H18 -0.00319 0.00522 -0.00285
H19 0.00019 0.00004 -0.00004
H20 0.00000 0.00003 0.00010
H21 -0.00004 -0.00002 -0.00022
H22 -0.00060 -0.00003 -0.00012
H23 0.03922 -0.00042 -0.00496
H24 -0.00003 -0.00005 0.00004
H25 -0.00037 0.00276 -0.00091
H26 0.00033 0.00043 -0.00035
H27 -0.00011 0.00016 -0.00009
H28 -0.00324 -0.00534 -0.00325
H29 0.00023 -0.00015 -0.00006
H30 0.00000 0.00003 -0.00029
Cl1 -0.00070 0.00029 0.00606
Cl2 0.00009 0.00021 -0.00577
Cl3 -0.00094 -0.00047 0.00603
Cl4 -0.00007 -0.00003 -0.00581
Cl5 0.00055 -0.00006 0.00394
Cl6 0.00020 0.00005 -0.00524
Tb1 0.00057 -0.00023 0.00005
Tb2 0.01042 -0.00023 0.00265
Tb3 -0.00041 -0.00046 -0.00026
Tb4 0.00008 -0.00290 -0.00088
Tb5 0.00029 0.00067 0.00075
Tb6 -0.00650 0.00353 0.00176
Tb7 -0.00018 0.00022 -0.00021
Tb8 0.00024 0.00265 -0.00108
Tb9 -0.00050 -0.00030 0.00061
Tb10 -0.00736 -0.00273 0.00175
Tb11 0.00012 -0.00008 -0.00020
Tb12 -0.00508 -0.00014 0.00120

H23 moved by -0.00750 0.01299 0.00000
H1 -0.00003 -0.00001 -0.00016
H2 0.00018 0.00027 0.00018
H3 0.00082 0.00235 0.00016
H4 -0.00043 0.00000 -0.00046
H5 -0.00324 -0.00153 0.00199
H6 -0.00043 -0.00002 0.00017
H7 -0.00021 -0.00017 0.00006
H8 -0.00568 0.00009 0.00315
H9 0.00007 0.00005 -0.00005
H10 0.00003 0.00000 -0.00058
H11 -0.00007 -0.00002 -0.00003
H12 -0.00021 -0.00036 0.00013
H13 -0.00254 0.00075 -0.00026
H14 -0.00011 0.00020 -0.00045
H15 0.00251 0.00275 0.00170
H16 0.00038 -0.00023 0.00009
H17 0.00006 0.00003 0.00003
H18 -0.00577 0.00993 -0.00593
H19 0.00014 0.00002 -0.00005
H20 0.00000 0.00004 0.00011
H21 -0.00002 -0.00002 -0.00024
H22 -0.00057 0.00025 0.00019
H23 0.01951 -0.04109 -0.00265
H24 0.00012 0.00017 0.00071
H25 -0.00296 0.00568 -0.00254
H26 -0.00003 0.00041 -0.00060
H27 -0.00014 0.00019 -0.00013
H28 0.00252 0.00470 0.00345
H29 0.00021 -0.00011 -0.00005
H30 0.00000 0.00002 -0.00028
Cl1 0.00087 0.00116 0.00600
Cl2 0.00010 0.00021 -0.00578
Cl3 -0.00169 0.00064 0.00586
Cl4 -0.00007 -0.00003 -0.00578
Cl5 0.00018 -0.00108 0.00457
Cl6 0.00020 0.00005 -0.00525
Tb1 0.00060 -0.00013 0.00027
Tb2 0.00545 0.00662 0.00151
Tb3 -0.00048 -0.00046 -0.00027
Tb4 -0.00289 -0.00195 -0.00054
Tb5 0.00011 0.00042 0.00031
Tb6 -0.00621 0.00448 -0.00040
Tb7 -0.00015 0.00021 -0.00022
Tb8 0.00265 0.00150 -0.00106
Tb9 -0.00043 -0.00038 0.00081
Tb10 -0.00056 0.00134 0.00218
Tb11 0.00015 -0.00006 -0.00022
Tb12 -0.00194 0.00312 0.00035

H23 moved by 0.00750 -0.01299 0.00000
H1 -0.00003 -0.00004 -0.00023
H2 -0.00032 0.00001 0.00012
H3 -0.00082 -0.00242 -0.00012
H4 0.00060 0.00006 0.00052
H5 0.00289 0.00132 -0.00189
H6 0.00023 0.00044 -0.00033
H7 -0.00012 -0.00008 -0.00003
H8 0.00561 -0.00015 -0.00331
H9 -0.00011 0.00000 -0.00008
H10 0.00004 -0.00002 -0.00050
H11 -0.00010 -0.00003 -0.00002
H12 0.00041 -0.00006 0.00003
H13 0.00290 -0.00049 0.00024
H14 0.00018 -0.00017 0.00084
H15 -0.00247 -0.00282 -0.00156
H16 -0.00025 -0.00006 -0.00039
H17 -0.00006 0.00003 -0.00006
H18 0.00564 -0.00982 0.00696
H19 0.00024 0.00018 -0.00006
H20 0.00000 0.00003 0.00011
H21 -0.00003 -0.00001 -0.00023
H22 -0.00011 -0.00048 -0.00026
H23 -0.01984 0.04163 0.00372
H24 -0.00005 -0.00014 -0.00024
H25 0.00250 -0.00541 0.00270
H26 0.00071 -0.00017 0.00061
H27 -0.00008 0.00006 0.00007
H28 -0.00252 -0.00470 -0.00279
H29 0.00027 -0.00020 -0.00009
H30 0.00001 0.00003 -0.00033
Cl1 -0.00078 -0.00115 0.00556
Cl2 0.00009 0.00020 -0.00576
Cl3 0.00155 -0.00103 0.00567
Cl4 -0.00006 -0.00002 -0.00580
Cl5 -0.00058 0.00100 0.00607
Cl6 0.00019 0.00005 -0.00525
Tb1 0.00024 -0.00045 0.00084
Tb2 -0.00525 -0.00689 -0.00120
Tb3 -0.00036 -0.00034 -0.00028
Tb4 0.00225 0.00086 -0.00053
Tb5 0.00055 0.00069 0.00076
Tb6 0.00719 -0.00335 0.00074
Tb7 -0.00027 0.00011 -0.00024
Tb8 -0.00353 -0.00091 -0.00005
Tb9 -0.00072 0.00015 -0.00017
Tb10 0.00089 -0.00239 -0.00240
Tb11 0.00015 -0.00010 -0.00023
Tb12 0.00311 -0.00294 -0.00111

H23 moved by -0.00097 -0.00167 0.01488
H1 0.00001 -0.00003 -0.00005
H2 -0.00013 0.00011 0.00000
H3 -0.00059 -0.00009 -0.00277
H4 0.00084 0.00004 -0.00064
H5 -0.00381 0.00017 -0.00004
H6 -0.00064 0.00033 0.00002
H7 -0.00027 -0.00012 0.00089
H8 -0.00135 -0.00004 -0.00024
H9 -0.00006 0.00009 0.00057
H10 0.00004 -0.00001 -0.00017
H11 -0.00012 -0.00010 0.00033
H12 0.00012 -0.00021 -0.00007
H13 0.00002 -0.00019 -0.00275
H14 -0.00053 0.00096 0.00002
H15 0.00118 0.00249 -0.00086
H16 0.00053 0.00070 0.00001
H17 0.00004 0.00010 0.00085
H18 0.00014 -0.00046 -0.00081
H19 0.00027 0.00010 0.00058
H20 0.00000 0.00003 0.00043
H21 -0.00005 0.00001 -0.00011
H22 -0.00105 -0.00106 0.00629
H23 0.00784 0.00446 -0.07629
H24 -0.00059 -0.00104 -0.00008
H25 0.00184 -0.00373 -0.00025
H26 0.00093 -0.00066 0.00032
H27 -0.00004 0.00004 0.00088
H28 -0.00088 -0.00139 -0.00223
H29 0.00028 -0.00013 0.00122
H30 0.00000 0.00003 0.00006
Cl1 -0.00021 0.00004 0.00577
Cl2 0.00009 0.00015 -0.00465
Cl3 -0.00008 -0.00046 0.00576
Cl4 -0.00002 0.00005 -0.00467
Cl5 0.00018 0.00009 0.01831
Cl6 0.00016 0.00002 -0.00413
Tb1 0.00197 -0.00049 -0.00097
Tb2 -0.00382 -0.00101 0.00999
Tb3 -0.00039 -0.00038 -0.00252
Tb4 0.00026 -0.00035 0.00282
Tb5 -0.00023 -0.00047 -0.00103
Tb6 0.00090 0.00116 0.01399
Tb7 -0.00023 0.00016 -0.00247
Tb8 -0.00051 0.00022 0.00290
Tb9 -0.00153 0.00122 -0.00135
Tb10 -0.00061 -0.00107 0.01402
Tb11 0.00016 -0.00008 -0.00271
Tb12 -0.00004 0.00082 0.02582

H23 moved by 0.00097 0.00167 -0.01488
H1 -0.00007 -0.00002 -0.00034
H2 -0.00001 0.00017 0.00028
H3 0.00060 0.00005 0.00276
H4 -0.00066 0.00001 0.00067
H5 0.00345 -0.00036 0.00010
H6 0.00042 0.00009 -0.00020
H7 -0.00007 -0.00014 -0.00085
H8 0.00132 -0.00002 0.00006
H9 0.00003 -0.00004 -0.00070
H10 0.00003 0.00000 -0.00091
H11 -0.00005 0.00004 -0.00038
H12 0.00008 -0.00021 0.00021
H13 0.00032 0.00045 0.00268
H14 0.00057 -0.00089 0.00036
H15 -0.00117 -0.00259 0.00095
H16 -0.00037 -0.00096 -0.00032
H17 -0.00004 -0.00004 -0.00086
H18 -0.00018 0.00044 0.00193
H19 0.00012 0.00009 -0.00068
H20 0.00001 0.00004 -0.00022
H21 0.00000 -0.00004 -0.00035
H22 0.00035 0.00081 -0.00619
H23 -0.00772 -0.00498 0.07453
H24 0.00063 0.00104 0.00053
H25 -0.00233 0.00407 0.00034
H26 -0.00024 0.00088 -0.00032
H27 -0.00017 0.00021 -0.00092
H28 0.00091 0.00142 0.00288
H29 0.00020 -0.00018 -0.00134
H30 0.00001 0.00003 -0.00066
Cl1 0.00035 0.00002 0.00581
Cl2 0.00010 0.00025 -0.00687
Cl3 -0.00010 0.00005 0.00577
Cl4 -0.00011 -0.00010 -0.00690
Cl5 -0.00059 -0.00019 -0.00820
Cl6 0.00023 0.00007 -0.00635
Tb1 -0.00108 -0.00010 0.00207
Tb2 0.00408 0.00068 -0.00957
Tb3 -0.00045 -0.00042 0.00196
Tb4 -0.00091 -0.00075 -0.00381
Tb5 0.00087 0.00155 0.00208
Tb6 0.00014 0.00003 -0.01363
Tb7 -0.00020 0.00016 0.00201
Tb8 -0.00036 0.00036 -0.00393
Tb9 0.00036 -0.00141 0.00198
Tb10 0.00039 0.00104 -0.01359
Tb11 0.00015 -0.00009 0.00224
Tb12 0.00114 -0.00053 -0.02411

H25 moved by 0.01500 0.00000 0.00000
H1 -0.00004 -0.00006 0.00006
H2 -0.00030 0.00054 -0.00047
H3 0.00032 0.00343 0.00171
H4 0.00210 0.00398 0.00262
H5 0.00082 0.00194 0.00034
H6 -0.00092 0.00154 -0.00024
H7 -0.00015 -0.00006 -0.00001
H8 0.00016 0.00023 0.00038
H9 -0.00011 0.00007 -0.00014
H10 0.00004 -0.00001 -0.00050
H11 -0.00011 -0.00002 -0.00005
H12 0.00076 -0.00009 0.00061
H13 0.00609 0.00096 -0.00361
H14 0.00186 -0.00356 0.00375
H15 0.00060 -0.00181 -0.00006
H16 -0.00018 -0.00075 -0.00028
H17 -0.00005 -0.00001 -0.00004
H18 0.00027 -0.00028 0.00016
H19 0.00027 0.00015 0.00004
H20 0.00001 0.00003 0.00010
H21 0.00002 0.00005 -0.00013
H22 -0.00048 -0.00064 -0.00054
H23 0.00023 -0.00323 0.00179
H24 0.00779 -0.00007 -0.00489
H25 -0.03733 -0.00609 0.00265
H26 0.00015 0.00013 0.00030
H27 -0.00010 0.00010 0.00001
H28 0.00067 -0.00016 0.00109
H29 0.00026 -0.00026 -0.00015
H30 0.00000 0.00003 -0.00031
Cl1 -0.00020 -0.00029 0.00618
Cl2 0.00009 0.00019 -0.00577
Cl3 -0.00060 -0.00008 0.00520
Cl4 -0.00005 -0.00003 -0.00579
Cl5 -0.00038 0.00027 0.00560
Cl6 0.00018 0.00006 -0.00524
Tb1 0.00027 -0.00059 0.00076
Tb2 -0.00014 -0.00288 0.00043
Tb3 -0.00038 -0.00039 -0.00026
Tb4 0.00991 -0.00097 -0.00345
Tb5 0.00009 0.00084 0.00075
Tb6 -0.00011 0.00309 0.00027
Tb7 -0.00026 0.00013 -0.00027
Tb8 -0.00606 0.00033 -0.00112
Tb9 -0.00010 -0.00012 0.00020
Tb10 0.00956 -0.00098 -0.00109
Tb11 0.00015 -0.00006 -0.00021
Tb12 0.00534 0.00538 -0.00042

H25 moved by -0.01500 0.00000 0.00000
H1 -0.00002 0.00001 -0.00044
H2 0.00016 -0.00026 0.00076
H3 -0.00027 -0.00346 -0.00168
H4 -0.00194 -0.00394 -0.00259
H5 -0.00119 -0.00212 -0.00025
H6 0.00073 -0.00112 0.00009
H7 -0.00018 -0.00020 0.00006
H8 -0.00017 -0.00032 -0.00059
H9 0.00007 -0.00003 0.00001
H10 0.00003 0.00000 -0.00059
H11 -0.00006 -0.00003 0.00000
H12 -0.00057 -0.00033 -0.00044
H13 -0.00570 -0.00069 0.00353
H14 -0.00180 0.00361 -0.00339
H15 -0.00055 0.00175 0.00018
H16 0.00035 0.00047 -0.00002
H17 0.00004 0.00006 0.00002
H18 -0.00034 0.00030 0.00091
H19 0.00011 0.00005 -0.00014
H20 0.00000 0.00004 0.00011
H21 -0.00008 -0.00008 -0.00033
H22 -0.00020 0.00041 0.00053
H23 0.00001 0.00295 -0.00173
H24 -0.00773 0.00009 0.00540
H25 0.03613 0.00647 -0.00332
H26 0.00051 0.00009 -0.00041
H27 -0.00012 0.00015 -0.00006
H28 -0.00068 0.00010 -0.00055
H29 0.00023 -0.00006 0.00003
H30 0.00001 0.00002 -0.00030
Cl1 0.00034 0.00035 0.00539
Cl2 0.00010 0.00021 -0.00576
Cl3 0.00040 -0.00032 0.00632
Cl4 -0.00008 -0.00002 -0.00578
Cl5 0.00000 -0.00038 0.00489
Cl6 0.00021 0.00004 -0.00525
Tb1 0.00059 0.00000 0.00032
Tb2 0.00057 0.00254 0.00004
Tb3 -0.00046 -0.00042 -0.00031
Tb4 -0.01073 -0.00037 0.00261
Tb5 0.00055 0.00026 0.00028
Tb6 0.00093 -0.00226 0.00029
Tb7 -0.00016 0.00019 -0.00020
Tb8 0.00605 0.00032 0.00052
Tb9 -0.00105 -0.00010 0.00044
Tb10 -0.00988 0.00114 0.00175
Tb11 0.00015 -0.00010 -0.00027
Tb12 -0.00433 -0.00502 -0.00008

H25 moved by -0.00750 0.01299 0.00000
H1 0.00000 -0.00002 -0.00051
H2 0.00040 -0.00003 -0.00017
H3 0.00278 0.00184 0.00158
H4 0.00232 0.00358 0.00278
H5 -0.00211 -0.00054 -0.00007
H6 -0.00035 -0.00011 -0.00014
H7 -0.00023 -0.00019 -0.00001
H8 0.00013 0.00023 0.00033
H9 0.00012 0.00003 -0.00012
H10 0.00003 0.00000 -0.00062
H11 -0.00008 -0.00003 -0.00003
H12 -0.00027 -0.00057 -0.00018
H13 -0.00245 -0.00125 0.00150
H14 -0.00392 0.00684 -0.00542
H15 0.00135 0.00183 0.00038
H16 0.00159 0.00026 -0.00018
H17 0.00009 0.00004 -0.00004
H18 -0.00051 0.00062 0.00133
H19 0.00014 -0.00003 -0.00012
H20 0.00000 0.00003 0.00010
H21 -0.00003 0.00002 -0.00016
H22 -0.00059 0.00053 0.00082
H23 -0.00220 0.00570 -0.00396
H24 -0.00386 -0.00016 0.00346
H25 0.01290 -0.03634 0.00229
H26 0.00048 0.00008 0.00047
H27 -0.00012 0.00018 -0.00002
H28 -0.00034 0.00011 -0.00002
H29 0.00015 -0.00002 0.00006
H30 0.00002 0.00002 -0.00028
Cl1 -0.00006 -0.00033 0.00615
Cl2 0.00009 0.00021 -0.00580
Cl3 0.00026 -0.00020 0.00607
Cl4 -0.00007 -0.00003 -0.00582
Cl5 0.00017 -0.00045 0.00462
Cl6 0.00021 0.00004 -0.00527
Tb1 0.00080 -0.00030 0.00067
Tb2 0.00276 0.00071 0.00029
Tb3 -0.00047 -0.00041 -0.00018
Tb4 -0.00596 0.00784 -0.00375
Tb5 0.00013 0.00024 0.00056
Tb6 -0.00178 -0.00139 0.00052
Tb7 -0.00020 0.00023 -0.00013
Tb8 0.00252 0.00666 -0.00033
Tb9 -0.00076 0.00030 0.00017
Tb10 -0.00588 0.00807 -0.00066
Tb11 0.00021 -0.00014 -0.00019
Tb12 0.00262 -0.00374 0.00002

H25 moved by 0.00750 -0.01299 0.00000
H1 -0.00006 -0.00003 0.00013
H2 -0.00053 0.00031 0.00046
H3 -0.00276 -0.00185 -0.00155
H4 -0.00216 -0.00355 -0.00276
H5 0.00170 0.00034 0.00015
H6 0.00012 0.00054 -0.00002
H7 -0.00010 -0.00006 0.00006
H8 -0.00015 -0.00030 -0.00054
H9 -0.00016 0.00001 -0.00001
H10 0.00004 -0.00002 -0.00046
H11 -0.00009 -0.00002 -0.00003
H12 0.00047 0.00015 0.00033
H13 0.00275 0.00151 -0.00153
H14 0.00397 -0.00679 0.00586
H15 -0.00131 -0.00186 -0.00026
H16 -0.00144 -0.00052 -0.00011
H17 -0.00010 0.00002 0.00003
H18 0.00043 -0.00060 -0.00031
H19 0.00024 0.00023 0.00002
H20 0.00001 0.00004 0.00012
H21 -0.00002 -0.00005 -0.00030
H22 -0.00009 -0.00077 -0.00082
H23 0.00239 -0.00589 0.00396
H24 0.00391 0.00018 -0.00301
H25 -0.01295 0.03604 -0.00300
H26 0.00018 0.00014 -0.00058
H27 -0.00010 0.00007 -0.00003
H28 0.00033 -0.00016 0.00062
H29 0.00034 -0.00029 -0.00018
H30 0.00000 0.00003 -0.00032
Cl1 0.00019 0.00040 0.00543
Cl2 0.00010 0.00019 -0.00572
Cl3 -0.00047 -0.00020 0.00546
Cl4 -0.00006 -0.00002 -0.00575
Cl5 -0.00055 0.00033 0.00587
Cl6 0.00018 0.00006 -0.00522
Tb1 0.00007 -0.00029 0.00041
Tb2 -0.00231 -0.00103 0.00017
Tb3 -0.00037 -0.00039 -0.00038
Tb4 0.00518 -0.00920 0.00291
Tb5 0.00052 0.00085 0.00047
Tb6 0.00259 0.00218 0.00004
Tb7 -0.00022 0.00009 -0.00034
Tb8 -0.00317 -0.00611 -0.00064
Tb9 -0.00039 -0.00052 0.00047
Tb10 0.00558 -0.00792 0.00130
Tb11 0.00010 -0.00003 -0.00027
Tb12 -0.00185 0.00475 -0.00012

H25 moved by -0.00097 -0.00167 0.01488
H1 -0.00006 -0.00008 0.00013
H2 -0.00034 -0.00041 0.00057
H3 0.00155 0.00263 -0.00070
H4 -0.00127 -0.00223 -0.00259
H5 -0.00028 -0.00055 -0.00239
H6 0.00033 -0.00002 -0.00034
H7 -0.00016 -0.00015 0.00066
H8 -0.00084 -0.00147 -0.00064
H9 -0.00009 -0.00005 0.00061
H10 0.00005 -0.00003 -0.00024
H11 -0.00018 -0.00003 0.00016
H12 0.00064 -0.00012 0.00001
H13 -0.00281 -0.00021 -0.00031
H14 -0.00024 0.00002 0.00003
H15 -0.00034 -0.00031 -0.00238
H16 -0.00027 0.00012 -0.00043
H17 -0.00001 0.00004 0.00063
H18 -0.00044 0.00071 -0.00055
H19 0.00032 0.00010 0.00060
H20 -0.00001 0.00004 0.00039
H21 -0.00006 0.00006 0.00020
H22 -0.00055 0.00050 0.00013
H23 0.00136 -0.00293 -0.00018
H24 -0.00009 -0.00019 0.00020
H25 0.00587 0.01051 -0.07632
H26 0.00207 0.00170 0.00984
H27 -0.00011 0.00014 0.00125
H28 0.00081 -0.00002 -0.00071
H29 0.00016 -0.00008 0.00062
H30 0.00002 0.00005 -0.00001
Cl1 0.00106 0.00176 0.00627
Cl2 0.00009 0.00020 -0.00484
Cl3 -0.00227 -0.00012 0.00622
Cl4 -0.00007 -0.00002 -0.00486
Cl5 0.00096 -0.00188 0.00571
Cl6 0.00020 0.00005 -0.00425
Tb1 0.00034 -0.00011 -0.00068
Tb2 0.00057 0.00009 0.00288
Tb3 -0.00033 -0.00023 -0.00224
Tb4 -0.00321 -0.00527 0.01635
Tb5 0.00045 0.00041 -0.00067
Tb6 0.00038 0.00088 0.00292
Tb7 -0.00039 0.00015 -0.00216
Tb8 -0.00246 -0.00039 0.01158
Tb9 -0.00025 0.00014 -0.00248
Tb10 -0.00094 -0.00157 0.03267
Tb11 0.00023 -0.00025 -0.00218
Tb12 0.00056 -0.00159 0.01153

H25 moved by 0.00097 0.00167 -0.01488
H1 0.00000 0.00003 -0.00052
H2 0.00020 0.00069 -0.00028
H3 -0.00151 -0.00263 0.00078
H4 0.00139 0.00221 0.00261
H5 -0.00012 0.00035 0.00252
H6 -0.00053 0.00045 0.00018
H7 -0.00018 -0.00011 -0.00063
H8 0.00085 0.00144 0.00045
H9 0.00006 0.00009 -0.00075
H10 0.00002 0.00001 -0.00085
H11 0.00001 -0.00002 -0.00022
H12 -0.00043 -0.00030 0.00014
H13 0.00312 0.00045 0.00031
H14 0.00029 0.00003 0.00035
H15 0.00037 0.00026 0.00254
H16 0.00040 -0.00040 0.00012
H17 0.00000 0.00002 -0.00065
H18 0.00037 -0.00072 0.00166
H19 0.00006 0.00010 -0.00071
H20 0.00002 0.00003 -0.00018
H21 0.00000 -0.00008 -0.00067
H22 -0.00012 -0.00074 -0.00015
H23 -0.00113 0.00265 0.00027
H24 0.00014 0.00021 0.00025
H25 -0.00622 -0.00995 0.07864
H26 -0.00137 -0.00144 -0.00973
H27 -0.00011 0.00011 -0.00130
H28 -0.00085 -0.00004 0.00134
H29 0.00032 -0.00023 -0.00075
H30 -0.00001 0.00001 -0.00060
Cl1 -0.00095 -0.00175 0.00532
Cl2 0.00010 0.00020 -0.00670
Cl3 0.00213 -0.00029 0.00533
Cl4 -0.00006 -0.00003 -0.00672
Cl5 -0.00137 0.00182 0.00480
Cl6 0.00019 0.00005 -0.00625
Tb1 0.00052 -0.00047 0.00180
Tb2 -0.00014 -0.00042 -0.00249
Tb3 -0.00051 -0.00057 0.00170
Tb4 0.00226 0.00364 -0.01720
Tb5 0.00021 0.00069 0.00175
Tb6 0.00045 -0.00007 -0.00244
Tb7 -0.00004 0.00017 0.00172
Tb8 0.00179 0.00099 -0.01265
Tb9 -0.00090 -0.00036 0.00318
Tb10 0.00070 0.00183 -0.03492
Tb11 0.00007 0.00009 0.00174
Tb12 0.00050 0.00200 -0.01214

H28 moved by 0.01500 0.00000 0.00000
H1 -0.00004 -0.00003 -0.00019
H2 -0.00005 0.00013 0.00022
H3 0.00280 -0.00506 -0.00003
H4 0.00027 -0.00006 0.00003
H5 -0.00002 -0.00026 -0.00040
H6 -0.00005 0.00015 -0.00006
H7 -0.00017 -0.00013 0.00002
H8 0.00181 0.00041 -0.00010
H9 -0.00003 0.00002 -0.00006
H10 0.00004 -0.00001 -0.00054
H11 -0.00008 -0.00003 -0.00003
H12 0.00015 -0.00022 -0.00006
H13 0.01167 -0.00038 0.00019
H14 0.00006 0.00004 0.00019
H15 0.00030 0.00034 -0.00037
H16 0.00010 -0.00010 -0.00016
H17 0.00000 0.00003 -0.00001
H18 0.00183 -0.00056 0.00055
H19 0.00019 0.00010 -0.00008
H20 0.00000 0.00004 0.00011
H21 -0.00004 0.00000 -0.00023
H22 -0.00031 -0.00010 0.00007
H23 0.00333 0.00463 -0.00014
H24 -0.00029 0.00003 0.00023
H25 0.00043 0.00016 0.00095
H26 0.00047 0.00012 -0.00001
H27 -0.00010 0.00013 -0.00003
H28 -0.09271 -0.00004 0.00063
H29 0.00023 -0.00015 -0.00005
H30 0.00001 0.00003 -0.00030
Cl1 0.00065 -0.00368 0.00649
Cl2 0.00009 0.00022 -0.00576
Cl3 0.00696 -0.00036 0.00436
Cl4 -0.00003 -0.00002 -0.00579
Cl5 0.00050 0.00353 0.00592
Cl6 0.00019 0.00003 -0.00525
Tb1 0.00045 -0.00025 0.00053
Tb2 0.01359 -0.01111 0.00270
Tb3 -0.00042 -0.00041 -0.00030
Tb4 -0.00006 0.00004 -0.00145
Tb5 0.00034 0.00050 0.00051
Tb6 0.01392 0.01220 0.00331
Tb7 -0.00021 0.00016 -0.00022
Tb8 -0.00129 0.00028 0.00150
Tb9 -0.00064 -0.00011 0.00036
Tb10 0.03519 0.00043 -0.00558
Tb11 0.00015 -0.00008 -0.00023
Tb12 0.00080 -0.00057 -0.00144

H28 moved by -0.01500 0.00000 0.00000
H1 -0.00002 -0.00002 -0.00019
H2 -0.00009 0.00015 0.00008
H3 -0.00282 0.00507 0.00002
H4 -0.00011 0.00012 0.00003
H5 -0.00037 0.00006 0.00050
H6 -0.00015 0.00028 -0.00010
H7 -0.00017 -0.00012 0.00001
H8 -0.00181 -0.00043 -0.00010
H9 -0.00001 0.00003 -0.00008
H10 0.00003 -0.00001 -0.00054
H11 -0.00009 -0.00003 -0.00003
H12 0.00005 -0.00020 0.00022
H13 -0.01143 0.00065 -0.00018
H14 0.00000 0.00002 0.00019
H15 -0.00026 -0.00038 0.00050
H16 0.00004 -0.00017 -0.00014
H17 0.00000 0.00002 -0.00001
H18 -0.00189 0.00053 0.00055
H19 0.00019 0.00010 -0.00003
H20 0.00000 0.00003 0.00011
H21 -0.00002 -0.00002 -0.00023
H22 -0.00037 -0.00014 -0.00008
H23 -0.00315 -0.00494 0.00016
H24 0.00035 0.00000 0.00023
H25 -0.00093 0.00015 -0.00081
H26 0.00021 0.00011 0.00002
H27 -0.00012 0.00013 -0.00002
H28 0.09007 -0.00005 0.00067
H29 0.00025 -0.00016 -0.00008
H30 0.00000 0.00003 -0.00030
Cl1 -0.00057 0.00377 0.00510
Cl2 0.00009 0.00019 -0.00577
Cl3 -0.00708 -0.00004 0.00706
Cl4 -0.00010 -0.00003 -0.00579
Cl5 -0.00094 -0.00366 0.00460
Cl6 0.00020 0.00006 -0.00524
Tb1 0.00042 -0.00034 0.00057
Tb2 -0.01336 0.01134 -0.00233
Tb3 -0.00042 -0.00039 -0.00026
Tb4 -0.00058 -0.00112 0.00041
Tb5 0.00031 0.00060 0.00055
Tb6 -0.01327 -0.01197 -0.00287
Tb7 -0.00022 0.00016 -0.00024
Tb8 0.00040 0.00031 -0.00260
Tb9 -0.00051 -0.00011 0.00028
Tb10 -0.03230 -0.00025 0.00558
Tb11 0.00016 -0.00009 -0.00023
Tb12 0.00036 0.00078 0.00082

H28 moved by -0.00750 0.01299 0.00000
H1 -0.00002 -0.00003 -0.00020
H2 -0.00009 0.00019 0.00000
H3 -0.00530 0.01019 0.00022
H4 0.00006 0.00024 0.00003
H5 -0.00053 0.00048 0.00094
H6 -0.00017 0.00032 -0.00009
H7 -0.00017 -0.00012 0.00001
H8 -0.00130 0.00132 -0.00010
H9 -0.00002 0.00002 -0.00009
H10 0.00003 -0.00001 -0.00054
H11 -0.00009 -0.00002 -0.00003
H12 0.00007 -0.00019 0.00015
H13 -0.00555 0.00054 -0.00019
H14 0.00001 0.00005 0.00019
H15 0.00007 0.00021 -0.00038
H16 0.00010 -0.00006 -0.00013
H17 0.00000 0.00003 -0.00001
H18 -0.00047 0.00191 0.00055
H19 0.00019 0.00009 -0.00004
H20 0.00001 0.00003 0.00011
H21 -0.00003 -0.00003 -0.00023
H22 -0.00034 -0.00010 0.00006
H23 0.00307 0.00482 -0.00001
H24 0.00017 -0.00027 0.00023
H25 -0.00070 0.00022 -0.00037
H26 0.00030 0.00012 0.00000
H27 -0.00011 0.00012 -0.00002
H28 0.04637 -0.08030 0.00064
H29 0.00025 -0.00016 -0.00005
H30 0.00000 0.00003 -0.00030
Cl1 -0.00332 0.00621 0.00438
Cl2 0.00008 0.00019 -0.00577
Cl3 -0.00355 -0.00139 0.00644
Cl4 -0.00009 0.00001 -0.00579
Cl5 0.00271 0.00230 0.00595
Cl6 0.00021 0.00005 -0.00525
Tb1 0.00046 -0.00035 0.00059
Tb2 -0.01775 0.03028 -0.00559
Tb3 -0.00042 -0.00040 -0.00026
Tb4 0.00011 -0.00129 0.00152
Tb5 0.00028 0.00054 0.00051
Tb6 0.00320 0.01746 0.00276
Tb7 -0.00021 0.00015 -0.00024
Tb8 0.00004 0.00083 -0.00167
Tb9 -0.00054 -0.00007 0.00030
Tb10 -0.01712 0.00586 0.00323
Tb11 0.00016 -0.00008 -0.00022
Tb12 -0.00006 0.00005 -0.00123

H28 moved by 0.00750 -0.01299 0.00000
H1 -0.00004 -0.00002 -0.00019
H2 -0.00005 0.00009 0.00029
H3 0.00535 -0.01033 -0.00015
H4 0.00010 -0.00018 0.00003
H5 0.00016 -0.00069 -0.00082
H6 -0.00004 0.00010 -0.00006
H7 -0.00017 -0.00014 0.00003
H8 0.00124 -0.00141 -0.00010
H9 -0.00002 0.00002 -0.00004
H10 0.00004 -0.00001 -0.00054
H11 -0.00008 -0.00003 -0.00003
H12 0.00013 -0.00023 0.00000
H13 0.00596 -0.00029 0.00012
H14 0.00005 0.00001 0.00019
H15 -0.00003 -0.00025 0.00051
H16 0.00004 -0.00021 -0.00017
H17 -0.00001 0.00003 -0.00001
H18 0.00044 -0.00186 0.00055
H19 0.00019 0.00011 -0.00007
H20 0.00000 0.00003 0.00011
H21 -0.00002 0.00000 -0.00023
H22 -0.00034 -0.00014 -0.00008
H23 -0.00290 -0.00513 0.00004
H24 -0.00012 0.00030 0.00023
H25 0.00020 0.00009 0.00049
H26 0.00038 0.00011 0.00001
H27 -0.00011 0.00013 -0.00003
H28 -0.04504 0.07799 0.00067
H29 0.00023 -0.00015 -0.00007
H30 0.00001 0.00002 -0.00031
Cl1 0.00342 -0.00610 0.00709
Cl2 0.00011 0.00021 -0.00576
Cl3 0.00342 0.00096 0.00512
Cl4 -0.00005 -0.00006 -0.00579
Cl5 -0.00311 -0.00246 0.00456
Cl6 0.00018 0.00004 -0.00525
Tb1 0.00040 -0.00023 0.00051
Tb2 0.01657 -0.02784 0.00558
Tb3 -0.00042 -0.00040 -0.00029
Tb4 -0.00075 0.00016 -0.00258
Tb5 0.00038 0.00056 0.00055
Tb6 -0.00275 -0.01711 -0.00231
Tb7 -0.00021 0.00017 -0.00021
Tb8 -0.00090 -0.00023 0.00058
Tb9 -0.00061 -0.00015 0.00034
Tb10 0.01740 -0.00558 -0.00290
Tb11 0.00015 -0.00008 -0.00023
Tb12 0.00120 0.00017 0.00062

H28 moved by -0.00097 -0.00167 0.01488
H1 -0.00003 -0.00002 0.00002
H2 0.00009 -0.00002 0.00042
H3 0.00343 -0.00657 -0.00172
H4 0.00006 0.00001 0.00063
H5 -0.00068 0.00052 -0.00097
H6 -0.00014 0.00019 0.00031
H7 -0.00018 -0.00015 0.00038
H8 -0.00007 -0.00026 -0.00136
H9 0.00001 0.00001 0.00023
H10 0.00004 -0.00001 -0.00041
H11 -0.00009 -0.00003 0.00011
H12 -0.00012 -0.00028 0.00035
H13 -0.00721 0.00039 -0.00174
H14 0.00003 0.00002 0.00020
H15 -0.00036 -0.00088 -0.00079
H16 0.00010 -0.00018 0.00024
H17 0.00002 0.00003 0.00034
H18 -0.00022 -0.00016 -0.00104
H19 0.00017 0.00009 0.00025
H20 0.00000 0.00003 0.00024
H21 -0.00003 -0.00001 -0.00004
H22 -0.00029 0.00009 0.00024
H23 0.00284 0.00423 -0.00167
H24 0.00005 0.00005 0.00217
H25 0.00057 0.00025 -0.00096
H26 0.00034 0.00016 0.00040
H27 -0.00013 0.00015 0.00034
H28 0.00582 0.01005 -0.02492
H29 0.00024 -0.00014 0.00023
H30 0.00001 0.00003 -0.00015
Cl1 -0.00250 0.00474 0.00653
Cl2 0.00010 0.00020 -0.00531
Cl3 0.00527 -0.00001 0.00652
Cl4 -0.00007 -0.00003 -0.00542
Cl5 -0.00353 -0.00582 0.00571
Cl6 0.00020 0.00005 -0.00480
Tb1 0.00035 -0.00014 -0.00033
Tb2 0.00134 -0.00433 0.01254
Tb3 -0.00046 -0.00040 -0.00117
Tb4 -0.00173 0.00092 -0.00233
Tb5 0.00024 0.00042 -0.00034
Tb6 -0.00038 -0.00180 0.01146
Tb7 -0.00020 0.00015 -0.00112
Tb8 0.00153 0.00064 -0.00233
Tb9 -0.00041 -0.00012 -0.00056
Tb10 -0.00422 -0.00033 0.01247
Tb11 0.00018 -0.00007 -0.00112
Tb12 0.00004 -0.00165 -0.00171

H28 moved by 0.00097 0.00167 -0.01488
H1 -0.00003 -0.00003 -0.00041
H2 -0.00023 0.00030 -0.00013
H3 -0.00341 0.00651 0.00170
H4 0.00011 0.00004 -0.00056
H5 0.00027 -0.00067 0.00107
H6 -0.00006 0.00023 -0.00046
H7 -0.00016 -0.00010 -0.00034
H8 0.00007 0.00019 0.00115
H9 -0.00004 0.00003 -0.00037
H10 0.00004 -0.00001 -0.00067
H11 -0.00008 -0.00003 -0.00016
H12 0.00032 -0.00015 -0.00020
H13 0.00755 -0.00015 0.00165
H14 0.00003 0.00003 0.00019
H15 0.00036 0.00078 0.00091
H16 0.00004 -0.00010 -0.00053
H17 -0.00003 0.00002 -0.00036
H18 0.00014 0.00018 0.00211
H19 0.00021 0.00011 -0.00035
H20 0.00000 0.00003 -0.00002
H21 -0.00003 -0.00001 -0.00042
H22 -0.00039 -0.00033 -0.00025
H23 -0.00263 -0.00449 0.00167
H24 0.00001 -0.00002 -0.00166
H25 -0.00100 0.00006 0.00108
H26 0.00035 0.00008 -0.00038
H27 -0.00009 0.00011 -0.00039
H28 -0.00590 -0.01023 0.02548
H29 0.00025 -0.00018 -0.00036
H30 0.00001 0.00003 -0.00046
Cl1 0.00268 -0.00477 0.00501
Cl2 0.00009 0.00020 -0.00622
Cl3 -0.00555 -0.00039 0.00498
Cl4 -0.00006 -0.00002 -0.00615
Cl5 0.00320 0.00584 0.00471
Cl6 0.00020 0.00005 -0.00569
Tb1 0.00051 -0.00044 0.00143
Tb2 -0.00088 0.00397 -0.01194
Tb3 -0.00038 -0.00040 0.00062
Tb4 0.00105 -0.00198 0.00125
Tb5 0.00041 0.00068 0.00139
Tb6 0.00130 0.00277 -0.01080
Tb7 -0.00022 0.00017 0.00066
Tb8 -0.00234 -0.00005 0.00120
Tb9 -0.00074 -0.00010 0.00119
Tb10 0.00386 0.00047 -0.01187
Tb11 0.00012 -0.00009 0.00066
Tb12 0.00110 0.00184 0.00106

Cl1 moved by 0.01500 0.00000 0.00000
H1 -0.00002 -0.00002 -0.00019
H2 -0.00014 0.00014 0.00012
H3 -0.00109 0.00017 -0.00022
H4 0.00008 0.00005 -0.00022
H5 -0.00016 0.00010 0.00107
H6 -0.00016 0.00022 0.00004
H7 -0.00017 -0.00013 -0.00003
H8 0.00119 0.00455 -0.00396
H9 -0.00003 0.00003 -0.00007
H10 0.00004 0.00001 -0.00054
H11 -0.00009 -0.00003 -0.00003
H12 0.00014 -0.00025 0.00008
H13 0.00071 -0.00028 0.00013
H14 -0.00001 0.00002 0.00044
H15 -0.00049 -0.00016 -0.00213
H16 0.00008 -0.00010 -0.00039
H17 -0.00001 0.00003 -0.00001
H18 0.00696 -0.00002 0.00642
H19 0.00019 0.00009 -0.00005
H20 0.00000 0.00001 0.00011
H21 -0.00003 -0.00001 -0.00023
H22 -0.00032 -0.00009 0.00000
H23 0.00086 0.00125 -0.00005
H24 0.00002 0.00003 0.00013
H25 -0.00051 -0.00015 0.00102
H26 0.00037 0.00015 0.00015
H27 -0.00010 0.00012 0.00002
H28 0.00061 -0.00355 -0.00267
H29 0.00025 -0.00016 -0.00006
H30 0.00004 0.00003 -0.00031
Cl1 -0.05886 -0.00237 0.00503
Cl2 0.00088 0.00021 -0.00713
Cl3 0.00838 -0.00139 0.00586
Cl4 0.00013 -0.00039 -0.00509
Cl5 0.00646 0.00006 0.00532
Cl6 0.00035 0.00037 -0.00463
Tb1 0.00043 -0.00030 0.00052
Tb2 0.00981 -0.00349 0.00775
Tb3 -0.00029 -0.00062 -0.00024
Tb4 0.00111 -0.00056 -0.00043
Tb5 0.00031 0.00056 0.00062
Tb6 0.01435 0.00083 -0.01455
Tb7 -0.00011 0.00040 -0.00020
Tb8 -0.00103 0.00063 -0.00075
Tb9 -0.00057 -0.00010 0.00026
Tb10 0.01064 0.00446 0.00980
Tb11 -0.00014 -0.00009 -0.00030
Tb12 -0.00006 -0.00025 -0.00043

Cl1 moved by -0.01500 0.00000 0.00000
H1 -0.00004 -0.00003 -0.00020
H2 0.00000 0.00014 0.00017
H3 0.00111 -0.00022 0.00011
H4 0.00009 0.00001 0.00028
H5 -0.00023 -0.00029 -0.00098
H6 -0.00004 0.00021 -0.00020
H7 -0.00017 -0.00012 0.00007
H8 -0.00118 -0.00464 0.00375
H9 0.00000 0.00001 -0.00006
H10 0.00004 -0.00002 -0.00055
H11 -0.00008 -0.00002 -0.00003
H12 0.00007 -0.00017 0.00008
H13 -0.00039 0.00056 -0.00016
H14 0.00007 0.00003 -0.00005
H15 0.00055 0.00012 0.00232
H16 0.00007 -0.00018 0.00010
H17 0.00000 0.00003 -0.00001
H18 -0.00698 0.00003 -0.00523
H19 0.00019 0.00010 -0.00005
H20 0.00001 0.00006 0.00011
H21 -0.00002 -0.00002 -0.00023
H22 -0.00037 -0.00015 -0.00001
H23 -0.00065 -0.00153 0.00010
H24 0.00004 0.00000 0.00034
H25 0.00002 0.00045 -0.00091
H26 0.00031 0.00008 -0.00013
H27 -0.00012 0.00013 -0.00006
H28 -0.00061 0.00352 0.00328
H29 0.00023 -0.00016 -0.00006
H30 -0.00003 0.00003 -0.00030
Cl1 0.06000 0.00240 0.00480
Cl2 -0.00068 0.00019 -0.00443
Cl3 -0.00858 0.00118 0.00571
Cl4 -0.00026 0.00035 -0.00649
Cl5 -0.00683 -0.00035 0.00520
Cl6 0.00005 -0.00028 -0.00586
Tb1 0.00044 -0.00029 0.00057
Tb2 -0.00929 0.00290 -0.00707
Tb3 -0.00055 -0.00018 -0.00032
Tb4 -0.00177 -0.00053 -0.00061
Tb5 0.00034 0.00054 0.00042
Tb6 -0.01482 -0.00006 0.01631
Tb7 -0.00031 -0.00008 -0.00026
Tb8 0.00017 -0.00006 -0.00036
Tb9 -0.00058 -0.00012 0.00037
Tb10 -0.01085 -0.00400 -0.00910
Tb11 0.00044 -0.00007 -0.00016
Tb12 0.00122 0.00049 -0.00022

Cl1 moved by -0.00750 0.01299 0.00000
H1 -0.00004 -0.00003 -0.00020
H2 -0.00003 0.00009 0.00014
H3 0.00072 -0.00085 -0.00023
H4 0.00011 0.00004 -0.00022
H5 -0.00006 -0.00058 -0.00215
H6 -0.00005 0.00018 -0.00031
H7 -0.00017 -0.00012 0.00002
H8 0.00338 0.00333 -0.00398
H9 0.00000 0.00002 -0.00007
H10 0.00002 -0.00002 -0.00055
H11 -0.00009 -0.00002 -0.00003
H12 0.00010 -0.00016 0.00008
H13 0.00094 0.00154 -0.00010
H14 0.00004 0.00002 0.00007
H15 0.00018 0.00010 0.00109
H16 0.00008 -0.00018 -0.00002
H17 0.00001 0.00004 -0.00006
H18 -0.00339 -0.00121 -0.00240
H19 0.00019 0.00010 -0.00005
H20 0.00002 0.00004 0.00011
H21 -0.00002 -0.00001 -0.00023
H22 -0.00039 -0.00010 0.00002
H23 -0.00047 0.00021 0.00017
H24 0.00005 -0.00003 0.00044
H25 -0.00039 -0.00022 0.00103
H26 0.00036 0.00014 0.00015
H27 -0.00011 0.00013 0.00002
H28 -0.00355 0.00605 0.00627
H29 0.00023 -0.00016 -0.00006
H30 -0.00001 0.00006 -0.00030
Cl1 0.02745 -0.05223 0.00485
Cl2 -0.00031 0.00017 -0.00510
Cl3 -0.00326 0.00558 0.00584
Cl4 -0.00049 0.00064 -0.00715
Cl5 -0.00551 0.00669 0.00534
Cl6 0.00039 0.00037 -0.00460
Tb1 0.00045 -0.00029 0.00064
Tb2 -0.00639 0.01207 -0.01451
Tb3 -0.00068 -0.00041 -0.00025
Tb4 -0.00106 0.00070 -0.00049
Tb5 0.00032 0.00053 0.00050
Tb6 -0.00726 0.00697 0.00785
Tb7 -0.00008 -0.00009 -0.00031
Tb8 -0.00043 -0.00042 -0.00064
Tb9 -0.00057 -0.00010 0.00025
Tb10 -0.00175 0.01155 0.00986
Tb11 0.00030 0.00013 -0.00020
Tb12 0.00118 -0.00022 -0.00055

Cl1 moved by 0.00750 -0.01299 0.00000
H1 -0.00002 -0.00002 -0.00019
H2 -0.00011 0.00019 0.00015
H3 -0.00072 0.00081 0.00013
H4 0.00006 0.00002 0.00027
H5 -0.00033 0.00041 0.00231
H6 -0.00015 0.00025 0.00016
H7 -0.00017 -0.00013 0.00002
H8 -0.00342 -0.00340 0.00376
H9 -0.00003 0.00003 -0.00006
H10 0.00005 0.00000 -0.00054
H11 -0.00008 -0.00004 -0.00003
H12 0.00010 -0.00026 0.00008
H13 -0.00062 -0.00131 0.00007
H14 0.00002 0.00003 0.00032
H15 -0.00014 -0.00015 -0.00096
H16 0.00006 -0.00009 -0.00027
H17 -0.00001 0.00002 0.00004
H18 0.00334 0.00125 0.00348
H19 0.00020 0.00009 -0.00005
H20 -0.00002 0.00003 0.00011
H21 -0.00004 -0.00002 -0.00023
H22 -0.00029 -0.00014 -0.00003
H23 0.00072 -0.00047 -0.00012
H24 0.00000 0.00006 0.00003
H25 -0.00010 0.00053 -0.00092
H26 0.00032 0.00009 -0.00014
H27 -0.00011 0.00012 -0.00007
H28 0.00351 -0.00607 -0.00556
H29 0.00025 -0.00015 -0.00006
H30 0.00002 0.00000 -0.00030
Cl1 -0.02784 0.05315 0.00498
Cl2 0.00049 0.00024 -0.00643
Cl3 0.00290 -0.00606 0.00572
Cl4 0.00035 -0.00068 -0.00445
Cl5 0.00530 -0.00670 0.00519
Cl6 0.00000 -0.00027 -0.00589
Tb1 0.00041 -0.00030 0.00045
Tb2 0.00744 -0.01353 0.01618
Tb3 -0.00016 -0.00039 -0.00032
Tb4 0.00041 -0.00181 -0.00054
Tb5 0.00033 0.00056 0.00055
Tb6 0.00781 -0.00622 -0.00707
Tb7 -0.00034 0.00041 -0.00016
Tb8 -0.00043 0.00101 -0.00048
Tb9 -0.00059 -0.00012 0.00038
Tb10 0.00165 -0.01115 -0.00914
Tb11 0.00000 -0.00029 -0.00027
Tb12 -0.00003 0.00044 -0.00010

Cl1 moved by -0.00097 -0.00167 0.01488
H1 -0.00002 -0.00003 0.00021
H2 -0.00012 0.00032 0.00162
H3 -0.00070 -0.00111 0.01363
H4 0.00002 -0.00008 0.00055
H5 0.00004 -0.00056 0.00061
H6 0.00004 0.00010 0.00088
H7 -0.00019 -0.00013 0.00113
H8 -0.00068 -0.00118 0.00206
H9 -0.00004 0.00004 0.00091
H10 0.00004 -0.00001 -0.00008
H11 -0.00009 -0.00002 0.00036
H12 0.00016 -0.00023 0.00091
H13 0.00017 -0.00021 -0.00007
H14 0.00009 0.00005 0.00050
H15 -0.00057 -0.00007 0.00063
H16 -0.00009 -0.00008 0.00083
H17 -0.00001 0.00001 0.00111
H18 -0.00194 0.00020 0.00082
H19 0.00024 0.00011 0.00087
H20 0.00000 0.00004 0.00051
H21 -0.00003 -0.00002 0.00015
H22 -0.00039 -0.00017 0.00082
H23 -0.00019 -0.00026 -0.00003
H24 0.00001 0.00007 0.00055
H25 0.00021 0.00089 0.00038
H26 0.00035 0.00014 0.00095
H27 -0.00009 0.00015 0.00108
H28 0.00107 -0.00153 0.00060
H29 0.00023 -0.00020 0.00086
H30 0.00000 0.00002 0.00006
Cl1 0.00439 0.00729 -0.10177
Cl2 -0.00126 0.00021 -0.00307
Cl3 -0.00071 -0.00089 0.00056
Cl4 0.00064 -0.00118 -0.00310
Cl5 -0.00049 -0.00092 0.00001
Cl6 0.00074 0.00100 -0.00296
Tb1 0.00030 -0.00018 -0.00187
Tb2 0.00629 -0.01340 0.03375
Tb3 -0.00045 -0.00044 -0.00296
Tb4 -0.00045 -0.00104 -0.00514
Tb5 0.00055 0.00053 -0.00191
Tb6 -0.01404 -0.00096 0.03395
Tb7 -0.00029 0.00024 -0.00286
Tb8 -0.00050 0.00037 -0.00227
Tb9 -0.00066 -0.00019 -0.00209
Tb10 0.00745 0.01321 0.03324
Tb11 0.00027 -0.00012 -0.00287
Tb12 0.00071 0.00019 -0.00202

Cl1 moved by 0.00097 0.00167 -0.01488
H1 -0.00004 -0.00002 -0.00060
H2 -0.00002 -0.00005 -0.00132
H3 0.00069 0.00103 -0.01320
H4 0.00015 0.00013 -0.00050
H5 -0.00042 0.00035 -0.00052
H6 -0.00024 0.00032 -0.00105
H7 -0.00015 -0.00012 -0.00111
H8 0.00066 0.00109 -0.00223
H9 0.00001 0.00000 -0.00106
H10 0.00004 -0.00001 -0.00101
H11 -0.00008 -0.00004 -0.00042
H12 0.00004 -0.00019 -0.00077
H13 0.00017 0.00046 0.00000
H14 -0.00003 0.00000 -0.00012
H15 0.00058 0.00003 -0.00052
H16 0.00023 -0.00020 -0.00114
H17 0.00000 0.00005 -0.00114
H18 0.00181 -0.00018 0.00026
H19 0.00015 0.00009 -0.00098
H20 0.00001 0.00003 -0.00030
H21 -0.00003 -0.00001 -0.00062
H22 -0.00029 -0.00007 -0.00085
H23 0.00041 0.00000 0.00005
H24 0.00004 -0.00005 -0.00009
H25 -0.00068 -0.00056 -0.00027
H26 0.00033 0.00010 -0.00095
H27 -0.00013 0.00010 -0.00114
H28 -0.00105 0.00142 0.00000
H29 0.00025 -0.00011 -0.00099
H30 0.00001 0.00003 -0.00067
Cl1 -0.00404 -0.00687 0.11081
Cl2 0.00151 0.00020 -0.00855
Cl3 0.00053 0.00049 0.01098
Cl4 -0.00080 0.00118 -0.00857
Cl5 0.00009 0.00083 0.01049
Cl6 -0.00037 -0.00095 -0.00759
Tb1 0.00056 -0.00040 0.00300
Tb2 -0.00530 0.01207 -0.03238
Tb3 -0.00039 -0.00036 0.00244
Tb4 -0.00020 -0.00007 0.00409
Tb5 0.00011 0.00057 0.00299
Tb6 0.01373 0.00175 -0.03248
Tb7 -0.00013 0.00008 0.00244
Tb8 -0.00036 0.00022 0.00122
Tb9 -0.00049 -0.00003 0.00276
Tb10 -0.00734 -0.01232 -0.03225
Tb11 0.00003 -0.00005 0.00244
Tb12 0.00045 0.00002 0.00144

Cl2 moved by 0.01500 0.00000 0.00000
H1 -0.00004 -0.00004 -0.00032
H2 -0.00006 0.00011 0.00028
H3 0.00001 -0.00002 -0.00004
H4 0.00009 0.00003 0.00003
H5 -0.00021 -0.00009 0.00005
H6 -0.00017 0.00020 -0.00008
H7 -0.00125 -0.00033 -0.00010
H8 0.00000 -0.00001 -0.00011
H9 -0.00027 0.00033 0.00091
H10 0.00066 0.00354 -0.00348
H11 -0.00009 -0.00005 -0.00027
H12 0.00006 -0.00020 0.00021
H13 0.00017 0.00013 0.00002
H14 0.00003 0.00003 0.00019
H15 0.00003 -0.00002 0.00007
H16 0.00012 -0.00011 -0.00013
H17 0.00059 0.00039 0.00014
H18 0.00000 0.00001 0.00054
H19 0.00022 -0.00010 0.00098
H20 0.00120 -0.00461 -0.00376
H21 -0.00008 -0.00001 -0.00003
H22 -0.00040 -0.00014 -0.00025
H23 0.00011 -0.00012 0.00002
H24 0.00003 0.00000 0.00023
H25 -0.00025 0.00015 0.00006
H26 0.00038 0.00009 0.00001
H27 0.00074 -0.00127 -0.00012
H28 -0.00001 -0.00004 0.00031
H29 -0.00027 -0.00002 -0.00232
H30 0.00700 0.00005 0.00556
Cl1 0.00084 0.00002 0.00445
Cl2 -0.05987 0.00259 -0.00497
Cl3 0.00010 0.00017 0.00647
Cl4 0.00842 0.00142 -0.00573
Cl5 -0.00005 -0.00037 0.00586
Cl6 0.00678 -0.00028 -0.00521
Tb1 0.00189 -0.00029 0.00057
Tb2 0.00034 -0.00039 0.00027
Tb3 0.01021 -0.00446 0.00909
Tb4 -0.00032 -0.00056 -0.00055
Tb5 -0.00027 0.00019 0.00031
Tb6 0.00013 0.00039 0.00021
Tb7 0.00921 0.00325 0.00713
Tb8 -0.00045 0.00031 -0.00062
Tb9 -0.00119 0.00026 0.00025
Tb10 -0.00005 0.00031 0.00027
Tb11 0.01535 -0.00050 -0.01618
Tb12 0.00057 0.00009 -0.00021

Cl2 moved by -0.01500 0.00000 0.00000
H1 -0.00002 -0.00002 -0.00007
H2 -0.00008 0.00016 0.00001
H3 0.00000 -0.00004 0.00005
H4 0.00008 0.00003 0.00003
H5 -0.00018 -0.00010 0.00005
H6 -0.00004 0.00022 -0.00007
H7 0.00090 0.00008 0.00026
H8 0.00000 -0.00005 -0.00011
H9 0.00024 -0.00030 -0.00104
H10 -0.00059 -0.00352 0.00239
H11 -0.00008 0.00000 0.00022
H12 0.00015 -0.00022 -0.00006
H13 0.00017 0.00013 -0.00007
H14 0.00003 0.00002 0.00020
H15 0.00000 -0.00002 0.00006
H16 0.00003 -0.00017 -0.00017
H17 -0.00059 -0.00030 -0.00016
H18 -0.00007 0.00001 0.00055
H19 0.00016 0.00030 -0.00108
H20 -0.00122 0.00465 0.00398
H21 0.00002 -0.00001 -0.00044
H22 -0.00029 -0.00009 0.00023
H23 0.00011 -0.00013 0.00002
H24 0.00003 0.00002 0.00023
H25 -0.00024 0.00016 0.00006
H26 0.00030 0.00014 0.00000
H27 -0.00095 0.00150 0.00006
H28 -0.00001 -0.00001 0.00030
H29 0.00073 -0.00028 0.00215
H30 -0.00703 0.00001 -0.00627
Cl1 -0.00072 0.00003 0.00715
Cl2 0.05905 -0.00221 -0.00482
Cl3 -0.00029 -0.00057 0.00506
Cl4 -0.00854 -0.00127 -0.00588
Cl5 -0.00035 0.00028 0.00463
Cl6 -0.00641 0.00019 -0.00531
Tb1 -0.00102 -0.00029 0.00051
Tb2 0.00009 0.00007 0.00020
Tb3 -0.01115 0.00395 -0.00990
Tb4 -0.00033 -0.00054 -0.00050
Tb5 0.00092 0.00090 0.00075
Tb6 0.00071 0.00041 0.00035
Tb7 -0.00974 -0.00321 -0.00780
Tb8 -0.00042 0.00028 -0.00048
Tb9 0.00003 -0.00046 0.00040
Tb10 -0.00026 -0.00015 0.00019
Tb11 -0.01374 0.00031 0.01452
Tb12 0.00059 0.00013 -0.00041

Cl2 moved by -0.00750 0.01299 0.00000
H1 -0.00004 -0.00006 -0.00031
H2 -0.00010 0.00021 -0.00013
H3 0.00000 -0.00003 0.00001
H4 0.00008 0.00002 0.00003
H5 -0.00018 -0.00010 0.00006
H6 -0.00007 0.00016 -0.00005
H7 0.00019 -0.00077 0.00043
H8 -0.00002 -0.00005 -0.00011
H9 0.00037 -0.00069 -0.00203
H10 0.00294 0.00249 -0.00343
H11 -0.00010 0.00000 0.00047
H12 0.00011 -0.00020 0.00020
H13 0.00016 0.00013 0.00003
H14 0.00004 0.00003 0.00019
H15 0.00001 -0.00003 0.00006
H16 0.00001 -0.00013 -0.00018
H17 -0.00144 0.00103 -0.00009
H18 -0.00005 0.00004 0.00054
H19 0.00003 -0.00021 0.00115
H20 -0.00456 0.00794 0.00776
H21 0.00000 -0.00001 -0.00033
H22 -0.00032 -0.00014 0.00010
H23 0.00010 -0.00013 -0.00002
H24 0.00002 0.00002 0.00023
H25 -0.00025 0.00017 0.00006
H26 0.00035 0.00016 0.00000
H27 -0.00030 0.00179 -0.00008
H28 0.00001 -0.00002 0.00030
H29 0.00059 -0.00017 0.00114
H30 -0.00365 -0.00125 -0.00324
Cl1 -0.00032 -0.00001 0.00646
Cl2 0.03217 -0.05534 -0.00481
Cl3 0.00013 0.00008 0.00641
Cl4 -0.00551 0.00446 -0.00593
Cl5 -0.00054 0.00059 0.00400
Cl6 -0.00098 0.00707 -0.00539
Tb1 -0.00030 0.00095 0.00042
Tb2 -0.00004 -0.00016 0.00027
Tb3 -0.00974 0.01585 -0.01991
Tb4 -0.00034 -0.00053 -0.00044
Tb5 0.00092 0.00018 0.00087
Tb6 0.00058 0.00061 0.00032
Tb7 -0.00289 0.00963 0.00760
Tb8 -0.00043 0.00027 -0.00062
Tb9 -0.00056 -0.00082 0.00060
Tb10 -0.00002 -0.00017 0.00016
Tb11 -0.00666 0.00702 0.00756
Tb12 0.00059 0.00012 -0.00035

Cl2 moved by 0.00750 -0.01299 0.00000
H1 -0.00002 0.00000 -0.00008
H2 -0.00004 0.00006 0.00042
H3 0.00001 -0.00002 0.00000
H4 0.00009 0.00003 0.00003
H5 -0.00020 -0.00009 0.00004
H6 -0.00013 0.00026 -0.00010
H7 -0.00053 0.00052 -0.00026
H8 0.00001 -0.00002 -0.00011
H9 -0.00039 0.00070 0.00185
H10 -0.00284 -0.00250 0.00235
H11 -0.00007 -0.00005 -0.00052
H12 0.00009 -0.00022 -0.00004
H13 0.00017 0.00012 -0.00007
H14 0.00002 0.00002 0.00020
H15 0.00002 -0.00002 0.00007
H16 0.00013 -0.00015 -0.00012
H17 0.00139 -0.00098 0.00006
H18 -0.00002 -0.00002 0.00054
H19 0.00036 0.00042 -0.00125
H20 0.00463 -0.00797 -0.00770
H21 -0.00006 -0.00001 -0.00013
H22 -0.00036 -0.00010 -0.00011
H23 0.00012 -0.00013 0.00006
H24 0.00003 0.00000 0.00023
H25 -0.00024 0.00015 0.00006
H26 0.00033 0.00008 0.00001
H27 0.00011 -0.00151 0.00003
H28 -0.00002 -0.00004 0.00030
H29 -0.00012 -0.00015 -0.00127
H30 0.00365 0.00128 0.00264
Cl1 0.00045 0.00005 0.00511
Cl2 -0.03144 0.05480 -0.00472
Cl3 -0.00031 -0.00049 0.00512
Cl4 0.00519 -0.00455 -0.00567
Cl5 0.00016 -0.00070 0.00652
Cl6 0.00150 -0.00684 -0.00514
Tb1 0.00115 -0.00152 0.00066
Tb2 0.00047 -0.00016 0.00020
Tb3 0.00820 -0.01543 0.01800
Tb4 -0.00031 -0.00057 -0.00060
Tb5 -0.00026 0.00093 0.00020
Tb6 0.00026 0.00019 0.00025
Tb7 0.00225 -0.00959 -0.00833
Tb8 -0.00043 0.00031 -0.00048
Tb9 -0.00060 0.00060 0.00005
Tb10 -0.00029 0.00034 0.00031
Tb11 0.00731 -0.00714 -0.00830
Tb12 0.00057 0.00010 -0.00028

Cl2 moved by -0.00097 -0.00167 0.01488
H1 -0.00004 -0.00008 0.00017
H2 -0.00006 0.00011 0.00116
H3 -0.00001 -0.00005 0.00114
H4 0.00009 0.00003 0.00042
H5 -0.00016 -0.00008 0.00104
H6 0.00008 0.00018 0.00139
H7 -0.00069 0.00118 0.01317
H8 0.00000 -0.00004 0.00030
H9 0.00032 -0.00058 0.00064
H10 0.00032 0.00043 0.00084
H11 -0.00014 0.00008 0.00041
H12 0.00024 -0.00011 0.00102
H13 0.00018 0.00015 0.00109
H14 0.00002 0.00002 0.00060
H15 -0.00002 0.00000 0.00100
H16 0.00006 -0.00008 0.00070
H17 0.00032 0.00005 -0.00003
H18 -0.00004 0.00001 0.00092
H19 0.00047 0.00072 0.00010
H20 0.00036 -0.00025 0.00077
H21 0.00003 -0.00003 0.00009
H22 -0.00050 -0.00018 0.00097
H23 0.00012 -0.00014 0.00115
H24 0.00002 0.00001 0.00062
H25 -0.00025 0.00011 0.00099
H26 0.00029 0.00006 0.00085
H27 -0.00045 0.00005 -0.00002
H28 -0.00001 -0.00003 0.00076
H29 -0.00028 -0.00014 0.00049
H30 -0.00174 0.00017 0.00000
Cl1 -0.00135 0.00002 0.00857
Cl2 0.00351 0.00668 -0.11077
Cl3 0.00056 0.00088 0.00828
Cl4 -0.00040 -0.00068 -0.01097
Cl5 0.00044 -0.00117 0.00785
Cl6 -0.00062 -0.00083 -0.01046
Tb1 0.00008 -0.00026 -0.00404
Tb2 0.00018 -0.00023 -0.00248
Tb3 0.00754 -0.01611 0.03561
Tb4 -0.00034 -0.00045 -0.00299
Tb5 0.00026 0.00053 -0.00128
Tb6 0.00055 0.00039 -0.00239
Tb7 0.00482 0.00966 0.02974
Tb8 -0.00057 0.00011 -0.00299
Tb9 -0.00040 0.00005 -0.00151
Tb10 -0.00024 0.00017 -0.00244
Tb11 -0.01327 -0.00054 0.03232
Tb12 0.00073 0.00018 -0.00277

Cl2 moved by 0.00097 0.00167 -0.01488
H1 -0.00002 0.00003 -0.00055
H2 -0.00008 0.00017 -0.00085
H3 0.00002 -0.00001 -0.00111
H4 0.00007 0.00003 -0.00036
H5 -0.00022 -0.00012 -0.00093
H6 -0.00029 0.00025 -0.00154
H7 0.00037 -0.00147 -0.01353
H8 0.00000 -0.00003 -0.00051
H9 -0.00036 0.00064 -0.00076
H10 -0.00025 -0.00044 -0.00196
H11 -0.00003 -0.00013 -0.00045
H12 -0.00004 -0.00032 -0.00085
H13 0.00016 0.00010 -0.00112
H14 0.00004 0.00003 -0.00021
H15 0.00006 -0.00005 -0.00085
H16 0.00008 -0.00020 -0.00098
H17 -0.00033 0.00001 0.00004
H18 -0.00003 0.00001 0.00017
H19 -0.00010 -0.00055 -0.00017
H20 -0.00039 0.00036 -0.00054
H21 -0.00008 0.00000 -0.00055
H22 -0.00018 -0.00006 -0.00097
H23 0.00010 -0.00012 -0.00109
H24 0.00003 0.00001 -0.00015
H25 -0.00024 0.00020 -0.00086
H26 0.00039 0.00017 -0.00083
H27 0.00024 0.00020 0.00000
H28 -0.00001 -0.00003 -0.00015
H29 0.00079 -0.00017 -0.00059
H30 0.00181 -0.00011 -0.00059
Cl1 0.00142 0.00003 0.00309
Cl2 -0.00348 -0.00671 0.10179
Cl3 -0.00072 -0.00124 0.00332
Cl4 0.00026 0.00061 -0.00061
Cl5 -0.00080 0.00102 0.00272
Cl6 0.00102 0.00091 -0.00004
Tb1 0.00079 -0.00033 0.00514
Tb2 0.00024 -0.00009 0.00290
Tb3 -0.00905 0.01645 -0.03717
Tb4 -0.00031 -0.00066 0.00191
Tb5 0.00040 0.00056 0.00229
Tb6 0.00030 0.00041 0.00291
Tb7 -0.00559 -0.00996 -0.03068
Tb8 -0.00030 0.00048 0.00186
Tb9 -0.00075 -0.00027 0.00210
Tb10 -0.00006 0.00000 0.00287
Tb11 0.01472 0.00034 -0.03368
Tb12 0.00042 0.00004 0.00210

Cl5 moved by 0.01500 0.00000 0.00000
H1 -0.00003 -0.00003 -0.00020
H2 -0.00005 0.00011 0.00015
H3 0.00153 -0.00065 -0.00004
H4 0.00012 0.00003 0.00052
H5 -0.00097 -0.00008 -0.00186
H6 -0.00002 0.00020 -0.00035
H7 -0.00017 -0.00012 0.00002
H8 0.00920 -0.00003 0.00767
H9 -0.00002 0.00001 -0.00006
H10 0.00003 -0.00002 -0.00054
H11 -0.00009 -0.00002 -0.00002
H12 0.00014 -0.00017 0.00005
H13 0.00174 0.00083 -0.00009
H14 0.00001 0.00005 0.00008
H15 -0.00017 -0.00033 0.00127
H16 0.00004 -0.00014 -0.00003
H17 0.00000 0.00002 0.00004
H18 0.00068 -0.00371 -0.00234
H19 0.00020 0.00010 -0.00005
H20 0.00003 0.00004 0.00011
H21 -0.00001 -0.00001 -0.00023
H22 -0.00040 -0.00012 0.00002
H23 -0.00063 -0.00012 0.00030
H24 0.00001 -0.00001 0.00013
H25 -0.00043 0.00046 0.00126
H26 0.00034 0.00010 0.00012
H27 -0.00011 0.00013 -0.00006
H28 0.00072 0.00374 -0.00263
H29 0.00023 -0.00015 -0.00005
H30 0.00001 0.00004 -0.00030
Cl1 0.00668 -0.00229 0.00567
Cl2 0.00025 -0.00011 -0.00517
Cl3 0.00647 0.00208 0.00565
Cl4 0.00009 0.00029 -0.00518
Cl5 -0.06291 -0.00006 0.00420
Cl6 0.00090 0.00005 -0.00639
Tb1 0.00045 -0.00029 0.00063
Tb2 0.01738 -0.00020 -0.01788
Tb3 -0.00032 -0.00018 -0.00024
Tb4 -0.00094 -0.00022 -0.00026
Tb5 0.00033 0.00054 0.00045
Tb6 0.01007 0.00301 0.00827
Tb7 -0.00047 0.00015 -0.00031
Tb8 -0.00105 -0.00003 -0.00023
Tb9 -0.00059 -0.00010 0.00028
Tb10 0.00948 -0.00260 0.00825
Tb11 0.00027 -0.00029 -0.00020
Tb12 0.00200 0.00012 -0.00042

Cl5 moved by -0.01500 0.00000 0.00000
H1 -0.00003 -0.00002 -0.00019
H2 -0.00009 0.00017 0.00015
H3 -0.00153 0.00064 0.00007
H4 0.00005 0.00003 -0.00046
H5 0.00061 -0.00012 0.00201
H6 -0.00018 0.00022 0.00020
H7 -0.00017 -0.00013 0.00002
H8 -0.00910 -0.00004 -0.00774
H9 -0.00002 0.00003 -0.00007
H10 0.00004 0.00001 -0.00054
H11 -0.00008 -0.00003 -0.00003
H12 0.00007 -0.00026 0.00011
H13 -0.00141 -0.00061 0.00006
H14 0.00005 0.00000 0.00031
H15 0.00020 0.00028 -0.00114
H16 0.00010 -0.00013 -0.00026
H17 -0.00001 0.00003 -0.00005
H18 -0.00074 0.00375 0.00342
H19 0.00018 0.00010 -0.00005
H20 -0.00002 0.00003 0.00011
H21 -0.00004 -0.00001 -0.00023
H22 -0.00028 -0.00012 -0.00003
H23 0.00084 -0.00014 -0.00038
H24 0.00005 0.00004 0.00033
H25 -0.00005 -0.00014 -0.00113
H26 0.00033 0.00013 -0.00010
H27 -0.00011 0.00013 0.00001
H28 -0.00072 -0.00382 0.00323
H29 0.00025 -0.00016 -0.00007
H30 0.00001 0.00001 -0.00030
Cl1 -0.00661 0.00252 0.00593
Cl2 -0.00006 0.00052 -0.00636
Cl3 -0.00671 -0.00267 0.00591
Cl4 -0.00021 -0.00034 -0.00639
Cl5 0.06361 -0.00003 0.00430
Cl6 -0.00049 0.00005 -0.00412
Tb1 0.00041 -0.00029 0.00046
Tb2 -0.01835 -0.00012 0.01968
Tb3 -0.00052 -0.00062 -0.00032
Tb4 0.00029 -0.00089 -0.00080
Tb5 0.00033 0.00057 0.00059
Tb6 -0.00910 -0.00189 -0.00745
Tb7 0.00005 0.00017 -0.00016
Tb8 0.00019 0.00062 -0.00089
Tb9 -0.00056 -0.00012 0.00035
Tb10 -0.00965 0.00244 -0.00753
Tb11 0.00004 0.00013 -0.00027
Tb12 -0.00086 0.00010 -0.00019

Cl5 moved by -0.00750 0.01299 0.00000
H1 -0.00004 -0.00001 -0.00019
H2 -0.00006 0.00019 0.00015
H3 0.00008 0.00064 0.00016
H4 0.00007 0.00001 -0.00022
H5 0.00020 -0.00018 0.00101
H6 -0.00015 0.00022 0.00005
H7 -0.00016 -0.00013 -0.00002
H8 -0.00455 -0.00128 -0.00395
H9 -0.00003 0.00003 -0.00007
H10 0.00005 0.00000 -0.00054
H11 -0.00008 -0.00003 -0.00003
H12 0.00007 -0.00021 0.00009
H13 -0.00139 0.00009 -0.00009
H14 0.00005 -0.00001 0.00044
H15 -0.00017 -0.00009 0.00109
H16 0.00009 -0.00019 -0.00002
H17 -0.00001 0.00003 0.00003
H18 -0.00350 0.00605 0.00640
H19 0.00019 0.00009 -0.00005
H20 -0.00001 0.00006 0.00011
H21 -0.00003 -0.00002 -0.00023
H22 -0.00030 -0.00018 -0.00003
H23 0.00048 -0.00116 -0.00020
H24 0.00002 0.00000 0.00013
H25 0.00013 -0.00021 -0.00213
H26 0.00030 0.00010 -0.00023
H27 -0.00011 0.00013 -0.00003
H28 0.00273 0.00225 -0.00265
H29 0.00026 -0.00017 -0.00007
H30 -0.00001 0.00002 -0.00030
Cl1 -0.00316 0.00796 0.00588
Cl2 -0.00027 0.00085 -0.00700
Cl3 -0.00352 0.00550 0.00584
Cl4 0.00014 0.00030 -0.00517
Cl5 0.03118 -0.04963 0.00450
Cl6 -0.00015 0.00004 -0.00468
Tb1 0.00042 -0.00030 0.00052
Tb2 -0.00890 0.00699 0.00972
Tb3 -0.00030 -0.00063 -0.00036
Tb4 -0.00031 -0.00124 -0.00073
Tb5 0.00034 0.00055 0.00046
Tb6 -0.00153 0.01032 0.00773
Tb7 -0.00007 0.00035 -0.00020
Tb8 0.00020 -0.00007 -0.00067
Tb9 -0.00058 -0.00013 0.00042
Tb10 -0.00741 0.01181 -0.01445
Tb11 -0.00009 -0.00008 -0.00020
Tb12 -0.00013 0.00135 -0.00022

Cl5 moved by 0.00750 -0.01299 0.00000
H1 -0.00002 -0.00004 -0.00020
H2 -0.00009 0.00009 0.00015
H3 -0.00009 -0.00072 -0.00013
H4 0.00010 0.00004 0.00027
H5 -0.00058 -0.00001 -0.00091
H6 -0.00005 0.00020 -0.00021
H7 -0.00018 -0.00012 0.00006
H8 0.00456 0.00124 0.00374
H9 -0.00001 0.00001 -0.00007
H10 0.00002 -0.00001 -0.00054
H11 -0.00009 -0.00003 -0.00003
H12 0.00014 -0.00022 0.00007
H13 0.00176 0.00017 0.00006
H14 0.00001 0.00006 -0.00005
H15 0.00020 0.00004 -0.00096
H16 0.00005 -0.00009 -0.00028
H17 0.00001 0.00003 -0.00005
H18 0.00340 -0.00599 -0.00521
H19 0.00020 0.00010 -0.00005
H20 0.00002 0.00001 0.00011
H21 -0.00002 -0.00001 -0.00023
H22 -0.00038 -0.00006 0.00001
H23 -0.00028 0.00092 0.00012
H24 0.00004 0.00003 0.00034
H25 -0.00063 0.00054 0.00231
H26 0.00038 0.00014 0.00025
H27 -0.00011 0.00013 -0.00002
H28 -0.00277 -0.00232 0.00326
H29 0.00023 -0.00015 -0.00006
H30 0.00002 0.00004 -0.00030
Cl1 0.00313 -0.00803 0.00573
Cl2 0.00045 -0.00043 -0.00456
Cl3 0.00349 -0.00580 0.00572
Cl4 -0.00027 -0.00035 -0.00641
Cl5 -0.03205 0.05041 0.00426
Cl6 0.00054 0.00006 -0.00581
Tb1 0.00044 -0.00029 0.00057
Tb2 0.00902 -0.00737 -0.00901
Tb3 -0.00054 -0.00017 -0.00021
Tb4 -0.00033 0.00015 -0.00034
Tb5 0.00032 0.00055 0.00058
Tb6 0.00256 -0.00930 -0.00695
Tb7 -0.00035 -0.00003 -0.00027
Tb8 -0.00107 0.00065 -0.00045
Tb9 -0.00057 -0.00009 0.00021
Tb10 0.00778 -0.01276 0.01611
Tb11 0.00039 -0.00008 -0.00027
Tb12 0.00129 -0.00114 -0.00039

Cl5 moved by -0.00097 -0.00167 0.01488
H1 -0.00003 -0.00002 0.00021
H2 -0.00009 0.00020 0.00098
H3 -0.00011 0.00022 -0.00004
H4 0.00020 0.00003 0.00045
H5 -0.00090 -0.00007 0.00075
H6 -0.00014 0.00021 0.00092
H7 -0.00018 -0.00014 0.00113
H8 -0.00048 0.00012 0.00054
H9 -0.00005 0.00005 0.00086
H10 0.00003 -0.00001 -0.00010
H11 -0.00009 -0.00004 0.00035
H12 0.00016 -0.00024 0.00091
H13 0.00023 -0.00025 -0.00004
H14 -0.00002 0.00007 0.00050
H15 0.00037 0.00050 0.00018
H16 0.00010 0.00005 0.00077
H17 0.00001 0.00004 0.00108
H18 0.00101 -0.00155 0.00081
H19 0.00023 0.00011 0.00087
H20 0.00000 0.00003 0.00044
H21 -0.00002 -0.00001 0.00015
H22 -0.00046 -0.00024 0.00146
H23 0.00153 -0.00007 0.01353
H24 -0.00001 -0.00002 0.00059
H25 0.00009 -0.00036 0.00061
H26 0.00037 -0.00005 0.00098
H27 -0.00011 0.00012 0.00109
H28 0.00020 0.00036 0.00175
H29 0.00024 -0.00018 0.00093
H30 0.00001 0.00003 0.00013
Cl1 -0.00032 -0.00057 0.00058
Cl2 0.00071 -0.00090 -0.00324
Cl3 -0.00043 -0.00135 0.00056
Cl4 0.00049 0.00096 -0.00349
Cl5 0.00399 0.00668 -0.10137
Cl6 -0.00095 0.00004 -0.00289
Tb1 0.00053 -0.00032 -0.00189
Tb2 -0.01849 -0.00105 0.03701
Tb3 -0.00047 -0.00033 -0.00294
Tb4 -0.00020 -0.00065 -0.00230
Tb5 0.00030 0.00038 -0.00187
Tb6 0.00643 0.01005 0.03053
Tb7 -0.00013 0.00013 -0.00290
Tb8 -0.00049 0.00050 -0.00234
Tb9 -0.00066 0.00010 -0.00212
Tb10 0.00669 -0.01254 0.03373
Tb11 0.00013 -0.00011 -0.00293
Tb12 0.00078 0.00008 -0.00491

Cl5 moved by 0.00097 0.00167 -0.01488
H1 -0.00003 -0.00003 -0.00060
H2 -0.00005 0.00008 -0.00070
H3 0.00011 -0.00028 0.00003
H4 -0.00003 0.00003 -0.00041
H5 0.00049 -0.00013 -0.00065
H6 -0.00007 0.00021 -0.00109
H7 -0.00016 -0.00012 -0.00111
H8 0.00042 -0.00018 -0.00078
H9 0.00001 -0.00001 -0.00100
H10 0.00004 -0.00001 -0.00100
H11 -0.00008 -0.00002 -0.00041
H12 0.00004 -0.00018 -0.00077
H13 0.00011 0.00050 -0.00003
H14 0.00008 -0.00001 -0.00012
H15 -0.00032 -0.00052 -0.00008
H16 0.00004 -0.00032 -0.00108
H17 -0.00002 0.00001 -0.00111
H18 -0.00105 0.00151 0.00027
H19 0.00015 0.00008 -0.00099
H20 0.00000 0.00004 -0.00023
H21 -0.00003 -0.00002 -0.00062
H22 -0.00022 0.00001 -0.00147
H23 -0.00128 -0.00018 -0.01309
H24 0.00006 0.00005 -0.00013
H25 -0.00057 0.00065 -0.00050
H26 0.00031 0.00028 -0.00099
H27 -0.00010 0.00013 -0.00115
H28 -0.00021 -0.00042 -0.00111
H29 0.00024 -0.00013 -0.00106
H30 0.00001 0.00003 -0.00075
Cl1 0.00047 0.00064 0.01101
Cl2 -0.00056 0.00136 -0.00837
Cl3 0.00026 0.00094 0.01098
Cl4 -0.00064 -0.00105 -0.00814
Cl5 -0.00408 -0.00642 0.10929
Cl6 0.00139 0.00005 -0.00768
Tb1 0.00034 -0.00026 0.00302
Tb2 0.01759 0.00074 -0.03555
Tb3 -0.00037 -0.00047 0.00242
Tb4 -0.00045 -0.00045 0.00129
Tb5 0.00035 0.00072 0.00296
Tb6 -0.00522 -0.00864 -0.02949
Tb7 -0.00029 0.00019 0.00248
Tb8 -0.00037 0.00009 0.00128
Tb9 -0.00050 -0.00031 0.00279
Tb10 -0.00638 0.01173 -0.03236
Tb11 0.00018 -0.00005 0.00251
Tb12 0.00037 0.00014 0.00428

Tb1 moved by 0.01500 0.00000 0.00000
H1 0.01459 0.01341 -0.00353
H2 0.00117 0.00838 -0.00215
H3 0.00000 0.00011 -0.00061
H4 -0.00002 0.00000 -0.00004
H5 0.00030 -0.00008 -0.00039
H6 0.00747 0.00006 0.00246
H7 0.00430 -0.00108 -0.00102
H8 -0.00007 -0.00004 -0.00011
H9 0.01000 0.00055 -0.00189
H10 0.00028 -0.00070 -0.00179
H11 0.01497 -0.01365 0.00210
H12 0.00774 -0.00198 0.00049
H13 0.00014 -0.00003 -0.00069
H14 0.00027 -0.00034 0.00063
H15 -0.00015 -0.00035 -0.00009
H16 -0.00061 -0.00185 0.00047
H17 0.00005 -0.00257 0.00017
H18 -0.00005 -0.00001 0.00043
H19 0.00444 -0.00544 0.00096
H20 0.00048 0.00035 -0.00057
H21 0.03534 0.00027 0.00481
H22 0.01606 -0.00077 -0.00663
H23 -0.00003 0.00000 0.00157
H24 0.00025 0.00081 0.00004
H25 -0.00041 0.00049 -0.00001
H26 -0.00078 0.00193 0.00066
H27 -0.00078 0.00330 0.00021
H28 0.00001 0.00002 0.00023
H29 -0.00530 -0.00038 -0.00249
H30 -0.00082 0.00009 0.00156
Cl1 0.00006 0.00004 0.00566
Cl2 0.00155 0.00020 -0.00603
Cl3 -0.00011 -0.00021 0.00563
Cl4 -0.00067 -0.00037 -0.00594
Cl5 -0.00018 -0.00005 0.00534
Cl6 -0.00043 0.00043 -0.00531
Tb1 -0.18507 0.00061 0.00535
Tb2 -0.00027 -0.00015 0.00050
Tb3 -0.00119 -0.00267 -0.00486
Tb4 -0.00043 -0.00217 0.00559
Tb5 0.03482 0.00699 -0.00233
Tb6 0.00064 0.00095 0.00047
Tb7 -0.00131 0.00226 -0.00605
Tb8 0.00088 0.00274 0.00495
Tb9 0.03595 -0.00770 -0.00008
Tb10 0.00011 -0.00048 0.00034
Tb11 0.00364 -0.00111 0.01193
Tb12 0.00315 0.00022 -0.00993

Tb1 moved by -0.01500 0.00000 0.00000
H1 -0.01434 -0.01299 0.00312
H2 -0.00143 -0.00819 0.00246
H3 0.00001 -0.00018 0.00064
H4 0.00019 0.00005 0.00010
H5 -0.00068 -0.00012 0.00050
H6 -0.00754 0.00035 -0.00236
H7 -0.00450 0.00086 0.00071
H8 0.00006 -0.00003 -0.00011
H9 -0.01034 -0.00022 0.00190
H10 -0.00021 0.00069 0.00073
H11 -0.01477 0.01305 -0.00209
H12 -0.00774 0.00141 -0.00040
H13 0.00020 0.00029 0.00064
H14 -0.00022 0.00039 -0.00025
H15 0.00018 0.00031 0.00023
H16 0.00075 0.00158 -0.00078
H17 -0.00010 0.00264 -0.00019
H18 -0.00002 0.00002 0.00065
H19 -0.00427 0.00552 -0.00100
H20 -0.00048 -0.00027 0.00078
H21 -0.03888 -0.00027 -0.00571
H22 -0.01487 0.00041 0.00579
H23 0.00026 -0.00025 -0.00152
H24 -0.00019 -0.00079 0.00044
H25 -0.00008 -0.00017 0.00013
H26 0.00147 -0.00172 -0.00066
H27 0.00056 -0.00305 -0.00026
H28 -0.00002 -0.00007 0.00038
H29 0.00679 0.00005 0.00261
H30 0.00087 -0.00003 -0.00225
Cl1 0.00007 0.00000 0.00592
Cl2 -0.00136 0.00020 -0.00550
Cl3 -0.00008 -0.00019 0.00590
Cl4 0.00054 0.00032 -0.00564
Cl5 -0.00022 -0.00005 0.00514
Cl6 0.00082 -0.00032 -0.00519
Tb1 0.18615 -0.00096 -0.00315
Tb2 0.00069 -0.00017 -0.00003
Tb3 0.00039 0.00194 0.00427
Tb4 -0.00020 0.00111 -0.00667
Tb5 -0.03411 -0.00550 0.00331
Tb6 0.00019 -0.00015 0.00011
Tb7 0.00089 -0.00204 0.00559
Tb8 -0.00174 -0.00220 -0.00602
Tb9 -0.03703 0.00712 0.00062
Tb10 -0.00041 0.00064 0.00013
Tb11 -0.00330 0.00095 -0.01232
Tb12 -0.00195 0.00001 0.00930

Tb1 moved by -0.00750 0.01299 0.00000
H1 0.00516 0.01969 0.00021
H2 0.00687 -0.01220 0.00470
H3 0.00024 -0.00027 0.00123
H4 0.00015 0.00038 -0.00002
H5 -0.00048 0.00028 0.00042
H6 -0.00403 0.00417 -0.00240
H7 -0.00332 0.00464 -0.00034
H8 0.00003 -0.00005 -0.00009
H9 -0.00502 0.00903 0.00432
H10 -0.00066 -0.00015 -0.00136
H11 -0.01824 0.03116 -0.00480
H12 -0.00537 0.00529 0.00117
H13 0.00010 0.00000 -0.00097
H14 -0.00054 -0.00004 0.00131
H15 0.00038 -0.00007 0.00016
H16 0.00292 0.00068 -0.00076
H17 0.00250 0.00067 -0.00039
H18 -0.00005 -0.00003 0.00056
H19 -0.00685 0.00148 0.00092
H20 0.00002 0.00003 0.00141
H21 -0.01917 0.00534 -0.00184
H22 -0.00889 0.00943 0.00350
H23 0.00013 -0.00006 -0.00091
H24 0.00065 -0.00090 0.00018
H25 -0.00042 -0.00016 0.00022
H26 -0.00152 -0.00059 -0.00055
H27 -0.00179 -0.00143 -0.00033
H28 0.00003 -0.00009 0.00047
H29 0.00334 0.00626 0.00136
H30 0.00042 0.00052 -0.00089
Cl1 0.00006 0.00001 0.00595
Cl2 -0.00063 0.00143 -0.00546
Cl3 -0.00007 -0.00021 0.00568
Cl4 0.00054 -0.00039 -0.00569
Cl5 -0.00021 -0.00005 0.00517
Cl6 0.00022 -0.00066 -0.00512
Tb1 0.09333 -0.14848 -0.00486
Tb2 0.00043 -0.00055 0.00012
Tb3 -0.00240 0.00287 0.00900
Tb4 -0.00252 0.00115 -0.01301
Tb5 -0.02474 0.02823 0.00166
Tb6 -0.00020 0.00032 0.00022
Tb7 0.00149 0.00132 -0.00621
Tb8 0.00103 0.00118 0.00507
Tb9 -0.01202 0.03289 0.00270
Tb10 0.00024 0.00056 0.00017
Tb11 -0.00135 -0.00129 -0.00633
Tb12 0.00022 -0.00137 0.00442

Tb1 moved by 0.00750 -0.01299 0.00000
H1 -0.00494 -0.01924 -0.00062
H2 -0.00717 0.01271 -0.00436
H3 -0.00022 0.00020 -0.00118
H4 0.00002 -0.00033 0.00008
H5 0.00010 -0.00048 -0.00031
H6 0.00387 -0.00377 0.00257
H7 0.00294 -0.00481 0.00004
H8 -0.00004 -0.00002 -0.00012
H9 0.00419 -0.00761 -0.00376
H10 0.00073 0.00014 0.00028
H11 0.01992 -0.03439 0.00528
H12 0.00546 -0.00622 -0.00117
H13 0.00024 0.00025 0.00093
H14 0.00059 0.00010 -0.00094
H15 -0.00034 0.00003 -0.00003
H16 -0.00274 -0.00095 0.00045
H17 -0.00251 -0.00063 0.00037
H18 -0.00003 0.00004 0.00052
H19 0.00730 -0.00151 -0.00098
H20 -0.00003 0.00006 -0.00125
H21 0.01852 -0.00535 0.00135
H22 0.00882 -0.00976 -0.00373
H23 0.00010 -0.00019 0.00095
H24 -0.00060 0.00094 0.00034
H25 -0.00008 0.00047 -0.00010
H26 0.00220 0.00078 0.00054
H27 0.00159 0.00168 0.00029
H28 -0.00004 0.00003 0.00014
H29 -0.00273 -0.00674 -0.00144
H30 -0.00040 -0.00046 0.00029
Cl1 0.00007 0.00004 0.00563
Cl2 0.00082 -0.00103 -0.00606
Cl3 -0.00011 -0.00020 0.00586
Cl4 -0.00066 0.00035 -0.00589
Cl5 -0.00019 -0.00005 0.00532
Cl6 0.00016 0.00076 -0.00538
Tb1 -0.09363 0.14966 0.00486
Tb2 0.00000 0.00022 0.00032
Tb3 0.00152 -0.00361 -0.00952
Tb4 0.00186 -0.00221 0.01178
Tb5 0.02498 -0.02734 -0.00051
Tb6 0.00103 0.00048 0.00032
Tb7 -0.00198 -0.00103 0.00575
Tb8 -0.00194 -0.00061 -0.00612
Tb9 0.01124 -0.03282 -0.00195
Tb10 -0.00053 -0.00038 0.00028
Tb11 0.00171 0.00118 0.00587
Tb12 0.00094 0.00162 -0.00499

Tb1 moved by -0.00097 -0.00167 0.01488
H1 -0.00576 -0.00721 0.00886
H2 -0.00357 0.00528 0.00790
H3 -0.00025 0.00037 -0.00168
H4 -0.00001 -0.00007 -0.00086
H5 0.00005 -0.00013 -0.00283
H6 0.00162 -0.00080 0.02184
H7 0.00055 -0.00199 0.02638
H8 -0.00004 -0.00005 -0.00089
H9 -0.00409 0.00438 0.01569
H10 -0.00084 -0.00176 -0.00168
H11 0.00455 -0.00999 0.01054
H12 0.00182 0.00332 0.01434
H13 -0.00001 -0.00028 -0.00146
H14 0.00082 0.00097 -0.00087
H15 0.00004 -0.00027 -0.00110
H16 -0.00022 -0.00020 0.00308
H17 -0.00034 -0.00013 0.00339
H18 -0.00003 -0.00001 -0.00033
H19 0.00058 0.00037 0.01161
H20 -0.00039 0.00058 -0.00032
H21 0.00308 0.00012 0.00941
H22 -0.01026 -0.00094 0.01926
H23 0.00062 -0.00019 -0.00155
H24 0.00072 -0.00098 -0.00087
H25 0.00001 0.00042 -0.00114
H26 0.00082 -0.00025 0.00317
H27 0.00072 -0.00035 0.00341
H28 -0.00003 0.00001 -0.00058
H29 -0.00017 -0.00127 0.01214
H30 0.00214 -0.00016 -0.00216
Cl1 0.00004 0.00012 0.00335
Cl2 0.00003 -0.00008 -0.01035
Cl3 -0.00016 -0.00032 0.00335
Cl4 -0.00026 -0.00013 -0.00756
Cl5 -0.00011 -0.00003 0.00279
Cl6 0.00060 0.00016 -0.00703
Tb1 0.01634 0.01585 -0.16430
Tb2 0.00031 -0.00009 0.00597
Tb3 -0.00650 0.01099 0.00802
Tb4 0.00480 -0.00872 0.00788
Tb5 -0.00287 -0.00535 -0.01893
Tb6 0.00050 0.00037 0.00522
Tb7 -0.00590 -0.01061 0.01114
Tb8 0.00462 0.00937 0.00582
Tb9 -0.00268 -0.00075 -0.01961
Tb10 -0.00017 0.00002 0.00519
Tb11 0.01118 0.00007 0.00842
Tb12 -0.01189 0.00035 0.00794

Tb1 moved by 0.00097 0.00167 -0.01488
H1 0.00573 0.00719 -0.00915
H2 0.00344 -0.00501 -0.00770
H3 0.00025 -0.00043 0.00170
H4 0.00018 0.00012 0.00093
H5 -0.00043 -0.00007 0.00289
H6 -0.00210 0.00124 -0.02439
H7 -0.00083 0.00165 -0.02381
H8 0.00003 -0.00002 0.00068
H9 0.00395 -0.00413 -0.01568
H10 0.00088 0.00168 0.00053
H11 -0.00468 0.00988 -0.01069
H12 -0.00169 -0.00386 -0.01424
H13 0.00035 0.00053 0.00142
H14 -0.00080 -0.00098 0.00133
H15 -0.00001 0.00023 0.00124
H16 0.00038 -0.00005 -0.00339
H17 0.00033 0.00018 -0.00338
H18 -0.00005 0.00003 0.00142
H19 -0.00033 -0.00039 -0.01152
H20 0.00038 -0.00048 0.00049
H21 -0.00299 -0.00014 -0.00984
H22 0.01018 0.00066 -0.01956
H23 -0.00040 -0.00006 0.00159
H24 -0.00069 0.00106 0.00138
H25 -0.00051 -0.00012 0.00127
H26 -0.00016 0.00048 -0.00317
H27 -0.00093 0.00062 -0.00344
H28 0.00002 -0.00007 0.00119
H29 0.00070 0.00095 -0.01221
H30 -0.00204 0.00021 0.00147
Cl1 0.00009 -0.00007 0.00821
Cl2 0.00016 0.00048 -0.00115
Cl3 -0.00002 -0.00009 0.00817
Cl4 0.00013 0.00008 -0.00401
Cl5 -0.00028 -0.00007 0.00769
Cl6 -0.00020 -0.00006 -0.00346
Tb1 -0.01585 -0.01608 0.16535
Tb2 0.00012 -0.00023 -0.00551
Tb3 0.00558 -0.01164 -0.00839
Tb4 -0.00553 0.00769 -0.00920
Tb5 0.00350 0.00644 0.01994
Tb6 0.00034 0.00043 -0.00466
Tb7 0.00540 0.01078 -0.01128
Tb8 -0.00553 -0.00885 -0.00709
Tb9 0.00154 0.00054 0.02021
Tb10 -0.00013 0.00015 -0.00473
Tb11 -0.01074 -0.00024 -0.00864
Tb12 0.01326 -0.00016 -0.00879

Tb2 moved by 0.01500 0.00000 0.00000
H1 -0.00007 -0.00003 -0.00021
H2 -0.00012 0.00045 0.00094
H3 0.00657 0.00324 0.00043
H4 -0.00107 0.00002 0.00114
H5 0.00785 -0.00004 0.00083
H6 0.00063 0.00018 -0.00032
H7 -0.00012 -0.00013 0.00000
H8 0.03786 -0.00002 0.00036
H9 0.00000 0.00002 0.00003
H10 0.00003 0.00000 -0.00054
H11 -0.00008 0.00000 -0.00004
H12 0.00028 -0.00037 0.00090
H13 0.00720 -0.00272 0.00025
H14 0.00029 -0.00022 -0.00022
H15 -0.00044 -0.00274 0.00076
H16 -0.00034 -0.00042 -0.00028
H17 -0.00001 -0.00001 -0.00001
H18 0.01347 0.01208 0.00141
H19 0.00019 0.00008 0.00005
H20 0.00001 0.00004 0.00008
H21 -0.00001 -0.00002 -0.00031
H22 -0.00043 0.00010 -0.00162
H23 -0.01007 -0.00004 -0.00456
H24 0.00028 0.00027 -0.00019
H25 -0.00061 0.00289 0.00069
H26 -0.00007 0.00034 -0.00012
H27 -0.00014 0.00018 -0.00004
H28 0.01358 -0.01226 0.00104
H29 0.00019 -0.00018 -0.00024
H30 0.00001 0.00003 -0.00029
Cl1 0.00953 -0.00236 0.01190
Cl2 0.00022 -0.00002 -0.00581
Cl3 0.00930 0.00221 0.01184
Cl4 0.00004 0.00019 -0.00584
Cl5 0.01840 -0.00008 -0.01240
Cl6 -0.00007 0.00006 -0.00518
Tb1 -0.00005 -0.00032 0.00061
Tb2 -0.18905 -0.00034 0.00416
Tb3 -0.00045 -0.00041 -0.00030
Tb4 -0.00131 -0.00210 -0.00605
Tb5 0.00057 0.00110 0.00057
Tb6 0.03808 0.00898 0.00005
Tb7 -0.00019 0.00016 -0.00026
Tb8 -0.00151 0.00167 -0.00616
Tb9 -0.00033 -0.00067 0.00034
Tb10 0.03744 -0.00846 -0.00023
Tb11 0.00015 -0.00009 -0.00015
Tb12 0.00437 -0.00024 0.01296

Tb2 moved by -0.01500 0.00000 0.00000
H1 0.00001 -0.00003 -0.00017
H2 -0.00002 -0.00017 -0.00064
H3 -0.00691 -0.00308 -0.00034
H4 0.00127 0.00003 -0.00113
H5 -0.00814 -0.00017 -0.00085
H6 -0.00083 0.00023 0.00018
H7 -0.00022 -0.00012 0.00004
H8 -0.04197 -0.00005 -0.00040
H9 -0.00003 0.00002 -0.00017
H10 0.00004 -0.00001 -0.00055
H11 -0.00008 -0.00006 -0.00002
H12 -0.00008 -0.00006 -0.00075
H13 -0.00722 0.00274 -0.00022
H14 -0.00023 0.00027 0.00061
H15 0.00046 0.00268 -0.00065
H16 0.00049 0.00014 -0.00002
H17 0.00001 0.00007 -0.00001
H18 -0.01333 -0.01164 -0.00016
H19 0.00019 0.00012 -0.00016
H20 0.00000 0.00003 0.00014
H21 -0.00004 0.00000 -0.00015
H22 -0.00025 -0.00033 0.00159
H23 0.01103 -0.00020 0.00475
H24 -0.00023 -0.00024 0.00066
H25 0.00010 -0.00255 -0.00059
H26 0.00075 -0.00010 0.00013
H27 -0.00008 0.00008 -0.00001
H28 -0.01338 0.01177 -0.00025
H29 0.00029 -0.00013 0.00012
H30 0.00000 0.00003 -0.00032
Cl1 -0.00958 0.00258 -0.00048
Cl2 -0.00003 0.00042 -0.00571
Cl3 -0.00966 -0.00279 -0.00046
Cl4 -0.00017 -0.00023 -0.00574
Cl5 -0.01733 -0.00002 0.02167
Cl6 0.00046 0.00003 -0.00531
Tb1 0.00091 -0.00026 0.00049
Tb2 0.19169 0.00005 -0.00308
Tb3 -0.00039 -0.00039 -0.00025
Tb4 0.00068 0.00099 0.00500
Tb5 0.00008 0.00000 0.00048
Tb6 -0.03718 -0.00762 0.00059
Tb7 -0.00024 0.00016 -0.00019
Tb8 0.00069 -0.00107 0.00506
Tb9 -0.00081 0.00045 0.00029
Tb10 -0.03766 0.00805 0.00078
Tb11 0.00016 -0.00008 -0.00031
Tb12 -0.00322 0.00045 -0.01348

Tb2 moved by -0.00750 0.01299 0.00000
H1 0.00000 -0.00002 -0.00016
H2 0.00031 -0.00041 -0.00132
H3 -0.00042 0.00164 -0.00055
H4 0.00066 0.00071 -0.00050
H5 -0.00422 0.00886 -0.00029
H6 -0.00044 0.00083 0.00005
H7 -0.00022 -0.00011 0.00003
H8 -0.02030 0.00589 -0.00031
H9 0.00002 0.00004 -0.00026
H10 0.00004 -0.00001 -0.00055
H11 -0.00006 -0.00007 -0.00003
H12 0.00004 -0.00036 0.00097
H13 -0.00640 0.00456 0.00034
H14 -0.00027 0.00019 -0.00029
H15 0.00266 0.00081 -0.00026
H16 0.00056 -0.00006 -0.00016
H17 0.00008 0.00002 -0.00002
H18 0.00302 0.01759 0.00187
H19 0.00014 0.00006 0.00004
H20 0.00000 0.00003 0.00012
H21 -0.00005 -0.00004 -0.00020
H22 -0.00035 -0.00001 0.00089
H23 0.00548 0.00653 0.00237
H24 0.00008 -0.00007 0.00108
H25 -0.00240 -0.00168 -0.00026
H26 0.00021 -0.00008 0.00019
H27 -0.00014 0.00012 -0.00001
H28 -0.01564 0.02796 -0.00141
H29 0.00024 -0.00009 0.00003
H30 0.00000 0.00002 -0.00032
Cl1 -0.00783 0.01307 -0.00788
Cl2 -0.00017 0.00020 -0.00582
Cl3 -0.00211 0.00965 0.01261
Cl4 0.00009 -0.00026 -0.00569
Cl5 -0.00900 0.00713 0.01367
Cl6 0.00032 0.00022 -0.00528
Tb1 0.00068 -0.00066 0.00053
Tb2 0.09529 -0.16979 -0.00136
Tb3 -0.00043 -0.00043 -0.00021
Tb4 -0.00227 0.00234 0.01081
Tb5 -0.00033 0.00048 0.00058
Tb6 -0.02687 0.02810 -0.00064
Tb7 -0.00023 0.00026 -0.00025
Tb8 0.00198 0.00188 -0.00670
Tb9 -0.00020 0.00035 0.00026
Tb10 -0.01046 0.03630 0.00162
Tb11 0.00017 -0.00013 -0.00024
Tb12 -0.00127 -0.00158 -0.00706

Tb2 moved by 0.00750 -0.01299 0.00000
H1 -0.00006 -0.00003 -0.00022
H2 -0.00045 0.00068 0.00160
H3 -0.00035 -0.00043 0.00107
H4 -0.00049 -0.00065 0.00055
H5 0.00377 -0.00898 0.00032
H6 0.00024 -0.00041 -0.00019
H7 -0.00012 -0.00014 0.00001
H8 0.01967 -0.00594 0.00029
H9 -0.00005 0.00000 0.00012
H10 0.00003 -0.00001 -0.00053
H11 -0.00011 0.00001 -0.00002
H12 0.00016 -0.00007 -0.00082
H13 0.00674 -0.00464 -0.00036
H14 0.00033 -0.00015 0.00068
H15 -0.00262 -0.00089 0.00038
H16 -0.00041 -0.00022 -0.00014
H17 -0.00008 0.00003 0.00000
H18 -0.00290 -0.01713 -0.00061
H19 0.00024 0.00013 -0.00014
H20 0.00000 0.00004 0.00010
H21 0.00000 0.00001 -0.00026
H22 -0.00033 -0.00022 -0.00090
H23 -0.00519 -0.00697 -0.00235
H24 -0.00003 0.00010 -0.00063
H25 0.00194 0.00201 0.00035
H26 0.00047 0.00032 -0.00018
H27 -0.00008 0.00013 -0.00003
H28 0.01731 -0.03097 0.00250
H29 0.00024 -0.00022 -0.00015
H30 0.00001 0.00004 -0.00028
Cl1 0.00726 -0.01180 0.01839
Cl2 0.00035 0.00020 -0.00570
Cl3 0.00177 -0.01030 -0.00127
Cl4 -0.00022 0.00021 -0.00588
Cl5 0.00893 -0.00723 -0.00341
Cl6 0.00008 -0.00013 -0.00521
Tb1 0.00018 0.00008 0.00055
Tb2 -0.09473 0.17000 0.00162
Tb3 -0.00041 -0.00037 -0.00035
Tb4 0.00161 -0.00344 -0.01180
Tb5 0.00097 0.00062 0.00046
Tb6 0.02721 -0.02742 0.00136
Tb7 -0.00020 0.00006 -0.00022
Tb8 -0.00284 -0.00125 0.00561
Tb9 -0.00095 -0.00057 0.00036
Tb10 0.01056 -0.03592 -0.00099
Tb11 0.00013 -0.00003 -0.00022
Tb12 0.00240 0.00182 0.00649

Tb2 moved by -0.00097 -0.00167 0.01488
H1 -0.00004 -0.00002 -0.00109
H2 0.00020 -0.00028 -0.00140
H3 -0.00147 0.00163 0.01369
H4 0.00218 -0.00007 -0.00126
H5 0.00178 -0.00151 0.03491
H6 0.00000 -0.00002 -0.00265
H7 -0.00016 -0.00014 -0.00244
H8 -0.00463 -0.00082 0.00881
H9 0.00008 -0.00007 -0.00199
H10 0.00004 0.00000 -0.00146
H11 -0.00010 -0.00001 -0.00082
H12 0.00022 0.00021 -0.00196
H13 -0.00069 -0.00254 0.01397
H14 -0.00002 -0.00019 -0.00049
H15 -0.00002 0.00008 0.00274
H16 0.00019 -0.00061 -0.00170
H17 -0.00001 0.00005 -0.00224
H18 0.00043 0.00131 0.01214
H19 0.00013 0.00010 -0.00202
H20 -0.00001 0.00004 -0.00071
H21 -0.00003 0.00002 -0.00110
H22 -0.00066 -0.00005 -0.00173
H23 -0.00179 -0.00096 0.01001
H24 -0.00003 0.00009 -0.00065
H25 0.00028 0.00023 0.00274
H26 0.00063 0.00055 -0.00157
H27 -0.00012 0.00013 -0.00226
H28 0.00290 -0.00729 0.01228
H29 0.00021 -0.00006 -0.00197
H30 0.00002 0.00002 -0.00119
Cl1 0.00686 -0.01407 0.03828
Cl2 0.00015 0.00029 -0.00842
Cl3 0.00615 0.01123 0.03603
Cl4 -0.00007 -0.00008 -0.00844
Cl5 -0.01929 -0.00101 0.04090
Cl6 0.00014 0.00002 -0.00793
Tb1 0.00073 -0.00020 0.00629
Tb2 0.01585 0.02217 -0.17359
Tb3 -0.00047 -0.00033 0.00535
Tb4 -0.00595 0.00979 0.00812
Tb5 0.00033 0.00058 0.00546
Tb6 -0.00172 -0.00526 -0.02752
Tb7 -0.00025 0.00011 0.00555
Tb8 -0.00642 -0.01037 0.01077
Tb9 -0.00070 -0.00028 0.00527
Tb10 -0.00461 -0.00259 -0.02783
Tb11 0.00024 -0.00011 0.00539
Tb12 0.00954 0.00030 0.00774

Tb2 moved by 0.00097 0.00167 -0.01488
H1 -0.00002 -0.00003 0.00070
H2 -0.00034 0.00056 0.00171
H3 0.00136 -0.00151 -0.01347
H4 -0.00190 0.00013 0.00122
H5 -0.00195 0.00130 -0.03193
H6 -0.00021 0.00045 0.00257
H7 -0.00018 -0.00011 0.00250
H8 0.00470 0.00074 -0.00915
H9 -0.00011 0.00011 0.00187
H10 0.00003 -0.00001 0.00038
H11 -0.00007 -0.00005 0.00077
H12 -0.00001 -0.00063 0.00213
H13 0.00077 0.00238 -0.01364
H14 0.00007 0.00022 0.00086
H15 0.00005 -0.00013 -0.00258
H16 -0.00005 0.00032 0.00141
H17 0.00000 0.00001 0.00223
H18 -0.00049 -0.00129 -0.01111
H19 0.00025 0.00010 0.00193
H20 0.00002 0.00003 0.00093
H21 -0.00003 -0.00004 0.00064
H22 -0.00001 -0.00019 0.00173
H23 0.00206 0.00070 -0.00983
H24 0.00008 -0.00005 0.00110
H25 -0.00076 0.00009 -0.00260
H26 0.00005 -0.00030 0.00158
H27 -0.00010 0.00013 0.00222
H28 -0.00284 0.00709 -0.01174
H29 0.00027 -0.00025 0.00186
H30 -0.00001 0.00004 0.00059
Cl1 -0.00731 0.01517 -0.02760
Cl2 0.00004 0.00011 -0.00308
Cl3 -0.00671 -0.01234 -0.02500
Cl4 -0.00007 0.00003 -0.00311
Cl5 0.02025 0.00089 -0.03141
Cl6 0.00025 0.00007 -0.00254
Tb1 0.00014 -0.00038 -0.00523
Tb2 -0.01593 -0.02237 0.17220
Tb3 -0.00037 -0.00047 -0.00594
Tb4 0.00525 -0.01073 -0.00900
Tb5 0.00032 0.00052 -0.00443
Tb6 0.00256 0.00608 0.02822
Tb7 -0.00018 0.00021 -0.00604
Tb8 0.00547 0.01076 -0.01163
Tb9 -0.00045 0.00006 -0.00466
Tb10 0.00432 0.00273 0.02843
Tb11 0.00006 -0.00006 -0.00589
Tb12 -0.00832 -0.00007 -0.00821

Tb3 moved by 0.01500 0.00000 0.00000
H1 -0.00012 -0.00003 0.00072
H2 0.00064 0.00010 0.00027
H3 0.00002 -0.00003 0.00001
H4 0.00009 0.00000 0.00004
H5 -0.00018 -0.00003 0.00015
H6 0.00013 0.00046 0.00063
H7 0.00322 0.00785 0.00234
H8 0.00000 -0.00003 -0.00009
H9 0.00970 0.00106 -0.00056
H10 0.03523 0.00044 -0.00279
H11 0.00020 0.00082 -0.00064
H12 -0.00015 0.00027 0.00002
H13 0.00017 0.00020 -0.00001
H14 0.00003 0.00004 0.00019
H15 -0.00006 0.00000 -0.00013
H16 -0.00014 -0.00039 -0.00187
H17 0.00118 0.00044 -0.00085
H18 -0.00003 0.00001 0.00060
H19 -0.00029 0.00273 -0.00038
H20 0.01492 -0.01398 -0.00007
H21 0.00027 -0.00019 -0.00067
H22 -0.00048 -0.00028 0.00014
H23 0.00010 -0.00020 0.00004
H24 -0.00001 0.00000 0.00028
H25 -0.00020 0.00012 0.00015
H26 0.00030 -0.00029 0.00068
H27 0.00702 -0.00350 0.00040
H28 -0.00001 -0.00004 0.00026
H29 -0.00027 -0.00300 -0.00043
H30 0.01345 0.01111 0.00091
Cl1 0.00019 -0.00020 0.00574
Cl2 0.01085 -0.00414 0.00294
Cl3 -0.00038 -0.00018 0.00587
Cl4 0.01381 -0.00031 -0.01834
Cl5 -0.00010 0.00015 0.00522
Cl6 0.00985 0.00335 0.00170
Tb1 -0.00039 -0.00302 -0.00593
Tb2 0.00018 -0.00019 0.00018
Tb3 -0.19553 -0.00294 -0.00239
Tb4 -0.00078 -0.00054 -0.00057
Tb5 0.00354 0.00088 0.01227
Tb6 0.00040 0.00042 0.00031
Tb7 0.03736 -0.00910 -0.00110
Tb8 -0.00021 -0.00029 -0.00052
Tb9 -0.00090 0.00311 -0.00547
Tb10 -0.00011 0.00010 0.00017
Tb11 0.03669 0.00854 0.00098
Tb12 0.00078 0.00070 -0.00042

Tb3 moved by -0.01500 0.00000 0.00000
H1 0.00005 -0.00003 -0.00108
H2 -0.00079 0.00018 0.00001
H3 -0.00002 -0.00003 0.00000
H4 0.00008 0.00005 0.00001
H5 -0.00020 -0.00016 -0.00004
H6 -0.00032 -0.00003 -0.00079
H7 -0.00336 -0.00806 -0.00227
H8 0.00000 -0.00003 -0.00013
H9 -0.00986 -0.00100 0.00050
H10 -0.03181 -0.00044 0.00124
H11 -0.00037 -0.00088 0.00058
H12 0.00036 -0.00068 0.00014
H13 0.00017 0.00006 -0.00003
H14 0.00003 0.00002 0.00019
H15 0.00009 -0.00004 0.00026
H16 0.00026 0.00012 0.00157
H17 -0.00275 -0.00033 0.00030
H18 -0.00005 0.00001 0.00049
H19 0.00071 -0.00251 0.00029
H20 -0.01526 0.01458 0.00009
H21 -0.00032 0.00017 0.00019
H22 -0.00020 0.00004 -0.00015
H23 0.00012 -0.00006 0.00001
H24 0.00006 0.00002 0.00018
H25 -0.00028 0.00019 -0.00003
H26 0.00039 0.00051 -0.00066
H27 -0.00697 0.00389 -0.00046
H28 0.00000 -0.00002 0.00035
H29 0.00077 0.00265 0.00034
H30 -0.01374 -0.01146 -0.00171
Cl1 -0.00006 0.00025 0.00583
Cl2 -0.01050 0.00426 -0.01424
Cl3 0.00020 -0.00022 0.00566
Cl4 -0.01535 0.00026 0.00784
Cl5 -0.00029 -0.00025 0.00527
Cl6 -0.00933 -0.00300 -0.01200
Tb1 0.00119 0.00242 0.00697
Tb2 0.00024 -0.00013 0.00029
Tb3 0.19448 0.00179 0.00205
Tb4 0.00014 -0.00055 -0.00047
Tb5 -0.00285 0.00022 -0.01127
Tb6 0.00044 0.00038 0.00024
Tb7 -0.03791 0.00989 0.00047
Tb8 -0.00066 0.00087 -0.00057
Tb9 -0.00030 -0.00332 0.00609
Tb10 -0.00020 0.00006 0.00029
Tb11 -0.03638 -0.00916 -0.00161
Tb12 0.00036 -0.00047 -0.00021

Tb3 moved by -0.00750 0.01299 0.00000
H1 0.00005 0.00032 -0.00060
H2 -0.00042 0.00078 -0.00011
H3 -0.00003 0.00001 0.00000
H4 0.00006 0.00001 0.00002
H5 -0.00015 -0.00013 -0.00013
H6 -0.00024 0.00003 -0.00167
H7 0.00524 -0.00965 -0.00471
H8 0.00000 -0.00004 -0.00010
H9 -0.00405 0.00687 0.00085
H10 -0.01671 0.00568 0.00015
H11 0.00052 -0.00106 0.00113
H12 0.00012 -0.00067 -0.00004
H13 0.00014 0.00009 -0.00002
H14 0.00005 -0.00001 0.00017
H15 0.00003 -0.00001 0.00018
H16 0.00011 0.00010 0.00068
H17 -0.00143 0.00773 0.00020
H18 -0.00004 0.00000 0.00051
H19 -0.00198 -0.00156 0.00060
H20 -0.02101 0.03639 0.00040
H21 -0.00037 0.00009 -0.00066
H22 0.00011 -0.00034 -0.00013
H23 0.00017 -0.00012 0.00003
H24 0.00003 0.00003 0.00015
H25 -0.00025 0.00017 0.00016
H26 0.00010 -0.00009 0.00080
H27 -0.00620 0.00460 0.00032
H28 -0.00001 -0.00002 0.00033
H29 0.00281 0.00081 0.00066
H30 0.00354 0.01752 0.00026
Cl1 -0.00018 0.00002 0.00574
Cl2 -0.00852 0.01520 -0.02238
Cl3 0.00004 -0.00001 0.00572
Cl4 -0.00709 0.00697 0.00044
Cl5 -0.00006 -0.00027 0.00532
Cl6 -0.00245 0.00961 0.00095
Tb1 -0.00118 0.00316 0.01370
Tb2 0.00022 -0.00018 0.00031
Tb3 0.09560 -0.16620 0.00325
Tb4 -0.00006 -0.00095 -0.00047
Tb5 -0.00029 -0.00110 -0.00510
Tb6 0.00045 0.00039 0.00025
Tb7 -0.01207 0.03664 -0.00078
Tb8 -0.00007 0.00077 -0.00053
Tb9 0.00127 -0.00021 -0.00522
Tb10 -0.00017 0.00011 0.00020
Tb11 -0.02560 0.02847 -0.00056
Tb12 -0.00003 0.00005 -0.00028

Tb3 moved by 0.00750 -0.01299 0.00000
H1 -0.00012 -0.00037 0.00022
H2 0.00027 -0.00051 0.00038
H3 0.00003 -0.00006 0.00002
H4 0.00011 0.00004 0.00003
H5 -0.00024 -0.00006 0.00023
H6 0.00004 0.00040 0.00153
H7 -0.00521 0.00876 0.00461
H8 0.00000 -0.00003 -0.00012
H9 0.00406 -0.00691 -0.00086
H10 0.01726 -0.00567 -0.00140
H11 -0.00067 0.00097 -0.00114
H12 0.00009 0.00026 0.00020
H13 0.00020 0.00016 -0.00002
H14 0.00001 0.00006 0.00021
H15 0.00000 -0.00003 -0.00004
H16 0.00002 -0.00037 -0.00098
H17 0.00103 -0.00748 -0.00029
H18 -0.00003 0.00001 0.00058
H19 0.00238 0.00178 -0.00068
H20 0.01896 -0.03277 -0.00036
H21 0.00032 -0.00011 0.00019
H22 -0.00079 0.00010 0.00012
H23 0.00006 -0.00013 0.00002
H24 0.00003 -0.00001 0.00031
H25 -0.00023 0.00014 -0.00004
H26 0.00058 0.00032 -0.00079
H27 0.00600 -0.00393 -0.00044
H28 0.00000 -0.00003 0.00028
H29 -0.00234 -0.00112 -0.00076
H30 -0.00380 -0.01786 -0.00104
Cl1 0.00032 0.00003 0.00583
Cl2 0.00944 -0.01607 0.01207
Cl3 -0.00023 -0.00040 0.00580
Cl4 0.00672 -0.00695 -0.01186
Cl5 -0.00034 0.00017 0.00517
Cl6 0.00290 -0.00928 -0.01128
Tb1 0.00203 -0.00374 -0.01271
Tb2 0.00021 -0.00014 0.00014
Tb3 -0.09531 0.16350 -0.00444
Tb4 -0.00059 -0.00014 -0.00057
Tb5 0.00099 0.00217 0.00615
Tb6 0.00039 0.00041 0.00030
Tb7 0.01119 -0.03667 0.00024
Tb8 -0.00079 -0.00020 -0.00056
Tb9 -0.00241 -0.00004 0.00585
Tb10 -0.00013 0.00005 0.00025
Tb11 0.02643 -0.02840 0.00001
Tb12 0.00118 0.00017 -0.00035

Tb3 moved by -0.00097 -0.00167 0.01488
H1 0.00017 -0.00001 -0.00103
H2 -0.00006 0.00028 -0.00250
H3 0.00001 -0.00002 -0.00247
H4 0.00008 0.00002 -0.00077
H5 -0.00027 -0.00018 -0.00187
H6 -0.00004 -0.00015 -0.00180
H7 0.00002 -0.00229 0.00986
H8 0.00000 -0.00003 -0.00094
H9 -0.00168 0.00109 0.03194
H10 -0.00766 -0.00109 0.01153
H11 -0.00114 0.00165 -0.00121
H12 -0.00034 -0.00024 -0.00146
H13 0.00018 0.00011 -0.00226
H14 0.00003 0.00002 -0.00070
H15 0.00006 -0.00008 -0.00187
H16 -0.00031 -0.00021 -0.00187
H17 0.00204 -0.00045 0.01381
H18 -0.00003 0.00000 -0.00038
H19 0.00028 0.00006 0.00261
H20 0.00170 -0.00439 0.00912
H21 -0.00009 -0.00006 -0.00094
H22 -0.00002 0.00029 -0.00158
H23 0.00009 -0.00012 -0.00223
H24 0.00001 0.00000 -0.00064
H25 -0.00022 0.00029 -0.00192
H26 0.00062 0.00069 -0.00183
H27 -0.00168 -0.00130 0.01323
H28 -0.00002 -0.00002 -0.00059
H29 -0.00003 0.00035 0.00259
H30 0.00084 0.00096 0.01132
Cl1 0.00012 0.00012 0.00309
Cl2 0.00964 -0.01812 0.03102
Cl3 -0.00015 -0.00023 0.00309
Cl4 -0.01696 -0.00119 0.02773
Cl5 -0.00019 -0.00011 0.00254
Cl6 0.00731 0.01165 0.02530
Tb1 -0.00378 0.00757 0.00841
Tb2 0.00019 -0.00008 0.00590
Tb3 0.01006 0.02446 -0.17222
Tb4 -0.00047 -0.00029 0.00526
Tb5 0.01163 0.00079 0.00935
Tb6 0.00045 0.00039 0.00596
Tb7 -0.00383 -0.00464 -0.02817
Tb8 -0.00033 0.00035 0.00441
Tb9 -0.00676 -0.01082 0.01094
Tb10 -0.00017 -0.00001 0.00605
Tb11 0.00011 -0.00501 -0.02846
Tb12 0.00057 -0.00005 0.00467

Tb3 moved by 0.00097 0.00167 -0.01488
H1 -0.00025 -0.00004 0.00067
H2 -0.00008 0.00001 0.00272
H3 -0.00001 -0.00004 0.00247
H4 0.00009 0.00004 0.00082
H5 -0.00012 -0.00001 0.00196
H6 -0.00016 0.00057 0.00162
H7 -0.00032 0.00199 -0.00995
H8 -0.00001 -0.00004 0.00072
H9 0.00175 -0.00124 -0.03495
H10 0.00790 0.00109 -0.01254
H11 0.00103 -0.00180 0.00125
H12 0.00055 -0.00019 0.00162
H13 0.00016 0.00014 0.00221
H14 0.00003 0.00003 0.00109
H15 -0.00003 0.00004 0.00200
H16 0.00044 -0.00007 0.00155
H17 -0.00226 0.00052 -0.01404
H18 -0.00005 0.00002 0.00146
H19 0.00011 0.00014 -0.00274
H20 -0.00165 0.00440 -0.00879
H21 0.00004 0.00004 0.00048
H22 -0.00067 -0.00053 0.00157
H23 0.00013 -0.00014 0.00226
H24 0.00004 0.00003 0.00110
H25 -0.00026 0.00002 0.00203
H26 0.00007 -0.00045 0.00183
H27 0.00168 0.00197 -0.01363
H28 0.00001 -0.00004 0.00119
H29 0.00051 -0.00067 -0.00274
H30 -0.00083 -0.00091 -0.01187
Cl1 0.00001 -0.00007 0.00845
Cl2 -0.00875 0.01736 -0.04154
Cl3 -0.00004 -0.00018 0.00841
Cl4 0.01563 0.00112 -0.03842
Cl5 -0.00020 0.00001 0.00792
Cl6 -0.00649 -0.01090 -0.03529
Tb1 0.00467 -0.00822 -0.00747
Tb2 0.00023 -0.00024 -0.00540
Tb3 -0.01122 -0.02485 0.17349
Tb4 -0.00018 -0.00081 -0.00627
Tb5 -0.01113 0.00027 -0.00846
Tb6 0.00039 0.00041 -0.00536
Tb7 0.00339 0.00495 0.02756
Tb8 -0.00053 0.00023 -0.00549
Tb9 0.00573 0.01077 -0.01056
Tb10 -0.00014 0.00017 -0.00554
Tb11 0.00023 0.00485 0.02785
Tb12 0.00058 0.00027 -0.00528

Tb4 moved by 0.01500 0.00000 0.00000
H1 -0.00057 0.00003 -0.00178
H2 0.00498 -0.00107 0.00006
H3 0.00386 0.00076 0.00126
H4 0.01461 0.01309 0.00295
H5 0.00383 0.00561 0.00118
H6 0.01112 -0.00113 0.00257
H7 -0.00007 0.00008 -0.00059
H8 0.00050 -0.00032 -0.00075
H9 0.00043 0.00004 0.00000
H10 -0.00002 -0.00001 -0.00045
H11 0.00018 0.00017 0.00009
H12 -0.00040 0.00294 -0.00004
H13 0.00041 0.00298 0.00005
H14 0.03990 -0.00054 0.00327
H15 -0.00529 0.00034 -0.00201
H16 0.00403 -0.00017 -0.00149
H17 -0.00030 -0.00003 0.00160
H18 -0.00101 -0.00003 0.00265
H19 0.00003 0.00040 -0.00014
H20 -0.00003 0.00005 0.00009
H21 0.00029 -0.00080 0.00004
H22 -0.00003 -0.00244 -0.00002
H23 -0.00029 -0.00333 0.00022
H24 0.01386 -0.01273 -0.00341
H25 0.01024 -0.00016 -0.00215
H26 0.00095 -0.00922 -0.00222
H27 -0.00007 -0.00011 -0.00060
H28 0.00025 0.00062 -0.00102
H29 0.00001 -0.00051 0.00000
H30 0.00002 -0.00002 -0.00040
Cl1 0.00150 0.00001 0.00575
Cl2 0.00010 0.00019 -0.00578
Cl3 -0.00069 0.00014 0.00570
Cl4 -0.00008 -0.00004 -0.00557
Cl5 -0.00081 -0.00039 0.00529
Cl6 0.00020 0.00006 -0.00527
Tb1 0.00031 -0.00291 0.00543
Tb2 -0.00078 -0.00301 -0.00580
Tb3 -0.00088 -0.00036 -0.00044
Tb4 -0.17527 0.00527 -0.00028
Tb5 0.00461 -0.00019 -0.01053
Tb6 0.00357 0.00150 0.01204
Tb7 0.00004 -0.00045 -0.00027
Tb8 0.03401 -0.00831 -0.00249
Tb9 -0.00170 0.00193 0.00659
Tb10 -0.00072 0.00296 -0.00445
Tb11 0.00036 0.00049 -0.00036
Tb12 0.03480 0.00861 0.00147

Tb4 moved by -0.01500 0.00000 0.00000
H1 0.00049 -0.00008 0.00135
H2 -0.00520 0.00127 -0.00010
H3 -0.00392 -0.00079 -0.00085
H4 -0.01479 -0.01357 -0.00295
H5 -0.00401 -0.00592 -0.00115
H6 -0.01108 0.00129 -0.00261
H7 -0.00026 -0.00033 0.00064
H8 -0.00050 0.00026 0.00055
H9 -0.00047 0.00000 -0.00015
H10 0.00009 -0.00001 -0.00063
H11 -0.00035 -0.00023 -0.00014
H12 0.00061 -0.00337 0.00020
H13 -0.00003 -0.00274 -0.00010
H14 -0.03626 0.00059 -0.00260
H15 0.00430 -0.00038 0.00185
H16 -0.00534 -0.00021 0.00175
H17 0.00030 0.00009 -0.00163
H18 0.00090 0.00004 -0.00151
H19 0.00034 -0.00020 0.00004
H20 0.00003 0.00001 0.00012
H21 -0.00035 0.00078 -0.00052
H22 -0.00061 0.00219 0.00003
H23 0.00052 0.00308 -0.00018
H24 -0.01411 0.01324 0.00390
H25 -0.01040 0.00078 0.00212
H26 -0.00014 0.00936 0.00224
H27 -0.00015 0.00036 0.00055
H28 -0.00027 -0.00068 0.00161
H29 0.00048 0.00020 -0.00013
H30 -0.00001 0.00008 -0.00022
Cl1 -0.00137 0.00004 0.00582
Cl2 0.00009 0.00022 -0.00575
Cl3 0.00050 -0.00055 0.00583
Cl4 -0.00005 -0.00001 -0.00600
Cl5 0.00042 0.00031 0.00520
Cl6 0.00020 0.00003 -0.00522
Tb1 0.00054 0.00228 -0.00439
Tb2 0.00120 0.00261 0.00626
Tb3 0.00004 -0.00044 -0.00010
Tb4 0.17373 -0.00600 -0.00134
Tb5 -0.00402 0.00128 0.01162
Tb6 -0.00281 -0.00070 -0.01157
Tb7 -0.00046 0.00077 -0.00018
Tb8 -0.03492 0.00930 0.00144
Tb9 0.00053 -0.00209 -0.00594
Tb10 0.00039 -0.00274 0.00494
Tb11 -0.00007 -0.00066 -0.00010
Tb12 -0.03375 -0.00877 -0.00203

Tb4 moved by -0.00750 0.01299 0.00000
H1 0.00016 0.00037 0.00025
H2 -0.00367 0.00665 0.00243
H3 -0.00131 0.00422 -0.00068
H4 0.00407 0.01928 0.00209
H5 0.00327 -0.00567 -0.00262
H6 -0.00691 0.01306 -0.00588
H7 -0.00020 -0.00032 0.00156
H8 -0.00051 0.00023 -0.00078
H9 -0.00028 0.00044 -0.00052
H10 0.00006 -0.00002 -0.00065
H11 -0.00001 -0.00011 -0.00009
H12 -0.00092 -0.00210 0.00075
H13 -0.00225 -0.00205 0.00021
H14 -0.01835 0.00594 -0.00313
H15 0.00248 0.00656 0.00102
H16 -0.00244 0.00746 0.00033
H17 0.00015 0.00009 -0.00067
H18 0.00045 0.00057 -0.00073
H19 -0.00002 -0.00021 -0.00012
H20 0.00004 -0.00002 0.00011
H21 -0.00083 -0.00022 -0.00044
H22 0.00149 0.00016 0.00063
H23 0.00232 0.00126 0.00020
H24 -0.01962 0.03353 0.00571
H25 -0.00561 0.00898 -0.00190
H26 -0.00755 -0.00286 -0.00231
H27 -0.00023 0.00005 -0.00065
H28 0.00037 -0.00081 0.00225
H29 0.00061 -0.00014 -0.00022
H30 -0.00004 0.00002 -0.00038
Cl1 -0.00067 0.00128 0.00552
Cl2 0.00008 0.00022 -0.00566
Cl3 -0.00010 -0.00092 0.00571
Cl4 -0.00005 -0.00003 -0.00592
Cl5 0.00040 -0.00040 0.00510
Cl6 0.00018 0.00003 -0.00538
Tb1 -0.00091 0.00185 -0.00906
Tb2 -0.00062 0.00335 0.01232
Tb3 -0.00019 -0.00082 -0.00001
Tb4 0.09195 -0.16171 0.00318
Tb5 -0.00249 0.00043 0.00600
Tb6 -0.00093 -0.00165 -0.00555
Tb7 0.00014 0.00067 -0.00013
Tb8 -0.01240 0.03548 -0.00085
Tb9 0.00092 0.00061 0.00646
Tb10 0.00228 0.00055 -0.00432
Tb11 -0.00044 -0.00016 -0.00006
Tb12 -0.02188 0.02691 -0.00310

Tb4 moved by 0.00750 -0.01299 0.00000
H1 -0.00022 -0.00042 -0.00063
H2 0.00358 -0.00650 -0.00239
H3 0.00141 -0.00438 0.00105
H4 -0.00419 -0.01982 -0.00210
H5 -0.00316 0.00460 0.00249
H6 0.00753 -0.01432 0.00655
H7 -0.00014 0.00006 -0.00152
H8 0.00051 -0.00029 0.00057
H9 0.00024 -0.00040 0.00037
H10 0.00002 0.00000 -0.00043
H11 -0.00016 0.00005 0.00004
H12 0.00111 0.00167 -0.00057
H13 0.00258 0.00230 -0.00026
H14 0.01898 -0.00592 0.00354
H15 -0.00265 -0.00647 -0.00095
H16 0.00236 -0.00764 -0.00056
H17 -0.00016 -0.00003 0.00066
H18 -0.00051 -0.00056 0.00179
H19 0.00039 0.00041 0.00002
H20 -0.00003 0.00009 0.00011
H21 0.00078 0.00020 -0.00004
H22 -0.00216 -0.00039 -0.00063
H23 -0.00212 -0.00147 -0.00016
H24 0.01795 -0.03047 -0.00480
H25 0.00522 -0.00825 0.00188
H26 0.00809 0.00317 0.00231
H27 0.00001 0.00020 0.00060
H28 -0.00037 0.00071 -0.00156
H29 -0.00012 -0.00018 0.00010
H30 0.00005 0.00004 -0.00023
Cl1 0.00080 -0.00123 0.00605
Cl2 0.00010 0.00018 -0.00586
Cl3 -0.00008 0.00053 0.00583
Cl4 -0.00008 -0.00002 -0.00566
Cl5 -0.00080 0.00030 0.00540
Cl6 0.00021 0.00006 -0.00511
Tb1 0.00181 -0.00247 0.01017
Tb2 0.00107 -0.00369 -0.01194
Tb3 -0.00066 0.00002 -0.00054
Tb4 -0.09230 0.16054 -0.00534
Tb5 0.00310 0.00064 -0.00497
Tb6 0.00169 0.00239 0.00609
Tb7 -0.00056 -0.00035 -0.00033
Tb8 0.01125 -0.03513 -0.00015
Tb9 -0.00203 -0.00083 -0.00580
Tb10 -0.00251 -0.00038 0.00481
Tb11 0.00074 0.00000 -0.00041
Tb12 0.02340 -0.02655 0.00254

Tb4 moved by -0.00097 -0.00167 0.01488
H1 -0.00119 0.00013 -0.00097
H2 -0.00102 0.00183 0.02411
H3 0.00038 0.00067 0.02371
H4 0.00212 0.00314 0.00966
H5 -0.00042 -0.00078 0.01222
H6 0.00393 -0.00998 0.01962
H7 -0.00039 0.00032 -0.00159
H8 -0.00032 -0.00058 -0.00024
H9 -0.00019 0.00018 -0.00286
H10 0.00006 0.00001 -0.00143
H11 -0.00003 -0.00010 -0.00095
H12 0.00042 -0.00018 0.00320
H13 0.00043 0.00063 0.00335
H14 0.00168 -0.00197 0.00886
H15 0.00032 -0.00075 0.01197
H16 -0.00503 -0.00139 0.01462
H17 0.00050 0.00009 -0.00177
H18 0.00202 0.00006 -0.00089
H19 -0.00011 0.00015 -0.00123
H20 0.00003 0.00001 -0.00068
H21 0.00055 0.00137 -0.00144
H22 -0.00042 0.00021 0.00316
H23 0.00022 0.00031 0.00332
H24 -0.00275 0.00176 0.01011
H25 -0.00375 -0.00620 0.01637
H26 -0.00152 -0.00273 0.00869
H27 -0.00032 -0.00022 -0.00148
H28 -0.00099 0.00177 -0.00138
H29 0.00046 0.00008 -0.00123
H30 -0.00001 0.00000 -0.00115
Cl1 0.00006 -0.00005 0.00121
Cl2 0.00007 0.00028 -0.00821
Cl3 -0.00023 0.00010 0.00401
Cl4 0.00003 0.00000 -0.00823
Cl5 0.00007 -0.00002 0.00347
Cl6 0.00013 -0.00006 -0.00765
Tb1 0.00676 -0.01101 0.00899
Tb2 -0.00501 0.00947 0.00863
Tb3 -0.00044 -0.00032 0.00547
Tb4 0.01087 0.02467 -0.16609
Tb5 -0.01093 0.00060 0.00924
Tb6 0.01178 0.00080 0.00909
Tb7 -0.00024 0.00027 0.00473
Tb8 -0.00611 -0.00349 -0.01989
Tb9 0.00405 0.00789 0.00656
Tb10 -0.00705 -0.01150 0.01010
Tb11 0.00014 -0.00013 0.00472
Tb12 0.00137 -0.00535 -0.01981

Tb4 moved by 0.00097 0.00167 -0.01488
H1 0.00107 -0.00018 0.00053
H2 0.00077 -0.00131 -0.02146
H3 -0.00043 -0.00083 -0.02617
H4 -0.00186 -0.00293 -0.00954
H5 0.00007 0.00051 -0.01219
H6 -0.00382 0.00982 -0.01946
H7 0.00005 -0.00058 0.00163
H8 0.00033 0.00054 0.00006
H9 0.00015 -0.00014 0.00278
H10 0.00001 -0.00003 0.00034
H11 -0.00014 0.00005 0.00089
H12 -0.00023 -0.00025 -0.00303
H13 -0.00008 -0.00037 -0.00341
H14 -0.00178 0.00202 -0.00851
H15 -0.00037 0.00071 -0.01191
H16 0.00474 0.00110 -0.01467
H17 -0.00051 -0.00003 0.00176
H18 -0.00218 -0.00005 0.00206
H19 0.00049 0.00005 0.00112
H20 -0.00003 0.00006 0.00089
H21 -0.00056 -0.00133 0.00090
H22 -0.00023 -0.00045 -0.00316
H23 -0.00001 -0.00056 -0.00330
H24 0.00288 -0.00184 -0.00967
H25 0.00353 0.00700 -0.01658
H26 0.00216 0.00294 -0.00865
H27 0.00010 0.00047 0.00143
H28 0.00101 -0.00190 0.00206
H29 0.00003 -0.00039 0.00110
H30 0.00002 0.00006 0.00054
Cl1 0.00007 0.00010 0.01033
Cl2 0.00012 0.00012 -0.00331
Cl3 0.00005 -0.00051 0.00752
Cl4 -0.00016 -0.00005 -0.00333
Cl5 -0.00047 -0.00007 0.00702
Cl6 0.00026 0.00016 -0.00283
Tb1 -0.00578 0.01025 -0.00768
Tb2 0.00548 -0.00991 -0.00841
Tb3 -0.00040 -0.00048 -0.00604
Tb4 -0.01144 -0.02575 0.16495
Tb5 0.01144 0.00052 -0.00795
Tb6 -0.01107 -0.00002 -0.00876
Tb7 -0.00018 0.00005 -0.00519
Tb8 0.00530 0.00406 0.01883
Tb9 -0.00519 -0.00804 -0.00573
Tb10 0.00686 0.01186 -0.00988
Tb11 0.00016 -0.00003 -0.00519
Tb12 -0.00026 0.00558 0.01922

Tb9 moved by 0.01500 0.00000 0.00000
H1 0.01446 -0.01438 0.00020
H2 0.01248 0.00277 0.00366
H3 0.00005 -0.00008 -0.00092
H4 0.00036 -0.00021 -0.00002
H5 -0.00042 -0.00039 0.00015
H6 -0.00082 -0.00266 -0.00069
H7 -0.00087 -0.00261 -0.00036
H8 -0.00003 -0.00006 -0.00009
H9 0.00400 -0.00587 0.00135
H10 0.00026 0.00066 -0.00136
H11 0.03601 0.00010 -0.00480
H12 -0.01405 -0.00005 0.00463
H13 -0.00015 0.00004 0.00120
H14 0.00025 0.00055 0.00131
H15 -0.00017 0.00029 0.00023
H16 0.00039 0.00182 -0.00070
H17 -0.00051 0.00226 -0.00031
H18 -0.00006 0.00004 0.00056
H19 0.01052 -0.00008 0.00435
H20 -0.00001 0.00002 0.00141
H21 0.01418 0.01388 -0.00183
H22 0.00716 0.00187 0.00108
H23 0.00003 0.00000 -0.00093
H24 -0.00107 -0.00007 0.00018
H25 0.00023 0.00022 0.00043
H26 0.00574 0.00154 -0.00232
H27 0.00559 0.00047 -0.00038
H28 -0.00007 -0.00003 0.00047
H29 0.00497 0.00524 0.00091
H30 0.00023 -0.00058 -0.00089
Cl1 0.00007 0.00004 0.00571
Cl2 -0.00052 -0.00013 -0.00567
Cl3 -0.00010 -0.00020 0.00592
Cl4 -0.00070 0.00031 -0.00566
Cl5 -0.00021 -0.00006 0.00517
Cl6 0.00162 0.00005 -0.00494
Tb1 0.03694 0.00758 0.00169
Tb2 0.00046 0.00042 0.00018
Tb3 -0.00071 0.00152 -0.00637
Tb4 -0.00143 0.00050 0.00421
Tb5 0.03463 -0.00604 0.00291
Tb6 0.00063 -0.00018 0.00022
Tb7 0.00362 0.00023 0.00905
Tb8 0.00214 0.00135 -0.01303
Tb9 -0.17540 -0.00646 -0.00511
Tb10 -0.00060 0.00009 0.00012
Tb11 0.00031 -0.00214 -0.00621
Tb12 0.00061 -0.00160 0.00530

Tb9 moved by -0.01500 0.00000 0.00000
H1 -0.01421 0.01383 -0.00061
H2 -0.01300 -0.00297 -0.00358
H3 -0.00004 0.00001 0.00094
H4 -0.00019 0.00026 0.00008
H5 0.00003 0.00018 -0.00004
H6 0.00060 0.00305 0.00052
H7 0.00051 0.00238 0.00041
H8 0.00002 -0.00001 -0.00012
H9 -0.00423 0.00588 -0.00144
H10 -0.00018 -0.00068 0.00028
H11 -0.03985 -0.00017 0.00528
H12 0.01454 -0.00035 -0.00443
H13 0.00048 0.00021 -0.00121
H14 -0.00019 -0.00049 -0.00094
H15 0.00021 -0.00032 -0.00009
H16 -0.00029 -0.00208 0.00038
H17 0.00049 -0.00223 0.00030
H18 -0.00001 -0.00002 0.00052
H19 -0.00854 0.00027 -0.00375
H20 0.00004 0.00005 -0.00125
H21 -0.01392 -0.01340 0.00134
H22 -0.00822 -0.00176 -0.00126
H23 0.00019 -0.00025 0.00097
H24 0.00114 0.00010 0.00034
H25 -0.00072 0.00010 -0.00030
H26 -0.00510 -0.00133 0.00265
H27 -0.00572 -0.00022 -0.00001
H28 0.00006 -0.00003 0.00014
H29 -0.00470 -0.00550 -0.00099
H30 -0.00021 0.00063 0.00029
Cl1 0.00006 0.00001 0.00587
Cl2 0.00071 0.00053 -0.00586
Cl3 -0.00008 -0.00021 0.00561
Cl4 0.00057 -0.00035 -0.00592
Cl5 -0.00018 -0.00004 0.00533
Cl6 -0.00123 0.00004 -0.00554
Tb1 -0.03605 -0.00770 -0.00049
Tb2 -0.00003 -0.00073 0.00027
Tb3 -0.00011 -0.00238 0.00582
Tb4 0.00080 -0.00162 -0.00520
Tb5 -0.03392 0.00667 -0.00174
Tb6 0.00021 0.00097 0.00033
Tb7 -0.00397 0.00009 -0.00947
Tb8 -0.00296 -0.00077 0.01176
Tb9 0.17636 0.00636 0.00465
Tb10 0.00029 0.00007 0.00032
Tb11 0.00001 0.00205 0.00575
Tb12 0.00055 0.00187 -0.00589

Tb9 moved by -0.00750 0.01299 0.00000
H1 -0.01768 0.03168 0.00260
H2 -0.00462 0.01018 0.00268
H3 -0.00022 -0.00005 -0.00061
H4 -0.00022 0.00016 0.00014
H5 0.00024 -0.00012 0.00012
H6 0.00176 0.00160 -0.00011
H7 0.00282 0.00112 0.00023
H8 -0.00001 -0.00007 -0.00012
H9 -0.00697 0.00043 0.00112
H10 0.00053 -0.00080 0.00151
H11 -0.01930 0.00605 0.00294
H12 0.00787 0.00483 -0.00215
H13 0.00035 0.00028 -0.00059
H14 0.00024 -0.00045 -0.00135
H15 -0.00016 -0.00030 -0.00002
H16 -0.00241 -0.00215 -0.00027
H17 -0.00258 -0.00123 0.00007
H18 -0.00001 -0.00004 0.00063
H19 -0.00436 0.00921 -0.00212
H20 0.00001 0.00062 -0.00056
H21 0.00436 0.01884 -0.00390
H22 -0.00311 0.00453 -0.00190
H23 0.00031 -0.00035 0.00164
H24 0.00055 0.00069 0.00052
H25 -0.00049 0.00054 0.00014
H26 -0.00125 0.00513 0.00025
H27 -0.00273 0.00314 0.00084
H28 0.00003 0.00001 0.00022
H29 0.00207 -0.00404 -0.00184
H30 -0.00069 -0.00007 -0.00161
Cl1 0.00007 0.00003 0.00576
Cl2 0.00072 -0.00016 -0.00572
Cl3 -0.00010 -0.00021 0.00575
Cl4 -0.00007 -0.00071 -0.00586
Cl5 -0.00018 -0.00005 0.00546
Cl6 -0.00051 0.00130 -0.00528
Tb1 -0.02442 0.02499 0.00226
Tb2 -0.00039 -0.00026 0.00010
Tb3 0.00248 0.00013 -0.00630
Tb4 0.00196 0.00064 0.00442
Tb5 -0.00912 0.03492 -0.00146
Tb6 0.00082 0.00092 0.00023
Tb7 -0.00238 -0.00172 -0.00494
Tb8 -0.00160 -0.00166 0.00570
Tb9 0.08175 -0.15358 0.00113
Tb10 0.00005 -0.00034 0.00005
Tb11 -0.00242 0.00216 0.01162
Tb12 -0.00096 0.00424 -0.01141

Tb9 moved by 0.00750 -0.01299 0.00000
H1 0.01941 -0.03483 -0.00327
H2 0.00438 -0.01024 -0.00250
H3 0.00023 -0.00001 0.00062
H4 0.00039 -0.00011 -0.00009
H5 -0.00061 -0.00008 -0.00001
H6 -0.00195 -0.00122 -0.00007
H7 -0.00315 -0.00138 -0.00018
H8 0.00000 0.00000 -0.00009
H9 0.00693 -0.00062 -0.00119
H10 -0.00048 0.00082 -0.00265
H11 0.01849 -0.00608 -0.00295
H12 -0.00768 -0.00541 0.00230
H13 -0.00002 -0.00002 0.00056
H14 -0.00019 0.00053 0.00178
H15 0.00020 0.00026 0.00016
H16 0.00255 0.00187 -0.00003
H17 0.00259 0.00125 -0.00008
H18 -0.00006 0.00006 0.00045
H19 0.00516 -0.00914 0.00217
H20 0.00001 -0.00054 0.00076
H21 -0.00415 -0.01836 0.00341
H22 0.00161 -0.00356 0.00133
H23 -0.00009 0.00010 -0.00159
H24 -0.00050 -0.00066 -0.00004
H25 0.00000 -0.00022 -0.00001
H26 0.00183 -0.00486 0.00010
H27 0.00250 -0.00282 -0.00127
H28 -0.00004 -0.00006 0.00040
H29 -0.00210 0.00461 0.00201
H30 0.00070 0.00013 0.00102
Cl1 0.00006 0.00002 0.00581
Cl2 -0.00052 0.00057 -0.00581
Cl3 -0.00008 -0.00020 0.00578
Cl4 -0.00007 0.00065 -0.00572
Cl5 -0.00021 -0.00004 0.00503
Cl6 0.00090 -0.00120 -0.00521
Tb1 0.02490 -0.02568 -0.00123
Tb2 0.00082 -0.00005 0.00036
Tb3 -0.00339 -0.00097 0.00575
Tb4 -0.00265 -0.00175 -0.00541
Tb5 0.01010 -0.03358 0.00247
Tb6 0.00002 -0.00012 0.00032
Tb7 0.00200 0.00209 0.00445
Tb8 0.00077 0.00229 -0.00682
Tb9 -0.08303 0.15432 0.00006
Tb10 -0.00035 0.00050 0.00039
Tb11 0.00269 -0.00226 -0.01199
Tb12 0.00208 -0.00397 0.01074

Tb9 moved by -0.00097 -0.00167 0.01488
H1 -0.00052 0.00191 0.00803
H2 0.00379 0.00628 0.01839
H3 -0.00026 -0.00043 -0.00129
H4 0.00009 0.00015 -0.00089
H5 -0.00049 0.00005 -0.00114
H6 -0.00040 0.00050 0.00323
H7 -0.00081 0.00024 0.00341
H8 0.00001 0.00001 -0.00089
H9 0.00043 0.00146 0.01173
H10 -0.00120 0.00175 -0.00212
H11 -0.01105 -0.00063 0.01043
H12 0.00614 -0.00107 0.00782
H13 0.00063 0.00012 -0.00171
H14 0.00037 -0.00107 -0.00062
H15 0.00019 -0.00034 -0.00113
H16 0.00011 -0.00011 0.00311
H17 -0.00011 -0.00042 0.00345
H18 -0.00006 0.00002 -0.00036
H19 0.00601 -0.00088 0.01574
H20 0.00067 -0.00004 -0.00032
H21 -0.00429 -0.00918 0.01056
H22 0.00141 -0.00456 0.01444
H23 -0.00019 0.00028 -0.00171
H24 -0.00117 -0.00025 -0.00093
H25 -0.00039 -0.00014 -0.00289
H26 -0.00169 -0.00234 0.02220
H27 -0.00214 -0.00037 0.02599
H28 0.00004 -0.00003 -0.00058
H29 -0.00083 -0.00029 0.01191
H30 -0.00107 -0.00162 -0.00173
Cl1 0.00001 -0.00008 0.00336
Cl2 0.00002 0.00056 -0.00757
Cl3 0.00001 -0.00019 0.00332
Cl4 -0.00009 -0.00030 -0.00757
Cl5 -0.00023 0.00005 0.00278
Cl6 -0.00001 -0.00008 -0.00986
Tb1 -0.00145 -0.00205 -0.01949
Tb2 0.00028 -0.00027 0.00521
Tb3 -0.00654 -0.01044 0.01073
Tb4 0.00568 0.00969 0.00589
Tb5 -0.00110 -0.00528 -0.01919
Tb6 0.00023 0.00038 0.00525
Tb7 0.01278 0.00022 0.00808
Tb8 -0.01009 0.00030 0.00784
Tb9 0.00683 0.01811 -0.16393
Tb10 -0.00013 0.00008 0.00603
Tb11 -0.00567 0.00992 0.00883
Tb12 0.00628 -0.00962 0.00814

Tb9 moved by 0.00097 0.00167 -0.01488
H1 0.00037 -0.00180 -0.00838
H2 -0.00408 -0.00623 -0.01818
H3 0.00026 0.00037 0.00130
H4 0.00008 -0.00010 0.00095
H5 0.00012 -0.00025 0.00125
H6 0.00020 -0.00010 -0.00341
H7 0.00047 -0.00048 -0.00335
H8 -0.00001 -0.00008 0.00067
H9 -0.00059 -0.00162 -0.01168
H10 0.00123 -0.00169 0.00095
H11 0.01080 0.00058 -0.01058
H12 -0.00595 0.00068 -0.00776
H13 -0.00029 0.00013 0.00167
H14 -0.00034 0.00118 0.00106
H15 -0.00016 0.00031 0.00128
H16 0.00003 -0.00015 -0.00342
H17 0.00010 0.00047 -0.00345
H18 -0.00001 0.00000 0.00145
H19 -0.00540 0.00110 -0.01570
H20 -0.00063 0.00011 0.00050
H21 0.00432 0.00928 -0.01097
H22 -0.00228 0.00462 -0.01466
H23 0.00041 -0.00053 0.00175
H24 0.00129 0.00027 0.00145
H25 -0.00010 0.00045 0.00296
H26 0.00254 0.00281 -0.02465
H27 0.00181 0.00063 -0.02351
H28 -0.00005 -0.00002 0.00119
H29 0.00129 0.00002 -0.01198
H30 0.00104 0.00161 0.00107
Cl1 0.00012 0.00013 0.00821
Cl2 0.00017 -0.00015 -0.00397
Cl3 -0.00019 -0.00022 0.00820
Cl4 -0.00004 0.00024 -0.00401
Cl5 -0.00016 -0.00015 0.00770
Cl6 0.00040 0.00017 -0.00060
Tb1 0.00229 0.00148 0.02056
Tb2 0.00014 -0.00005 -0.00475
Tb3 0.00561 0.00951 -0.01097
Tb4 -0.00643 -0.01094 -0.00711
Tb5 0.00177 0.00635 0.02022
Tb6 0.00061 0.00042 -0.00470
Tb7 -0.01303 0.00012 -0.00835
Tb8 0.00933 0.00030 -0.00921
Tb9 -0.00761 -0.01885 0.16460
Tb10 -0.00017 0.00008 -0.00557
Tb11 0.00592 -0.00998 -0.00905
Tb12 -0.00520 0.00995 -0.00902

Tb10 moved by 0.01500 0.00000 0.00000
H1 -0.00004 -0.00006 -0.00017
H2 0.00002 0.00010 0.00104
H3 0.00307 -0.00802 0.00236
H4 0.00038 -0.00081 -0.00050
H5 -0.00079 -0.00280 -0.00028
H6 -0.00028 -0.00025 -0.00009
H7 -0.00020 -0.00019 0.00000
H8 0.01528 0.01460 -0.00031
H9 0.00004 -0.00001 0.00002
H10 0.00003 -0.00001 -0.00060
H11 -0.00013 -0.00003 -0.00003
H12 -0.00056 -0.00027 -0.00139
H13 0.00184 -0.00035 -0.00058
H14 0.00033 0.00020 -0.00029
H15 -0.00050 0.00276 -0.00025
H16 -0.00004 0.00007 0.00003
H17 0.00000 0.00007 0.00000
H18 0.01367 -0.01143 0.00187
H19 0.00019 0.00006 -0.00024
H20 0.00000 0.00003 0.00012
H21 -0.00004 0.00002 -0.00020
H22 -0.00044 0.00001 0.00089
H23 0.00725 0.00333 0.00038
H24 -0.00006 0.00001 0.00108
H25 0.00953 -0.00083 -0.00028
H26 0.00105 0.00010 0.00014
H27 -0.00008 0.00015 -0.00001
H28 0.03205 -0.00048 -0.00140
H29 0.00024 -0.00009 0.00003
H30 0.00000 0.00003 -0.00027
Cl1 0.01073 0.00412 0.01431
Cl2 0.00020 0.00042 -0.00582
Cl3 0.01515 0.00012 -0.00790
Cl4 -0.00035 -0.00002 -0.00569
Cl5 0.00931 -0.00317 0.01200
Cl6 0.00031 -0.00016 -0.00529
Tb1 0.00070 0.00031 0.00061
Tb2 0.03784 0.00963 -0.00069
Tb3 -0.00038 -0.00040 -0.00029
Tb4 -0.00087 0.00189 -0.00727
Tb5 0.00054 -0.00001 0.00046
Tb6 0.03695 -0.00878 0.00166
Tb7 -0.00022 0.00018 -0.00014
Tb8 0.00304 0.00053 0.01079
Tb9 -0.00102 -0.00014 0.00030
Tb10 -0.19462 0.00245 -0.00137
Tb11 0.00014 -0.00010 -0.00026
Tb12 0.00075 -0.00277 -0.00646

Tb10 moved by -0.01500 0.00000 0.00000
H1 -0.00002 0.00000 -0.00022
H2 -0.00016 0.00018 -0.00075
H3 -0.00326 0.00800 -0.00236
H4 -0.00021 0.00086 0.00055
H5 0.00037 0.00262 0.00036
H6 0.00007 0.00067 -0.00007
H7 -0.00014 -0.00007 0.00004
H8 -0.01496 -0.01413 0.00028
H9 -0.00007 0.00005 -0.00015
H10 0.00004 0.00000 -0.00048
H11 -0.00004 -0.00003 -0.00002
H12 0.00076 -0.00016 0.00153
H13 -0.00001 0.00064 0.00103
H14 -0.00027 -0.00015 0.00069
H15 0.00053 -0.00283 0.00036
H16 0.00018 -0.00035 -0.00033
H17 0.00000 -0.00001 -0.00002
H18 -0.01345 0.01105 -0.00061
H19 0.00019 0.00014 0.00014
H20 0.00001 0.00004 0.00009
H21 -0.00002 -0.00005 -0.00026
H22 -0.00025 -0.00023 -0.00090
H23 -0.00732 -0.00341 -0.00031
H24 0.00013 0.00001 -0.00063
H25 -0.00991 0.00117 0.00033
H26 -0.00037 0.00014 -0.00010
H27 -0.00015 0.00011 -0.00003
H28 -0.03546 0.00044 0.00249
H29 0.00024 -0.00022 -0.00015
H30 0.00001 0.00002 -0.00033
Cl1 -0.01076 -0.00436 -0.00297
Cl2 -0.00001 -0.00001 -0.00570
Cl3 -0.01393 -0.00053 0.01836
Cl4 0.00022 -0.00003 -0.00589
Cl5 -0.00983 0.00332 -0.00170
Cl6 0.00008 0.00025 -0.00520
Tb1 0.00017 -0.00089 0.00048
Tb2 -0.03727 -0.00946 0.00131
Tb3 -0.00046 -0.00040 -0.00027
Tb4 0.00024 -0.00299 0.00627
Tb5 0.00011 0.00110 0.00058
Tb6 -0.03612 0.00911 -0.00094
Tb7 -0.00020 0.00014 -0.00032
Tb8 -0.00390 0.00006 -0.01182
Tb9 -0.00013 -0.00008 0.00032
Tb10 0.19470 -0.00267 0.00164
Tb11 0.00017 -0.00006 -0.00021
Tb12 0.00045 0.00296 0.00585

Tb10 moved by -0.00750 0.01299 0.00000
H1 -0.00004 -0.00003 -0.00020
H2 -0.00039 0.00021 0.00085
H3 -0.00846 -0.00123 0.00229
H4 -0.00080 -0.00015 -0.00058
H5 0.00250 0.00085 -0.00035
H6 0.00011 0.00017 0.00006
H7 -0.00009 -0.00011 0.00003
H8 0.00496 0.02045 -0.00009
H9 -0.00008 0.00000 0.00003
H10 0.00003 0.00000 -0.00049
H11 -0.00006 -0.00001 -0.00002
H12 0.00047 -0.00005 0.00074
H13 0.00001 0.00795 0.00042
H14 0.00007 -0.00004 0.00108
H15 -0.00198 -0.00177 -0.00028
H16 -0.00021 -0.00060 -0.00021
H17 -0.00006 0.00001 -0.00002
H18 -0.01634 0.02738 -0.00124
H19 0.00020 0.00015 0.00004
H20 0.00001 0.00004 0.00009
H21 0.00000 -0.00004 -0.00018
H22 -0.00002 -0.00015 -0.00173
H23 -0.00159 0.00209 -0.00028
H24 0.00004 0.00036 -0.00019
H25 -0.00605 0.00817 -0.00052
H26 0.00002 0.00076 0.00014
H27 -0.00013 0.00014 -0.00002
H28 -0.01683 0.00612 0.00171
H29 0.00026 -0.00023 -0.00025
H30 0.00001 0.00003 -0.00031
Cl1 -0.00172 0.01123 0.01426
Cl2 0.00024 -0.00005 -0.00566
Cl3 -0.00757 0.00652 0.01260
Cl4 0.00007 0.00018 -0.00584
Cl5 -0.00752 0.01321 -0.00821
Cl6 -0.00004 0.00005 -0.00527
Tb1 -0.00018 -0.00040 0.00045
Tb2 -0.02591 0.02694 0.00161
Tb3 -0.00042 -0.00036 -0.00034
Tb4 0.00240 0.00015 -0.00693
Tb5 0.00071 0.00103 0.00057
Tb6 -0.01001 0.03791 -0.00041
Tb7 -0.00021 0.00010 -0.00030
Tb8 -0.00306 -0.00155 -0.00631
Tb9 -0.00034 -0.00051 0.00027
Tb10 0.09918 -0.16751 -0.00228
Tb11 0.00014 -0.00007 -0.00018
Tb12 -0.00131 0.00269 0.01149

Tb10 moved by 0.00750 -0.01299 0.00000
H1 -0.00002 -0.00002 -0.00019
H2 0.00026 0.00007 -0.00056
H3 0.00860 0.00102 -0.00230
H4 0.00096 0.00021 0.00064
H5 -0.00291 -0.00107 0.00043
H6 -0.00031 0.00025 -0.00022
H7 -0.00025 -0.00015 0.00001
H8 -0.00467 -0.01995 0.00006
H9 0.00005 0.00005 -0.00016
H10 0.00004 -0.00001 -0.00059
H11 -0.00011 -0.00004 -0.00004
H12 -0.00027 -0.00038 -0.00059
H13 0.00059 -0.00787 -0.00044
H14 -0.00002 0.00011 -0.00072
H15 0.00206 0.00171 0.00040
H16 0.00036 0.00032 -0.00008
H17 0.00006 0.00005 0.00000
H18 0.01795 -0.03025 0.00280
H19 0.00018 0.00004 -0.00014
H20 0.00000 0.00003 0.00013
H21 -0.00005 0.00001 -0.00028
H22 -0.00067 -0.00007 0.00172
H23 0.00106 -0.00096 0.00086
H24 0.00002 -0.00034 0.00067
H25 0.00552 -0.00774 0.00057
H26 0.00066 -0.00052 -0.00011
H27 -0.00009 0.00012 -0.00002
H28 0.01631 -0.00612 -0.00090
H29 0.00022 -0.00008 0.00013
H30 0.00000 0.00003 -0.00030
Cl1 0.00169 -0.01146 -0.00292
Cl2 -0.00005 0.00045 -0.00587
Cl3 0.00767 -0.00692 -0.00126
Cl4 -0.00020 -0.00022 -0.00573
Cl5 0.00642 -0.01209 0.01764
Cl6 0.00043 0.00005 -0.00521
Tb1 0.00105 -0.00018 0.00064
Tb2 0.02594 -0.02749 -0.00098
Tb3 -0.00042 -0.00044 -0.00022
Tb4 -0.00309 -0.00120 0.00593
Tb5 -0.00007 0.00006 0.00048
Tb6 0.01119 -0.03676 0.00114
Tb7 -0.00021 0.00022 -0.00016
Tb8 0.00219 0.00218 0.00523
Tb9 -0.00080 0.00029 0.00035
Tb10 -0.09991 0.16770 0.00253
Tb11 0.00016 -0.00009 -0.00028
Tb12 0.00247 -0.00251 -0.01207

Tb10 moved by -0.00097 -0.00167 0.01488
H1 -0.00002 -0.00001 -0.00109
H2 0.00022 0.00037 -0.00188
H3 0.00200 0.00331 0.00914
H4 -0.00086 -0.00158 -0.00103
H5 -0.00071 -0.00002 0.00286
H6 -0.00060 0.00041 -0.00167
H7 -0.00017 -0.00013 -0.00221
H8 -0.00154 -0.00269 0.00891
H9 0.00009 0.00001 -0.00202
H10 0.00003 -0.00001 -0.00146
H11 -0.00006 -0.00003 -0.00082
H12 -0.00040 -0.00027 -0.00145
H13 0.00229 -0.00140 0.01365
H14 -0.00018 0.00017 -0.00066
H15 0.00041 -0.00042 0.00287
H16 0.00038 -0.00051 -0.00173
H17 0.00002 0.00003 -0.00224
H18 0.00356 -0.00709 0.01249
H19 0.00007 0.00005 -0.00198
H20 0.00001 0.00002 -0.00071
H21 -0.00001 -0.00002 -0.00112
H22 -0.00011 -0.00043 -0.00171
H23 -0.00230 0.00102 0.01405
H24 0.00013 -0.00006 -0.00065
H25 -0.00221 -0.00276 0.03513
H26 0.00008 -0.00001 -0.00261
H27 -0.00013 0.00012 -0.00249
H28 -0.00782 -0.00045 0.01219
H29 0.00027 -0.00009 -0.00199
H30 0.00001 0.00003 -0.00120
Cl1 0.00805 0.01391 0.03847
Cl2 0.00010 0.00014 -0.00842
Cl3 -0.01561 -0.00083 0.03817
Cl4 -0.00012 -0.00005 -0.00844
Cl5 0.00697 -0.01374 0.03768
Cl6 0.00025 0.00014 -0.00794
Tb1 0.00058 -0.00036 0.00551
Tb2 -0.00179 -0.00368 -0.02776
Tb3 -0.00048 -0.00047 0.00548
Tb4 -0.00530 -0.00892 0.01010
Tb5 0.00012 0.00069 0.00547
Tb6 -0.00163 -0.00283 -0.02774
Tb7 -0.00013 0.00020 0.00539
Tb8 0.01156 0.00046 0.00813
Tb9 -0.00065 -0.00030 0.00607
Tb10 0.01068 0.01782 -0.17290
Tb11 0.00013 -0.00004 0.00540
Tb12 -0.00518 0.01030 0.00874

Tb10 moved by 0.00097 0.00167 -0.01488
H1 -0.00004 -0.00004 0.00071
H2 -0.00037 -0.00010 0.00218
H3 -0.00208 -0.00352 -0.00888
H4 0.00098 0.00155 0.00101
H5 0.00031 -0.00017 -0.00274
H6 0.00039 0.00001 0.00151
H7 -0.00017 -0.00012 0.00227
H8 0.00151 0.00258 -0.00918
H9 -0.00012 0.00003 0.00189
H10 0.00005 -0.00001 0.00038
H11 -0.00011 -0.00002 0.00077
H12 0.00062 -0.00016 0.00163
H13 -0.00176 0.00167 -0.01350
H14 0.00023 -0.00011 0.00102
H15 -0.00037 0.00037 -0.00272
H16 -0.00024 0.00023 0.00143
H17 -0.00002 0.00002 0.00223
H18 -0.00356 0.00696 -0.01147
H19 0.00032 0.00014 0.00188
H20 -0.00001 0.00005 0.00093
H21 -0.00004 0.00000 0.00066
H22 -0.00058 0.00020 0.00172
H23 0.00244 -0.00110 -0.01380
H24 -0.00006 0.00009 0.00110
H25 0.00162 0.00291 -0.03207
H26 0.00061 0.00025 0.00270
H27 -0.00009 0.00013 0.00246
H28 0.00766 0.00038 -0.01165
H29 0.00022 -0.00022 0.00188
H30 0.00000 0.00003 0.00059
Cl1 -0.00836 -0.01464 -0.02747
Cl2 0.00008 0.00026 -0.00308
Cl3 0.01662 0.00038 -0.02751
Cl4 -0.00001 0.00000 -0.00311
Cl5 -0.00800 0.01465 -0.02806
Cl6 0.00015 -0.00004 -0.00253
Tb1 0.00028 -0.00022 -0.00443
Tb2 0.00221 0.00335 0.02836
Tb3 -0.00036 -0.00033 -0.00609
Tb4 0.00458 0.00772 -0.01090
Tb5 0.00054 0.00041 -0.00444
Tb6 0.00247 0.00362 0.02844
Tb7 -0.00029 0.00012 -0.00589
Tb8 -0.01227 0.00012 -0.00905
Tb9 -0.00051 0.00009 -0.00548
Tb10 -0.01086 -0.01746 0.17137
Tb11 0.00018 -0.00012 -0.00590
Tb12 0.00625 -0.00995 -0.00920
```

### The modes' shifts

Each relaxed mode's eigenvector was applied to the two cells' dynamical matrices, which gives its frequency in each to first order and keeps the modes paired. The bulk modulus from the two cells is 1.0621/0.02400 = 44.3 GPa. For the highest mode the slope is (1411.28 − 1393.78)/1.0621 = 16.48 cm⁻¹ per GPa, and its Grüneisen parameter, the modulus times the slope over the frequency, is 44.3 × 16.48/1402.5 = 0.52. An error bar is half the difference between the slopes from squeezing and from stretching, so it holds both the noise and the curvature.

| cm⁻¹ | Symmetry | Squeezed | Stretched | Slope (cm⁻¹ per GPa) | Grüneisen parameter | Kinetic energy and motion |
| --- | --- | --- | --- | --- | --- | --- |
| 31.17 | Ag | 32.61 | 30.05 | 2.40 ± 0.22 | 3.41 | Tb 84% |
| 31.19 | Ag | 32.63 | 30.07 | 2.41 ± 0.22 | 3.43 | Tb 84% |
| 52.71 | Au | 52.97 | 52.44 | 0.50 ± 0.02 | 0.42 | Tb 89% |
| 52.71 | Au | 52.98 | 52.44 | 0.51 ± 0.02 | 0.43 | Tb 89% |
| 65.21 | Ag | 68.11 | 62.74 | 5.05 ± 0.24 | 3.43 | Tb 84% |
| 70.45 | Ag | 71.01 | 69.94 | 1.01 ± 0.01 | 0.64 | Tb 96% |
| 70.47 | Ag | 71.03 | 69.94 | 1.02 ± 0.01 | 0.64 | Tb 96% |
| 89.07 | Au | 89.33 | 88.89 | 0.42 ± 0.06 | 0.21 | Tb 73%, H 23% |
| 102.55 | Au | 103.02 | 102.08 | 0.89 ± 0.02 | 0.38 | Tb 88% |
| 102.89 | Ag | 103.37 | 102.43 | 0.88 ± 0.02 | 0.38 | Tb 88% |
| 103.81 | Au | 104.69 | 103.03 | 1.56 ± 0.05 | 0.66 | Tb 90% |
| 104.12 | Ag | 104.98 | 103.36 | 1.53 ± 0.05 | 0.65 | Tb 90% |
| 107.70 | Au | 108.69 | 106.72 | 1.85 ± 0.06 | 0.76 | Tb 87% |
| 113.38 | Ag | 114.18 | 112.59 | 1.50 ± 0.04 | 0.59 | Tb 98% |
| 113.57 | Ag | 114.43 | 112.74 | 1.60 ± 0.03 | 0.62 | Tb 98% |
| 114.13 | Au | 114.93 | 113.34 | 1.49 ± 0.04 | 0.58 | Tb 98% |
| 114.25 | Au | 115.08 | 113.43 | 1.55 ± 0.04 | 0.60 | Tb 98% |
| 115.46 | Ag | 117.40 | 113.59 | 3.59 ± 0.07 | 1.38 | Tb 87% |
| 118.37 | Au | 120.82 | 115.95 | 4.59 ± 0.11 | 1.72 | Tb 94% |
| 129.67 | Ag | 131.83 | 127.55 | 4.03 ± 0.10 | 1.38 | Tb 96% |
| 136.27 | Ag | 137.96 | 134.62 | 3.14 ± 0.07 | 1.02 | Tb 72%, Cl 26% |
| 137.27 | Au | 139.05 | 135.52 | 3.32 ± 0.07 | 1.07 | Tb 68%, Cl 30% |
| 143.97 | Ag | 145.61 | 142.38 | 3.03 ± 0.06 | 0.93 | Tb 92% |
| 146.80 | Au | 147.93 | 145.69 | 2.11 ± 0.06 | 0.64 | Tb 96% |
| 146.95 | Au | 148.14 | 145.80 | 2.21 ± 0.05 | 0.66 | Tb 96% |
| 150.04 | Ag | 151.15 | 148.96 | 2.06 ± 0.04 | 0.61 | Tb 93% |
| 150.17 | Ag | 151.34 | 149.05 | 2.16 ± 0.03 | 0.64 | Tb 93% |
| 153.68 | Au | 154.88 | 152.51 | 2.23 ± 0.04 | 0.64 | Tb 91% |
| 153.77 | Au | 155.05 | 152.54 | 2.36 ± 0.03 | 0.68 | Tb 92% |
| 155.42 | Ag | 156.60 | 154.26 | 2.21 ± 0.07 | 0.63 | Tb 90% |
| 155.45 | Au | 156.72 | 154.21 | 2.37 ± 0.05 | 0.67 | Tb 91% |
| 156.18 | Ag | 157.39 | 155.00 | 2.25 ± 0.05 | 0.64 | Tb 95% |
| 156.26 | Ag | 157.51 | 155.05 | 2.32 ± 0.04 | 0.66 | Tb 95% |
| 166.89 | Au | 168.63 | 165.18 | 3.24 ± 0.08 | 0.86 | Cl 80%, Tb 20% |
| 166.90 | Au | 168.62 | 165.19 | 3.23 ± 0.09 | 0.86 | Cl 80%, Tb 20% |
| 170.35 | Ag | 173.28 | 167.75 | 5.21 ± 0.15 | 1.35 | Cl 81%, Tb 19% |
| 170.72 | Ag | 173.79 | 168.01 | 5.44 ± 0.17 | 1.41 | Cl 81%, Tb 19% |
| 174.66 | Au | 176.90 | 172.47 | 4.17 ± 0.09 | 1.06 | Cl 66%, Tb 32% |
| 174.86 | Au | 177.16 | 172.64 | 4.26 ± 0.07 | 1.08 | Cl 80%, Tb 18% |
| 174.98 | Ag | 177.30 | 172.72 | 4.31 ± 0.09 | 1.09 | Cl 69%, Tb 30% |
| 175.14 | Ag | 177.44 | 172.92 | 4.25 ± 0.06 | 1.07 | Cl 81%, Tb 18% |
| 197.94 | Au | 199.80 | 196.01 | 3.57 ± 0.18 | 0.80 | Cl 84%, Tb 16% |
| 198.29 | Ag | 200.25 | 196.28 | 3.73 ± 0.17 | 0.83 | Cl 84%, Tb 16% |
| 201.49 | Ag | 204.76 | 198.53 | 5.87 ± 0.11 | 1.29 | Cl 86% |
| 201.57 | Au | 204.88 | 198.58 | 5.94 ± 0.11 | 1.30 | Cl 86% |
| 233.17 | Au | 237.19 | 229.65 | 7.10 ± 0.23 | 1.35 | Cl 92% |
| 233.19 | Ag | 237.21 | 229.65 | 7.11 ± 0.23 | 1.35 | Cl 92% |
| 234.22 | Au | 238.50 | 230.44 | 7.59 ± 0.25 | 1.43 | Cl 92% |
| 234.25 | Ag | 238.55 | 230.47 | 7.61 ± 0.25 | 1.44 | Cl 92% |
| 258.59 | Au | 260.08 | 257.12 | 2.79 ± 0.07 | 0.48 | Cl 78%, Tb 21% |
| 272.71 | Au | 270.12 | 275.23 | -4.81 ± 0.10 | -0.78 | H 76%, Tb 20% |
| 279.96 | Ag | 284.40 | 276.11 | 7.80 ± 0.30 | 1.23 | Cl 82%, Tb 18% |
| 353.10 | Ag | 355.32 | 351.01 | 4.05 ± 0.01 | 0.51 | H 91% |
| 397.57 | Au | 399.66 | 395.64 | 3.79 ± 0.03 | 0.42 | H 95% |
| 478.57 | Ag | 481.18 | 476.02 | 4.85 ± 0.11 | 0.45 | H 97% |
| 526.50 | Au | 527.90 | 525.12 | 2.62 ± 0.07 | 0.22 | H 97% |
| 539.19 | Ag | 541.91 | 536.55 | 5.05 ± 0.09 | 0.41 | H 98% |
| 576.04 | Au | 574.67 | 577.37 | -2.54 ± 0.04 | -0.20 | H 99% |
| 588.41 | Ag | 586.81 | 589.96 | -2.97 ± 0.04 | -0.22 | H 99% |
| 601.24 | Au | 599.01 | 603.40 | -4.13 ± 0.07 | -0.30 | H 99% |
| 626.61 | Au | 633.45 | 619.94 | 12.72 ± 0.25 | 0.90 | H 99% |
| 626.66 | Au | 633.51 | 619.98 | 12.74 ± 0.25 | 0.90 | H 99% |
| 647.08 | Ag | 646.30 | 647.84 | -1.45 ± 0.04 | -0.10 | H 99% |
| 685.03 | Ag | 687.36 | 682.76 | 4.33 ± 0.08 | 0.28 | H 100% |
| 698.49 | Ag | 705.13 | 691.89 | 12.46 ± 0.37 | 0.79 | H 99%; stretches Tb–H |
| 698.69 | Ag | 705.38 | 692.04 | 12.56 ± 0.37 | 0.80 | H 99%; stretches Tb–H |
| 701.53 | Au | 708.09 | 695.00 | 12.32 ± 0.36 | 0.78 | H 99%; stretches Tb–H |
| 701.71 | Au | 708.33 | 695.13 | 12.42 ± 0.36 | 0.78 | H 99%; stretches Tb–H |
| 707.43 | Ag | 713.98 | 701.03 | 12.20 ± 0.25 | 0.76 | H 100% |
| 707.46 | Ag | 714.00 | 701.06 | 12.18 ± 0.26 | 0.76 | H 100% |
| 709.27 | Au | 711.92 | 706.65 | 4.96 ± 0.13 | 0.31 | H 100% |
| 740.55 | Au | 740.61 | 740.47 | 0.13 ± 0.04 | 0.01 | H 99% |
| 751.06 | Ag | 751.61 | 750.52 | 1.03 ± 0.03 | 0.06 | H 99% |
| 773.71 | Ag | 776.38 | 771.03 | 5.03 ± 0.17 | 0.29 | H 100% |
| 793.05 | Au | 796.31 | 789.83 | 6.11 ± 0.17 | 0.34 | H 100% |
| 802.21 | Au | 807.73 | 796.72 | 10.37 ± 0.31 | 0.57 | H 100%; stretches Tb–H |
| 802.46 | Au | 808.07 | 796.89 | 10.52 ± 0.31 | 0.58 | H 100%; stretches Tb–H |
| 805.02 | Ag | 810.37 | 799.70 | 10.05 ± 0.30 | 0.55 | H 100%; stretches Tb–H |
| 805.27 | Ag | 810.70 | 799.87 | 10.20 ± 0.30 | 0.56 | H 100%; stretches Tb–H |
| 862.13 | Ag | 866.71 | 857.56 | 8.61 ± 0.27 | 0.44 | H 100% |
| 868.89 | Au | 873.42 | 864.40 | 8.48 ± 0.24 | 0.43 | H 100% |
| 882.52 | Au | 890.31 | 874.77 | 14.63 ± 0.44 | 0.73 | H 100%; stretches Tb–H |
| 882.73 | Au | 890.58 | 874.92 | 14.75 ± 0.44 | 0.74 | H 100%; stretches Tb–H |
| 884.06 | Ag | 891.89 | 876.27 | 14.70 ± 0.44 | 0.74 | H 100%; stretches Tb–H |
| 884.25 | Ag | 892.14 | 876.40 | 14.82 ± 0.44 | 0.74 | H 100%; stretches Tb–H |
| 922.77 | Ag | 930.25 | 915.33 | 14.04 ± 0.42 | 0.67 | H 100%; stretches Tb–H |
| 922.89 | Ag | 930.40 | 915.42 | 14.11 ± 0.43 | 0.68 | H 100%; stretches Tb–H |
| 926.60 | Au | 933.95 | 919.27 | 13.82 ± 0.44 | 0.66 | H 100%; stretches Tb–H |
| 926.61 | Au | 933.96 | 919.28 | 13.82 ± 0.44 | 0.66 | H 100%; stretches Tb–H |
| 933.28 | Au | 940.57 | 926.04 | 13.67 ± 0.40 | 0.65 | H 100%; stretches Tb–H |
| 933.36 | Au | 940.66 | 926.09 | 13.72 ± 0.40 | 0.65 | H 100%; stretches Tb–H |
| 978.15 | Au | 984.50 | 971.83 | 11.92 ± 0.35 | 0.54 | H 100%; stretches Tb–H |
| 984.18 | Ag | 991.58 | 976.79 | 13.93 ± 0.43 | 0.63 | H 100%; stretches Tb–H |
| 984.18 | Ag | 991.58 | 976.81 | 13.91 ± 0.43 | 0.63 | H 100%; stretches Tb–H |
| 1020.32 | Ag | 1025.69 | 1014.98 | 10.09 ± 0.30 | 0.44 | H 100%; stretches Tb–H |
| 1025.91 | Ag | 1031.43 | 1020.41 | 10.38 ± 0.31 | 0.45 | H 100%; stretches Tb–H |
| 1026.42 | Au | 1031.78 | 1021.09 | 10.06 ± 0.30 | 0.43 | H 100%; stretches Tb–H |
| 1028.47 | Au | 1033.78 | 1023.19 | 9.97 ± 0.28 | 0.43 | H 100%; stretches Tb–H |
| 1049.01 | Ag | 1054.80 | 1043.25 | 10.88 ± 0.33 | 0.46 | H 100%; stretches Tb–H |
| 1085.35 | Au | 1094.19 | 1076.51 | 16.65 ± 0.54 | 0.68 | H 100%; stretches Tb–H |
| 1085.49 | Au | 1094.38 | 1076.61 | 16.73 ± 0.53 | 0.68 | H 100%; stretches Tb–H |
| 1112.25 | Ag | 1119.93 | 1104.56 | 14.47 ± 0.46 | 0.58 | H 100%; stretches Tb–H |
| 1112.47 | Ag | 1120.21 | 1104.73 | 14.57 ± 0.47 | 0.58 | H 100%; stretches Tb–H |
| 1143.98 | Au | 1149.62 | 1138.33 | 10.62 ± 0.35 | 0.41 | H 99%; stretches Tb–H |
| 1153.92 | Ag | 1161.74 | 1146.09 | 14.74 ± 0.48 | 0.57 | H 100%; stretches Tb–H |
| 1174.70 | Ag | 1183.45 | 1165.97 | 16.46 ± 0.51 | 0.62 | H 100%; stretches Tb–H |
| 1175.20 | Au | 1184.03 | 1166.38 | 16.62 ± 0.52 | 0.63 | H 100%; stretches Tb–H |
| 1175.22 | Ag | 1184.10 | 1166.36 | 16.71 ± 0.52 | 0.63 | H 100%; stretches Tb–H |
| 1175.76 | Au | 1184.74 | 1166.81 | 16.88 ± 0.52 | 0.64 | H 100%; stretches Tb–H |
| 1221.46 | Au | 1230.03 | 1212.90 | 16.13 ± 0.50 | 0.58 | H 100%; stretches Tb–H |
| 1244.64 | Au | 1253.34 | 1235.95 | 16.37 ± 0.52 | 0.58 | H 100%; stretches Tb–H |
| 1244.73 | Au | 1253.46 | 1236.02 | 16.42 ± 0.51 | 0.58 | H 100%; stretches Tb–H |
| 1249.02 | Ag | 1257.31 | 1240.74 | 15.60 ± 0.50 | 0.55 | H 100%; stretches Tb–H |
| 1249.10 | Ag | 1257.41 | 1240.80 | 15.64 ± 0.50 | 0.55 | H 100%; stretches Tb–H |
| 1274.90 | Ag | 1282.44 | 1267.37 | 14.19 ± 0.44 | 0.49 | H 100%; stretches Tb–H |
| 1298.93 | Ag | 1307.37 | 1290.50 | 15.88 ± 0.50 | 0.54 | H 100%; stretches Tb–H |
| 1299.12 | Ag | 1307.48 | 1290.76 | 15.75 ± 0.51 | 0.54 | H 100%; stretches Tb–H |
| 1299.19 | Au | 1307.54 | 1290.83 | 15.73 ± 0.51 | 0.54 | H 100%; stretches Tb–H |
| 1299.20 | Ag | 1307.59 | 1290.80 | 15.81 ± 0.52 | 0.54 | H 100%; stretches Tb–H |
| 1299.27 | Au | 1307.65 | 1290.88 | 15.79 ± 0.52 | 0.54 | H 100%; stretches Tb–H |
| 1307.49 | Au | 1314.96 | 1300.02 | 14.07 ± 0.44 | 0.48 | H 100%; stretches Tb–H |
| 1308.72 | Au | 1317.15 | 1300.28 | 15.88 ± 0.53 | 0.54 | H 100%; stretches Tb–H |
| 1308.77 | Au | 1317.20 | 1300.32 | 15.90 ± 0.54 | 0.54 | H 100%; stretches Tb–H |
| 1312.98 | Ag | 1321.36 | 1304.59 | 15.79 ± 0.52 | 0.53 | H 100%; stretches Tb–H |
| 1313.00 | Ag | 1321.39 | 1304.60 | 15.81 ± 0.52 | 0.53 | H 100%; stretches Tb–H |
| 1321.18 | Ag | 1329.95 | 1312.44 | 16.48 ± 0.51 | 0.55 | H 100%; stretches Tb–H |
| 1321.22 | Ag | 1329.99 | 1312.47 | 16.49 ± 0.51 | 0.55 | H 100%; stretches Tb–H |
| 1322.81 | Au | 1331.27 | 1314.37 | 15.92 ± 0.50 | 0.53 | H 100%; stretches Tb–H |
| 1322.85 | Au | 1331.32 | 1314.39 | 15.94 ± 0.50 | 0.53 | H 100%; stretches Tb–H |
| 1328.72 | Au | 1336.75 | 1320.68 | 15.13 ± 0.49 | 0.50 | H 100%; stretches Tb–H |
| 1328.82 | Au | 1336.87 | 1320.76 | 15.17 ± 0.49 | 0.51 | H 100%; stretches Tb–H |
| 1328.95 | Ag | 1337.12 | 1320.78 | 15.38 ± 0.50 | 0.51 | H 100%; stretches Tb–H |
| 1329.00 | Ag | 1337.17 | 1320.82 | 15.40 ± 0.50 | 0.51 | H 100%; stretches Tb–H |
| 1376.03 | Ag | 1383.52 | 1368.55 | 14.09 ± 0.44 | 0.45 | H 100%; stretches Tb–H |
| 1376.07 | Ag | 1383.58 | 1368.58 | 14.13 ± 0.45 | 0.45 | H 100%; stretches Tb–H |
| 1379.71 | Au | 1387.63 | 1371.81 | 14.89 ± 0.46 | 0.48 | H 100%; stretches Tb–H |
| 1379.75 | Au | 1387.69 | 1371.84 | 14.92 ± 0.47 | 0.48 | H 100%; stretches Tb–H |
| 1402.10 | Au | 1410.73 | 1393.50 | 16.23 ± 0.50 | 0.51 | H 100%; stretches Tb–H |
| 1402.18 | Ag | 1410.82 | 1393.58 | 16.24 ± 0.50 | 0.51 | H 100%; stretches Tb–H |
| 1402.46 | Ag | 1411.21 | 1393.73 | 16.46 ± 0.50 | 0.52 | H 100%; stretches Tb–H |
| 1402.51 | Au | 1411.28 | 1393.78 | 16.48 ± 0.50 | 0.52 | H 100%; stretches Tb–H |

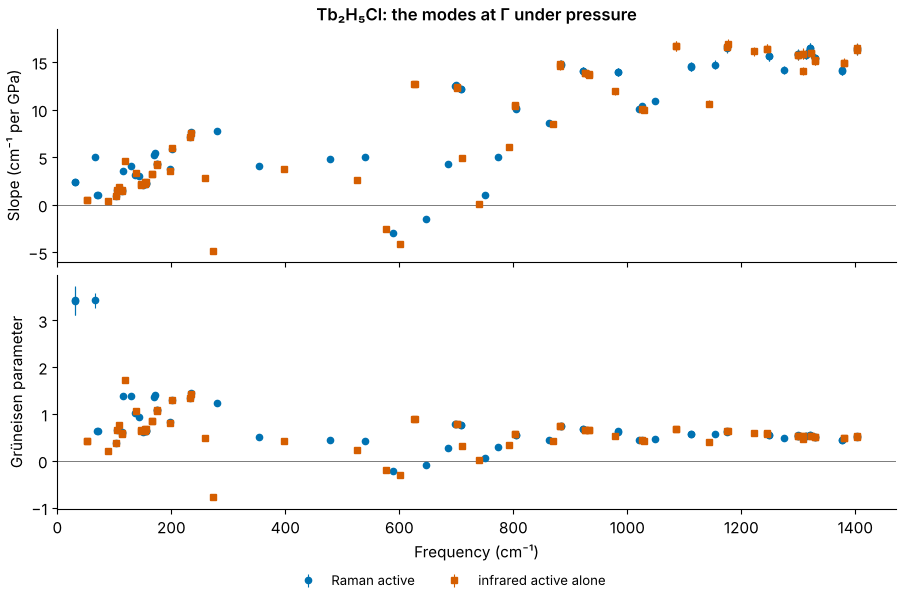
The slope with pressure (top) and the Grüneisen parameter (bottom) of each mode at Γ of polymorph S1 of Tb2H5Cl. An error bar is half the difference between the slopes from squeezing and from stretching.

The error bars are numerical, and rounded up. They leave out the functional's own error, which is usually the larger, and all effects of temperature.

```
Our DFT code, r²SCAN+rVV10, the forces in the squeezed cell: 48 atoms (P-1 at rest), 7×7×2 k-points, 500 eV, 5 s (median of 145 runs) on one NVIDIA H100 GPU
Our DFT code, r²SCAN+rVV10, the forces in the stretched cell: 48 atoms (P-1 at rest), 7×7×2 k-points, 500 eV, 5 s (median of 145 runs) on one NVIDIA H100 GPU
```

## Thermal expansion and heat capacity of polymorph S1

The phonons here are calculated in the learned interatomic potential that was used for the structure search.

A harmonic crystal doesn't expand. A real one does because its frequencies change with strain, so that straining it can lower the phonons' free energy at the cost of some elastic energy. Two routes are taken. The first expands to first order about the static structure, which gives every direction. The second finds the least of the free energy over several volumes, which also gives the bulk modulus against temperature, but it keeps the static shape of the cell at each volume. Neither includes the change of frequency that the phonons' own amplitudes bring.

### Polymorph S1

The structure (P1, 48 atoms) was taken from DFT and relaxed again in the learned potential, since phonons need a structure at rest in the forces that are used. Its volume went from 12.037 to 11.913 Å³ per atom, a change of −1.0%, and the furthest that an atom moved within the cell was 0.153 Å. The conventional cell is then a = 6.369, b = 6.369 and c = 16.417 Å, with α = 93.7°, β = 93.7° and γ = 120.0°.

The force constants come from moving each of the 48 atoms of the primitive cell by ±0.02 Å along three axes, in a supercell of 3408 atoms whose shortest repeat is 35.4 Å. On a mesh of 10×10×4 wave vectors, which avoids Γ, the frequencies reach 42.63 THz and average 20.69 THz. The lowest is 0.25 THz, so none is imaginary.

The mesh's modes are spread as follows, per atom of the crystal. Each mode is divided among the elements by their shares of its kinetic energy.

| Frequency (THz) | All | H | Cl | Tb |
| --- | --- | --- | --- | --- |
| 0.00 to 1.42 | 0.0202 | 0.0003 | 0.0022 | 0.0177 |
| 1.42 to 2.84 | 0.1879 | 0.0021 | 0.0198 | 0.1660 |
| 2.84 to 4.26 | 0.3648 | 0.0029 | 0.0277 | 0.3342 |
| 4.26 to 5.68 | 0.3231 | 0.0019 | 0.1390 | 0.1822 |
| 5.68 to 7.11 | 0.1369 | 0.0009 | 0.1056 | 0.0304 |
| 7.11 to 8.53 | 0.0950 | 0.0022 | 0.0786 | 0.0143 |
| 8.53 to 9.95 | 0.0042 | 0.0037 | 0.0001 | 0.0003 |
| 9.95 to 11.37 | 0.0175 | 0.0167 | 0.0002 | 0.0006 |
| 11.37 to 12.79 | 0.0429 | 0.0422 | 0.0002 | 0.0006 |
| 12.79 to 14.21 | 0.0158 | 0.0156 | 0.0000 | 0.0001 |
| 14.21 to 15.63 | 0.0129 | 0.0128 | 0.0000 | 0.0001 |
| 15.63 to 17.05 | 0.0380 | 0.0375 | 0.0003 | 0.0002 |
| 17.05 to 18.47 | 0.0599 | 0.0592 | 0.0006 | 0.0001 |
| 18.47 to 19.90 | 0.0466 | 0.0461 | 0.0002 | 0.0002 |
| 19.90 to 21.32 | 0.0707 | 0.0703 | 0.0001 | 0.0003 |
| 21.32 to 22.74 | 0.0969 | 0.0965 | 0.0000 | 0.0003 |
| 22.74 to 24.16 | 0.1061 | 0.1060 | 0.0000 | 0.0002 |
| 24.16 to 25.58 | 0.0551 | 0.0550 | 0.0000 | 0.0001 |
| 25.58 to 27.00 | 0.0740 | 0.0738 | 0.0000 | 0.0001 |
| 27.00 to 28.42 | 0.1419 | 0.1416 | 0.0000 | 0.0002 |
| 28.42 to 29.84 | 0.1321 | 0.1319 | 0.0000 | 0.0002 |
| 29.84 to 31.26 | 0.0825 | 0.0824 | 0.0000 | 0.0001 |
| 31.26 to 32.68 | 0.0278 | 0.0277 | 0.0000 | 0.0001 |
| 32.68 to 34.11 | 0.0764 | 0.0762 | 0.0000 | 0.0002 |
| 34.11 to 35.53 | 0.0901 | 0.0899 | 0.0000 | 0.0001 |
| 35.53 to 36.95 | 0.0557 | 0.0557 | 0.0000 | 0.0000 |
| 36.95 to 38.37 | 0.0862 | 0.0862 | 0.0000 | 0.0001 |
| 38.37 to 39.79 | 0.0848 | 0.0847 | 0.0000 | 0.0001 |
| 39.79 to 41.21 | 0.2410 | 0.2405 | 0.0000 | 0.0006 |
| 41.21 to 42.63 | 0.2129 | 0.2126 | 0.0000 | 0.0003 |

#### Heat capacity and entropy

With x = hν/kT, a mode adds k·x²eˣ/(eˣ − 1)² to the heat capacity, k[x/(eˣ − 1) − ln(1 − e⁻ˣ)] to the entropy, and hν/2 + kT ln(1 − e⁻ˣ) to the free energy. These are averaged over the mesh, and given per atom. The mean square frequency is 638.73 THz², which corresponds to a Debye temperature of (h/k)·√(5⟨ν²⟩/3) = 1566 K.

| T (K) | Free energy (meV) | Energy (meV) | Entropy (k) | Cv (k) | Cv (J/(g K)) |
| --- | --- | --- | --- | --- | --- |
| 0 | 128.36 | 128.36 | 0.0000 | 0.0000 | 0.0000 |
| 30 | 128.32 | 128.45 | 0.0497 | 0.1400 | 0.0260 |
| 40 | 128.26 | 128.63 | 0.1064 | 0.2618 | 0.0486 |
| 50 | 128.14 | 128.90 | 0.1782 | 0.3849 | 0.0715 |
| 75 | 127.53 | 130.02 | 0.3850 | 0.6364 | 0.1181 |
| 100 | 126.48 | 131.59 | 0.5927 | 0.8045 | 0.1493 |
| 125 | 124.99 | 133.45 | 0.7855 | 0.9223 | 0.1712 |
| 150 | 123.11 | 135.54 | 0.9622 | 1.0163 | 0.1886 |
| 200 | 118.27 | 140.28 | 1.2776 | 1.1827 | 0.2195 |
| 250 | 112.14 | 145.74 | 1.5593 | 1.3485 | 0.2503 |
| 300 | 104.86 | 151.91 | 1.8200 | 1.5160 | 0.2814 |
| 350 | 96.48 | 158.79 | 2.0659 | 1.6782 | 0.3115 |
| 400 | 87.07 | 166.35 | 2.3000 | 1.8287 | 0.3394 |
| 450 | 76.68 | 174.53 | 2.5234 | 1.9642 | 0.3646 |
| 500 | 65.34 | 183.26 | 2.7367 | 2.0838 | 0.3868 |
| 600 | 40.02 | 202.09 | 3.1346 | 2.2785 | 0.4229 |
| 700 | 11.42 | 222.38 | 3.4974 | 2.4241 | 0.4500 |
| 800 | −20.17 | 243.77 | 3.8285 | 2.5332 | 0.4702 |
| 900 | −54.48 | 265.97 | 4.1319 | 2.6158 | 0.4855 |
| 1000 | −91.31 | 288.79 | 4.4109 | 2.6793 | 0.4973 |

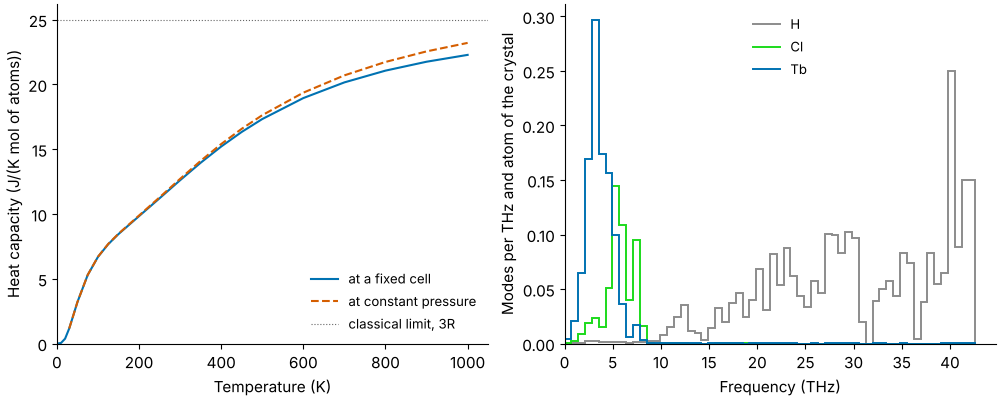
The lattice's heat capacity in S1 (left), and the density of the phonons from which it comes, divided among the elements by their shares of each mode's kinetic energy (right).

#### Stiffness

The cell was strained by ±0.6% in each of the six Voigt directions, with shears as engineering strains, and its atoms were relaxed each time. x, y and z are the Cartesian axes in which the conventional cell's unit vectors are a = (−1.000, 0.000, 0.000), b = (0.500, −0.866, 0.000), c = (0.065, 0.112, 0.992). Stresses are in GPa, and positive in tension.

| Strain | xx | yy | zz | yz | xz | xy | Energy (meV/atom) | Largest shift (Å) |
| --- | --- | --- | --- | --- | --- | --- | --- | --- |
| +xx | 1.013 | 0.260 | 0.058 | 0.000 | 0.015 | 0.000 | 0.230 | 0.008 |
| −xx | −1.054 | −0.266 | −0.062 | 0.000 | −0.016 | 0.000 | 0.236 | 0.009 |
| +yy | 0.258 | 1.015 | 0.058 | 0.000 | −0.015 | 0.000 | 0.230 | 0.008 |
| −yy | −0.268 | −1.053 | −0.062 | 0.000 | 0.016 | 0.000 | 0.236 | 0.009 |
| +zz | 0.054 | 0.054 | 0.357 | 0.000 | 0.000 | 0.000 | 0.084 | 0.028 |
| −zz | −0.066 | −0.066 | −0.426 | 0.000 | 0.000 | 0.000 | 0.095 | 0.026 |
| +yz | −0.001 | −0.001 | −0.009 | 0.093 | 0.004 | −0.015 | 0.023 | 0.027 |
| −yz | −0.001 | −0.001 | −0.009 | −0.093 | 0.004 | 0.016 | 0.023 | 0.027 |
| +xz | 0.014 | −0.016 | −0.008 | 0.000 | 0.089 | 0.000 | 0.022 | 0.028 |
| −xz | −0.016 | 0.015 | −0.009 | 0.000 | −0.097 | 0.000 | 0.024 | 0.027 |
| +xy | −0.002 | −0.004 | 0.000 | −0.016 | 0.000 | 0.385 | 0.088 | 0.004 |
| −xy | −0.002 | −0.004 | −0.001 | 0.015 | 0.000 | −0.385 | 0.088 | 0.004 |

Each column of the stiffness is the difference between two such stresses over 0.012. So C₁₁ = (1.013 − (−1.054))/0.012 = 172.3 GPa. Making the matrix symmetric and giving it the relaxed structure's symmetry changes no entry by more than 0.1 GPa.

| C (GPa) | xx | yy | zz | yz | xz | xy |
| --- | --- | --- | --- | --- | --- | --- |
| xx | 172.3 | 43.8 | 10.0 | 0.0 | 2.5 | 0.0 |
| yy | 43.8 | 172.3 | 10.0 | 0.0 | −2.6 | 0.0 |
| zz | 10.0 | 10.0 | 65.2 | 0.0 | 0.0 | 0.0 |
| yz | 0.0 | 0.0 | 0.0 | 15.5 | 0.0 | −2.6 |
| xz | 2.5 | −2.6 | 0.0 | 0.0 | 15.5 | 0.0 |
| xy | 0.0 | 0.0 | 0.0 | −2.6 | 0.0 | 64.2 |

Its least eigenvalue is 15.4 GPa, so it resists every strain. Its inverse is the compliance S, and one over the sum of S's upper left nine entries is the static bulk modulus under even pressure, 45.3 GPa.

#### Grüneisen parameters

The force constants were calculated again in each of the twelve strained cells. A mode with eigenvector e and angular frequency ω then has γᵢ = −⟨e|∂D/∂εᵢ|e⟩/(2ω²) = −∂ln ω/∂εᵢ, where D is the dynamical matrix, and its volume parameter is the mean of γ along x, y and z. The optical modes at Γ are these. Each tensor is given the relaxed structure's symmetry, since a supercell can have less. Modes within 0.005 THz share their mean. No separate long-range electric term is added to the phonons, so the splitting of longitudinal from transverse optical modes is missing at Γ and rough near it.

| Mode | THz | Mostly | γ xx | γ yy | γ zz | γ volume |
| --- | --- | --- | --- | --- | --- | --- |
| 4 | 0.96 | Tb 84% | 1.35 | 1.31 | 4.44 | 2.37 |
| 5 | 0.96 | Tb 84% | 1.35 | 1.31 | 4.44 | 2.37 |
| 6 | 1.56 | Tb 49% | 12.56 | 12.06 | 4.34 | 9.65 |
| 7 | 1.61 | Tb 89% | 1.17 | 1.13 | 0.00 | 0.77 |
| 8 | 1.61 | Tb 89% | 1.17 | 1.13 | 0.00 | 0.77 |
| 9 | 1.99 | Tb 84% | 0.57 | 0.63 | 4.91 | 2.04 |
| 10 | 2.16 | Tb 96% | 1.33 | 1.35 | 0.22 | 0.97 |
| 11 | 2.16 | Tb 96% | 1.33 | 1.35 | 0.22 | 0.97 |
| 12 | 3.03 | Tb 87% | 0.44 | 0.40 | 0.34 | 0.39 |
| 13 | 3.04 | Tb 87% | 0.37 | 0.44 | 0.33 | 0.38 |
| 14 | 3.08 | Tb 88% | 0.45 | 0.45 | 0.79 | 0.56 |
| 15 | 3.08 | Tb 88% | 0.45 | 0.41 | 0.74 | 0.53 |
| 16 | 3.24 | Tb 87% | −0.08 | −0.09 | 1.23 | 0.35 |
| 17 | 3.45 | Tb 99% | 0.40 | 0.38 | 0.75 | 0.51 |
| 18 | 3.45 | Tb 99% | 0.40 | 0.38 | 0.75 | 0.51 |
| 19 | 3.47 | Tb 99% | 0.42 | 0.42 | 0.74 | 0.53 |
| 20 | 3.47 | Tb 99% | 0.42 | 0.42 | 0.74 | 0.53 |
| 21 | 3.82 | Tb 87% | 2.50 | 2.67 | 0.19 | 1.79 |
| 22 | 3.86 | Tb 92% | 3.54 | 3.50 | 0.21 | 2.42 |
| 23 | 4.07 | Tb 88% | 3.41 | 3.44 | 0.20 | 2.35 |
| 24 | 4.20 | Tb 65% | 3.33 | 3.33 | −0.11 | 2.18 |
| 25 | 4.24 | Tb 68% | 2.47 | 2.52 | 0.07 | 1.69 |
| 26 | 4.31 | Tb 84% | 1.06 | 1.09 | 0.87 | 1.01 |
| 27 | 4.49 | Tb 94% | 1.44 | 1.43 | 0.18 | 1.01 |
| 28 | 4.50 | Tb 95% | 1.44 | 1.43 | 0.18 | 1.01 |
| 29 | 4.55 | Tb 93% | 1.41 | 1.38 | 0.19 | 0.99 |
| 30 | 4.56 | Tb 94% | 1.41 | 1.38 | 0.19 | 0.99 |
| 31 | 4.68 | Tb 90% | 1.33 | 1.42 | 0.25 | 1.00 |
| 32 | 4.68 | Tb 92% | 1.33 | 1.42 | 0.25 | 1.00 |
| 33 | 4.70 | Tb 91% | 1.39 | 1.41 | 0.21 | 1.00 |
| 34 | 4.70 | Tb 94% | 1.39 | 1.41 | 0.21 | 1.00 |
| 35 | 4.73 | Tb 78% | 1.94 | 1.86 | 0.07 | 1.29 |
| 36 | 4.74 | Tb 78% | 1.98 | 1.91 | 0.11 | 1.33 |
| 37 | 4.91 | Cl 79% | 0.93 | 0.94 | 0.88 | 0.92 |
| 38 | 4.91 | Cl 79% | 0.93 | 0.94 | 0.88 | 0.92 |
| 39 | 5.02 | Cl 81% | 1.00 | 1.00 | 1.72 | 1.24 |
| 40 | 5.02 | Cl 81% | 1.00 | 1.00 | 1.72 | 1.24 |
| 41 | 5.13 | Tb 60% | 1.77 | 1.78 | 0.66 | 1.41 |
| 42 | 5.15 | Cl 67% | 1.81 | 1.79 | 0.72 | 1.44 |
| 43 | 5.16 | Cl 65% | 1.80 | 1.80 | 0.76 | 1.45 |
| 44 | 5.18 | Cl 52% | 1.78 | 1.78 | 0.71 | 1.42 |
| 45 | 5.83 | Cl 84% | 1.44 | 1.44 | 0.52 | 1.13 |
| 46 | 5.84 | Cl 84% | 1.44 | 1.44 | 0.52 | 1.13 |
| 47 | 5.94 | Cl 86% | 1.47 | 1.47 | 1.27 | 1.40 |
| 48 | 5.94 | Cl 86% | 1.47 | 1.47 | 1.27 | 1.40 |
| 49 | 7.00 | Cl 78% | 1.11 | 1.02 | 1.25 | 1.13 |
| 50 | 7.01 | Cl 91% | 1.00 | 0.93 | 1.59 | 1.17 |
| 51 | 7.03 | Cl 91% | 0.94 | 1.01 | 1.67 | 1.21 |
| 52 | 7.03 | Cl 91% | 0.94 | 1.01 | 1.67 | 1.21 |
| 53 | 7.12 | H 49% | 1.53 | 1.46 | 0.54 | 1.18 |
| 54 | 7.71 | Cl 78% | 0.88 | 0.91 | 0.19 | 0.66 |
| 55 | 8.37 | Cl 82% | 0.93 | 0.93 | 1.39 | 1.08 |
| 56 | 10.24 | H 93% | 0.04 | 0.25 | 0.59 | 0.30 |
| 57 | 10.26 | H 94% | 1.60 | 1.58 | −0.03 | 1.05 |
| 58 | 10.87 | H 95% | 0.84 | 0.72 | 0.11 | 0.56 |
| 59 | 15.58 | H 98% | −0.08 | −0.04 | −0.04 | −0.05 |
| 60 | 15.65 | H 98% | 0.12 | 0.23 | 0.41 | 0.25 |
| 61 | 16.70 | H 99% | 0.18 | 0.08 | 0.06 | 0.11 |
| 62 | 16.89 | H 99% | −0.75 | −0.73 | 0.00 | −0.49 |
| 63 | 17.26 | H 99% | −0.39 | −0.46 | 0.09 | −0.26 |
| 64 | 18.04 | H 99% | −0.50 | −0.43 | 0.12 | −0.27 |
| 65 | 19.71 | H 99% | 2.67 | 1.32 | 0.09 | 1.36 |
| 66 | 19.72 | H 99% | 1.35 | 2.70 | 0.15 | 1.40 |
| 67 | 20.46 | H 99% | 0.61 | 0.57 | 0.11 | 0.43 |
| 68 | 21.10 | H 99% | −0.53 | −0.49 | 0.16 | −0.29 |
| 69 | 21.32 | H 99% | 1.80 | 1.82 | 0.13 | 1.25 |
| 70 | 21.32 | H 99% | 1.80 | 1.82 | 0.13 | 1.25 |
| 71 | 21.51 | H 100% | 1.00 | 1.04 | 0.23 | 0.76 |
| 72 | 21.60 | H 99% | 1.77 | 1.77 | 0.22 | 1.25 |
| 73 | 21.61 | H 99% | 1.70 | 1.88 | 0.22 | 1.27 |
| 74 | 21.77 | H 100% | 0.03 | 0.03 | 0.18 | 0.08 |
| 75 | 22.84 | H 100% | 1.56 | 1.25 | 0.18 | 1.00 |
| 76 | 22.85 | H 100% | 1.29 | 1.63 | 0.16 | 1.02 |
| 77 | 23.01 | H 100% | 0.89 | 0.85 | 0.15 | 0.63 |
| 78 | 23.09 | H 100% | 0.70 | 0.75 | 0.17 | 0.54 |
| 79 | 24.51 | H 100% | 1.48 | 1.60 | 0.09 | 1.06 |
| 80 | 24.52 | H 100% | 1.61 | 1.51 | 0.10 | 1.07 |
| 81 | 24.62 | H 100% | 2.01 | 1.28 | 0.07 | 1.12 |
| 82 | 24.64 | H 100% | 1.25 | 1.98 | 0.15 | 1.13 |
| 83 | 25.89 | H 100% | 1.18 | 1.21 | 0.12 | 0.83 |
| 84 | 26.28 | H 100% | 1.22 | 1.25 | 0.15 | 0.87 |
| 85 | 26.36 | H 100% | 1.75 | 1.57 | 0.34 | 1.22 |
| 86 | 26.37 | H 100% | 1.59 | 1.78 | 0.33 | 1.24 |
| 87 | 26.70 | H 100% | 1.59 | 1.93 | 0.25 | 1.26 |
| 88 | 26.71 | H 100% | 1.94 | 1.57 | 0.25 | 1.25 |
| 89 | 26.98 | H 100% | 1.78 | 1.58 | 0.23 | 1.20 |
| 90 | 26.99 | H 100% | 1.64 | 1.79 | 0.18 | 1.20 |
| 91 | 27.76 | H 100% | 1.51 | 1.60 | 0.25 | 1.12 |
| 92 | 27.77 | H 100% | 1.58 | 1.51 | 0.24 | 1.11 |
| 93 | 27.96 | H 100% | 1.78 | 1.47 | 0.20 | 1.15 |
| 94 | 27.98 | H 100% | 1.48 | 1.81 | 0.20 | 1.16 |
| 95 | 28.97 | H 100% | 1.03 | 0.99 | 0.30 | 0.77 |
| 96 | 29.15 | H 100% | 1.74 | 1.05 | 0.32 | 1.03 |
| 97 | 29.16 | H 100% | 1.08 | 1.73 | 0.27 | 1.03 |
| 98 | 30.12 | H 100% | 0.97 | 0.96 | 0.14 | 0.69 |
| 99 | 30.23 | H 100% | 1.07 | 1.06 | 0.16 | 0.76 |
| 100 | 30.65 | H 100% | 0.99 | 0.98 | 0.09 | 0.69 |
| 101 | 30.73 | H 100% | 1.10 | 1.14 | 0.08 | 0.77 |
| 102 | 31.21 | H 100% | 1.12 | 1.10 | 0.12 | 0.78 |
| 103 | 32.71 | H 99% | 0.31 | 0.31 | 0.86 | 0.49 |
| 104 | 32.97 | H 100% | 0.47 | 0.47 | 0.85 | 0.59 |
| 105 | 32.99 | H 100% | 0.50 | 0.45 | 0.85 | 0.60 |
| 106 | 33.35 | H 100% | 0.57 | 0.51 | 0.77 | 0.62 |
| 107 | 33.36 | H 100% | 0.55 | 0.57 | 0.77 | 0.63 |
| 108 | 34.64 | H 100% | 0.43 | 0.44 | 0.78 | 0.55 |
| 109 | 35.09 | H 100% | 0.12 | 0.27 | 0.90 | 0.43 |
| 110 | 35.11 | H 100% | 0.26 | 0.14 | 0.91 | 0.43 |
| 111 | 35.14 | H 100% | 0.13 | 0.26 | 0.87 | 0.42 |
| 112 | 35.15 | H 100% | 0.24 | 0.10 | 0.90 | 0.41 |
| 113 | 36.31 | H 100% | 0.18 | 0.15 | 0.82 | 0.38 |
| 114 | 36.59 | H 99% | 0.00 | 0.00 | 0.89 | 0.29 |
| 115 | 37.76 | H 100% | 0.24 | 0.25 | 0.79 | 0.43 |
| 116 | 37.77 | H 100% | 0.24 | 0.25 | 0.79 | 0.43 |
| 117 | 37.86 | H 100% | 0.26 | 0.26 | 0.73 | 0.42 |
| 118 | 37.87 | H 100% | 0.26 | 0.26 | 0.73 | 0.42 |
| 119 | 38.85 | H 100% | 0.12 | 0.12 | 0.77 | 0.34 |
| 120 | 39.03 | H 100% | 0.21 | 0.21 | 0.72 | 0.38 |
| 121 | 39.75 | H 100% | 1.72 | 1.49 | −0.06 | 1.05 |
| 122 | 39.76 | H 100% | 1.47 | 1.69 | −0.03 | 1.05 |
| 123 | 39.87 | H 100% | 1.41 | 1.77 | −0.01 | 1.06 |
| 124 | 39.88 | H 100% | 1.77 | 1.40 | 0.00 | 1.06 |
| 125 | 40.05 | H 100% | 1.43 | 1.43 | −0.03 | 0.94 |
| 126 | 40.05 | H 100% | 1.43 | 1.43 | −0.03 | 0.94 |
| 127 | 40.20 | H 100% | 1.42 | 1.43 | 0.01 | 0.95 |
| 128 | 40.22 | H 100% | 1.41 | 1.39 | 0.04 | 0.94 |
| 129 | 40.33 | H 100% | 1.41 | 1.41 | 0.01 | 0.95 |
| 130 | 40.34 | H 100% | 1.39 | 1.43 | 0.01 | 0.94 |
| 131 | 40.42 | H 100% | 1.46 | 1.51 | 0.02 | 1.00 |
| 132 | 40.43 | H 100% | 1.51 | 1.47 | 0.02 | 1.00 |
| 133 | 40.67 | H 100% | 1.59 | 1.60 | 0.03 | 1.07 |
| 134 | 40.68 | H 100% | 1.59 | 1.60 | 0.03 | 1.07 |
| 135 | 40.81 | H 100% | 1.46 | 1.58 | 0.03 | 1.02 |
| 136 | 40.82 | H 100% | 1.58 | 1.44 | 0.02 | 1.01 |
| 137 | 41.52 | H 100% | 1.21 | 1.25 | 0.00 | 0.82 |
| 138 | 41.52 | H 100% | 1.24 | 1.18 | 0.03 | 0.82 |
| 139 | 41.78 | H 100% | 1.37 | 1.39 | 0.06 | 0.94 |
| 140 | 41.79 | H 100% | 1.39 | 1.36 | 0.04 | 0.93 |
| 141 | 41.96 | H 100% | 1.50 | 1.30 | 0.04 | 0.95 |
| 142 | 41.98 | H 100% | 1.30 | 1.48 | 0.03 | 0.94 |
| 143 | 42.03 | H 100% | 1.22 | 1.35 | 0.07 | 0.88 |
| 144 | 42.04 | H 100% | 1.35 | 1.20 | 0.04 | 0.87 |

Over the whole mesh, with the branches numbered by frequency at each wave vector:

| Branch | Range (THz) | Mean γ | Its standard deviation | Heat capacity at 300 K (k) | Mostly |
| --- | --- | --- | --- | --- | --- |
| 1 | 0.25 to 2.18 | 1.27 | 1.00 | 0.995 | Tb 88% |
| 2 | 0.31 to 2.32 | 1.04 | 0.67 | 0.993 | Tb 88% |
| 3 | 0.49 to 2.42 | 1.03 | 0.68 | 0.992 | Tb 85% |
| 4 | 0.90 to 2.50 | 1.02 | 0.32 | 0.991 | Tb 87% |
| 5 | 1.01 to 2.53 | 1.09 | 0.28 | 0.989 | Tb 88% |
| 6 | 1.63 to 2.66 | 1.09 | 0.27 | 0.988 | Tb 89% |
| 7 | 1.65 to 2.71 | 1.04 | 0.26 | 0.987 | Tb 89% |
| 8 | 1.79 to 2.80 | 1.13 | 0.78 | 0.986 | Tb 90% |
| 9 | 1.83 to 2.88 | 0.98 | 0.36 | 0.985 | Tb 90% |
| 10 | 2.16 to 2.96 | 0.88 | 0.34 | 0.984 | Tb 90% |
| 11 | 2.19 to 3.03 | 1.15 | 0.47 | 0.983 | Tb 90% |
| 12 | 2.84 to 3.09 | 1.01 | 0.45 | 0.982 | Tb 91% |
| 13 | 2.85 to 3.13 | 1.00 | 0.35 | 0.981 | Tb 91% |
| 14 | 2.88 to 3.17 | 1.13 | 0.37 | 0.980 | Tb 92% |
| 15 | 2.91 to 3.23 | 1.36 | 0.33 | 0.979 | Tb 93% |
| 16 | 2.92 to 3.32 | 1.04 | 0.29 | 0.979 | Tb 93% |
| 17 | 2.97 to 3.40 | 1.08 | 0.26 | 0.978 | Tb 92% |
| 18 | 3.04 to 3.44 | 1.01 | 0.26 | 0.977 | Tb 92% |
| 19 | 3.21 to 3.60 | 1.02 | 0.34 | 0.976 | Tb 93% |
| 20 | 3.29 to 3.62 | 0.91 | 0.25 | 0.975 | Tb 92% |
| 21 | 3.31 to 3.82 | 0.97 | 0.49 | 0.974 | Tb 93% |
| 22 | 3.46 to 3.90 | 1.07 | 0.33 | 0.972 | Tb 91% |
| 23 | 3.51 to 4.05 | 1.15 | 0.43 | 0.971 | Tb 91% |
| 24 | 3.53 to 4.17 | 1.04 | 0.37 | 0.970 | Tb 89% |
| 25 | 3.65 to 4.38 | 1.05 | 0.32 | 0.968 | Tb 90% |
| 26 | 3.88 to 4.40 | 0.79 | 0.25 | 0.966 | Tb 90% |
| 27 | 3.89 to 4.52 | 0.93 | 0.22 | 0.965 | Tb 91% |
| 28 | 4.13 to 4.53 | 0.71 | 0.29 | 0.963 | Tb 91% |
| 29 | 4.21 to 4.67 | 1.15 | 0.08 | 0.958 | Tb 89% |
| 30 | 4.24 to 4.81 | 1.22 | 0.10 | 0.956 | Tb 86% |
| 31 | 4.38 to 4.88 | 1.18 | 0.06 | 0.954 | Tb 85% |
| 32 | 4.41 to 4.92 | 1.15 | 0.05 | 0.954 | Tb 83% |
| 33 | 4.70 to 4.96 | 1.17 | 0.06 | 0.951 | Tb 66% |
| 34 | 4.72 to 5.01 | 1.13 | 0.06 | 0.950 | Cl 52% |
| 35 | 4.79 to 5.03 | 1.12 | 0.06 | 0.949 | Cl 63% |
| 36 | 4.82 to 5.07 | 1.19 | 0.06 | 0.948 | Cl 54% |
| 37 | 4.91 to 5.12 | 1.23 | 0.09 | 0.948 | Cl 63% |
| 38 | 4.94 to 5.14 | 1.26 | 0.11 | 0.947 | Cl 67% |
| 39 | 5.02 to 5.17 | 1.28 | 0.10 | 0.946 | Cl 66% |
| 40 | 5.04 to 5.26 | 1.30 | 0.06 | 0.945 | Cl 56% |
| 41 | 5.13 to 5.37 | 1.23 | 0.11 | 0.944 | Tb 58% |
| 42 | 5.15 to 5.40 | 1.27 | 0.10 | 0.944 | Tb 59% |
| 43 | 5.16 to 5.81 | 1.14 | 0.10 | 0.936 | Cl 70% |
| 44 | 5.18 to 5.82 | 1.19 | 0.07 | 0.935 | Cl 71% |
| 45 | 5.70 to 5.84 | 1.20 | 0.03 | 0.932 | Cl 75% |
| 46 | 5.80 to 5.91 | 1.30 | 0.09 | 0.931 | Cl 76% |
| 47 | 5.86 to 5.94 | 1.33 | 0.06 | 0.929 | Cl 75% |
| 48 | 5.89 to 5.94 | 1.36 | 0.05 | 0.928 | Cl 76% |
| 49 | 6.99 to 7.15 | 0.98 | 0.06 | 0.900 | Cl 85% |
| 50 | 7.00 to 7.21 | 0.95 | 0.10 | 0.899 | Cl 86% |
| 51 | 7.04 to 7.36 | 1.09 | 0.23 | 0.895 | Cl 86% |
| 52 | 7.05 to 7.51 | 1.21 | 0.17 | 0.893 | Cl 86% |
| 53 | 7.18 to 7.68 | 1.01 | 0.27 | 0.888 | Cl 80% |
| 54 | 7.59 to 8.20 | 1.13 | 0.18 | 0.877 | Cl 78% |
| 55 | 8.25 to 12.48 | 0.18 | 0.44 | 0.793 | H 82% |
| 56 | 10.28 to 12.71 | 0.19 | 0.46 | 0.742 | H 98% |
| 57 | 10.31 to 13.66 | 0.03 | 0.13 | 0.736 | H 98% |
| 58 | 10.91 to 13.99 | 0.24 | 0.20 | 0.714 | H 98% |
| 59 | 14.59 to 15.87 | 0.22 | 0.22 | 0.615 | H 99% |
| 60 | 15.54 to 16.68 | 0.27 | 0.15 | 0.595 | H 99% |
| 61 | 16.70 to 18.59 | 0.07 | 0.11 | 0.542 | H 99% |
| 62 | 16.91 to 18.68 | −0.05 | 0.23 | 0.534 | H 99% |
| 63 | 17.27 to 18.71 | −0.22 | 0.12 | 0.523 | H 99% |
| 64 | 17.55 to 18.96 | −0.17 | 0.06 | 0.513 | H 99% |
| 65 | 18.97 to 19.87 | 0.56 | 0.62 | 0.469 | H 99% |
| 66 | 19.19 to 20.35 | 0.17 | 0.28 | 0.461 | H 99% |
| 67 | 19.95 to 20.60 | 0.75 | 0.48 | 0.449 | H 99% |
| 68 | 20.09 to 21.03 | 0.84 | 0.31 | 0.437 | H 99% |
| 69 | 20.29 to 21.33 | 1.11 | 0.12 | 0.426 | H 100% |
| 70 | 21.35 to 21.55 | 1.13 | 0.10 | 0.407 | H 100% |
| 71 | 21.39 to 21.82 | 1.06 | 0.14 | 0.400 | H 100% |
| 72 | 21.47 to 22.20 | 0.97 | 0.13 | 0.393 | H 100% |
| 73 | 21.62 to 22.50 | 1.01 | 0.18 | 0.379 | H 100% |
| 74 | 21.97 to 22.94 | 0.86 | 0.17 | 0.369 | H 100% |
| 75 | 22.79 to 23.32 | 0.82 | 0.13 | 0.357 | H 100% |
| 76 | 22.87 to 23.44 | 1.08 | 0.28 | 0.352 | H 100% |
| 77 | 22.96 to 23.99 | 0.79 | 0.09 | 0.344 | H 100% |
| 78 | 23.09 to 24.00 | 0.79 | 0.06 | 0.340 | H 100% |
| 79 | 23.98 to 24.55 | 0.93 | 0.18 | 0.327 | H 100% |
| 80 | 24.10 to 24.83 | 0.98 | 0.08 | 0.318 | H 100% |
| 81 | 24.61 to 25.23 | 0.97 | 0.08 | 0.304 | H 100% |
| 82 | 24.67 to 26.30 | 1.06 | 0.05 | 0.285 | H 100% |
| 83 | 25.47 to 26.38 | 1.04 | 0.06 | 0.278 | H 100% |
| 84 | 25.84 to 26.96 | 0.98 | 0.06 | 0.272 | H 100% |
| 85 | 26.38 to 27.28 | 1.05 | 0.08 | 0.256 | H 100% |
| 86 | 26.44 to 27.38 | 1.01 | 0.07 | 0.252 | H 100% |
| 87 | 26.74 to 27.65 | 1.06 | 0.07 | 0.247 | H 100% |
| 88 | 26.77 to 28.09 | 1.02 | 0.07 | 0.243 | H 100% |
| 89 | 27.00 to 28.13 | 1.05 | 0.07 | 0.239 | H 100% |
| 90 | 27.01 to 28.29 | 1.01 | 0.07 | 0.233 | H 100% |
| 91 | 27.77 to 28.61 | 0.99 | 0.06 | 0.228 | H 100% |
| 92 | 27.79 to 28.73 | 0.99 | 0.04 | 0.224 | H 100% |
| 93 | 27.98 to 28.85 | 1.04 | 0.07 | 0.221 | H 100% |
| 94 | 27.99 to 29.26 | 1.03 | 0.08 | 0.218 | H 100% |
| 95 | 28.88 to 29.30 | 0.88 | 0.03 | 0.210 | H 100% |
| 96 | 29.16 to 29.48 | 0.96 | 0.05 | 0.205 | H 100% |
| 97 | 29.21 to 29.61 | 0.88 | 0.04 | 0.202 | H 100% |
| 98 | 29.58 to 30.11 | 0.80 | 0.05 | 0.197 | H 100% |
| 99 | 29.59 to 30.23 | 0.82 | 0.05 | 0.194 | H 100% |
| 100 | 29.70 to 30.63 | 0.79 | 0.06 | 0.192 | H 100% |
| 101 | 30.07 to 30.72 | 0.85 | 0.06 | 0.188 | H 100% |
| 102 | 30.30 to 31.20 | 0.86 | 0.04 | 0.182 | H 100% |
| 103 | 32.40 to 32.96 | 0.57 | 0.02 | 0.150 | H 99% |
| 104 | 32.61 to 32.96 | 0.60 | 0.01 | 0.148 | H 100% |
| 105 | 32.69 to 33.23 | 0.60 | 0.02 | 0.146 | H 100% |
| 106 | 33.38 to 34.02 | 0.58 | 0.02 | 0.133 | H 100% |
| 107 | 33.38 to 34.10 | 0.57 | 0.03 | 0.131 | H 100% |
| 108 | 34.24 to 34.63 | 0.53 | 0.01 | 0.124 | H 100% |
| 109 | 34.74 to 35.05 | 0.47 | 0.02 | 0.119 | H 100% |
| 110 | 34.84 to 35.06 | 0.47 | 0.02 | 0.118 | H 100% |
| 111 | 34.89 to 35.43 | 0.45 | 0.03 | 0.115 | H 100% |
| 112 | 35.20 to 35.79 | 0.43 | 0.01 | 0.110 | H 100% |
| 113 | 35.66 to 36.30 | 0.41 | 0.03 | 0.107 | H 100% |
| 114 | 35.85 to 36.51 | 0.41 | 0.02 | 0.105 | H 100% |
| 115 | 37.47 to 37.74 | 0.48 | 0.02 | 0.089 | H 100% |
| 116 | 37.60 to 37.78 | 0.48 | 0.03 | 0.088 | H 100% |
| 117 | 37.68 to 38.12 | 0.47 | 0.03 | 0.086 | H 100% |
| 118 | 37.90 to 38.48 | 0.40 | 0.01 | 0.083 | H 100% |
| 119 | 38.23 to 38.85 | 0.41 | 0.02 | 0.081 | H 100% |
| 120 | 38.55 to 39.01 | 0.41 | 0.01 | 0.079 | H 100% |
| 121 | 39.54 to 39.75 | 1.04 | 0.01 | 0.071 | H 100% |
| 122 | 39.65 to 39.85 | 1.01 | 0.03 | 0.070 | H 100% |
| 123 | 39.73 to 39.88 | 1.04 | 0.02 | 0.070 | H 100% |
| 124 | 39.73 to 39.94 | 1.04 | 0.02 | 0.069 | H 100% |
| 125 | 39.77 to 40.06 | 1.00 | 0.03 | 0.069 | H 100% |
| 126 | 39.78 to 40.18 | 0.95 | 0.03 | 0.069 | H 100% |
| 127 | 39.92 to 40.20 | 0.97 | 0.03 | 0.068 | H 100% |
| 128 | 40.00 to 40.32 | 0.96 | 0.02 | 0.067 | H 100% |
| 129 | 40.05 to 40.38 | 1.01 | 0.02 | 0.067 | H 100% |
| 130 | 40.06 to 40.46 | 0.94 | 0.02 | 0.066 | H 100% |
| 131 | 40.31 to 40.61 | 1.04 | 0.04 | 0.065 | H 100% |
| 132 | 40.44 to 40.74 | 1.03 | 0.03 | 0.064 | H 100% |
| 133 | 40.64 to 41.19 | 0.93 | 0.04 | 0.061 | H 100% |
| 134 | 40.70 to 41.67 | 0.86 | 0.07 | 0.059 | H 100% |
| 135 | 40.81 to 41.69 | 0.95 | 0.04 | 0.058 | H 100% |
| 136 | 40.84 to 41.75 | 0.88 | 0.06 | 0.058 | H 100% |
| 137 | 41.52 to 41.77 | 0.85 | 0.02 | 0.057 | H 100% |
| 138 | 41.53 to 41.90 | 0.90 | 0.05 | 0.056 | H 100% |
| 139 | 41.78 to 42.14 | 0.92 | 0.03 | 0.055 | H 100% |
| 140 | 41.79 to 42.23 | 0.93 | 0.02 | 0.055 | H 100% |
| 141 | 41.97 to 42.28 | 0.95 | 0.01 | 0.054 | H 100% |
| 142 | 41.98 to 42.39 | 0.92 | 0.02 | 0.053 | H 100% |
| 143 | 42.04 to 42.43 | 0.94 | 0.03 | 0.053 | H 100% |
| 144 | 42.05 to 42.63 | 0.90 | 0.01 | 0.052 | H 100% |

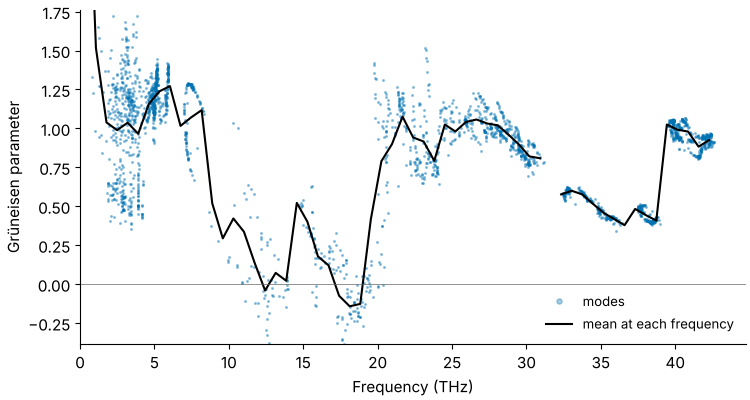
The volume Grüneisen parameters of 2,500 modes of S1 picked at random from the mesh, of which 17 lie outside the plot. A positive one softens as the crystal swells. Modes with a negative one hold 4.0% of the heat capacity at 300 K.

#### Expansion to first order

Warming at a fixed cell builds up a thermal pressure, positive in compression, whose slope with temperature is Σ c·γᵢ/V over the modes, where c is a mode's heat capacity. Letting the cell yield turns that into α = S·Σ c·γ/V. At 300 K, Cv = 1.5160 k per atom and V = 11.913 Å³ per atom, so Cv/V = 1.7570 MPa/K.

| Direction | γ, weighted by heat capacity | Thermal pressure's slope (MPa/K) | α (10⁻⁶/K) |
| --- | --- | --- | --- |
| xx | 1.163 | 2.043 | 8.86 |
| yy | 1.163 | 2.043 | 8.86 |
| zz | 0.579 | 1.017 | 12.89 |
| yz | −0.001 | −0.001 | −0.09 |
| xz | −0.001 | −0.001 | −0.05 |
| xy | 0.000 | 0.000 | −0.01 |

The first three add up to a volume coefficient of 30.6×10⁻⁶/K, and the shears are engineering strains. The tensor's principal values are 8.9, 8.9, 12.9×10⁻⁶/K. Zero-point motion alone swells the static cell by 2.21% in volume. The heat capacity at constant pressure adds T·V·α·C·α, which is 0.0128 k per atom at 300 K.

| T (K) | γ = αBV/Cv | α along a (10⁻⁶/K) | along b | along c | α volume | Volume over the static one (%) | Cp (J/(K mol of atoms)) |
| --- | --- | --- | --- | --- | --- | --- | --- |
| 30 | 1.066 | 0.79 | 0.79 | 2.21 | 3.82 | 2.215 | 1.164 |
| 40 | 0.969 | 1.58 | 1.58 | 3.30 | 6.49 | 2.220 | 2.177 |
| 50 | 0.936 | 2.39 | 2.39 | 4.39 | 9.21 | 2.228 | 3.202 |
| 75 | 0.917 | 4.06 | 4.06 | 6.75 | 14.92 | 2.258 | 5.297 |
| 100 | 0.910 | 5.12 | 5.12 | 8.42 | 18.73 | 2.301 | 6.701 |
| 125 | 0.899 | 5.80 | 5.80 | 9.54 | 21.22 | 2.351 | 7.689 |
| 150 | 0.885 | 6.30 | 6.30 | 10.31 | 23.00 | 2.406 | 8.478 |
| 200 | 0.850 | 7.14 | 7.14 | 11.34 | 25.71 | 2.528 | 9.882 |
| 250 | 0.817 | 7.99 | 7.99 | 12.12 | 28.18 | 2.663 | 11.286 |
| 300 | 0.789 | 8.86 | 8.86 | 12.81 | 30.61 | 2.810 | 12.711 |
| 350 | 0.768 | 9.72 | 9.72 | 13.45 | 32.96 | 2.969 | 14.099 |
| 400 | 0.751 | 10.53 | 10.53 | 14.03 | 35.14 | 3.139 | 15.396 |
| 450 | 0.739 | 11.26 | 11.26 | 14.54 | 37.11 | 3.320 | 16.574 |
| 500 | 0.729 | 11.90 | 11.90 | 14.98 | 38.85 | 3.510 | 17.624 |
| 600 | 0.715 | 12.96 | 12.96 | 15.69 | 41.67 | 3.913 | 19.362 |
| 700 | 0.706 | 13.76 | 13.76 | 16.21 | 43.78 | 4.341 | 20.697 |
| 800 | 0.700 | 14.36 | 14.36 | 16.59 | 45.36 | 4.787 | 21.732 |
| 900 | 0.696 | 14.82 | 14.82 | 16.87 | 46.55 | 5.247 | 22.547 |
| 1000 | 0.693 | 15.17 | 15.17 | 17.09 | 47.47 | 5.717 | 23.202 |

Under 30 K the mesh is too coarse for the few modes that count.

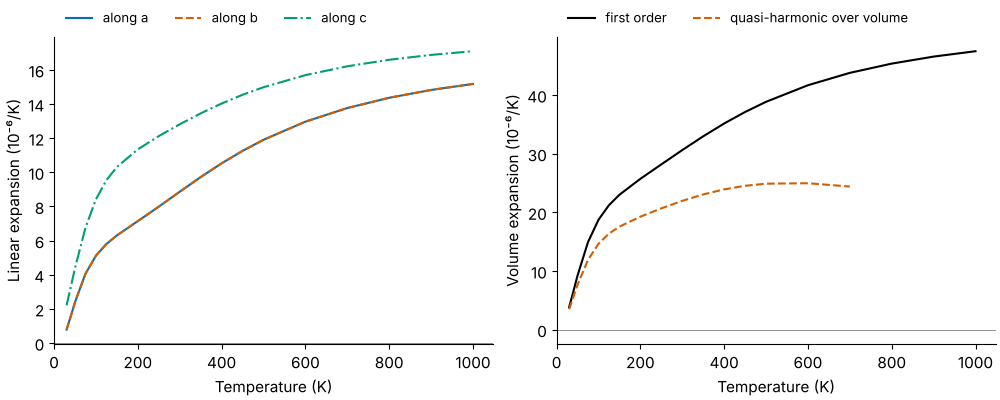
The coefficients of thermal expansion of S1, along the conventional cell's axes to first order (left) and of its volume (right). The quasi-harmonic curve ends where its least free energy leaves the volumes in the fit, or at 1,000 K.

#### The quasi-harmonic approximation over volume

At each of these volumes the cell's shape and the atoms were relaxed in the static potential, and the phonons were calculated again. Energies are in meV per atom, the static one being measured from the static minimum.

| Change (%) | Volume (Å³/atom) | Static energy | Static pressure (GPa) | Lowest mode (THz) | Mean (THz) | Phonons' free energy at 0 K | 300 K | 600 K | 900 K | In the fit |
| --- | --- | --- | --- | --- | --- | --- | --- | --- | --- | --- |
| −3.5 | 11.496 | 2.43 | 2.001 | 0.31 | 21.192 | 131.46 | 108.74 | 45.37 | −47.34 | yes |
| −2.0 | 11.674 | 0.74 | 1.046 | 0.29 | 20.960 | 130.02 | 106.95 | 42.92 | −50.60 | yes |
| −1.0 | 11.794 | 0.18 | 0.489 | 0.27 | 20.819 | 129.15 | 105.86 | 41.41 | −52.62 | yes |
| 0.0 | 11.913 | 0.00 | 0.000 | 0.25 | 20.691 | 128.36 | 104.86 | 40.02 | −54.48 | yes |
| 1.0 | 12.032 | 0.16 | −0.414 | 0.22 | 20.579 | 127.66 | 103.97 | 38.78 | −56.14 | yes |
| 2.0 | 12.151 | 0.60 | −0.747 | 0.20 | 20.487 | 127.09 | 103.23 | 37.74 | −57.55 | yes |
| 3.5 | 12.330 | 1.63 | −1.066 | 0.15 | 20.393 | 126.51 | 102.46 | 36.63 | −59.04 | yes |
| 5.0 | 12.508 | 2.88 | −1.139 | 0.09i | 20.365 | 126.33 | 102.23 | 36.32 | −59.45 | no |
| 7.0 | 12.747 | 4.44 | −0.933 | 0.20i | 20.414 | 126.64 | 102.58 | 36.78 | −58.86 | no |
| 9.5 | 13.044 | 5.91 | −0.676 | 0.16i | 20.480 | 127.05 | 103.09 | 37.48 | −57.93 | no |

Modes that are imaginary or under 0.1 THz are left out of the sums, and take their entropy with them. So the fit uses the longest run of volumes round the static one in which a real lowest mode keeps a third of its frequency, the share that is left out changes by under 0.05%, the cell relaxed, and the results lie on smooth curves.

The static energy is fitted by a third-order Birch–Murnaghan curve, which gives the calculated pressures within 0.05 GPa, and the phonons' free energy by a parabola, which misses it at 300 K by at most 0.051 meV per atom. Their sum F is least at the equilibrium volume. There B = V·∂²F/∂V², α = (∂s/∂V)/B with s the entropy, and Cp = Cv + T·V·B·α².

| T (K) | Volume (Å³/atom) | B (GPa) | α volume (10⁻⁶/K) | The same to first order | Cp (J/(K mol of atoms)) |
| --- | --- | --- | --- | --- | --- |
| 0 | 12.1382 | 45.3 | 0.0 | 0.0 | 0.000 |
| 50 | 12.1401 | 45.2 | 7.6 | 9.2 | 3.272 |
| 75 | 12.1430 | 45.2 | 11.9 | 14.9 | 5.370 |
| 100 | 12.1472 | 45.1 | 14.6 | 18.7 | 6.761 |
| 125 | 12.1518 | 45.1 | 16.4 | 21.2 | 7.736 |
| 150 | 12.1570 | 45.1 | 17.6 | 23.0 | 8.517 |
| 200 | 12.1683 | 45.1 | 19.3 | 25.7 | 9.916 |
| 250 | 12.1804 | 45.1 | 20.7 | 28.2 | 11.321 |
| 300 | 12.1935 | 45.1 | 22.0 | 30.6 | 12.742 |
| 350 | 12.2072 | 45.2 | 23.1 | 33.0 | 14.117 |
| 400 | 12.2214 | 45.3 | 23.9 | 35.1 | 15.391 |
| 450 | 12.2364 | 45.5 | 24.5 | 37.1 | 16.536 |
| 500 | 12.2514 | 45.8 | 24.9 | 38.8 | 17.545 |
| 600 | 12.2821 | 46.4 | 25.0 | 41.7 | 19.183 |
| 700 | 12.3125 | 47.2 | 24.4 | 43.8 | 20.402 |

By 800 K the least free energy has left the volumes in the fit, and no value is given.

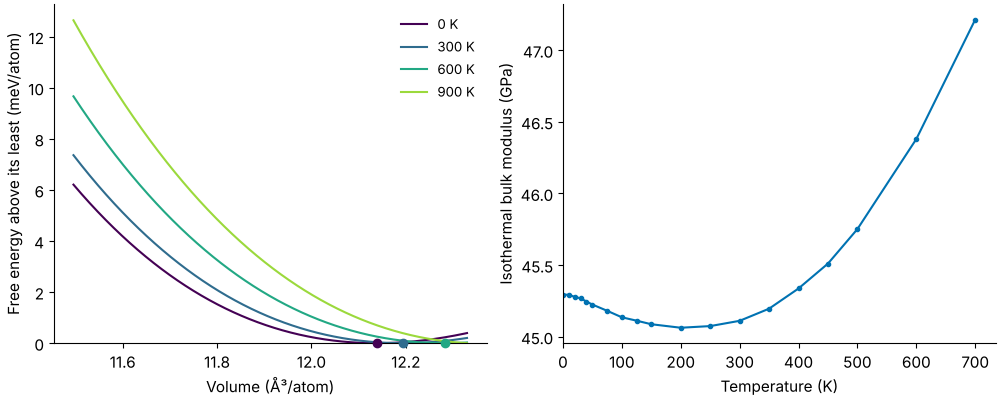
The fitted quasi-harmonic free energy of S1 against volume, each curve measured from its own lowest value, with a dot on each minimum that lies inside the range (left). The bulk modulus is the curvature at the minimum (right).

#### Error bars

The first-order calculation was repeated with a supercell of 1536 atoms, a mesh of 8×8×2 and strains of ±1.0%. Its lowest mode is 0.42 THz. At 300 K the two runs give the following.

| Run | α along a (10⁻⁶/K) | along b | along c | α volume | γ = αBV/Cv | Static B (GPa) | Cp (J/(K mol of atoms)) | Entropy (J/(K mol of atoms)) |
| --- | --- | --- | --- | --- | --- | --- | --- | --- |
| Main | 8.86 | 8.86 | 12.81 | 30.61 | 0.79 | 45.31 | 12.71 | 15.13 |
| Repeated | 8.86 | 8.86 | 12.76 | 30.57 | 0.79 | 45.30 | 12.71 | 15.13 |

The fit over volume was repeated without an outer volume.

| Fit | B (GPa) | α volume (10⁻⁶/K) |
| --- | --- | --- |
| All volumes | 45.11 | 21.96 |
| Without the smallest | 46.64 | 20.72 |

The potential was tested against r²SCAN+rVV10 in a cell of 48 atoms of S1, at rest and with every atom moved at random by about 0.06 Å along each axis, one way and then the opposite way. The part of the forces that changes sign is harmonic, and the part that keeps its sign is anharmonic.

| Part | DFT's rms force (eV/Å) | The potential's over DFT's, by least squares | Rms miss |
| --- | --- | --- | --- |
| Harmonic | 0.4550 | 1.02 | 5% |
| Anharmonic | 0.0644 | 1.00 | 6% |

Scaling each set of constants to match DFT gives a further row. The expansion goes as the cubic constants over the square of the harmonic ones, γ as their plain ratio, B as the harmonic ones, and the entropy as −1.5R times their logarithm.

| Value | Source | Arithmetic | Change |
| --- | --- | --- | --- |
| Volume expansion, first order (10⁻⁶/K) | supercell, mesh and strain | 30.57 − 30.61 | −0.04 |
| Volume expansion, first order (10⁻⁶/K) | the two theories | 21.96 − 30.61 | −8.65 |
| Volume expansion, first order (10⁻⁶/K) | the overall force ratio to DFT | 30.61 × (1.02²/1.00 − 1) | 1.24 |
| Volume expansion, quasi-harmonic over volume (10⁻⁶/K) | the two theories | 30.61 − 21.96 | 8.65 |
| Volume expansion, quasi-harmonic over volume (10⁻⁶/K) | the fit's range | 20.72 − 21.96 | −1.24 |
| Volume expansion, quasi-harmonic over volume (10⁻⁶/K) | the overall force ratio to DFT | 21.96 × (1.02²/1.00 − 1) | 0.89 |
| Grüneisen parameter, αBV/Cv | supercell, mesh and strain | 0.79 − 0.79 | 0.00 |
| Grüneisen parameter, αBV/Cv | the two theories | −8.65 × 0.0258, which is BV/Cv in 10⁶ K | −0.22 |
| Grüneisen parameter, αBV/Cv | the overall force ratio to DFT | 0.79 × (1.02/1.00 − 1) | 0.02 |
| Cp (J/(K mol of atoms)) | supercell, mesh and strain | 12.71 − 12.71 | 0.00 |
| Cp (J/(K mol of atoms)) | the expansion's bar | 2 × 8.74/30.61 × 0.11, which is Cp − Cv | 0.06 |
| Vibrational entropy (J/(K mol of atoms)) | supercell, mesh and strain | 15.13 − 15.13 | 0.00 |
| Vibrational entropy (J/(K mol of atoms)) | the overall force ratio to DFT | 1.5R × ln 1.02 | 0.25 |
| Static bulk modulus (GPa) | supercell, mesh and strain | 45.30 − 45.31 | −0.01 |
| Static bulk modulus (GPa) | the overall force ratio to DFT | 45.31 × (1/1.02 − 1) | −0.89 |
| Bulk modulus, quasi-harmonic over volume (GPa) | the fit's range | 46.64 − 45.11 | 1.53 |
| Bulk modulus, quasi-harmonic over volume (GPa) | the overall force ratio to DFT | 45.11 × (1/1.02 − 1) | −0.88 |

A value's bar is the root of the sum of the squares of its changes, and at least one in the last place that is printed.

### The polymorph's values

| At 300 K | Value | Error bar | The bar covers |
| --- | --- | --- | --- |
| Volume expansion, first order (10⁻⁶/K) | 30.6 | ±8.7 | supercell, mesh and strain; the two theories; the overall force ratio to DFT |
| Volume expansion, quasi-harmonic over volume (10⁻⁶/K) | 22.0 | ±8.8 | the two theories; the fit's range; the overall force ratio to DFT |
| Grüneisen parameter, αBV/Cv | 0.79 | ±0.22 | supercell, mesh and strain; the two theories; the overall force ratio to DFT |
| Cp (J/(K mol of atoms)) | 12.71 | ±0.06 | supercell, mesh and strain; the expansion's bar |
| Vibrational entropy (J/(K mol of atoms)) | 15.13 | ±0.25 | supercell, mesh and strain; the overall force ratio to DFT |
| Static bulk modulus (GPa) | 45.3 | ±0.9 | supercell, mesh and strain; the overall force ratio to DFT |
| Bulk modulus, quasi-harmonic over volume (GPa) | 45.1 | ±1.8 | the fit's range; the overall force ratio to DFT |
| Cp (J/(g K)) | 0.284 | ±0.001 | supercell, mesh and strain; the expansion's bar |
| Debye temperature of the hot limit, from the mean square frequency (K) | 1566 | not calculated | nothing |

The linear expansion of S1 at 300 K, to first order and in 10⁻⁶/K, is:

| Run | Along a | Along b | Along c | Least principal value | Middle | Greatest |
| --- | --- | --- | --- | --- | --- | --- |
| Main | 8.9 | 8.9 | 12.8 | 8.9 | 8.9 | 12.9 |
| Repeated with other settings | 8.9 | 8.9 | 12.8 | 8.9 | 8.9 | 12.8 |

As a test, six supercells were drawn from the harmonic phonons' own distribution of displacements, with zero-point motion. This is the rms force that the harmonic constants miss in them, as a share of the whole, at the first of 100, 300 and 600 K where it passes 40%. The test's supercell is smaller than the phonons', and has harmonic constants of its own. A large share need not shift an element's mean frequency much.

| T (K) | All atoms of S1 | H | Cl | Tb |
| --- | --- | --- | --- | --- |
| 100 | 33% | 28% | 19% | 43% |

No bar covers anharmonicity beyond the quasi-harmonic level or the functional's error. The test against DFT enters only as overall ratios of the forces in a fixed cell, and strains nothing, so the potential's error can be far over these bars, most of all in the bulk modulus. For Tb in S1 43% of the rms force isn't harmonic at 100 K, so that element's motion is rough from there. No separate long-range electric term is added to the phonons, so the splitting of longitudinal from transverse optical modes is missing at Γ and rough near it. Values above room temperature assume that the phase survives.

The route over volume fits a parabola to the phonons' free energy and entropy. On the same volumes, other polynomials give:

| T (K) | Fit | Volume expansion (10⁻⁶/K) | Bulk modulus (GPa) |
| --- | --- | --- | --- |
| 300 | Parabola, as above | 22.0 | 45.1 |
| 300 | Cubic | 18.1 | 53.1 |
| 300 | Quartic | 17.8 | 54.3 |
| 600 | Parabola, as above | 25.0 | 46.4 |
| 600 | Cubic | 17.6 | 61.3 |
| 600 | Quartic | 16.6 | 64.7 |

So these quasi-harmonic values hang on the fit's order, which no bar covers. The higher orders also follow the noise more, so they don't replace the parabola's.

The quasi-harmonic bulk modulus rises on warming here, which is suspect. The scan over volume keeps the shape of least static energy at each volume, and not that of least free energy. In another structure, where that was tested by freeing all six strains, it had left the expansion above 300 K too low. So the quasi-harmonic values are rough, most of all when hot.

## The gap against temperature of Tb2H5Cl in polymorph S1

Structure: S1 (P1), 48 atoms

Atoms move even at 0 K, and that moves the band edges. The shift is found here by freezing the motion. In a supercell every phonon is given its root mean square amplitude at a temperature, with a random sign, and DFT gives the levels of that one arrangement. Each pattern of signs is calculated forward and reversed, which cancels every term that is odd in the displacements, and several patterns show how much is left of the cross terms between modes. The same signs serve at every temperature. Freezing the atoms is sound between levels that lie far more than a phonon's energy apart, and is rough for closer ones.

The levels are from VASP with r²SCAN+rVV10 at a cutoff of 500 eV. The density is summed at the one wave vector (¼, ¼, ¼) of the supercell, which can split degenerate levels a little, and the wave vectors of the band edges are added with no weight. The weighted point alone sets the Fermi level, so the occupations that VASP prints at the others mean nothing, and the edges are found by counting bands. Only differences from the same supercell at rest are used. A single edge's shift is measured from the cell's mean electrostatic potential, and only the gap's is free of that reference.

### The supercells and their phonons

A displaced supercell samples only the phonons whose waves fit it, so it should be wide in every direction. Among the multiples of the cell of its size, the roundest was taken, and a smaller one to show how much the size matters.

| Supercell | Atoms | Rows, in the cell's vectors | Lengths (Å) | Volume (Å³) |
| --- | --- | --- | --- | --- |
| Main | 144 | 2 −1 0; 1 1 0; 0 0 1 | 11.06, 11.06, 16.50 | 1733 |
| Small | 48 | 1 0 0; −1 1 0; 0 0 1 | 6.39, 6.39, 16.50 | 578 |

The phonons come from PET-MAD, a potential learned from r²SCAN, which is the one meant here unless another is named, by displacements of 0.02 Å at DFT's lattice. Its atoms were first relaxed, and moved by at most 0.319 Å. The modes are then laid on DFT's own positions. The main supercell has 429 modes besides the translations, all real. Their frequencies in THz are:

```
0.79 0.80 1.21 1.23 1.26 1.26 1.45 1.45 1.49 1.49 1.61 1.63 1.70 1.71 1.83 1.83
1.85 1.86 1.86 1.92 1.98 1.98 2.17 2.22 2.22 2.28 2.28 2.30 2.32 2.32 2.38 2.38
2.40 2.40 2.42 2.42 2.45 2.45 2.51 2.51 2.56 2.56 2.63 2.63 2.68 2.68 2.73 2.73
2.85 2.90 2.96 3.05 3.05 3.09 3.10 3.10 3.10 3.14 3.14 3.39 3.39 3.44 3.69 3.69
3.69 3.71 3.71 3.86 3.86 3.88 4.00 4.07 4.07 4.08 4.09 4.11 4.11 4.12 4.12 4.13
4.16 4.16 4.23 4.23 4.26 4.30 4.32 4.32 4.32 4.35 4.35 4.35 4.37 4.37 4.37 4.42
4.42 4.44 4.44 4.46 4.48 4.51 4.57 4.57 4.60 4.62 4.66 4.76 4.76 4.84 4.86 4.86
4.86 4.89 4.89 4.98 4.98 4.99 4.99 5.09 5.09 5.17 5.25 5.27 5.32 5.50 5.50 5.54
5.55 5.55 5.57 5.61 5.61 5.65 5.65 5.69 5.69 5.69 5.71 5.79 5.79 6.26 7.22 7.22
7.23 7.23 7.26 7.26 7.29 7.33 7.36 7.38 7.40 7.54 7.54 7.56 7.56 7.58 7.58 8.13
8.77 8.77 8.96 8.96 9.00 10.50 11.17 11.17 12.06 12.36 12.45 13.56 13.56 13.95 13.95 14.58
14.58 14.85 14.85 15.55 15.55 15.94 15.94 16.33 16.33 16.40 16.46 16.57 16.83 17.00 17.05 17.05
17.18 17.18 17.28 17.28 17.28 17.93 18.02 18.26 18.26 18.27 18.72 19.18 19.18 19.39 19.39 19.43
19.53 19.53 19.61 19.61 19.82 20.82 20.82 20.91 20.91 21.13 21.34 21.50 21.50 21.61 21.61 21.66
21.83 22.17 22.22 22.29 22.29 22.33 22.64 22.74 22.74 22.81 22.88 22.88 22.92 23.08 23.33 23.35
23.58 23.58 23.69 23.69 23.90 23.90 24.19 24.19 24.36 24.62 24.83 24.84 24.84 25.03 25.03 25.11
25.11 25.35 25.39 25.39 25.52 25.58 25.59 25.59 25.68 25.68 25.87 25.87 26.07 26.07 26.23 26.23
26.28 26.33 26.33 26.59 26.59 26.59 26.72 26.72 26.92 27.18 27.20 27.20 27.28 27.28 27.48 27.48
27.56 27.72 27.80 27.80 27.81 27.89 28.37 28.37 28.49 28.49 28.72 28.83 29.09 29.09 29.27 29.27
29.30 29.43 29.58 29.59 29.59 29.91 29.96 29.96 30.03 30.07 30.07 30.15 30.21 30.21 30.42 30.69
30.69 30.91 31.01 31.01 31.38 31.38 31.42 31.48 31.51 31.51 31.69 31.69 31.78 31.84 31.84 31.89
31.93 32.01 32.01 32.09 32.39 32.39 32.72 32.74 32.74 32.99 32.99 33.04 33.13 33.13 33.14 33.27
33.27 33.29 33.40 33.40 33.56 33.56 33.58 33.66 33.66 33.99 34.13 34.15 34.15 34.33 34.33 34.39
34.39 34.77 34.94 34.94 34.98 35.31 35.46 35.71 35.71 35.73 35.81 35.92 35.92 35.98 35.98 36.06
36.06 36.10 36.14 36.14 36.21 36.21 36.29 36.29 36.31 36.36 36.40 36.44 36.44 36.72 36.72 37.08
37.08 37.23 37.39 37.39 37.45 37.53 37.58 37.58 37.67 38.12 38.27 38.47 38.52 38.97 38.97 39.32
39.32 39.45 39.45 39.57 39.57 39.87 39.87 39.99 40.07 40.18 40.23 40.29 40.29
```

A mode of angular frequency ω has the mean square amplitude σ² = (ħ/2ω) coth(ħω/2kT), in coordinates weighted by the square root of the mass. Summed over the modes, that gives each element's root mean square displacement along one axis, in pm:

| T (K) | H | Cl | Tb |
| --- | --- | --- | --- |
| 0 | 14.6 | 5.5 | 3.4 |
| 75 | 14.8 | 6.3 | 4.4 |
| 150 | 15.3 | 7.9 | 5.9 |
| 300 | 16.8 | 10.6 | 8.1 |
| 600 | 20.5 | 14.8 | 11.5 |

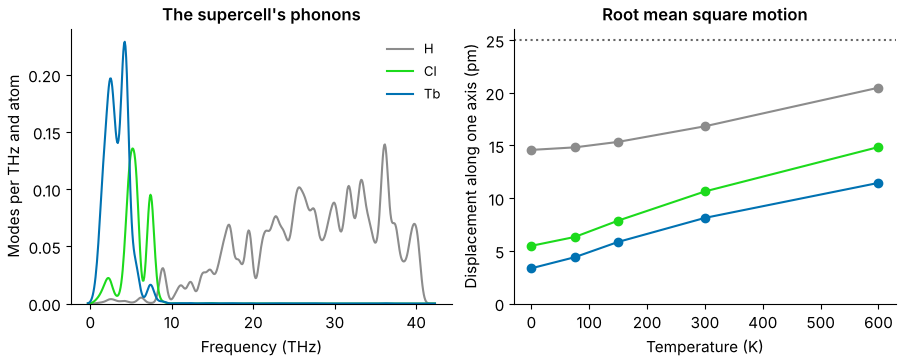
The phonons from which the supercell of 144 atoms is displaced, divided among the elements by their shares of each mode's kinetic energy (left), and each element's harmonic motion (right). Temperatures at which any element passes the dotted line aren't used.

Harmonic motion is taken as a guide only up to 25 pm, and the supercells are displaced as at 0, 300 and 600 K.

### The main supercell, of 144 atoms

At rest its 540 electrons fill 270 bands. VASP's settings, its cycles and its levels round the gap were:

```
ENCUT = 500
EDIFF = 4.32e-05
NBANDS = 400
ISMEAR = 0
SIGMA = 0.02
METAGGA = R2SCAN
LUSE_VDW = True
BPARAM = 11.95
CPARAM = 0.0093
ISYM = -1
```

```
       N       E                     dE             d eps       ncg     rms          rms(c)
DAV:   1    -0.168284321127E+04   -0.16828E+04   -0.18537E+01  1815   0.866E+00    0.765E+00
DAV:   2    -0.168280808513E+04    0.35126E-01   -0.12080E+00  1995   0.165E+00    0.430E+00
DAV:   3    -0.168273046005E+04    0.77625E-01   -0.27133E-01  1965   0.115E+00    0.131E+00
DAV:   4    -0.168275518145E+04   -0.24721E-01   -0.25472E-01  1920   0.617E-01    0.145E+00
DAV:   5    -0.168275310260E+04    0.20789E-02   -0.52058E-03  2040   0.107E-01    0.129E+00
DAV:   6    -0.168274387300E+04    0.92296E-02   -0.15885E-02  1995   0.205E-01    0.274E-01
DAV:   7    -0.168274454266E+04   -0.66966E-03   -0.11316E-02  1875   0.122E-01    0.194E-01
DAV:   8    -0.168274457472E+04   -0.32060E-04   -0.17132E-04  1665   0.206E-02    0.198E-01
DAV:   9    -0.168274458236E+04   -0.76443E-05   -0.10203E-05   945   0.530E-03    0.207E-01
DAV:  10    -0.168274455969E+04    0.22677E-04   -0.59674E-05  1590   0.299E-02    0.882E-02
DAV:  11    -0.168274460673E+04   -0.47043E-04   -0.32266E-04  1905   0.354E-02    0.684E-02
DAV:  12    -0.168274461092E+04   -0.41924E-05   -0.16922E-04  1230   0.180E-02
   1 F= -.16827446E+04 E0= -.16827446E+04  d E =-.269000E-11
```

```
 k-point     2 :       0.0000    0.0000   -0.5000
  band No.  band energies     occupation
    265       0.3679      2.00000
    266       0.3679      2.00000
    267       0.7125      2.00000
    268       1.5653      2.00000
    269       2.4573      1.99902
    270       2.8365      0.00000
    271       3.5019      0.00000
    272       4.4310      0.00000
    273       4.7567      0.00000
    274       4.7619      0.00000
    275       4.8146      0.00000
    276       4.9013      0.00000
```

In the supercell's zone the valence edge lies at (0, 0, −0.5), and the conduction edge at (0, 0, −0.5). The gap at rest is 3.5019 − 2.8365 = 0.6654 eV, the energy is −1682.7446 eV, and the root mean square force 0.018 eV/Å.

Vibrations mix levels that are closer than a phonon's energy, which here reaches 167 meV. So each edge is followed as the mean of a group of levels, cut off at the widest spacing that starts within 100 meV of the edge and ends beyond 35 meV. That is one level for the valence edge, at 2.8365 eV, and one level for the conduction edge, at 3.5019 eV. Their separation at rest is 0.6654 eV, and its change is taken as the gap's shift.

#### Main supercell at 0 K

Pattern 1, forward: 12 cycles, energy −1672.5767 eV, root mean square force 0.582 eV/Å.

```
 k-point     2 :       0.0000    0.0000   -0.5000
  band No.  band energies     occupation
    265       0.6891      2.00000
    266       0.7528      2.00000
    267       1.0026      2.00000
    268       1.4590      2.00000
    269       2.5007      1.99968
    270       2.8373      0.00000
    271       3.5273      0.00000
    272       4.4716      0.00000
    273       4.6579      0.00000
    274       4.7151      0.00000
    275       4.7856      0.00000
    276       4.8677      0.00000
```

Pattern 1, reversed: 12 cycles, energy −1672.8717 eV, root mean square force 0.519 eV/Å.

```
 k-point     2 :       0.0000    0.0000   -0.5000
  band No.  band energies     occupation
    265       0.6562      2.00000
    266       0.7444      2.00000
    267       0.9483      2.00000
    268       1.8824      2.00000
    269       2.5162      1.99689
    270       2.8180      0.00000
    271       3.4650      0.00000
    272       4.1292      0.00000
    273       4.6766      0.00000
    274       4.7419      0.00000
    275       4.7654      0.00000
    276       4.8121      0.00000
```

Pattern 2, forward: 12 cycles, energy −1673.0255 eV, root mean square force 0.545 eV/Å.

```
 k-point     2 :       0.0000    0.0000   -0.5000
  band No.  band energies     occupation
    265       0.6933      2.00000
    266       0.8244      2.00000
    267       0.9738      2.00000
    268       1.7021      2.00000
    269       2.5290      2.00000
    270       2.9196      0.00000
    271       3.5447      0.00000
    272       4.1759      0.00000
    273       4.6394      0.00000
    274       4.6512      0.00000
    275       4.7786      0.00000
    276       4.8255      0.00000
```

Pattern 2, reversed: 12 cycles, energy −1672.5507 eV, root mean square force 0.581 eV/Å.

```
 k-point     2 :       0.0000    0.0000   -0.5000
  band No.  band energies     occupation
    265       0.6852      2.00000
    266       0.7226      2.00000
    267       0.9775      2.00000
    268       1.7155      2.00000
    269       2.3772      2.00000
    270       2.7488      0.00000
    271       3.4539      0.00000
    272       4.3979      0.00000
    273       4.6031      0.00000
    274       4.7459      0.00000
    275       4.7966      0.00000
    276       4.8699      0.00000
```

Pattern 3, forward: 12 cycles, energy −1671.4827 eV, root mean square force 0.627 eV/Å.

```
 k-point     2 :       0.0000    0.0000   -0.5000
  band No.  band energies     occupation
    265       0.7913      2.00000
    266       0.9224      2.00000
    267       0.9721      2.00000
    268       1.9640      2.00000
    269       2.4166      2.00000
    270       2.9435      0.00000
    271       3.6481      0.00000
    272       4.2219      0.00000
    273       4.6962      0.00000
    274       4.7464      0.00000
    275       4.8496      0.00000
    276       4.9139      0.00000
```

Pattern 3, reversed: 12 cycles, energy −1672.1949 eV, root mean square force 0.610 eV/Å.

```
 k-point     2 :       0.0000    0.0000   -0.5000
  band No.  band energies     occupation
    265       0.6119      2.00000
    266       0.6700      2.00000
    267       0.8977      2.00000
    268       1.5319      2.00000
    269       2.6049      1.98885
    270       2.9010      0.00000
    271       3.2421      0.00000
    272       4.2175      0.00000
    273       4.4672      0.00000
    274       4.5512      0.00000
    275       4.6360      0.00000
    276       4.6578      0.00000
```

| Pattern | Separation, forward (eV) | Reversed (eV) | Their mean (eV) | Less that at rest (meV) | Valence edge's shift (meV) | Conduction edge's shift (meV) |
| --- | --- | --- | --- | --- | --- | --- |
| 1 | 0.6900 | 0.6470 | 0.6685 | +3.1 | −8.8 | −5.7 |
| 2 | 0.6251 | 0.7051 | 0.6651 | −0.3 | −2.3 | −2.6 |
| 3 | 0.7046 | 0.3411 | 0.5229 | −142.5 | +85.8 | −56.8 |

The mean shift of the gap is −46.6 meV, with a standard error of 48.0 meV over the 3 patterns.

#### Main supercell at 300 K

Pattern 1, forward: 12 cycles, energy −1669.6662 eV, root mean square force 0.674 eV/Å.

```
 k-point     2 :       0.0000    0.0000   -0.5000
  band No.  band energies     occupation
    265       0.7222      2.00000
    266       0.8072      2.00000
    267       1.0639      2.00000
    268       1.4300      2.00000
    269       2.4725      2.00000
    270       2.7606      0.00000
    271       3.5088      0.00000
    272       4.4368      0.00000
    273       4.5932      0.00000
    274       4.6833      0.00000
    275       4.7540      0.00000
    276       4.8262      0.00000
```

Pattern 1, reversed: 12 cycles, energy −1670.3866 eV, root mean square force 0.594 eV/Å.

```
 k-point     2 :       0.0000    0.0000   -0.5000
  band No.  band energies     occupation
    265       0.7517      2.00000
    266       0.8164      2.00000
    267       1.0007      2.00000
    268       1.9362      2.00000
    269       2.5099      2.00000
    270       2.7788      0.00000
    271       3.4934      0.00000
    272       4.1023      0.00000
    273       4.6690      0.00000
    274       4.7587      0.00000
    275       4.7744      0.00000
    276       4.7999      0.00000
```

Pattern 2, forward: 12 cycles, energy −1670.3493 eV, root mean square force 0.632 eV/Å.

```
 k-point     2 :       0.0000    0.0000   -0.5000
  band No.  band energies     occupation
    265       0.7766      2.00000
    266       0.8994      2.00000
    267       1.0457      2.00000
    268       1.6650      2.00000
    269       2.4366      2.00000
    270       2.8090      0.00000
    271       3.5958      0.00000
    272       4.1616      0.00000
    273       4.5947      0.00000
    274       4.6298      0.00000
    275       4.7890      0.00000
    276       4.7990      0.00000
```

Pattern 2, reversed: 12 cycles, energy −1668.9993 eV, root mean square force 0.736 eV/Å.

```
 k-point     2 :       0.0000    0.0000   -0.5000
  band No.  band energies     occupation
    265       0.7570      2.00000
    266       0.7802      2.00000
    267       1.0134      2.00000
    268       1.7392      2.00000
    269       2.2516      2.00000
    270       2.6615      0.00000
    271       3.5031      0.00000
    272       4.3297      0.00000
    273       4.5571      0.00000
    274       4.7255      0.00000
    275       4.7296      0.00000
    276       4.8086      0.00000
```

Pattern 3, forward: 12 cycles, energy −1667.8858 eV, root mean square force 0.752 eV/Å.

```
 k-point     2 :       0.0000    0.0000   -0.5000
  band No.  band energies     occupation
    265       0.8819      2.00000
    266       0.9846      2.00000
    267       1.0688      2.00000
    268       1.9977      2.00000
    269       2.3775      2.00000
    270       2.9144      0.00000
    271       3.7041      0.00000
    272       4.2276      0.00000
    273       4.6724      0.00000
    274       4.7175      0.00000
    275       4.8032      0.00000
    276       4.8810      0.00000
```

Pattern 3, reversed: 12 cycles, energy −1669.2668 eV, root mean square force 0.689 eV/Å.

```
 k-point     2 :       0.0000    0.0000   -0.5000
  band No.  band energies     occupation
    265       0.7128      2.00000
    266       0.7703      2.00000
    267       0.9296      2.00000
    268       1.6696      2.00000
    269       2.6190      1.97624
    270       2.8537      0.00000
    271       3.1869      0.00000
    272       4.1715      0.00000
    273       4.3867      0.00000
    274       4.5027      0.00000
    275       4.5649      0.00000
    276       4.5869      0.00000
```

| Pattern | Separation, forward (eV) | Reversed (eV) | Their mean (eV) | Less that at rest (meV) | Valence edge's shift (meV) | Conduction edge's shift (meV) |
| --- | --- | --- | --- | --- | --- | --- |
| 1 | 0.7482 | 0.7146 | 0.7314 | +66.0 | −66.8 | −0.8 |
| 2 | 0.7868 | 0.8416 | 0.8142 | +148.8 | −101.2 | +47.6 |
| 3 | 0.7897 | 0.3332 | 0.5615 | −103.9 | +47.6 | −56.4 |

The mean shift of the gap is +36.9 meV, with a standard error of 74.4 meV over the 3 patterns.

#### Main supercell at 600 K

Pattern 1, forward: 12 cycles, energy −1663.7776 eV, root mean square force 0.853 eV/Å.

```
 k-point     2 :       0.0000    0.0000   -0.5000
  band No.  band energies     occupation
    265       0.8116      2.00000
    266       0.9647      2.00000
    267       1.2169      2.00000
    268       1.4636      2.00000
    269       2.4410      1.90297
    270       2.6759      0.00000
    271       3.5026      0.00000
    272       4.3822      0.00000
    273       4.5357      0.00000
    274       4.6120      0.00000
    275       4.7010      0.00000
    276       4.7494      0.00000
```

Pattern 1, reversed: 12 cycles, energy −1665.2615 eV, root mean square force 0.729 eV/Å.

```
 k-point     2 :       0.0000    0.0000   -0.5000
  band No.  band energies     occupation
    265       0.8945      2.00000
    266       0.9672      2.00000
    267       1.1097      2.00000
    268       2.0380      2.00000
    269       2.5149      0.65506
    270       2.7393      0.00000
    271       3.4924      0.00000
    272       4.0342      0.00000
    273       4.6335      0.00000
    274       4.6750      0.00000
    275       4.7524      0.00000
    276       4.8015      0.00000
```

Pattern 2, forward: 12 cycles, energy −1664.9091 eV, root mean square force 0.788 eV/Å.

```
 k-point     2 :       0.0000    0.0000   -0.5000
  band No.  band energies     occupation
    265       0.9241      2.00000
    266       1.1140      2.00000
    267       1.1917      2.00000
    268       1.6989      2.00000
    269       2.3523      2.00000
    270       2.7128      0.00000
    271       3.6485      0.00000
    272       4.0912      0.00000
    273       4.5298      0.00000
    274       4.5783      0.00000
    275       4.7202      0.00000
    276       4.7803      0.00000
```

Pattern 2, reversed: 12 cycles, energy −1661.7377 eV, root mean square force 1.063 eV/Å.

```
 k-point     2 :       0.0000    0.0000   -0.5000
  band No.  band energies     occupation
    265       0.8967      2.00000
    266       0.9121      2.00000
    267       1.1175      2.00000
    268       1.7673      2.00000
    269       2.2002      2.00000
    270       2.5938      0.00000
    271       3.5206      0.00000
    272       4.2041      0.00000
    273       4.4738      0.00000
    274       4.5929      0.00000
    275       4.6482      0.00000
    276       4.7491      0.00000
```

Pattern 3, forward: 12 cycles, energy −1660.4859 eV, root mean square force 1.033 eV/Å.

```
 k-point     2 :       0.0000    0.0000   -0.5000
  band No.  band energies     occupation
    265       1.0430      2.00000
    266       1.1428      2.00000
    267       1.2192      2.00000
    268       2.0811      2.00000
    269       2.3570      2.00000
    270       2.9302      0.00000
    271       3.7016      0.00000
    272       4.1568      0.00000
    273       4.6113      0.00000
    274       4.6629      0.00000
    275       4.7211      0.00000
    276       4.8086      0.00000
```

Pattern 3, reversed: 12 cycles, energy −1663.4469 eV, root mean square force 0.849 eV/Å.

```
 k-point     2 :       0.0000    0.0000   -0.5000
  band No.  band energies     occupation
    265       0.7960      2.00000
    266       0.9602      2.00000
    267       1.0336      2.00000
    268       1.8334      2.00000
    269       2.6191      1.58312
    270       2.7876      0.00000
    271       3.1546      0.00000
    272       4.0797      0.00000
    273       4.2698      0.00000
    274       4.4309      0.00000
    275       4.4610      0.00000
    276       4.4798      0.00000
```

| Pattern | Separation, forward (eV) | Reversed (eV) | Their mean (eV) | Less that at rest (meV) | Valence edge's shift (meV) | Conduction edge's shift (meV) |
| --- | --- | --- | --- | --- | --- | --- |
| 1 | 0.8267 | 0.7531 | 0.7899 | +124.5 | −128.9 | −4.4 |
| 2 | 0.9357 | 0.9268 | 0.9312 | +265.8 | −183.2 | +82.7 |
| 3 | 0.7714 | 0.3670 | 0.5692 | −96.2 | +22.4 | −73.8 |

The mean shift of the gap is +98.0 meV, with a standard error of 105.3 meV over the 3 patterns.

### The small supercell, of 48 atoms

At rest its 180 electrons fill 90 bands. VASP's settings, its cycles and its levels round the gap were:

```
ENCUT = 500
EDIFF = 1.44e-05
NBANDS = 134
ISMEAR = 0
SIGMA = 0.02
METAGGA = R2SCAN
LUSE_VDW = True
BPARAM = 11.95
CPARAM = 0.0093
ISYM = -1
```

```
       N       E                     dE             d eps       ncg     rms          rms(c)
DAV:   1    -0.563971172678E+03   -0.56397E+03   -0.75307E+00   600   0.850E+00    0.453E+00
DAV:   2    -0.563968323815E+03    0.28489E-02   -0.15352E-01   720   0.109E+00    0.307E+00
DAV:   3    -0.563952518073E+03    0.15806E-01   -0.10215E-01   645   0.736E-01    0.402E-01
DAV:   4    -0.563951610609E+03    0.90746E-03   -0.75635E-03   675   0.256E-01    0.325E-01
DAV:   5    -0.563951284986E+03    0.32562E-03   -0.31582E-03   675   0.149E-01    0.730E-02
DAV:   6    -0.563951289663E+03   -0.46772E-05   -0.96348E-04   645   0.835E-02    0.492E-02
DAV:   7    -0.563951273031E+03    0.16632E-04   -0.47844E-05   555   0.173E-02    0.195E-02
DAV:   8    -0.563951265536E+03    0.74947E-05   -0.40136E-06   360   0.670E-03    0.654E-03
DAV:   9    -0.563951261304E+03    0.42322E-05   -0.15127E-06   360   0.431E-03    0.332E-03
DAV:  10    -0.563951261107E+03    0.19702E-06   -0.67206E-07   360   0.232E-03    0.187E-03
DAV:  11    -0.563951260678E+03    0.42899E-06   -0.13151E-07   360   0.128E-03    0.124E-03
DAV:  12    -0.563951261097E+03   -0.41912E-06   -0.38637E-08   360   0.810E-04
   1 F= -.56395126E+03 E0= -.56395126E+03  d E =-.304209E-29
```

```
 k-point     2 :       0.0000    0.0000   -0.5000
  band No.  band energies     occupation
     85      -0.1326      2.00000
     86       0.2669      2.00000
     87       0.6935      2.00000
     88       1.5074      0.00000
     89       2.4086      0.00000
     90       2.7786      0.00000
     91       3.4616      0.00000
     92       4.3902      0.00000
     93       4.6943      0.00000
     94       4.7490      0.00000
     95       4.7838      0.00000
     96       4.8395      0.00000
```

In the supercell's zone the valence edge lies at (0, 0, −0.5), and the conduction edge at (0, 0, −0.5). The gap at rest is 3.4616 − 2.7786 = 0.6830 eV, the energy is −563.9513 eV, and the root mean square force 0.102 eV/Å.

Vibrations mix levels that are closer than a phonon's energy, which here reaches 166 meV. So each edge is followed as the mean of a group of levels, cut off at the widest spacing that starts within 100 meV of the edge and ends beyond 35 meV. That is one level for the valence edge, at 2.7786 eV, and one level for the conduction edge, at 3.4616 eV. Their separation at rest is 0.6830 eV, and its change is taken as the gap's shift.

#### Small supercell at 300 K

Pattern 1, forward: 12 cycles, energy −559.1337 eV, root mean square force 0.741 eV/Å.

```
 k-point     2 :       0.0000    0.0000   -0.5000
  band No.  band energies     occupation
     85      -0.0306      2.00000
     86       0.2921      2.00000
     87       0.6769      2.00000
     88       1.5210      0.00000
     89       1.9973      0.00000
     90       2.5497      0.00000
     91       3.5766      0.00000
     92       4.2352      0.00000
     93       4.5636      0.00000
     94       4.5868      0.00000
     95       4.7496      0.00000
     96       4.9142      0.00000
```

Pattern 1, reversed: 12 cycles, energy −559.3872 eV, root mean square force 0.676 eV/Å.

```
 k-point     2 :       0.0000    0.0000   -0.5000
  band No.  band energies     occupation
     85       0.2356      2.00000
     86       0.6878      2.00000
     87       0.9402      2.00000
     88       1.3159      0.00000
     89       2.1153      0.00000
     90       2.6846      0.00000
     91       3.4732      0.00000
     92       4.5076      0.00000
     93       4.5360      0.00000
     94       4.6566      0.00000
     95       4.7364      0.00000
     96       4.9410      0.00000
```

Pattern 2, forward: 12 cycles, energy −559.1532 eV, root mean square force 0.670 eV/Å.

```
 k-point     2 :       0.0000    0.0000   -0.5000
  band No.  band energies     occupation
     85       0.1075      2.00000
     86       0.2539      2.00000
     87       0.7777      2.00000
     88       1.2149      0.00083
     89       2.0955      0.00000
     90       2.3823      0.00000
     91       3.5267      0.00000
     92       4.0621      0.00000
     93       4.3874      0.00000
     94       4.5334      0.00000
     95       4.5467      0.00000
     96       4.6399      0.00000
```

Pattern 2, reversed: 12 cycles, energy −558.5148 eV, root mean square force 0.733 eV/Å.

```
 k-point     2 :       0.0000    0.0000   -0.5000
  band No.  band energies     occupation
     85       0.3675      2.00000
     86       0.7381      2.00000
     87       1.1650      2.00000
     88       1.8789      0.00000
     89       2.0348      0.00000
     90       2.7814      0.00000
     91       3.8987      0.00000
     92       4.7032      0.00000
     93       4.8235      0.00000
     94       4.9145      0.00000
     95       4.9852      0.00000
     96       5.0173      0.00000
```

| Pattern | Separation, forward (eV) | Reversed (eV) | Their mean (eV) | Less that at rest (meV) | Valence edge's shift (meV) | Conduction edge's shift (meV) |
| --- | --- | --- | --- | --- | --- | --- |
| 1 | 1.0269 | 0.7886 | 0.9077 | +224.8 | −161.4 | +63.3 |
| 2 | 1.1444 | 1.1173 | 1.1308 | +447.9 | −196.7 | +251.1 |

The mean shift of the gap is +336.3 meV, with a standard error of 111.6 meV over the 2 patterns.

### Wider groups of levels

Displacements also make the edge's levels repel those a little further out. That narrows the gap in the real crystal too, but a supercell holds only a few of those levels, and one that happens to lie close can push far too hard. In a flat band the outermost level is also just that of the site which the displacements favour most. The mean of a wider group, cut off at the widest spacing between 0.15 and 0.35 eV from the edge, has none of these effects among its own levels, real or not, though it keeps those with deeper ones, and may take in other bands that move differently. Its difference from the edge's own shift is counted as an error. In the main supercell the wide groups have 1 and 1 of the valence and conduction levels, whose means lie 0.6654 eV apart at rest. In the small supercell the wide groups have 1 and 1 of the valence and conduction levels, whose means lie 0.6830 eV apart at rest.

| Supercell | T (K) | Pattern | Separation, forward (eV) | Reversed (eV) | Their mean less that at rest (meV) |
| --- | --- | --- | --- | --- | --- |
| Main | 0 | 1 | 0.6900 | 0.6470 | +3.1 |
| Main | 0 | 2 | 0.6251 | 0.7051 | −0.3 |
| Main | 0 | 3 | 0.7046 | 0.3411 | −142.5 |
| Main | 300 | 1 | 0.7482 | 0.7146 | +66.0 |
| Main | 300 | 2 | 0.7868 | 0.8416 | +148.8 |
| Main | 300 | 3 | 0.7897 | 0.3332 | −103.9 |
| Main | 600 | 1 | 0.8267 | 0.7531 | +124.5 |
| Main | 600 | 2 | 0.9357 | 0.9268 | +265.8 |
| Main | 600 | 3 | 0.7714 | 0.3670 | −96.2 |
| Small | 300 | 1 | 1.0269 | 0.7886 | +224.8 |
| Small | 300 | 2 | 1.1444 | 1.1173 | +447.9 |

### The amplitudes against DFT's forces

The displaced supercells also test the amplitudes. DFT's forces F do the work W = −F·u against the displacements u, which for harmonic motion is twice the energy E above rest. So 2E − W/2 is the quadratic part of DFT's energy, which should equal the potential's harmonic energy, and W/2 − E is the quartic part.

| T (K) | Pattern | Potential's harmonic energy (eV) | E, mean of the pair (eV) | W, mean of the pair (eV) | Quadratic part (eV) | Quartic part (eV) |
| --- | --- | --- | --- | --- | --- | --- |
| 0 | 1 | 8.359 | 10.020 | 20.309 | 9.886 | 0.134 |
| 0 | 2 | 8.359 | 9.957 | 20.218 | 9.804 | 0.153 |
| 0 | 3 | 8.359 | 10.906 | 22.252 | 10.685 | 0.220 |
| 300 | 1 | 10.130 | 12.718 | 25.959 | 12.457 | 0.261 |
| 300 | 2 | 10.130 | 13.070 | 27.155 | 12.563 | 0.507 |
| 300 | 3 | 10.130 | 14.168 | 29.258 | 13.707 | 0.461 |
| 600 | 1 | 13.905 | 18.225 | 37.745 | 17.578 | 0.647 |
| 600 | 2 | 13.905 | 19.421 | 41.614 | 18.036 | 1.386 |
| 600 | 3 | 13.905 | 20.778 | 44.077 | 19.518 | 1.260 |

The mean work over twice the potential's mean harmonic energy is r = 1.252 at 0 K, r = 1.355 at 300 K and r = 1.479 at 600 K. A ratio above 1, from either part, means that DFT's own amplitudes would be smaller. Their squares, and with them the shift, go as 1/√r at 0 K and nearer to 1/r when warm.

### Along molecular dynamics at 300 K

Harmonic displacements can strain bonds that real motion would keep, both because they run in straight lines and because the potential's modes are laid on DFT's positions, which aren't quite its own. As a check, the main supercell was also run by classical Langevin dynamics in PET-MAD at the static lattice, in steps of 3 fs. Every atom was given a mass of 30 u, which leaves classical averages over positions unchanged. This has the potential's full anharmonicity, and no zero-point motion. The shifts are measured from the potential's own structure at rest, which cancels part of its error in the structure. In DFT that structure lies +1.800 eV from the one used above, with a root mean square force of 0.244 eV/Å, and its levels were:

```
 k-point     2 :       0.0000    0.0000   -0.5000
  band No.  band energies     occupation
    265       0.4134      2.00000
    266       0.4134      2.00000
    267       0.6546      2.00000
    268       0.9940      2.00000
    269       2.1997      2.00000
    270       2.6834      0.00000
    271       3.2303      0.00000
    272       4.6818      0.00000
    273       4.6833      0.00000
    274       4.7370      0.00000
    275       4.7997      0.00000
    276       4.8112      0.00000
```

Its gap is 0.5469 eV, −118.5 meV from that of DFT's structure. As above, the valence edge is the mean of 1 and the conduction edge of 1 of its levels, and their separation is 3.2303 − 2.6834 = 0.5469 eV.

Snapshot 1, at 3 ps:

```
 k-point     2 :       0.0000    0.0000   -0.5000
  band No.  band energies     occupation
    265       0.6590      2.00000
    266       0.7302      2.00000
    267       0.9064      2.00000
    268       1.1041      2.00000
    269       2.3721      2.00000
    270       2.8081      0.00000
    271       3.6285      0.00000
    272       4.4093      0.00000
    273       4.6951      0.00000
    274       4.7256      0.00000
    275       4.8112      0.00000
    276       4.8631      0.00000
```

Snapshot 2, at 4.2 ps:

```
 k-point     2 :       0.0000    0.0000   -0.5000
  band No.  band energies     occupation
    265       0.7334      2.00000
    266       0.8924      2.00000
    267       0.9329      2.00000
    268       1.1858      2.00000
    269       2.3452      2.00000
    270       2.7992      0.00000
    271       3.2893      0.00000
    272       4.5429      0.00000
    273       4.6487      0.00000
    274       4.6990      0.00000
    275       4.7865      0.00000
    276       4.8432      0.00000
```

Snapshot 3, at 5.4 ps:

```
 k-point     2 :       0.0000    0.0000   -0.5000
  band No.  band energies     occupation
    265       0.6206      2.00000
    266       0.6848      2.00000
    267       0.8205      2.00000
    268       1.1302      2.00000
    269       2.2124      2.00000
    270       2.7009      0.00000
    271       3.2538      0.00000
    272       4.5356      0.00000
    273       4.5969      0.00000
    274       4.6162      0.00000
    275       4.7027      0.00000
    276       4.7521      0.00000
```

Snapshot 4, at 6.6 ps:

```
 k-point     2 :       0.0000    0.0000   -0.5000
  band No.  band energies     occupation
    265       0.6971      2.00000
    266       0.7534      2.00000
    267       1.0149      2.00000
    268       1.2864      2.00000
    269       2.1298      2.00000
    270       2.7479      0.00000
    271       3.8061      0.00000
    272       4.6590      0.00000
    273       4.7506      0.00000
    274       4.8004      0.00000
    275       4.8168      0.00000
    276       4.8913      0.00000
```

Snapshot 5, at 7.8 ps:

```
 k-point     2 :       0.0000    0.0000   -0.5000
  band No.  band energies     occupation
    265       0.7163      2.00000
    266       0.8611      2.00000
    267       0.9818      2.00000
    268       1.2937      2.00000
    269       2.2251      2.00000
    270       2.7593      0.00000
    271       3.3438      0.00000
    272       4.6663      0.00000
    273       4.7163      0.00000
    274       4.7793      0.00000
    275       4.8007      0.00000
    276       4.9378      0.00000
```

Snapshot 6, at 9 ps:

```
 k-point     2 :       0.0000    0.0000   -0.5000
  band No.  band energies     occupation
    265       0.7906      2.00000
    266       0.8008      2.00000
    267       1.0261      2.00000
    268       1.1749      2.00000
    269       2.0810      2.00000
    270       2.7661      0.00000
    271       3.5036      0.00000
    272       4.6900      0.00000
    273       4.7285      0.00000
    274       4.8174      0.00000
    275       4.8854      0.00000
    276       4.9166      0.00000
```

Snapshot 7, at 10.2 ps:

```
 k-point     2 :       0.0000    0.0000   -0.5000
  band No.  band energies     occupation
    265       0.6341      2.00000
    266       0.8675      2.00000
    267       0.9524      2.00000
    268       1.2628      2.00000
    269       2.2903      2.00000
    270       2.6981      0.00000
    271       3.3102      0.00000
    272       4.5145      0.00000
    273       4.6507      0.00000
    274       4.7149      0.00000
    275       4.8283      0.00000
    276       4.8626      0.00000
```

Snapshot 8, at 11.4 ps:

```
 k-point     2 :       0.0000    0.0000   -0.5000
  band No.  band energies     occupation
    265       0.7575      2.00000
    266       1.0532      2.00000
    267       1.1761      2.00000
    268       1.7874      2.00000
    269       2.0324      2.00000
    270       2.4951      0.00000
    271       4.0538      0.00000
    272       4.2199      0.00000
    273       4.6915      0.00000
    274       4.7691      0.00000
    275       4.8262      0.00000
    276       4.8785      0.00000
```

| Snapshot | Potential's energy above rest (eV) | DFT's (eV) | Valence edge (eV) | Conduction edge (eV) | Shift of their separation (meV) | The same by the wide groups (meV) |
| --- | --- | --- | --- | --- | --- | --- |
| 1 | 5.829 | 7.021 | 2.8081 | 3.6285 | +273.5 | +273.5 |
| 2 | 5.840 | 7.732 | 2.7992 | 3.2893 | −56.8 | −56.8 |
| 3 | 5.888 | 7.554 | 2.7009 | 3.2538 | +6.0 | +6.0 |
| 4 | 5.972 | 7.253 | 2.7479 | 3.8061 | +511.3 | +511.3 |
| 5 | 5.606 | 7.541 | 2.7593 | 3.3438 | +37.6 | +37.6 |
| 6 | 6.165 | 8.191 | 2.7661 | 3.5036 | +190.6 | +190.6 |
| 7 | 5.646 | 6.951 | 2.6981 | 3.3102 | +65.2 | +65.2 |
| 8 | 5.484 | 8.346 | 2.4951 | 4.0538 | +1011.8 | +1011.8 |

The mean shift is +254.9 meV, with a standard error of 125.7 meV over the 8 snapshots. The wide groups, of 1 and 1 levels, give +254.9 meV, and that difference, the standard error and the difference between the two gaps at rest make an error bar of 172.8 meV in quadrature. DFT's mean energy above rest is 1.30 times the potential's. In the snapshots the root mean square displacements along one axis are 19.3 pm for H, 11.4 pm for Cl and 9.2 pm for Tb, and the farthest that any atom lies from its site is 2.32 Å.

### Polar waves longer than the supercell

A periodic supercell holds no wave longer than itself, and so misses the long-range field of those longitudinal optical phonons, which binds a free electron and a free hole. That part is added by Fröhlich's model, to lowest order, over a sphere of wave vectors with the volume of the supercell's zone. Its radius is q = (6π²/1733)^(1/3) = 0.3245 Å⁻¹. A phonon of energy ħω and strength s moves an edge of mass m into the gap by s (e²k/π) [(n + 1) arctan(q/k) + (n/2) ln|(q − k)/(q + k)|], where k = √(2mω/ħ), n is its Bose occupation and e² = 14.400 eV Å. The second term, for absorption, works against the first, so this part need not grow on warming. Its singularity at q = k is rounded off over a tenth of k.

The phonons and strengths are the poles of the inverse of the direction-averaged permittivity, from this structure's Born charges, modes at Γ and electronic permittivity, ε∞ = 5.517. Those three are taken from the calculation of the permittivity and Born charges, by perturbation theory and finite displacements. The strengths add up to 0.0934, which is 1/ε∞ less the inverse of the static permittivity. The bands' curvatures are second differences of VASP's r²SCAN levels in the relaxed structure, at each edge and 0.05 Å⁻¹ to either side of it:

| Inverse mass (1/mₑ) | Along x | Along y | Along z |
| --- | --- | --- | --- |
| Holes | 4.945 | 4.945 | 0.042 |
| Electrons | 1.113 | 1.123 | 0.000 |

The masses are the inverses of these, and are capped at 50 electron masses. An inverse mass under 0.1 means that the level moves by under 1 meV over that step, or the wrong way, so it shows little more than that the band is flat there. The formula is averaged over 400 directions d, along each of which the inverse mass is the sum of d²/m over x, y and z.

| Phonon (meV) | Strength s | Hole at 0 K (meV) | Electron at 0 K (meV) | Hole at 300 K (meV) | Electron at 300 K (meV) | Hole at 600 K (meV) | Electron at 600 K (meV) |
| --- | --- | --- | --- | --- | --- | --- | --- |
| 6.55 | 0.0005 | 0.1 | 0.2 | 0.4 | 0.7 | 0.7 | 1.3 |
| 11.06 | 0.0002 | 0.1 | 0.1 | 0.1 | 0.3 | 0.3 | 0.4 |
| 18.24 | 0.0001 | 0.0 | 0.1 | 0.1 | 0.1 | 0.1 | 0.2 |
| 19.08 | 0.0001 | 0.0 | 0.1 | 0.1 | 0.1 | 0.1 | 0.2 |
| 21.41 | 0.0059 | 1.8 | 3.3 | 3.0 | 5.0 | 4.8 | 7.5 |
| 21.66 | 0.0001 | 0.0 | 0.1 | 0.1 | 0.1 | 0.1 | 0.2 |
| 24.58 | 0.0003 | 0.1 | 0.2 | 0.1 | 0.2 | 0.2 | 0.3 |
| 25.03 | 0.0003 | 0.1 | 0.2 | 0.2 | 0.3 | 0.3 | 0.4 |
| 32.40 | 0.0020 | 0.7 | 1.3 | 1.0 | 1.6 | 1.4 | 2.1 |
| 80.62 | 0.0027 | 1.5 | 2.4 | 1.5 | 2.4 | 1.7 | 2.6 |
| 98.04 | 0.0131 | 7.6 | 12.1 | 7.7 | 12.2 | 8.4 | 12.6 |
| 98.37 | 0.0017 | 1.0 | 1.6 | 1.0 | 1.6 | 1.1 | 1.7 |
| 100.02 | 0.0062 | 3.6 | 5.7 | 3.6 | 5.8 | 4.0 | 5.9 |
| 111.93 | 0.0041 | 2.5 | 4.0 | 2.5 | 4.0 | 2.7 | 4.0 |
| 118.80 | 0.0111 | 6.9 | 10.8 | 6.9 | 10.8 | 7.3 | 10.9 |
| 122.39 | 0.0076 | 4.8 | 7.5 | 4.8 | 7.5 | 5.0 | 7.5 |
| 127.30 | 0.0001 | 0.1 | 0.1 | 0.1 | 0.1 | 0.1 | 0.1 |
| 127.60 | 0.0004 | 0.3 | 0.4 | 0.3 | 0.4 | 0.3 | 0.4 |
| 134.96 | 0.0009 | 0.6 | 0.9 | 0.6 | 0.9 | 0.6 | 0.9 |
| 145.45 | 0.0026 | 1.7 | 2.6 | 1.7 | 2.6 | 1.8 | 2.6 |
| 146.51 | 0.0086 | 5.7 | 8.8 | 5.8 | 8.8 | 5.9 | 8.8 |
| 151.49 | 0.0002 | 0.1 | 0.2 | 0.1 | 0.2 | 0.1 | 0.2 |
| 161.50 | 0.0003 | 0.2 | 0.3 | 0.2 | 0.3 | 0.2 | 0.3 |
| 162.60 | 0.0003 | 0.2 | 0.4 | 0.2 | 0.4 | 0.2 | 0.4 |
| 168.89 | 0.0102 | 7.2 | 10.8 | 7.2 | 10.8 | 7.3 | 10.8 |
| 171.21 | 0.0007 | 0.5 | 0.8 | 0.5 | 0.8 | 0.5 | 0.8 |
| 176.43 | 0.0128 | 9.1 | 13.6 | 9.1 | 13.6 | 9.2 | 13.6 |
| Sum | 0.0934 | 56.6 | 88.7 | 58.9 | 91.7 | 64.7 | 96.7 |

Both edges move into the gap, so its shift is minus their sum. A band isn't parabolic over the whole sphere, so the sum is repeated with every mass halved and doubled, and the larger change is its error bar.

| T (K) | Shift of the gap (meV) | With the masses halved | Doubled | Error bar |
| --- | --- | --- | --- | --- |
| 0 | −145.2 | −116.8 | −174.5 | 29.2 |
| 300 | −150.6 | −121.6 | −179.9 | 29.3 |
| 600 | −161.4 | −132.6 | −187.6 | 28.8 |

Fröhlich's coupling constant, the sum of s e²k/2ħω averaged over directions, is 0.74 for holes and 1.53 for electrons with these masses. The carriers' calculation uses its own bands' thermally averaged masses and one effective phonon, so its constants differ.

### Thermal expansion

The supercells keep the static lattice. In the calculation of compression and biaxial strain, VASP's relaxations under pressure changed this polymorph's gap by dE/d ln V = 1.83 eV. The calculation of thermal expansion and heat capacity works to first order in the phonons' Grüneisen tensors, in the structure search's learned potential, which isn't PET-MAD. It gave the volume's expansion coefficient, in 10⁻⁶/K, as 18.7 at 100 K, 25.7 at 200 K, 30.6 at 300 K, 35.1 at 400 K and 41.7 at 600 K. That is joined by straight lines from zero at 0 K and integrated. This leaves out the expansion by zero-point motion, and takes the cell to swell in the shape in which it shrinks under pressure.

| T (K) | ΔV/V | Shift of the gap (meV) |
| --- | --- | --- |
| 300 | 0.00597 | 1.83 eV × 0.00597 = +11.0 |
| 600 | 0.01694 | 1.83 eV × 0.01694 = +31.1 |

### Error bars and the sum

The sampling error is the standard error over the patterns. The error from the choice of levels is the difference from the wide groups' mean shifts, of −46.6 meV at 0 K, +36.9 meV at 300 K and +98.0 meV at 600 K. The error from the size is the difference between the two supercells' wide groups at 300 K, |+36.9 − (+336.3)| = 299.4 meV, or that difference's standard error of 134.1 meV if it is more. It includes the smaller supercell's sampling noise and its coarser sum over the electrons' wave vectors, and tests no direction in which the two are equally long. At another temperature it is multiplied by the ratio of the wide groups' shifts, capped at 2. The error from the amplitudes is the shift times |1/√r − 1| at 0 K, and times |1/r − 1| above.

| T (K) | Sampling (meV) | Choice of levels (meV) | Supercell's size, by the wider groups (meV) | Amplitudes (meV) | In quadrature (meV) | DFT's restoring work over the harmonic one |
| --- | --- | --- | --- | --- | --- | --- |
| 0 | 48.0 | 0.0 | 377.4 | 4.9 | 380.5 | 1.25 |
| 300 | 74.4 | 0.0 | 299.4 | 9.7 | 308.6 | 1.36 |
| 600 | 105.3 | 0.0 | 598.7 | 31.8 | 608.7 | 1.48 |

The parts add up as follows, and their bars in quadrature.

| T (K) | In the supercell (meV) | By longer polar waves (meV) | By expansion (meV) | In all (meV) |
| --- | --- | --- | --- | --- |
| 0 | −47 ± 380 | −145 ± 29 | 0 | −192 ± 382 |
| 300 | +37 ± 309 | −151 ± 29 | +11 | −103 ± 310 |
| 600 | +98 ± 609 | −161 ± 29 | +31 | −32 ± 609 |
| 300, by classical dynamics | +255 ± 173 | −151 ± 29 | +11 | +115 ± 175 |

Between 300 and 600 K the slope is (−32 − (−103))/300 = +0.237 meV/K. The patterns' own slopes in the supercell are +0.195, +0.390 and +0.026 meV/K, with a standard error of 0.105. The errors from the levels, the size and the amplitudes change between those temperatures by 0.000, 0.998 and 0.074 meV/K, and all four in quadrature give ±1.006 meV/K.

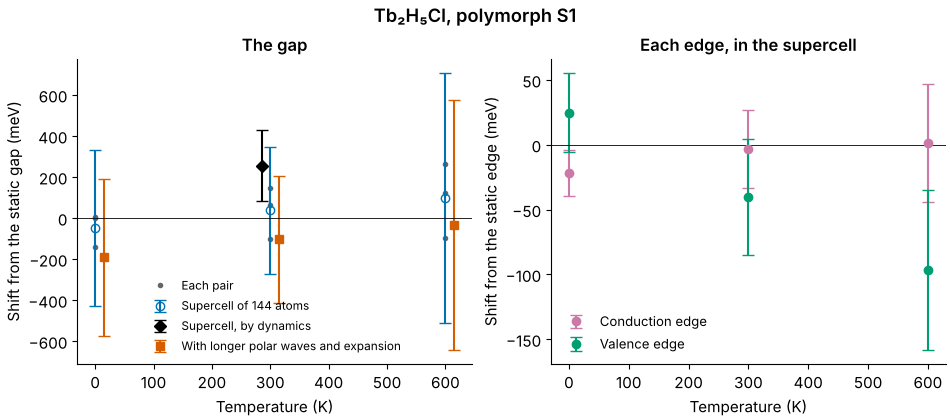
The gap's shift from its value with the atoms at rest, with its error bars (left), and each edge's shift in the main supercell, with its standard error (right). Points of one temperature are set a little apart. The diamond is measured from the potential's own structure at rest.

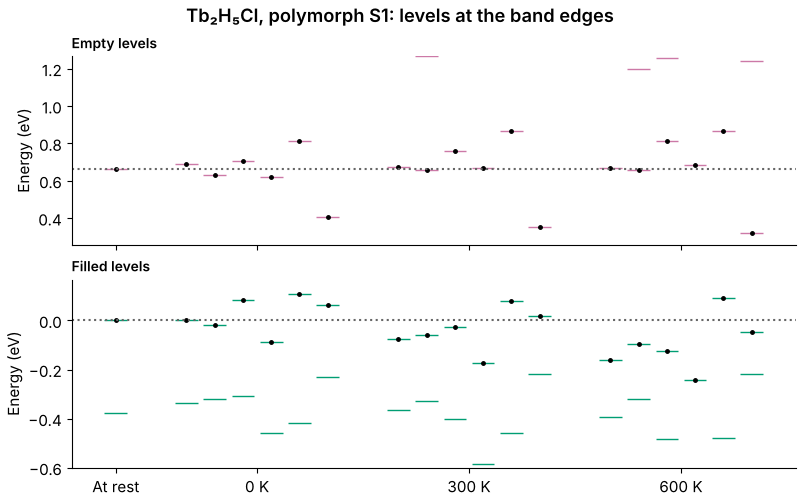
The levels at each band edge's wave vector in the main supercell, at rest and in each displaced arrangement that is used, measured from the highest filled level at rest. Black dots are the means that stand for the edges, and the dotted lines are those at rest.

### Limits

No bar covers the functional's error in the coupling, or the error of the expansion's part. Self-trapping and spin–orbit coupling are left out. Each edge is followed at one wave vector, and another may pass it.

The phonons are those of the potential's own structure, whose atoms lie up to 0.32 Å from DFT's.

At 0, 300 and 600 K DFT's restoring work is over 1.25 times the harmonic one. The amplitudes' error is then one-sided, towards a smaller shift.

The row by dynamics has 8 snapshots of the potential's anharmonic motion, in which DFT's energy above rest is 1.30 times the potential's and atoms lie up to 2.32 Å from their sites. It is measured from the potential's own structure, whose gap is 0.547 eV and on which DFT's root mean square force is 0.24 eV/Å, so its edges need not be the same states. Its bar covers that gap's difference from DFT's structure's, sampling and the choice of levels. It lacks the supercell's zero-point motion, so it can't be set against the row at 0 K.

The longer polar waves' part is for a free electron and a free hole, and would be smaller for a bound pair. Its bar is from halving and doubling the masses.

The expansion by zero-point motion is left out.

Of the two rows at 300 K the harmonic one is the main result, as it has the zero-point motion, and the one by dynamics is a check on it.

### Wall time and hardware

Phonons by finite displacements in PET-MAD, supercells of 144 and 48 atoms: 212 s of wall time on 16 virtual x86-64 CPUs (AMD EPYC), loading included
Molecular dynamics in PET-MAD, 144 atoms, 3800 steps: 2196 s of wall time on 16 virtual x86-64 CPUs (AMD EPYC), loading included

## Molecular dynamics of Tb2H5Cl, polymorph S1

Classical molecular dynamics in a learned interatomic potential, by velocity Verlet with stochastic rescaling of the velocities and of the cell, which sample the constant-temperature, constant-pressure ensemble. It asks whether the structure survives heat, where it melts, and how its atoms move. The nuclei are classical, which overstates the heat capacity and the expansion of light or stiffly bound atoms near room temperature, and understates their motion. The potential has no explicit electrons. The runs last tens of picoseconds in small boxes, so surviving them shows that nothing happens quickly, and says nothing of slow decomposition.

### The box

Relaxed again in the learned potential, the cell has 48 atoms, with a = 6.368, b = 6.368 and c = 16.418 Å, α = 93.7°, β = 93.7° and γ = 120.0°. Its volume is 11.913 Å³ per atom, 1.0% less than in r²SCAN+rVV10. This is the smallest cell with its shortest edges, and all directions below refer to it.

| Atom | Element | x | y | z |
| --- | --- | --- | --- | --- |
| 1 | H | 0.0344 | 0.5343 | 0.6036 |
| 2 | H | 0.6923 | 0.5336 | 0.5369 |
| 3 | H | 0.5787 | 0.4112 | 0.2607 |
| 4 | H | 0.2923 | 0.1256 | 0.3781 |
| 5 | H | 0.6238 | 0.1090 | 0.3357 |
| 6 | H | 0.6310 | 0.1574 | 0.4628 |
| 7 | H | 0.7511 | 0.2432 | 0.7390 |
| 8 | H | 0.2357 | 0.0690 | 0.2086 |
| 9 | H | 0.7098 | 0.5388 | 0.6641 |
| 10 | H | 0.0949 | 0.5947 | 0.7844 |
| 11 | H | 0.7049 | 0.8715 | 0.6151 |
| 12 | H | 0.3535 | 0.8319 | 0.5369 |
| 13 | H | 0.2523 | 0.7609 | 0.2607 |
| 14 | H | 0.9700 | 0.4700 | 0.4110 |
| 15 | H | 0.2806 | 0.4595 | 0.3357 |
| 16 | H | 0.3172 | 0.4608 | 0.4628 |
| 17 | H | 0.4160 | 0.5873 | 0.7390 |
| 18 | H | 0.9059 | 0.4059 | 0.2190 |
| 19 | H | 0.3838 | 0.8994 | 0.6641 |
| 20 | H | 0.7629 | 0.9294 | 0.7886 |
| 21 | H | 0.3602 | 0.1935 | 0.5811 |
| 22 | H | 0.9905 | 0.1706 | 0.5369 |
| 23 | H | 0.9283 | 0.0872 | 0.2607 |
| 24 | H | 0.6383 | 0.8050 | 0.4160 |
| 25 | H | 0.9301 | 0.7659 | 0.3357 |
| 26 | H | 0.0138 | 0.8436 | 0.4628 |
| 27 | H | 0.0720 | 0.9081 | 0.7391 |
| 28 | H | 0.5728 | 0.7395 | 0.2198 |
| 29 | H | 0.0704 | 0.2254 | 0.6641 |
| 30 | H | 0.4265 | 0.2597 | 0.7794 |
| 31 | Cl | 0.5333 | 0.3669 | 0.0906 |
| 32 | Cl | 0.8015 | 0.3045 | 0.9092 |
| 33 | Cl | 0.1966 | 0.6926 | 0.0906 |
| 34 | Cl | 0.4684 | 0.6332 | 0.9092 |
| 35 | Cl | 0.8590 | 0.0294 | 0.0905 |
| 36 | Cl | 0.1397 | 0.9714 | 0.9093 |
| 37 | Tb | 0.6986 | 0.1987 | 0.6004 |
| 38 | Tb | 0.5653 | 0.0661 | 0.1999 |
| 39 | Tb | 0.7668 | 0.6003 | 0.7999 |
| 40 | Tb | 0.6301 | 0.4639 | 0.3993 |
| 41 | Tb | 0.3679 | 0.5330 | 0.6004 |
| 42 | Tb | 0.2328 | 0.3987 | 0.1999 |
| 43 | Tb | 0.4337 | 0.9331 | 0.7999 |
| 44 | Tb | 0.3000 | 0.8021 | 0.3993 |
| 45 | Tb | 0.0335 | 0.8680 | 0.6004 |
| 46 | Tb | 0.9003 | 0.7336 | 0.1999 |
| 47 | Tb | 0.0995 | 0.2662 | 0.7999 |
| 48 | Tb | 0.9683 | 0.1322 | 0.3993 |

It was repeated 3×3×1 times, which gives 432 atoms and a box 16.3 Å wide at its narrowest. The time step was 0.8 fs, set by the lightest atom.

### Heating until it flows

Three independent runs began at 100 K and were heated at 20 K/ps at zero pressure, with the cell free to change size and shape. The first run's table has every element. Each row is a mean over 2 ps. An element's order is the projection of its 20 strongest Bragg amplitudes on those of the crystal at rest, Re Σ F(hkl) F₀(hkl)* / Σ |F₀(hkl)|². Vibration lowers it gently, and melting takes it to 0. Its move is the mean squared shift, in Å², of its atoms' mean positions since two rows before. The order counts as lost from where its mean over the atoms stays under 0.25, which sliding layers or turning groups can bring about too. The box flows from where every element's move stays over 1.5 Å².

| T (K) | Enthalpy (meV/atom) | V (Å³/atom) | H order | Cl order | Tb order | Mean order | H move | Cl move | Tb move |
| --- | --- | --- | --- | --- | --- | --- | --- | --- | --- |
| 120 | 0.0 | 12.008 | 0.98 | 0.99 | 0.99 | 0.98 | 0.00 | 0.00 | 0.00 |
| 159 | 9.5 | 11.982 | 0.98 | 0.99 | 0.99 | 0.98 | 0.01 | 0.00 | 0.00 |
| 199 | 19.4 | 12.021 | 0.97 | 0.99 | 0.99 | 0.97 | 0.02 | 0.00 | 0.00 |
| 239 | 29.6 | 12.053 | 0.96 | 0.98 | 0.98 | 0.97 | 0.01 | 0.00 | 0.00 |
| 278 | 39.7 | 12.087 | 0.96 | 0.98 | 0.98 | 0.97 | 0.00 | 0.00 | 0.00 |
| 318 | 50.7 | 12.131 | 0.95 | 0.98 | 0.98 | 0.96 | 0.00 | 0.00 | 0.00 |
| 358 | 60.3 | 12.164 | 0.95 | 0.97 | 0.98 | 0.96 | 0.00 | 0.00 | 0.00 |
| 397 | 72.0 | 12.215 | 0.94 | 0.97 | 0.97 | 0.95 | 0.01 | 0.00 | 0.00 |
| 437 | 83.1 | 12.214 | 0.93 | 0.97 | 0.97 | 0.94 | 0.02 | 0.00 | 0.00 |
| 477 | 95.1 | 12.248 | 0.92 | 0.96 | 0.96 | 0.94 | 0.00 | 0.00 | 0.00 |
| 516 | 103.6 | 12.307 | 0.92 | 0.96 | 0.96 | 0.94 | 0.01 | 0.00 | 0.00 |
| 556 | 117.2 | 12.333 | 0.90 | 0.94 | 0.95 | 0.92 | 0.01 | 0.02 | 0.01 |
| 596 | 129.4 | 12.320 | 0.90 | 0.95 | 0.95 | 0.92 | 0.01 | 0.00 | 0.00 |
| 636 | 137.0 | 12.326 | 0.89 | 0.95 | 0.95 | 0.91 | 0.01 | 0.01 | 0.00 |
| 675 | 150.5 | 12.420 | 0.88 | 0.94 | 0.94 | 0.91 | 0.01 | 0.00 | 0.00 |
| 715 | 156.4 | 12.399 | 0.87 | 0.94 | 0.94 | 0.90 | 0.01 | 0.01 | 0.00 |
| 755 | 165.3 | 12.355 | 0.87 | 0.94 | 0.94 | 0.90 | 0.01 | 0.01 | 0.00 |
| 794 | 178.3 | 12.424 | 0.86 | 0.93 | 0.94 | 0.89 | 0.01 | 0.04 | 0.01 |
| 834 | 191.3 | 12.441 | 0.85 | 0.93 | 0.94 | 0.89 | 0.01 | 0.01 | 0.00 |
| 874 | 199.8 | 12.504 | 0.83 | 0.91 | 0.92 | 0.86 | 0.02 | 0.05 | 0.02 |
| 913 | 214.2 | 12.684 | 0.82 | 0.90 | 0.92 | 0.86 | 0.02 | 0.06 | 0.02 |
| 953 | 235.1 | 12.675 | 0.77 | 0.81 | 0.87 | 0.80 | 0.02 | 0.07 | 0.02 |
| 993 | 235.7 | 12.718 | 0.77 | 0.83 | 0.87 | 0.80 | 0.01 | 0.03 | 0.01 |
| 1032 | 232.0 | 12.577 | 0.82 | 0.92 | 0.92 | 0.86 | 0.03 | 0.09 | 0.03 |
| 1072 | 262.3 | 12.740 | 0.81 | 0.91 | 0.91 | 0.84 | 0.03 | 0.09 | 0.03 |
| 1112 | 266.2 | 12.713 | 0.80 | 0.91 | 0.92 | 0.84 | 0.01 | 0.02 | 0.01 |
| 1151 | 270.2 | 12.752 | 0.79 | 0.91 | 0.92 | 0.84 | 0.01 | 0.01 | 0.00 |
| 1191 | 291.1 | 12.763 | 0.78 | 0.91 | 0.91 | 0.83 | 0.01 | 0.01 | 0.00 |
| 1231 | 297.1 | 12.800 | 0.78 | 0.90 | 0.91 | 0.83 | 0.02 | 0.03 | 0.01 |
| 1270 | 310.2 | 12.855 | 0.77 | 0.89 | 0.91 | 0.82 | 0.04 | 0.01 | 0.00 |
| 1310 | 336.2 | 12.880 | 0.75 | 0.89 | 0.89 | 0.80 | 0.20 | 0.01 | 0.00 |
| 1350 | 349.0 | 12.992 | 0.73 | 0.89 | 0.89 | 0.79 | 1.27 | 0.01 | 0.00 |
| 1389 | 349.2 | 12.930 | 0.74 | 0.89 | 0.89 | 0.79 | 1.57 | 0.04 | 0.01 |
| 1429 | 371.8 | 12.860 | 0.73 | 0.89 | 0.89 | 0.79 | 1.16 | 0.01 | 0.01 |
| 1469 | 373.7 | 12.970 | 0.72 | 0.87 | 0.88 | 0.78 | 1.83 | 0.01 | 0.00 |
| 1508 | 392.1 | 13.031 | 0.69 | 0.88 | 0.87 | 0.76 | 2.09 | 0.01 | 0.00 |
| 1548 | 417.5 | 13.261 | 0.67 | 0.86 | 0.87 | 0.74 | 2.71 | 0.01 | 0.00 |
| 1588 | 414.5 | 12.939 | 0.67 | 0.86 | 0.87 | 0.75 | 5.30 | 0.01 | 0.00 |
| 1628 | 431.2 | 13.050 | 0.67 | 0.85 | 0.86 | 0.74 | 5.30 | 0.02 | 0.01 |
| 1667 | 440.5 | 13.244 | 0.62 | 0.81 | 0.81 | 0.69 | 5.29 | 0.09 | 0.03 |
| 1707 | 465.6 | 13.454 | 0.60 | 0.79 | 0.80 | 0.67 | 6.51 | 0.05 | 0.01 |
| 1747 | 495.1 | 13.498 | 0.56 | 0.76 | 0.78 | 0.64 | 10.57 | 0.02 | 0.01 |
| 1786 | 509.1 | 13.431 | 0.57 | 0.82 | 0.81 | 0.66 | 15.14 | 0.03 | 0.01 |
| 1826 | 513.8 | 13.478 | 0.58 | 0.83 | 0.81 | 0.67 | 15.96 | 0.08 | 0.03 |
| 1866 | 550.3 | 13.619 | 0.54 | 0.79 | 0.78 | 0.63 | 14.38 | 0.06 | 0.02 |
| 1905 | 532.2 | 13.581 | 0.56 | 0.79 | 0.79 | 0.65 | 19.49 | 0.04 | 0.02 |
| 1945 | 569.0 | 13.625 | 0.51 | 0.76 | 0.76 | 0.60 | 19.71 | 0.04 | 0.01 |
| 1985 | 578.8 | 13.751 | 0.39 | 0.48 | 0.60 | 0.45 | 20.68 | 0.91 | 0.19 |
| 2024 | 594.0 | 13.859 | 0.32 | 0.36 | 0.53 | 0.38 | 23.96 | 1.73 | 0.24 |
| 2064 | 649.3 | 14.286 | 0.28 | 0.29 | 0.49 | 0.33 | 27.27 | 0.90 | 0.09 |
| 2104 | 724.0 | 15.199 | 0.17 | 0.14 | 0.32 | 0.20 | 46.85 | 4.29 | 1.32 |
| 2143 | 780.7 | 16.121 | 0.06 | 0.06 | 0.14 | 0.08 | 79.02 | 11.04 | 3.26 |
| 2183 | 817.9 | 16.797 | 0.02 | 0.03 | 0.04 | 0.03 | 78.29 | 19.27 | 7.26 |
| 2223 | 829.0 | 17.268 | 0.02 | 0.05 | 0.02 | 0.02 | 80.77 | 23.45 | 11.29 |
| 2262 | 876.3 | 17.405 | 0.01 | 0.01 | -0.02 | 0.01 | 86.52 | 28.90 | 10.68 |
| 2302 | 906.2 | 17.376 | 0.01 | 0.03 | 0.01 | 0.01 | 91.62 | 35.27 | 14.65 |

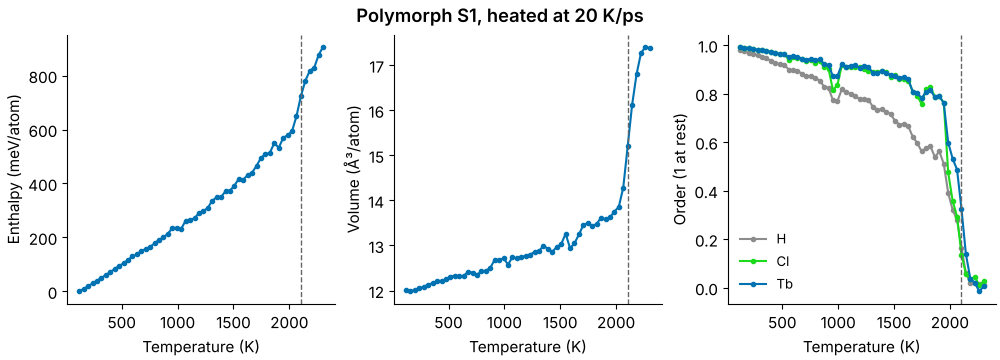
The enthalpy (from the first point), volume and each element's order as polymorph S1 is heated at 20 K/ps in the learned potential. The dashed line, at 2104 K, is where the order's mean over the atoms falls under 0.25 for good.

Heated at 20 K/ps, the crystal lost its order at about 2104 K, and all its atoms flowed from about 2143 K. A perfect crystal with no surface superheats at this rate, so it would melt below where it flowed.

Another run, with the order's mean over the atoms, and the least move among the elements:

| T (K) | Enthalpy (meV/atom) | V (Å³/atom) | Mean order | Move |
| --- | --- | --- | --- | --- |
| 120 | 0.0 | 11.997 | 0.99 | 0.00 |
| 159 | 9.8 | 11.992 | 0.98 | 0.00 |
| 199 | 18.7 | 12.043 | 0.97 | 0.00 |
| 239 | 29.7 | 12.032 | 0.97 | 0.00 |
| 278 | 39.0 | 12.031 | 0.96 | 0.00 |
| 318 | 49.6 | 12.103 | 0.96 | 0.00 |
| 358 | 59.8 | 12.163 | 0.95 | 0.00 |
| 397 | 70.9 | 12.187 | 0.95 | 0.00 |
| 437 | 84.2 | 12.187 | 0.94 | 0.00 |
| 477 | 96.2 | 12.169 | 0.94 | 0.00 |
| 516 | 104.9 | 12.279 | 0.93 | 0.00 |
| 556 | 114.4 | 12.331 | 0.93 | 0.00 |
| 596 | 122.3 | 12.305 | 0.92 | 0.00 |
| 636 | 134.2 | 12.343 | 0.91 | 0.00 |
| 675 | 148.6 | 12.329 | 0.91 | 0.00 |
| 715 | 160.9 | 12.359 | 0.91 | 0.01 |
| 755 | 179.8 | 12.454 | 0.89 | 0.00 |
| 794 | 183.6 | 12.484 | 0.89 | 0.00 |
| 834 | 191.7 | 12.541 | 0.88 | 0.00 |
| 874 | 203.2 | 12.618 | 0.87 | 0.00 |
| 913 | 212.1 | 12.564 | 0.86 | 0.01 |
| 953 | 227.3 | 12.659 | 0.87 | 0.01 |
| 993 | 236.5 | 12.581 | 0.86 | 0.01 |
| 1032 | 242.6 | 12.588 | 0.85 | 0.00 |
| 1072 | 254.4 | 12.591 | 0.85 | 0.00 |
| 1112 | 266.9 | 12.536 | 0.84 | 0.00 |
| 1151 | 273.5 | 12.555 | 0.83 | 0.00 |
| 1191 | 291.4 | 12.723 | 0.83 | 0.01 |
| 1231 | 292.8 | 12.658 | 0.82 | 0.01 |
| 1270 | 322.3 | 12.793 | 0.77 | 0.03 |
| 1310 | 329.4 | 13.045 | 0.78 | 0.02 |
| 1350 | 335.3 | 13.066 | 0.80 | 0.02 |
| 1389 | 344.1 | 13.061 | 0.79 | 0.01 |
| 1429 | 368.3 | 13.034 | 0.75 | 0.01 |
| 1469 | 386.3 | 13.166 | 0.75 | 0.04 |
| 1508 | 400.1 | 13.047 | 0.75 | 0.05 |
| 1548 | 408.4 | 13.161 | 0.75 | 0.01 |
| 1588 | 420.0 | 13.149 | 0.74 | 0.04 |
| 1628 | 446.2 | 13.280 | 0.71 | 0.02 |
| 1667 | 454.5 | 13.216 | 0.70 | 0.02 |
| 1707 | 477.2 | 13.641 | 0.66 | 0.04 |
| 1747 | 510.8 | 13.729 | 0.64 | 0.03 |
| 1786 | 507.3 | 13.612 | 0.64 | 0.03 |
| 1826 | 516.5 | 13.522 | 0.59 | 0.12 |
| 1866 | 536.4 | 13.744 | 0.46 | 0.18 |
| 1905 | 546.8 | 14.155 | 0.46 | 0.06 |
| 1945 | 564.7 | 13.860 | 0.49 | 0.04 |
| 1985 | 581.7 | 14.136 | 0.44 | 0.10 |
| 2024 | 604.6 | 14.121 | 0.41 | 0.19 |
| 2064 | 632.9 | 14.149 | 0.37 | 0.11 |
| 2104 | 700.5 | 14.799 | 0.24 | 0.74 |
| 2143 | 802.9 | 16.087 | 0.05 | 3.68 |
| 2183 | 826.3 | 16.489 | 0.02 | 8.23 |
| 2223 | 848.7 | 17.175 | 0.01 | 11.98 |
| 2262 | 867.7 | 17.154 | 0.01 | 13.38 |
| 2302 | 868.3 | 17.190 | 0.01 | 14.01 |

Another run, with the order's mean over the atoms, and the least move among the elements:

| T (K) | Enthalpy (meV/atom) | V (Å³/atom) | Mean order | Move |
| --- | --- | --- | --- | --- |
| 120 | 0.0 | 11.965 | 0.98 | 0.00 |
| 159 | 8.1 | 11.993 | 0.98 | 0.00 |
| 199 | 19.3 | 12.032 | 0.97 | 0.00 |
| 239 | 29.3 | 12.047 | 0.97 | 0.00 |
| 278 | 38.9 | 12.004 | 0.97 | 0.00 |
| 318 | 48.9 | 12.074 | 0.96 | 0.00 |
| 358 | 60.4 | 12.053 | 0.96 | 0.00 |
| 397 | 73.0 | 12.184 | 0.95 | 0.00 |
| 437 | 82.1 | 12.207 | 0.95 | 0.00 |
| 477 | 94.8 | 12.207 | 0.94 | 0.00 |
| 516 | 102.4 | 12.197 | 0.94 | 0.00 |
| 556 | 114.4 | 12.318 | 0.93 | 0.00 |
| 596 | 124.3 | 12.292 | 0.92 | 0.00 |
| 636 | 135.2 | 12.375 | 0.91 | 0.00 |
| 675 | 142.0 | 12.334 | 0.91 | 0.00 |
| 715 | 151.8 | 12.359 | 0.91 | 0.00 |
| 755 | 170.4 | 12.378 | 0.90 | 0.01 |
| 794 | 178.2 | 12.504 | 0.88 | 0.01 |
| 834 | 186.8 | 12.476 | 0.89 | 0.00 |
| 874 | 208.3 | 12.576 | 0.87 | 0.01 |
| 913 | 218.6 | 12.538 | 0.86 | 0.00 |
| 953 | 223.6 | 12.613 | 0.86 | 0.01 |
| 993 | 239.6 | 12.698 | 0.86 | 0.00 |
| 1032 | 248.9 | 12.655 | 0.85 | 0.00 |
| 1072 | 256.1 | 12.588 | 0.84 | 0.00 |
| 1112 | 269.2 | 12.669 | 0.84 | 0.00 |
| 1151 | 284.2 | 12.773 | 0.82 | 0.01 |
| 1191 | 293.6 | 12.682 | 0.83 | 0.00 |
| 1231 | 307.9 | 12.779 | 0.81 | 0.01 |
| 1270 | 314.1 | 12.834 | 0.82 | 0.01 |
| 1310 | 323.7 | 12.931 | 0.80 | 0.01 |
| 1350 | 334.4 | 12.935 | 0.79 | 0.00 |
| 1389 | 351.8 | 12.940 | 0.79 | 0.01 |
| 1429 | 361.5 | 13.056 | 0.77 | 0.02 |
| 1469 | 377.9 | 13.146 | 0.70 | 0.11 |
| 1508 | 396.4 | 13.077 | 0.70 | 0.02 |
| 1548 | 416.2 | 13.163 | 0.61 | 0.03 |
| 1588 | 431.0 | 13.355 | 0.67 | 0.01 |
| 1628 | 431.5 | 13.217 | 0.71 | 0.07 |
| 1667 | 446.4 | 13.467 | 0.67 | 0.01 |
| 1707 | 457.0 | 13.652 | 0.66 | 0.02 |
| 1747 | 487.1 | 14.029 | 0.58 | 0.04 |
| 1786 | 512.2 | 14.192 | 0.52 | 0.04 |
| 1826 | 502.8 | 14.122 | 0.54 | 0.01 |
| 1866 | 547.5 | 14.364 | 0.48 | 0.03 |
| 1905 | 535.2 | 14.501 | 0.47 | 0.03 |
| 1945 | 555.8 | 14.558 | 0.45 | 0.02 |
| 1985 | 579.3 | 14.513 | 0.50 | 0.03 |
| 2024 | 618.9 | 14.923 | 0.44 | 0.10 |
| 2064 | 648.3 | 14.885 | 0.46 | 0.03 |
| 2104 | 654.9 | 15.127 | 0.44 | 0.10 |
| 2143 | 694.6 | 15.636 | 0.31 | 0.26 |
| 2183 | 773.3 | 16.013 | 0.15 | 1.23 |
| 2223 | 829.4 | 16.751 | 0.04 | 6.59 |
| 2262 | 856.8 | 17.515 | 0.02 | 11.39 |
| 2302 | 866.0 | 18.482 | 0.02 | 14.97 |
| 2342 | 897.2 | 18.441 | 0.01 | 15.89 |
| 2381 | 924.2 | 18.391 | 0.01 | 22.02 |

Read in the same way, the runs give:

| Run | Order lost (K) | Flows (K) |
| --- | --- | --- |
| 1 | 2104 | 2143 |
| 2 | 2104 | 2143 |
| 3 | 2183 | 2223 |

Over 3 independent heating runs the order was lost at 2130 ± 26 K. That error is the runs' scatter, and leaves out the potential's own. It is the standard error of the mean, or half the step between rows if that is larger.

### The crystal beside its own melt

A second copy of the box was melted, and cooled to 1510 K. That melt and the crystal were each followed there for 4 ps at zero pressure. The enthalpy is from the crystal at rest. Errors are from five blocks, and are doubled, since blocks so short are correlated.

|  | Enthalpy (meV/atom) | V (Å³/atom) |
| --- | --- | --- |
| Crystal | 430.3 ± 4.3 | 13.095 ± 0.081 |
| Melt | 630.7 ± 3.8 | 15.717 ± 0.111 |

So the heat of melting at that temperature is 630.7 − 430.3 = 200 ± 6 meV per atom, and the volume changes by 15.717/13.095 − 1 = 20%. A melt that is thick at that temperature may not have had time to settle, which those errors leave out.

A surface takes away the barrier to melting, so such a melt was stacked on a slab of the crystal 33.7 Å thick, cut across the a axis where that leaves the least dipole. That gave 1296 atoms, 55.0 Å long, with two interfaces of 334 Å². Copies settled for 2 ps at each temperature and then ran for 20 ps at zero pressure. Melting takes up heat and freezing gives it out, so the enthalpy shows which side grows. The table has it in meV per atom, from the mean of each run's first three values.

| Time (ps) | 1200 K | 1350 K | 1500 K | 1650 K | 1800 K | 1950 K |
| --- | --- | --- | --- | --- | --- | --- |
| 0.5 | -2.0 | 2.3 | 7.2 | 3.0 | 0.1 | -6.2 |
| 1.5 | 3.3 | 2.3 | 0.1 | -3.6 | -4.1 | 4.8 |
| 2.5 | -1.2 | -4.7 | -7.3 | 0.7 | 4.0 | 1.4 |
| 3.5 | 5.5 | -7.9 | -2.2 | -9.7 | 9.0 | 11.7 |
| 4.5 | -7.7 | -10.5 | 1.6 | -0.8 | 9.3 | 7.3 |
| 5.5 | 1.7 | -4.8 | 5.5 | 12.1 | 18.9 | 7.9 |
| 6.5 | -3.7 | -7.6 | 13.7 | 9.8 | 12.1 | 14.0 |
| 7.5 | 4.2 | -6.7 | 6.2 | 9.8 | 8.2 | 24.9 |
| 8.5 | -9.9 | -16.5 | 14.6 | 7.7 | 28.1 | 34.0 |
| 9.5 | -7.0 | -10.6 | 18.4 | 11.7 | 25.9 | 55.3 |
| 10.5 | -9.1 | 0.7 | 4.2 | 8.5 | 25.3 | 62.6 |
| 11.5 | -1.5 | -2.9 | 10.4 | 15.6 | 36.9 | 70.1 |
| 12.5 | -6.6 | -13.9 | 11.3 | 9.6 | 30.7 | 61.2 |
| 13.5 | -5.1 | -10.3 | 10.3 | 12.7 | 19.9 | 68.7 |
| 14.5 | -4.7 | -10.6 | 12.4 | 13.9 | 30.0 | 77.2 |
| 15.5 | -2.2 | -7.8 | 7.9 | 8.2 | 38.4 | 73.9 |
| 16.5 | -6.8 | -5.2 | 12.0 | 14.7 | 43.4 | 74.7 |
| 17.5 | -5.0 | -11.3 | 2.7 | 12.3 | 54.3 | 82.0 |
| 18.5 | -10.2 | -13.0 | 1.3 | 23.3 | 47.9 | 79.8 |
| 19.5 | -9.9 | -2.1 | 6.9 | 21.7 | 50.3 | 91.9 |

The mean of the last three values, over the heat of melting of 200 meV per atom, is the run's rise, which is about the share of the box that melted between those times. It misses what melted sooner, so it can be small in a hot run whose slab has gone. Its error is from the scatter between successive values, taken 1.6 times since they are correlated. The table also gives the share of each element's atoms in the slab that ended within 1.5 Å of where they began, and the share of the melt's atoms within 0.7 Å of the crystal's lattice, carried on beyond its faces, at the start and at the end. A run melts if its rise is over 6% and over twice its error. If instead no element kept 30% of its places, its slab counts as gone, by melting while it settled, provided that a colder run melted. Otherwise it has only left its places, as sliding would do too. It grows if half the melt ends on the lattice, or if the enthalpy fell by 6% and the share on the lattice rose by 10 points, since a cold melt also gives out heat by relaxing.

| T (K) | Rise (%) | H kept (%) | Cl kept (%) | Tb kept (%) | Melt on the lattice (%) | Verdict |
| --- | --- | --- | --- | --- | --- | --- |
| 1200 | -4 ± 3 | 34 | 97 | 100 | 11 to 16 | steady |
| 1350 | -4 ± 3 | 13 | 95 | 99 | 9 to 28 | steady |
| 1500 | 2 ± 3 | 6 | 84 | 100 | 11 to 16 | steady |
| 1650 | 10 ± 3 | 3 | 66 | 90 | 7 to 14 | melts |
| 1800 | 25 ± 4 | 1 | 34 | 72 | 7 to 8 | melts |
| 1950 | 42 ± 3 | 0 | 2 | 14 | 5 to 5 | melts |

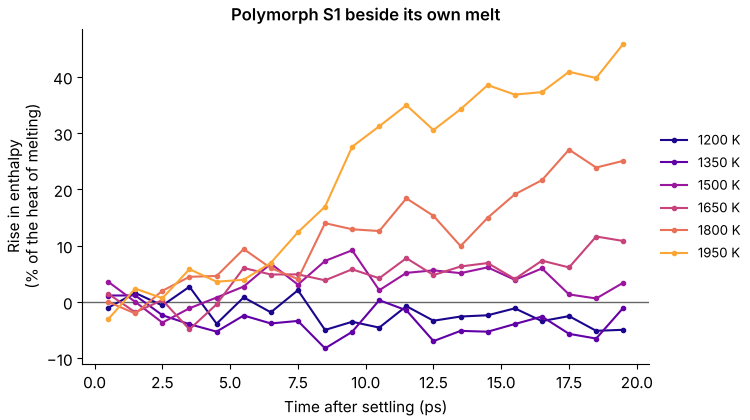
The enthalpy of a box of polymorph S1 and its melt against time, at 6 temperatures, from each run's start and as a share of the heat of melting. A rising line is melting, and a falling one is growth or a relaxing melt. A level line is a slab that neither melts nor grows, or one that has already gone.

Beside its own melt it melted from 1650 K, and at 1500 K did not clearly melt in 20 ps. It was never seen to grow, so the melting point may be well below 1650 K, and below runs in which the slab stood. A complex crystal grows far more slowly than it melts, and a slab this thin can melt a little below the bulk. This is melting to a liquid of the same composition, and a real sample may first split into other compounds, which takes longer than any of these runs.

### Runs at fixed temperatures

Independent runs began from the crystal at rest. Each settled for 5 ps and was measured for 10 ps at zero pressure, and then ran for 10 ps in its mean cell with a weak thermostat, so that the vibrations are undisturbed. The temperatures were chosen from the runs above. The enthalpy is measured from the crystal at rest, and errors are from five blocks, taken 1.5 times since blocks so short are correlated.

| T set (K) | T found (K) | Enthalpy (meV/atom) | V (Å³/atom) | a (Å) | b (Å) | c (Å) | α (°) | β (°) | γ (°) |
| --- | --- | --- | --- | --- | --- | --- | --- | --- | --- |
| 300 | 302 | 79.2 ± 1.0 | 12.132 ± 0.013 | 6.404 ± 0.005 | 6.402 ± 0.005 | 16.524 ± 0.025 | 93.76 ± 0.37 | 93.36 ± 0.24 | 119.97 ± 0.07 |
| 600 | 598 | 158.8 ± 0.7 | 12.325 ± 0.027 | 6.442 ± 0.006 | 6.448 ± 0.011 | 16.576 ± 0.030 | 93.84 ± 0.20 | 93.33 ± 0.27 | 119.99 ± 0.10 |
| 900 | 883 | 237.3 ± 4.3 | 12.566 ± 0.037 | 6.474 ± 0.010 | 6.472 ± 0.019 | 16.735 ± 0.051 | 93.35 ± 0.48 | 92.61 ± 0.17 | 120.10 ± 0.11 |
| 1225 | 1228 | 337.8 ± 4.5 | 12.801 ± 0.093 | 6.508 ± 0.020 | 6.532 ± 0.010 | 16.861 ± 0.083 | 94.43 ± 1.07 | 93.39 ± 0.73 | 119.97 ± 0.17 |
| 1525 | 1490 | 425.9 ± 5.9 | 13.199 ± 0.087 | 6.581 ± 0.019 | 6.572 ± 0.004 | 17.029 ± 0.081 | 92.84 ± 0.56 | 93.35 ± 0.28 | 120.07 ± 0.14 |

A run that is still changing shows a drift. These are successive tenths of each measured stretch, as the enthalpy in meV per atom and V in Å³ per atom.

| Tenth | 300 K | 600 K | 900 K | 1225 K | 1525 K |
| --- | --- | --- | --- | --- | --- |
| 1 | 77.0, 12.161 | 160.4, 12.329 | 247.3, 12.493 | 339.1, 12.855 | 425.5, 13.175 |
| 2 | 76.6, 12.138 | 160.3, 12.353 | 248.0, 12.649 | 334.7, 12.884 | 439.8, 13.216 |
| 3 | 78.4, 12.090 | 161.0, 12.275 | 232.1, 12.576 | 338.3, 12.661 | 413.1, 12.996 |
| 4 | 79.4, 12.118 | 155.3, 12.378 | 233.1, 12.570 | 329.8, 12.714 | 410.7, 13.003 |
| 5 | 79.3, 12.108 | 161.3, 12.260 | 231.8, 12.492 | 351.6, 12.869 | 424.6, 13.295 |
| 6 | 82.3, 12.131 | 154.9, 12.346 | 231.1, 12.517 | 347.0, 12.784 | 435.4, 13.229 |
| 7 | 81.2, 12.153 | 155.1, 12.445 | 237.4, 12.563 | 334.7, 12.607 | 438.7, 13.452 |
| 8 | 79.4, 12.138 | 161.0, 12.318 | 236.9, 12.501 | 329.9, 12.673 | 426.2, 13.248 |
| 9 | 79.6, 12.122 | 159.6, 12.295 | 241.1, 12.614 | 329.9, 12.920 | 418.5, 13.253 |
| 10 | 78.7, 12.156 | 159.4, 12.250 | 234.6, 12.684 | 343.5, 13.041 | 427.0, 13.120 |

Straight lines were put through the runs at 300, 600, 900 and 1225 K. They take the two coldest runs, and further ones for as long as the framework stands, no element diffuses and the relaxed frame stays within 3 meV per atom of the coldest's (below). A line's slope is Σ (T − T̄) y / Σ (T − T̄)², where T is the temperature found and Σ (T − T̄)² = 469951 K². With y = ln V, the volume's expansion is 27.654/469951 = 59 ± 7 × 10⁻⁶/K. The same for a, b and c gives 17 ± 3, 21 ± 2 and 23 ± 5 × 10⁻⁶/K. With y the enthalpy in meV, the heat capacity is 131204/469951 = 0.2792 meV/K per atom, or 3.24 ± 0.06 k. The errors are from the blocks' errors, or from the points' scatter about the line where that is larger. These are means over that range with classical nuclei, and a classical harmonic crystal has exactly 3 k.

### Whether it survives

The last frame of each run was relaxed at 0 K, cell and all. A crystal that only vibrated returns to its starting energy, one that gathered defects ends above it, and an end below it is a lower structure or distortion that this box can hold. The framework counts as standing if the order's mean over the atoms is over 0.2 and some element's is over 0.3.

| T (K) | H order | Cl order | Tb order | Mean order | Relaxed energy (meV/atom) | Relaxed V (Å³/atom) | Atoms off their sites |
| --- | --- | --- | --- | --- | --- | --- | --- |
| 300 | 0.95 | 0.98 | 0.98 | 0.96 | 0.0 | 11.913 | 0 |
| 600 | 0.90 | 0.95 | 0.96 | 0.92 | 0.0 | 11.915 | 0 |
| 900 | 0.83 | 0.91 | 0.93 | 0.87 | 0.0 | 11.908 | 0 |
| 1225 | 0.75 | 0.87 | 0.88 | 0.79 | 0.0 | 11.910 | 0 |
| 1525 | 0.68 | 0.84 | 0.85 | 0.74 | 9.7 | 11.934 | 5 H |

The framework stood for 25 ps at 300, 600, 900, 1225 and 1525 K. Relaxed at 0 K, the last frame from 300, 600, 900 and 1225 K returned to the starting structure. That from 1525 K ended 9.7 meV per atom above the starting structure, with 5 atoms more than 0.7 Å from any starting site of their element. H diffused through the standing framework at 1525 K, with D = 1.5 × 10⁻⁵ cm²/s at 1525 K. H changed place at 1225 K without travelling far, whether by hops, by groups that turn or by a part that slid.

### Thermal motion

The atoms' paths were followed over the last 20 ps of each run.

The mean squared displacement of H, in Å²:

| Time (ps) | 300 K | 600 K | 900 K | 1225 K | 1525 K |
| --- | --- | --- | --- | --- | --- |
| 0.05 | 0.068 | 0.145 | 0.222 | 0.338 | 0.500 |
| 0.10 | 0.076 | 0.168 | 0.258 | 0.393 | 0.616 |
| 0.15 | 0.089 | 0.185 | 0.283 | 0.434 | 0.717 |
| 0.20 | 0.095 | 0.192 | 0.291 | 0.455 | 0.784 |
| 0.30 | 0.099 | 0.188 | 0.289 | 0.478 | 0.902 |
| 0.50 | 0.106 | 0.185 | 0.282 | 0.503 | 1.088 |
| 0.79 | 0.101 | 0.188 | 0.276 | 0.524 | 1.382 |
| 1.24 | 0.107 | 0.187 | 0.280 | 0.534 | 1.829 |
| 1.98 | 0.105 | 0.188 | 0.284 | 0.647 | 2.555 |
| 3.03 | 0.106 | 0.186 | 0.284 | 0.729 | 3.553 |
| 4.02 | 0.106 | 0.185 | 0.281 | 0.787 | 4.457 |
| 5.01 | 0.103 | 0.187 | 0.271 | 0.868 | 5.401 |
| 6.00 | 0.116 | 0.196 | 0.275 | 0.978 | 6.221 |
| 6.99 | 0.117 | 0.180 | 0.274 | 1.065 | 7.058 |
| 8.04 | 0.125 | 0.180 | 0.279 | 1.105 | 8.118 |

The mean squared displacement of Cl, in Å²:

| Time (ps) | 300 K | 600 K | 900 K | 1225 K | 1525 K |
| --- | --- | --- | --- | --- | --- |
| 0.05 | 0.038 | 0.082 | 0.120 | 0.170 | 0.215 |
| 0.10 | 0.070 | 0.154 | 0.236 | 0.348 | 0.458 |
| 0.15 | 0.054 | 0.117 | 0.196 | 0.318 | 0.442 |
| 0.20 | 0.049 | 0.098 | 0.163 | 0.278 | 0.371 |
| 0.30 | 0.067 | 0.142 | 0.232 | 0.389 | 0.458 |
| 0.50 | 0.074 | 0.142 | 0.214 | 0.387 | 0.384 |
| 0.79 | 0.054 | 0.124 | 0.204 | 0.396 | 0.414 |
| 1.24 | 0.049 | 0.107 | 0.193 | 0.334 | 0.389 |
| 1.98 | 0.057 | 0.127 | 0.201 | 0.466 | 0.394 |
| 3.03 | 0.057 | 0.119 | 0.208 | 0.444 | 0.401 |
| 4.02 | 0.056 | 0.115 | 0.198 | 0.410 | 0.414 |
| 5.01 | 0.059 | 0.125 | 0.201 | 0.425 | 0.423 |
| 6.00 | 0.059 | 0.124 | 0.184 | 0.481 | 0.418 |
| 6.99 | 0.053 | 0.114 | 0.198 | 0.501 | 0.416 |
| 8.04 | 0.064 | 0.119 | 0.195 | 0.461 | 0.406 |

The mean squared displacement of Tb, in Å²:

| Time (ps) | 300 K | 600 K | 900 K | 1225 K | 1525 K |
| --- | --- | --- | --- | --- | --- |
| 0.05 | 0.010 | 0.020 | 0.031 | 0.045 | 0.055 |
| 0.10 | 0.030 | 0.057 | 0.092 | 0.136 | 0.168 |
| 0.15 | 0.040 | 0.079 | 0.131 | 0.205 | 0.260 |
| 0.20 | 0.039 | 0.077 | 0.134 | 0.226 | 0.294 |
| 0.30 | 0.028 | 0.055 | 0.102 | 0.197 | 0.254 |
| 0.50 | 0.036 | 0.062 | 0.106 | 0.213 | 0.218 |
| 0.79 | 0.030 | 0.060 | 0.101 | 0.205 | 0.213 |
| 1.24 | 0.031 | 0.058 | 0.098 | 0.161 | 0.209 |
| 1.98 | 0.032 | 0.060 | 0.104 | 0.232 | 0.207 |
| 3.03 | 0.033 | 0.058 | 0.104 | 0.232 | 0.212 |
| 4.02 | 0.029 | 0.054 | 0.102 | 0.206 | 0.218 |
| 5.01 | 0.028 | 0.058 | 0.099 | 0.200 | 0.217 |
| 6.00 | 0.031 | 0.061 | 0.091 | 0.230 | 0.218 |
| 6.99 | 0.030 | 0.059 | 0.101 | 0.232 | 0.234 |
| 8.04 | 0.032 | 0.054 | 0.097 | 0.214 | 0.219 |

U is the variance of an atom's position along one direction, for the atoms that kept to one site, with their mean position over each picosecond within 1 Å of it, and B = 8π²U is the thermal factor that diffraction would measure. Their errors are from the scatter among copies of one site, and from how far the run was off its temperature, and are doubled, since the copies don't move independently. The counts and the furthest move compare an atom's mean position in the last picosecond with that in the first, so they leave out vibration and fast turning. D is a sixth of the slope of the mean squared displacement, between a tenth and four tenths of the run. It is resolved if it's over three times its error, from resampling the atoms, and ten atoms went beyond 2 Å, or if it's over twice its error and five went beyond 6 Å. The element then diffuses if two went beyond 6 Å, and otherwise D is an upper limit. Short of that, it changes place if any atom went beyond 2 Å, and strays if over a quarter of its atoms didn't keep to one site. Otherwise it vibrates, off its site if half its atoms ended over 0.5 Å from any.

| T (K) | Element | Atoms | Kept one site | Median from a site (Å) | U (Å²) | B (Å²) | Over 2 Å | Over 6 Å | Furthest (Å) | D (cm²/s) | Verdict |
| --- | --- | --- | --- | --- | --- | --- | --- | --- | --- | --- | --- |
| 300 | H | 270 | 270 | 0.09 | 0.0179 ± 0.0002 | 1.42 ± 0.02 | 0 | 0 | 0.3 | not resolved | vibrates |
| 300 | Cl | 54 | 54 | 0.04 | 0.0095 ± 0.0002 | 0.75 ± 0.02 | 0 | 0 | 0.1 | not resolved | vibrates |
| 300 | Tb | 108 | 108 | 0.03 | 0.0049 ± 0.0001 | 0.39 ± 0.01 | 0 | 0 | 0.1 | not resolved | vibrates |
| 600 | H | 270 | 270 | 0.11 | 0.0307 ± 0.0003 | 2.42 ± 0.03 | 0 | 0 | 0.3 | not resolved | vibrates |
| 600 | Cl | 54 | 54 | 0.05 | 0.0193 ± 0.0005 | 1.52 ± 0.04 | 0 | 0 | 0.1 | not resolved | vibrates |
| 600 | Tb | 108 | 108 | 0.03 | 0.0093 ± 0.0001 | 0.73 ± 0.01 | 0 | 0 | 0.1 | not resolved | vibrates |
| 900 | H | 270 | 270 | 0.15 | 0.0463 ± 0.0018 | 3.66 ± 0.14 | 0 | 0 | 0.3 | not resolved | vibrates |
| 900 | Cl | 54 | 54 | 0.14 | 0.0320 ± 0.0015 | 2.52 ± 0.12 | 0 | 0 | 0.2 | not resolved | vibrates |
| 900 | Tb | 108 | 108 | 0.07 | 0.0163 ± 0.0007 | 1.29 ± 0.05 | 0 | 0 | 0.1 | not resolved | vibrates |
| 1225 | H | 270 | 204 | 0.13 | 0.0759 ± 0.0012 | 5.99 ± 0.09 | 60 | 0 | 5.0 | at most 1.33e-6 ± 1.96e-7 | changes place |
| 1225 | Cl | 54 | 54 | 0.08 | 0.0673 ± 0.0014 | 5.32 ± 0.11 | 0 | 0 | 0.3 | not resolved | vibrates |
| 1225 | Tb | 108 | 108 | 0.05 | 0.0340 ± 0.0004 | 2.68 ± 0.04 | 0 | 0 | 0.2 | not resolved | vibrates |
| 1525 | H | 270 | 32 | 0.18 | 0.0917 ± 0.0057 | 7.24 ± 0.45 | 224 | 34 | 13.2 | 1.51e-5 ± 1.12e-6 | diffuses |
| 1525 | Cl | 54 | 54 | 0.14 | 0.0682 ± 0.0035 | 5.39 ± 0.27 | 0 | 0 | 0.3 | not resolved | vibrates |
| 1525 | Tb | 108 | 108 | 0.07 | 0.0368 ± 0.0018 | 2.90 ± 0.14 | 0 | 0 | 0.3 | not resolved | vibrates |

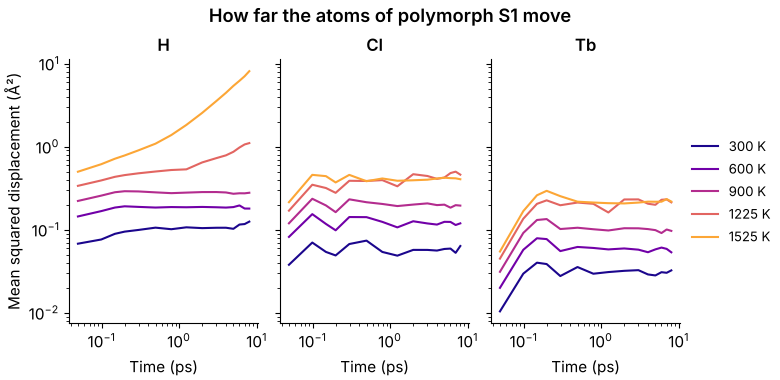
Each element's mean squared displacement against time in polymorph S1, with no defects put in. A level line is bounded motion, such as vibration or a group's turning, and one that keeps rising is hopping, diffusion or the sliding of layers or chains.

### Radial distributions

g(r) is the density of one element's atoms at a distance r from another's, over their mean density. It was gathered in the mean cell in steps of 0.05 Å, and is printed in steps of 0.1 Å from the first that isn't empty.

At 300 K:

| r (Å) | H–H | H–Cl | H–Tb | Cl–Cl | Cl–Tb | Tb–Tb |
| --- | --- | --- | --- | --- | --- | --- |
| 1.75 | 0.01 | 0 | 0 | 0 | 0 | 0 |
| 1.85 | 0.04 | 0 | 0 | 0 | 0 | 0 |
| 1.95 | 0.23 | 0 | 0.15 | 0 | 0 | 0 |
| 2.05 | 0.77 | 0 | 2.53 | 0 | 0 | 0 |
| 2.15 | 1.82 | 0 | 7.38 | 0 | 0 | 0 |
| 2.25 | 3.10 | 0 | 7.23 | 0 | 0 | 0 |
| 2.35 | 3.85 | 0 | 5.12 | 0 | 0 | 0 |
| 2.45 | 3.35 | 0 | 2.81 | 0 | 0 | 0 |
| 2.55 | 2.18 | 0.05 | 1.15 | 0 | 0.07 | 0 |
| 2.65 | 1.29 | 0.43 | 0.42 | 0 | 2.24 | 0 |
| 2.75 | 1.02 | 1.27 | 0.13 | 0 | 6.84 | 0 |
| 2.85 | 1.11 | 1.95 | 0.04 | 0 | 4.64 | 0 |
| 2.95 | 1.05 | 1.83 | 0.01 | 0 | 1.07 | 0 |
| 3.05 | 0.95 | 1.16 | 0 | 0 | 0.10 | 0 |
| 3.15 | 0.80 | 0.48 | 0.01 | 0 | 0 | 0 |
| 3.25 | 0.69 | 0.13 | 0.02 | 0.05 | 0 | 0 |
| 3.35 | 0.68 | 0.01 | 0.09 | 0.61 | 0 | 0 |
| 3.45 | 0.78 | 0 | 0.26 | 2.84 | 0 | 0.04 |
| 3.55 | 1.14 | 0 | 0.55 | 8.86 | 0 | 1.44 |
| 3.65 | 1.85 | 0 | 0.80 | 15.10 | 0 | 7.45 |
| 3.75 | 2.10 | 0 | 0.84 | 13.71 | 0 | 7.96 |
| 3.85 | 1.63 | 0 | 0.66 | 7.28 | 0 | 5.38 |
| 3.95 | 1.14 | 0 | 0.57 | 2.12 | 0 | 4.40 |
| 4.05 | 1.01 | 0 | 0.87 | 0.40 | 0 | 1.53 |
| 4.15 | 1.14 | 0.01 | 2.06 | 0.04 | 0 | 0.14 |
| 4.25 | 1.42 | 0.06 | 3.89 | 0.01 | 0 | 0 |
| 4.35 | 1.61 | 0.36 | 4.30 | 0 | 0.09 | 0 |
| 4.45 | 1.68 | 1.19 | 2.72 | 0 | 0.54 | 0 |
| 4.55 | 1.60 | 2.13 | 1.17 | 0 | 1.58 | 0 |
| 4.65 | 1.46 | 2.30 | 0.31 | 0 | 1.90 | 0 |
| 4.75 | 1.28 | 1.67 | 0.06 | 0.02 | 1.05 | 0 |
| 4.85 | 1.04 | 0.82 | 0.02 | 0.10 | 0.31 | 0 |
| 4.95 | 0.77 | 0.37 | 0.06 | 0.53 | 0.45 | 0 |
| 5.05 | 0.52 | 0.28 | 0.19 | 1.32 | 0.99 | 0 |
| 5.15 | 0.40 | 0.25 | 0.42 | 1.87 | 1.40 | 0.15 |
| 5.25 | 0.39 | 0.25 | 0.54 | 2.27 | 1.53 | 1.02 |
| 5.35 | 0.47 | 0.22 | 0.52 | 1.42 | 0.95 | 2.34 |
| 5.45 | 0.69 | 0.20 | 0.78 | 0.72 | 0.29 | 1.92 |
| 5.55 | 1.12 | 0.24 | 1.96 | 0.18 | 0.05 | 0.52 |
| 5.65 | 1.65 | 0.34 | 3.19 | 0.07 | 0.12 | 0.05 |
| 5.75 | 2.01 | 0.56 | 2.84 | 0.01 | 0.71 | 0 |
| 5.85 | 2.00 | 0.94 | 1.73 | 0 | 1.96 | 0 |
| 5.95 | 1.68 | 1.29 | 0.97 | 0.08 | 2.28 | 0 |

At 600 K:

| r (Å) | H–H | H–Cl | H–Tb | Cl–Cl | Cl–Tb | Tb–Tb |
| --- | --- | --- | --- | --- | --- | --- |
| 1.75 | 0.03 | 0 | 0 | 0 | 0 | 0 |
| 1.85 | 0.13 | 0 | 0.03 | 0 | 0 | 0 |
| 1.95 | 0.43 | 0 | 0.58 | 0 | 0 | 0 |
| 2.05 | 1.08 | 0 | 3.16 | 0 | 0 | 0 |
| 2.15 | 1.96 | 0 | 6.25 | 0 | 0 | 0 |
| 2.25 | 2.78 | 0 | 6.52 | 0 | 0 | 0 |
| 2.35 | 3.07 | 0 | 4.85 | 0 | 0 | 0 |
| 2.45 | 2.88 | 0.04 | 2.91 | 0 | 0.04 | 0 |
| 2.55 | 2.32 | 0.16 | 1.50 | 0 | 0.59 | 0 |
| 2.65 | 1.65 | 0.59 | 0.76 | 0 | 2.68 | 0 |
| 2.75 | 1.31 | 1.16 | 0.32 | 0 | 4.98 | 0 |
| 2.85 | 1.14 | 1.56 | 0.15 | 0 | 4.09 | 0 |
| 2.95 | 1.01 | 1.56 | 0.06 | 0 | 1.89 | 0 |
| 3.05 | 0.98 | 1.09 | 0.03 | 0.04 | 0.58 | 0 |
| 3.15 | 0.85 | 0.66 | 0.04 | 0.11 | 0.16 | 0 |
| 3.25 | 0.76 | 0.33 | 0.08 | 0.46 | 0.04 | 0 |
| 3.35 | 0.73 | 0.14 | 0.17 | 2.02 | 0.01 | 0.01 |
| 3.45 | 0.87 | 0.04 | 0.30 | 4.59 | 0 | 0.25 |
| 3.55 | 1.15 | 0.01 | 0.50 | 8.02 | 0 | 1.97 |
| 3.65 | 1.55 | 0 | 0.64 | 10.58 | 0 | 5.55 |
| 3.75 | 1.77 | 0 | 0.71 | 10.62 | 0 | 7.27 |
| 3.85 | 1.63 | 0 | 0.73 | 7.52 | 0 | 6.02 |
| 3.95 | 1.37 | 0 | 0.79 | 4.49 | 0 | 4.26 |
| 4.05 | 1.22 | 0.01 | 1.20 | 1.93 | 0.01 | 2.24 |
| 4.15 | 1.25 | 0.05 | 2.05 | 0.72 | 0.01 | 0.74 |
| 4.25 | 1.35 | 0.20 | 2.97 | 0.24 | 0.04 | 0.14 |
| 4.35 | 1.50 | 0.56 | 3.34 | 0.05 | 0.23 | 0.02 |
| 4.45 | 1.55 | 1.15 | 2.76 | 0.01 | 0.58 | 0 |
| 4.55 | 1.55 | 1.64 | 1.74 | 0.01 | 1.15 | 0 |
| 4.65 | 1.44 | 1.79 | 0.85 | 0.04 | 1.42 | 0 |
| 4.75 | 1.24 | 1.52 | 0.33 | 0.07 | 1.17 | 0 |
| 4.85 | 1.07 | 1.08 | 0.13 | 0.34 | 0.84 | 0 |
| 4.95 | 0.85 | 0.69 | 0.12 | 0.57 | 0.72 | 0 |
| 5.05 | 0.66 | 0.42 | 0.21 | 1.20 | 0.94 | 0.06 |
| 5.15 | 0.54 | 0.30 | 0.33 | 1.49 | 1.24 | 0.27 |
| 5.25 | 0.49 | 0.24 | 0.45 | 1.69 | 1.24 | 0.94 |
| 5.35 | 0.57 | 0.25 | 0.62 | 1.50 | 0.89 | 1.62 |
| 5.45 | 0.76 | 0.26 | 0.99 | 0.89 | 0.52 | 1.68 |
| 5.55 | 1.06 | 0.30 | 1.67 | 0.52 | 0.26 | 1.02 |
| 5.65 | 1.41 | 0.38 | 2.41 | 0.20 | 0.29 | 0.37 |
| 5.75 | 1.67 | 0.58 | 2.49 | 0.09 | 0.77 | 0.06 |
| 5.85 | 1.78 | 0.85 | 2.00 | 0.10 | 1.38 | 0.01 |
| 5.95 | 1.68 | 1.12 | 1.29 | 0.30 | 1.89 | 0 |

At 900 K:

| r (Å) | H–H | H–Cl | H–Tb | Cl–Cl | Cl–Tb | Tb–Tb |
| --- | --- | --- | --- | --- | --- | --- |
| 1.65 | 0.02 | 0 | 0 | 0 | 0 | 0 |
| 1.75 | 0.08 | 0 | 0 | 0 | 0 | 0 |
| 1.85 | 0.26 | 0 | 0.09 | 0 | 0 | 0 |
| 1.95 | 0.59 | 0 | 1.02 | 0 | 0 | 0 |
| 2.05 | 1.18 | 0 | 3.37 | 0 | 0 | 0 |
| 2.15 | 1.90 | 0 | 5.71 | 0 | 0 | 0 |
| 2.25 | 2.54 | 0.01 | 6.00 | 0 | 0 | 0 |
| 2.35 | 2.77 | 0.01 | 4.54 | 0 | 0 | 0 |
| 2.45 | 2.71 | 0.08 | 2.98 | 0 | 0.14 | 0 |
| 2.55 | 2.33 | 0.30 | 1.68 | 0 | 1.09 | 0 |
| 2.65 | 1.87 | 0.68 | 0.93 | 0 | 2.71 | 0 |
| 2.75 | 1.44 | 1.13 | 0.49 | 0 | 4.14 | 0 |
| 2.85 | 1.17 | 1.27 | 0.29 | 0 | 3.48 | 0 |
| 2.95 | 1.04 | 1.35 | 0.14 | 0.01 | 2.07 | 0 |
| 3.05 | 0.94 | 1.04 | 0.09 | 0.10 | 0.96 | 0 |
| 3.15 | 0.85 | 0.76 | 0.09 | 0.30 | 0.44 | 0 |
| 3.25 | 0.81 | 0.42 | 0.14 | 1.10 | 0.14 | 0.01 |
| 3.35 | 0.83 | 0.25 | 0.20 | 2.37 | 0.06 | 0.07 |
| 3.45 | 0.94 | 0.10 | 0.33 | 4.90 | 0.01 | 0.60 |
| 3.55 | 1.18 | 0.03 | 0.47 | 6.54 | 0 | 2.34 |
| 3.65 | 1.41 | 0.01 | 0.57 | 7.59 | 0 | 4.72 |
| 3.75 | 1.59 | 0 | 0.69 | 8.10 | 0 | 6.21 |
| 3.85 | 1.60 | 0 | 0.77 | 7.35 | 0 | 5.90 |
| 3.95 | 1.47 | 0.01 | 0.97 | 5.07 | 0 | 4.41 |
| 4.05 | 1.33 | 0.03 | 1.33 | 3.54 | 0.01 | 2.56 |
| 4.15 | 1.37 | 0.10 | 1.93 | 2.26 | 0.03 | 1.29 |
| 4.25 | 1.38 | 0.29 | 2.50 | 1.03 | 0.13 | 0.51 |
| 4.35 | 1.45 | 0.65 | 2.81 | 0.56 | 0.31 | 0.11 |
| 4.45 | 1.46 | 1.08 | 2.60 | 0.29 | 0.61 | 0.03 |
| 4.55 | 1.45 | 1.41 | 1.91 | 0.19 | 0.99 | 0 |
| 4.65 | 1.37 | 1.53 | 1.18 | 0.25 | 1.11 | 0 |
| 4.75 | 1.23 | 1.41 | 0.65 | 0.28 | 1.06 | 0 |
| 4.85 | 1.08 | 1.09 | 0.31 | 0.50 | 0.92 | 0 |
| 4.95 | 0.92 | 0.76 | 0.21 | 0.58 | 0.77 | 0.03 |
| 5.05 | 0.76 | 0.56 | 0.25 | 0.72 | 0.79 | 0.12 |
| 5.15 | 0.66 | 0.38 | 0.33 | 0.85 | 0.86 | 0.38 |
| 5.25 | 0.63 | 0.32 | 0.43 | 0.89 | 0.82 | 0.80 |
| 5.35 | 0.69 | 0.29 | 0.69 | 0.92 | 0.80 | 1.31 |
| 5.45 | 0.84 | 0.29 | 1.06 | 0.89 | 0.72 | 1.37 |
| 5.55 | 1.05 | 0.36 | 1.58 | 0.86 | 0.74 | 1.10 |
| 5.65 | 1.28 | 0.45 | 2.02 | 0.78 | 0.75 | 0.66 |
| 5.75 | 1.50 | 0.58 | 2.17 | 0.62 | 0.94 | 0.26 |
| 5.85 | 1.61 | 0.74 | 1.94 | 0.67 | 1.29 | 0.07 |
| 5.95 | 1.57 | 0.94 | 1.44 | 0.83 | 1.61 | 0.02 |

At 1225 K:

| r (Å) | H–H | H–Cl | H–Tb | Cl–Cl | Cl–Tb | Tb–Tb |
| --- | --- | --- | --- | --- | --- | --- |
| 1.55 | 0.02 | 0 | 0 | 0 | 0 | 0 |
| 1.65 | 0.07 | 0 | 0 | 0 | 0 | 0 |
| 1.75 | 0.19 | 0 | 0.02 | 0 | 0 | 0 |
| 1.85 | 0.40 | 0 | 0.28 | 0 | 0 | 0 |
| 1.95 | 0.81 | 0 | 1.35 | 0 | 0 | 0 |
| 2.05 | 1.27 | 0 | 3.37 | 0 | 0 | 0 |
| 2.15 | 1.79 | 0 | 5.22 | 0 | 0 | 0 |
| 2.25 | 2.27 | 0.02 | 5.36 | 0 | 0 | 0 |
| 2.35 | 2.47 | 0.05 | 4.30 | 0 | 0.01 | 0 |
| 2.45 | 2.47 | 0.13 | 3.00 | 0 | 0.25 | 0 |
| 2.55 | 2.23 | 0.30 | 1.83 | 0 | 1.13 | 0 |
| 2.65 | 1.84 | 0.68 | 1.12 | 0 | 2.88 | 0 |
| 2.75 | 1.65 | 1.00 | 0.70 | 0 | 3.55 | 0 |
| 2.85 | 1.31 | 1.14 | 0.42 | 0 | 3.04 | 0 |
| 2.95 | 1.10 | 1.25 | 0.27 | 0.08 | 2.19 | 0 |
| 3.05 | 0.97 | 1.01 | 0.19 | 0.41 | 1.21 | 0 |
| 3.15 | 0.92 | 0.72 | 0.18 | 0.79 | 0.64 | 0 |
| 3.25 | 0.89 | 0.51 | 0.20 | 1.72 | 0.26 | 0.02 |
| 3.35 | 0.87 | 0.32 | 0.27 | 3.17 | 0.11 | 0.15 |
| 3.45 | 1.02 | 0.17 | 0.34 | 4.09 | 0.03 | 0.77 |
| 3.55 | 1.15 | 0.08 | 0.46 | 5.78 | 0.04 | 2.16 |
| 3.65 | 1.27 | 0.03 | 0.53 | 6.84 | 0.01 | 4.17 |
| 3.75 | 1.46 | 0.02 | 0.68 | 6.27 | 0 | 5.68 |
| 3.85 | 1.50 | 0.02 | 0.85 | 6.27 | 0 | 5.45 |
| 3.95 | 1.51 | 0.03 | 1.05 | 5.36 | 0.01 | 4.33 |
| 4.05 | 1.43 | 0.07 | 1.35 | 3.69 | 0.03 | 3.05 |
| 4.15 | 1.39 | 0.18 | 1.80 | 2.86 | 0.06 | 1.58 |
| 4.25 | 1.43 | 0.37 | 2.13 | 1.96 | 0.14 | 0.90 |
| 4.35 | 1.42 | 0.61 | 2.32 | 1.10 | 0.35 | 0.40 |
| 4.45 | 1.44 | 0.93 | 2.28 | 0.72 | 0.56 | 0.17 |
| 4.55 | 1.38 | 1.23 | 1.88 | 0.48 | 0.80 | 0.05 |
| 4.65 | 1.30 | 1.32 | 1.44 | 0.44 | 0.93 | 0.02 |
| 4.75 | 1.21 | 1.27 | 1.00 | 0.35 | 1.05 | 0.02 |
| 4.85 | 1.07 | 1.10 | 0.61 | 0.44 | 0.95 | 0.03 |
| 4.95 | 0.96 | 0.87 | 0.42 | 0.69 | 0.95 | 0.09 |
| 5.05 | 0.86 | 0.68 | 0.35 | 0.67 | 0.92 | 0.21 |
| 5.15 | 0.77 | 0.48 | 0.37 | 0.76 | 0.83 | 0.43 |
| 5.25 | 0.78 | 0.39 | 0.49 | 0.79 | 0.78 | 0.69 |
| 5.35 | 0.80 | 0.37 | 0.70 | 0.72 | 0.73 | 0.92 |
| 5.45 | 0.90 | 0.35 | 1.00 | 0.90 | 0.74 | 1.08 |
| 5.55 | 1.03 | 0.38 | 1.34 | 0.74 | 0.68 | 1.03 |
| 5.65 | 1.18 | 0.47 | 1.73 | 0.64 | 0.79 | 0.77 |
| 5.75 | 1.33 | 0.59 | 1.85 | 0.80 | 0.94 | 0.46 |
| 5.85 | 1.41 | 0.70 | 1.79 | 1.01 | 1.26 | 0.27 |
| 5.95 | 1.45 | 0.83 | 1.54 | 1.12 | 1.51 | 0.14 |

At 1525 K:

| r (Å) | H–H | H–Cl | H–Tb | Cl–Cl | Cl–Tb | Tb–Tb |
| --- | --- | --- | --- | --- | --- | --- |
| 0.65 | 0.02 | 0 | 0 | 0 | 0 | 0 |
| 0.75 | 0.12 | 0 | 0 | 0 | 0 | 0 |
| 0.85 | 0.10 | 0 | 0 | 0 | 0 | 0 |
| 0.95 | 0.04 | 0 | 0 | 0 | 0 | 0 |
| 1.05 | 0.01 | 0 | 0 | 0 | 0 | 0 |
| 1.15 | 0 | 0 | 0 | 0 | 0 | 0 |
| 1.25 | 0.02 | 0 | 0 | 0 | 0 | 0 |
| 1.35 | 0.01 | 0 | 0 | 0 | 0 | 0 |
| 1.45 | 0.02 | 0 | 0 | 0 | 0 | 0 |
| 1.55 | 0.05 | 0 | 0 | 0 | 0 | 0 |
| 1.65 | 0.12 | 0 | 0 | 0 | 0 | 0 |
| 1.75 | 0.26 | 0 | 0.05 | 0 | 0 | 0 |
| 1.85 | 0.56 | 0 | 0.44 | 0 | 0 | 0 |
| 1.95 | 0.89 | 0 | 1.62 | 0 | 0 | 0 |
| 2.05 | 1.32 | 0 | 3.37 | 0 | 0 | 0 |
| 2.15 | 1.74 | 0.01 | 4.78 | 0 | 0 | 0 |
| 2.25 | 2.10 | 0.04 | 4.82 | 0 | 0 | 0 |
| 2.35 | 2.28 | 0.07 | 4.00 | 0 | 0.05 | 0 |
| 2.45 | 2.26 | 0.20 | 2.93 | 0 | 0.53 | 0 |
| 2.55 | 2.22 | 0.42 | 1.98 | 0 | 1.45 | 0 |
| 2.65 | 1.84 | 0.61 | 1.35 | 0 | 2.69 | 0 |
| 2.75 | 1.68 | 0.88 | 0.87 | 0 | 2.93 | 0 |
| 2.85 | 1.37 | 1.03 | 0.60 | 0.09 | 2.58 | 0 |
| 2.95 | 1.24 | 1.00 | 0.44 | 0.16 | 2.17 | 0 |
| 3.05 | 1.05 | 0.83 | 0.32 | 0.36 | 1.42 | 0 |
| 3.15 | 0.95 | 0.78 | 0.30 | 1.13 | 0.78 | 0.01 |
| 3.25 | 0.93 | 0.57 | 0.31 | 1.70 | 0.41 | 0.07 |
| 3.35 | 1.01 | 0.39 | 0.33 | 2.99 | 0.28 | 0.33 |
| 3.45 | 0.99 | 0.24 | 0.39 | 3.89 | 0.17 | 0.93 |
| 3.55 | 1.13 | 0.16 | 0.47 | 4.63 | 0.06 | 2.21 |
| 3.65 | 1.24 | 0.09 | 0.55 | 5.45 | 0.04 | 3.67 |
| 3.75 | 1.40 | 0.05 | 0.71 | 6.08 | 0.03 | 4.61 |
| 3.85 | 1.48 | 0.08 | 0.85 | 5.41 | 0.03 | 4.86 |
| 3.95 | 1.45 | 0.09 | 1.04 | 5.33 | 0.02 | 4.24 |
| 4.05 | 1.50 | 0.12 | 1.31 | 4.43 | 0.03 | 3.32 |
| 4.15 | 1.46 | 0.24 | 1.61 | 3.41 | 0.10 | 2.28 |
| 4.25 | 1.45 | 0.39 | 1.81 | 2.45 | 0.20 | 1.33 |
| 4.35 | 1.40 | 0.63 | 1.99 | 1.67 | 0.36 | 0.73 |
| 4.45 | 1.38 | 0.83 | 2.00 | 1.25 | 0.50 | 0.40 |
| 4.55 | 1.34 | 0.99 | 1.84 | 0.76 | 0.70 | 0.16 |
| 4.65 | 1.28 | 1.18 | 1.55 | 0.64 | 0.78 | 0.09 |
| 4.75 | 1.20 | 1.11 | 1.23 | 0.33 | 0.93 | 0.05 |
| 4.85 | 1.11 | 1.04 | 0.89 | 0.47 | 0.88 | 0.05 |
| 4.95 | 1.02 | 0.88 | 0.68 | 0.45 | 0.84 | 0.12 |
| 5.05 | 0.96 | 0.75 | 0.54 | 0.61 | 0.87 | 0.22 |
| 5.15 | 0.91 | 0.58 | 0.51 | 0.63 | 0.79 | 0.38 |
| 5.25 | 0.88 | 0.49 | 0.57 | 0.82 | 0.78 | 0.56 |
| 5.35 | 0.89 | 0.43 | 0.72 | 0.89 | 0.74 | 0.77 |
| 5.45 | 0.95 | 0.41 | 0.96 | 0.89 | 0.77 | 0.91 |
| 5.55 | 1.01 | 0.42 | 1.24 | 0.82 | 0.79 | 0.94 |
| 5.65 | 1.12 | 0.47 | 1.46 | 0.82 | 0.94 | 0.81 |
| 5.75 | 1.21 | 0.54 | 1.64 | 0.86 | 1.04 | 0.64 |
| 5.85 | 1.30 | 0.62 | 1.63 | 0.85 | 1.18 | 0.46 |
| 5.95 | 1.35 | 0.71 | 1.53 | 0.99 | 1.34 | 0.26 |

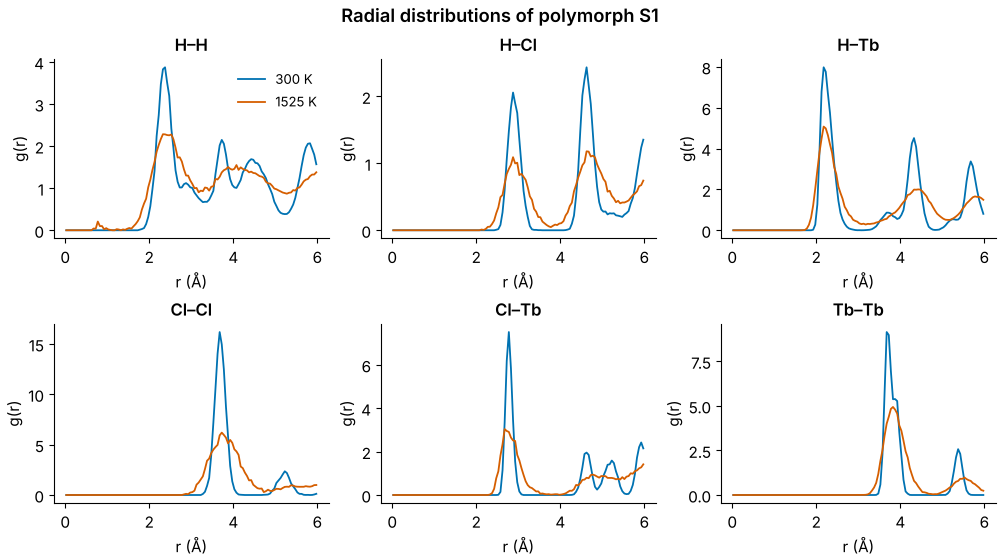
The radial distribution of each pair of elements in polymorph S1, at 300 and 1525 K.

The number of neighbours is the integral of 4πr²ρ g(r) out to the minimum after the first peak, on the finer steps. A peak under 0.8 doesn't count, and a pair is left out unless g(r), smoothed, then falls to under 1 and under 0.6 of the peak within the range gathered.

| T (K) | Pair | Peak (Å) | Height | Minimum (Å) | Of the second round the first | Of the first round the second |
| --- | --- | --- | --- | --- | --- | --- |
| 300 | H–H | 2.38 | 3.9 | 3.35 | 9.50 | 9.50 |
| 600 | H–H | 2.33 | 3.1 | 3.35 | 9.44 | 9.44 |
| 900 | H–H | 2.43 | 2.8 | 3.30 | 9.07 | 9.07 |
| 1225 | H–H | 2.48 | 2.5 | 3.30 | 8.99 | 8.99 |
| 1525 | H–H | 2.33 | 2.3 | 3.25 | 8.53 | 8.53 |
| 300 | H–Cl | 2.88 | 2.1 | 3.70 | 0.80 | 4.00 |
| 600 | H–Cl | 2.93 | 1.6 | 3.85 | 0.80 | 4.00 |
| 900 | H–Cl | 2.93 | 1.4 | 3.80 | 0.80 | 4.00 |
| 1225 | H–Cl | 2.98 | 1.3 | 3.85 | 0.80 | 3.99 |
| 1525 | H–Cl | 2.88 | 1.1 | 3.80 | 0.78 | 3.89 |
| 300 | H–Tb | 2.18 | 8.0 | 3.10 | 3.60 | 9.00 |
| 600 | H–Tb | 2.23 | 6.8 | 3.10 | 3.60 | 9.00 |
| 900 | H–Tb | 2.23 | 6.2 | 3.15 | 3.60 | 9.01 |
| 1225 | H–Tb | 2.23 | 5.5 | 3.15 | 3.60 | 9.00 |
| 1525 | H–Tb | 2.18 | 5.1 | 3.20 | 3.61 | 9.03 |
| 300 | Cl–Cl | 3.68 | 16.2 | 4.40 | 9.00 | 9.00 |
| 600 | Cl–Cl | 3.68 | 11.0 | 4.55 | 9.00 | 9.00 |
| 900 | Cl–Cl | 3.78 | 8.2 | 4.60 | 9.02 | 9.02 |
| 1225 | Cl–Cl | 3.68 | 7.5 | 4.75 | 9.16 | 9.16 |
| 1525 | Cl–Cl | 3.73 | 6.2 | 4.80 | 9.08 | 9.08 |
| 300 | Cl–Tb | 2.78 | 7.5 | 3.25 | 3.00 | 1.50 |
| 600 | Cl–Tb | 2.78 | 5.4 | 3.55 | 3.00 | 1.50 |
| 900 | Cl–Tb | 2.78 | 4.4 | 3.65 | 3.00 | 1.50 |
| 1225 | Cl–Tb | 2.78 | 3.6 | 3.85 | 3.00 | 1.50 |
| 1525 | Cl–Tb | 2.68 | 3.0 | 4.00 | 3.01 | 1.51 |
| 300 | Tb–Tb | 3.68 | 9.1 | 4.40 | 10.50 | 10.50 |
| 600 | Tb–Tb | 3.73 | 7.3 | 4.55 | 10.50 | 10.50 |
| 900 | Tb–Tb | 3.78 | 6.3 | 4.70 | 10.50 | 10.50 |
| 1225 | Tb–Tb | 3.78 | 5.7 | 4.75 | 10.50 | 10.50 |
| 1525 | Tb–Tb | 3.83 | 4.9 | 4.80 | 10.50 | 10.50 |

### Vibrational spectra

Each element's spectrum is the power of the Fourier transform of its velocities, in overlapping windows of 4 ps, with the frequencies corrected for the time step. For comparison the 1296 harmonic modes of the same box were found at 0 K by finite displacements, up to 42.6 THz, and none is imaginary beyond 0.3i THz. The difference between the two is from expansion and anharmonic motion.

The spectrum of H in 1/THz, smoothed by a Gaussian of σ = 0.45 THz, up to 48.4 THz and without the empty rows:

| THz | Harmonic | 300 K | 600 K | 900 K | 1225 K | 1525 K |
| --- | --- | --- | --- | --- | --- | --- |
| 0.38 | 0.001 | 0.000 | 0.000 | 0.000 | 0.000 | 0.001 |
| 1.12 | 0.000 | 0.000 | 0.000 | 0.000 | 0.001 | 0.001 |
| 1.88 | 0.000 | 0.001 | 0.001 | 0.001 | 0.001 | 0.002 |
| 2.62 | 0.001 | 0.001 | 0.001 | 0.001 | 0.001 | 0.002 |
| 3.38 | 0.001 | 0.001 | 0.001 | 0.001 | 0.001 | 0.002 |
| 4.12 | 0.001 | 0.001 | 0.001 | 0.001 | 0.001 | 0.003 |
| 4.88 | 0.001 | 0.001 | 0.001 | 0.002 | 0.002 | 0.003 |
| 5.62 | 0.001 | 0.001 | 0.001 | 0.001 | 0.002 | 0.003 |
| 6.38 | 0.001 | 0.001 | 0.001 | 0.002 | 0.002 | 0.003 |
| 7.12 | 0.000 | 0.001 | 0.002 | 0.002 | 0.003 | 0.004 |
| 7.88 | 0.000 | 0.001 | 0.002 | 0.003 | 0.003 | 0.005 |
| 8.62 | 0.000 | 0.002 | 0.003 | 0.003 | 0.004 | 0.006 |
| 9.38 | 0.005 | 0.004 | 0.004 | 0.005 | 0.005 | 0.007 |
| 10.12 | 0.006 | 0.006 | 0.006 | 0.006 | 0.007 | 0.008 |
| 10.88 | 0.004 | 0.007 | 0.007 | 0.007 | 0.008 | 0.009 |
| 11.62 | 0.010 | 0.010 | 0.009 | 0.009 | 0.009 | 0.011 |
| 12.38 | 0.014 | 0.011 | 0.010 | 0.010 | 0.010 | 0.012 |
| 13.12 | 0.011 | 0.009 | 0.011 | 0.011 | 0.012 | 0.014 |
| 13.88 | 0.006 | 0.009 | 0.011 | 0.012 | 0.013 | 0.016 |
| 14.62 | 0.004 | 0.011 | 0.011 | 0.012 | 0.014 | 0.018 |
| 15.38 | 0.012 | 0.012 | 0.011 | 0.013 | 0.016 | 0.020 |
| 16.12 | 0.014 | 0.012 | 0.013 | 0.015 | 0.019 | 0.022 |
| 16.88 | 0.013 | 0.016 | 0.017 | 0.019 | 0.022 | 0.025 |
| 17.62 | 0.022 | 0.024 | 0.022 | 0.024 | 0.026 | 0.028 |
| 18.38 | 0.018 | 0.025 | 0.026 | 0.028 | 0.029 | 0.030 |
| 19.12 | 0.017 | 0.025 | 0.029 | 0.029 | 0.031 | 0.032 |
| 19.88 | 0.030 | 0.027 | 0.029 | 0.031 | 0.032 | 0.033 |
| 20.62 | 0.026 | 0.029 | 0.030 | 0.031 | 0.033 | 0.034 |
| 21.38 | 0.031 | 0.033 | 0.032 | 0.031 | 0.034 | 0.034 |
| 22.12 | 0.035 | 0.033 | 0.032 | 0.032 | 0.035 | 0.034 |
| 22.88 | 0.035 | 0.033 | 0.033 | 0.034 | 0.035 | 0.035 |
| 23.62 | 0.038 | 0.033 | 0.034 | 0.035 | 0.036 | 0.035 |
| 24.38 | 0.028 | 0.032 | 0.036 | 0.036 | 0.037 | 0.035 |
| 25.12 | 0.020 | 0.034 | 0.037 | 0.036 | 0.037 | 0.036 |
| 25.88 | 0.027 | 0.036 | 0.040 | 0.037 | 0.036 | 0.036 |
| 26.62 | 0.027 | 0.041 | 0.042 | 0.036 | 0.035 | 0.036 |
| 27.38 | 0.048 | 0.045 | 0.040 | 0.036 | 0.035 | 0.036 |
| 28.12 | 0.057 | 0.044 | 0.037 | 0.036 | 0.035 | 0.036 |
| 28.88 | 0.050 | 0.040 | 0.035 | 0.035 | 0.035 | 0.036 |
| 29.62 | 0.052 | 0.035 | 0.031 | 0.033 | 0.034 | 0.035 |
| 30.38 | 0.037 | 0.027 | 0.027 | 0.031 | 0.034 | 0.035 |
| 31.12 | 0.008 | 0.023 | 0.026 | 0.030 | 0.034 | 0.036 |
| 31.88 | 0.007 | 0.023 | 0.026 | 0.030 | 0.034 | 0.036 |
| 32.62 | 0.029 | 0.024 | 0.027 | 0.031 | 0.036 | 0.037 |
| 33.38 | 0.022 | 0.027 | 0.030 | 0.033 | 0.037 | 0.037 |
| 34.12 | 0.030 | 0.031 | 0.033 | 0.035 | 0.039 | 0.036 |
| 34.88 | 0.039 | 0.031 | 0.034 | 0.038 | 0.040 | 0.035 |
| 35.62 | 0.035 | 0.028 | 0.035 | 0.040 | 0.041 | 0.034 |
| 36.38 | 0.014 | 0.028 | 0.039 | 0.044 | 0.040 | 0.033 |
| 37.12 | 0.016 | 0.034 | 0.048 | 0.049 | 0.038 | 0.031 |
| 37.88 | 0.040 | 0.040 | 0.057 | 0.050 | 0.036 | 0.028 |
| 38.62 | 0.030 | 0.061 | 0.058 | 0.045 | 0.031 | 0.025 |
| 39.38 | 0.050 | 0.072 | 0.051 | 0.036 | 0.027 | 0.021 |
| 40.12 | 0.102 | 0.061 | 0.037 | 0.029 | 0.022 | 0.018 |
| 40.88 | 0.059 | 0.052 | 0.027 | 0.024 | 0.018 | 0.015 |
| 41.62 | 0.075 | 0.028 | 0.020 | 0.018 | 0.014 | 0.012 |
| 42.38 | 0.063 | 0.016 | 0.015 | 0.014 | 0.011 | 0.010 |
| 43.12 | 0.009 | 0.010 | 0.011 | 0.010 | 0.009 | 0.009 |
| 43.88 | 0.000 | 0.008 | 0.008 | 0.008 | 0.007 | 0.007 |
| 44.62 | 0.000 | 0.005 | 0.005 | 0.006 | 0.006 | 0.006 |
| 45.38 | 0.000 | 0.003 | 0.004 | 0.004 | 0.005 | 0.005 |
| 46.12 | 0.000 | 0.002 | 0.003 | 0.004 | 0.004 | 0.004 |
| 46.88 | 0.000 | 0.001 | 0.002 | 0.003 | 0.003 | 0.004 |
| 47.62 | 0.000 | 0.001 | 0.002 | 0.002 | 0.003 | 0.003 |
| 48.38 | 0.000 | 0.001 | 0.001 | 0.002 | 0.002 | 0.003 |

The spectrum of Cl in 1/THz, smoothed by a Gaussian of σ = 0.45 THz, up to 48.4 THz and without the empty rows:

| THz | Harmonic | 300 K | 600 K | 900 K | 1225 K | 1525 K |
| --- | --- | --- | --- | --- | --- | --- |
| 0.38 | 0.003 | 0.003 | 0.002 | 0.003 | 0.011 | 0.004 |
| 1.12 | 0.008 | 0.012 | 0.010 | 0.013 | 0.027 | 0.022 |
| 1.88 | 0.028 | 0.029 | 0.032 | 0.033 | 0.044 | 0.051 |
| 2.62 | 0.054 | 0.061 | 0.054 | 0.055 | 0.061 | 0.069 |
| 3.38 | 0.054 | 0.059 | 0.053 | 0.062 | 0.076 | 0.112 |
| 4.12 | 0.073 | 0.110 | 0.143 | 0.183 | 0.215 | 0.246 |
| 4.88 | 0.303 | 0.337 | 0.341 | 0.340 | 0.314 | 0.271 |
| 5.62 | 0.319 | 0.264 | 0.254 | 0.224 | 0.196 | 0.189 |
| 6.38 | 0.139 | 0.126 | 0.158 | 0.167 | 0.152 | 0.142 |
| 7.12 | 0.203 | 0.190 | 0.171 | 0.140 | 0.110 | 0.093 |
| 7.88 | 0.121 | 0.100 | 0.062 | 0.048 | 0.048 | 0.050 |
| 8.62 | 0.018 | 0.018 | 0.014 | 0.018 | 0.026 | 0.029 |
| 9.38 | 0.001 | 0.005 | 0.011 | 0.016 | 0.019 | 0.018 |
| 10.12 | 0.001 | 0.005 | 0.010 | 0.011 | 0.010 | 0.010 |
| 10.88 | 0.000 | 0.003 | 0.005 | 0.005 | 0.005 | 0.006 |
| 11.62 | 0.000 | 0.001 | 0.003 | 0.003 | 0.003 | 0.004 |
| 12.38 | 0.000 | 0.001 | 0.002 | 0.002 | 0.003 | 0.003 |
| 13.12 | 0.000 | 0.001 | 0.001 | 0.001 | 0.002 | 0.002 |
| 13.88 | 0.000 | 0.000 | 0.001 | 0.001 | 0.002 | 0.002 |
| 14.62 | 0.000 | 0.000 | 0.001 | 0.001 | 0.001 | 0.001 |
| 15.38 | 0.000 | 0.000 | 0.001 | 0.001 | 0.001 | 0.001 |
| 16.12 | 0.000 | 0.000 | 0.001 | 0.001 | 0.001 | 0.001 |
| 16.88 | 0.001 | 0.001 | 0.001 | 0.001 | 0.001 | 0.001 |
| 17.62 | 0.001 | 0.001 | 0.001 | 0.001 | 0.001 | 0.001 |
| 18.38 | 0.001 | 0.001 | 0.001 | 0.001 | 0.001 | 0.001 |
| 19.12 | 0.001 | 0.001 | 0.001 | 0.001 | 0.001 | 0.001 |

The spectrum of Tb in 1/THz, smoothed by a Gaussian of σ = 0.45 THz, up to 48.4 THz and without the empty rows:

| THz | Harmonic | 300 K | 600 K | 900 K | 1225 K | 1525 K |
| --- | --- | --- | --- | --- | --- | --- |
| 0.38 | 0.010 | 0.010 | 0.006 | 0.009 | 0.032 | 0.014 |
| 1.12 | 0.031 | 0.042 | 0.037 | 0.048 | 0.089 | 0.087 |
| 1.88 | 0.110 | 0.121 | 0.144 | 0.154 | 0.194 | 0.252 |
| 2.62 | 0.267 | 0.295 | 0.312 | 0.333 | 0.336 | 0.356 |
| 3.38 | 0.332 | 0.325 | 0.316 | 0.312 | 0.275 | 0.263 |
| 4.12 | 0.213 | 0.220 | 0.227 | 0.222 | 0.204 | 0.186 |
| 4.88 | 0.207 | 0.191 | 0.167 | 0.148 | 0.111 | 0.084 |
| 5.62 | 0.095 | 0.073 | 0.062 | 0.051 | 0.036 | 0.033 |
| 6.38 | 0.022 | 0.017 | 0.022 | 0.021 | 0.018 | 0.019 |
| 7.12 | 0.018 | 0.017 | 0.018 | 0.015 | 0.012 | 0.012 |
| 7.88 | 0.011 | 0.009 | 0.007 | 0.006 | 0.006 | 0.007 |
| 8.62 | 0.002 | 0.002 | 0.002 | 0.003 | 0.003 | 0.004 |
| 9.38 | 0.001 | 0.001 | 0.002 | 0.002 | 0.002 | 0.003 |
| 10.12 | 0.001 | 0.001 | 0.001 | 0.001 | 0.001 | 0.002 |
| 10.88 | 0.000 | 0.001 | 0.001 | 0.001 | 0.001 | 0.001 |
| 11.62 | 0.000 | 0.000 | 0.001 | 0.001 | 0.001 | 0.001 |
| 12.38 | 0.000 | 0.000 | 0.001 | 0.001 | 0.001 | 0.001 |
| 13.12 | 0.000 | 0.000 | 0.000 | 0.000 | 0.001 | 0.001 |
| 13.88 | 0.000 | 0.000 | 0.000 | 0.000 | 0.000 | 0.001 |
| 14.62 | 0.000 | 0.000 | 0.000 | 0.000 | 0.000 | 0.001 |
| 40.12 | 0.001 | 0.000 | 0.000 | 0.000 | 0.000 | 0.000 |

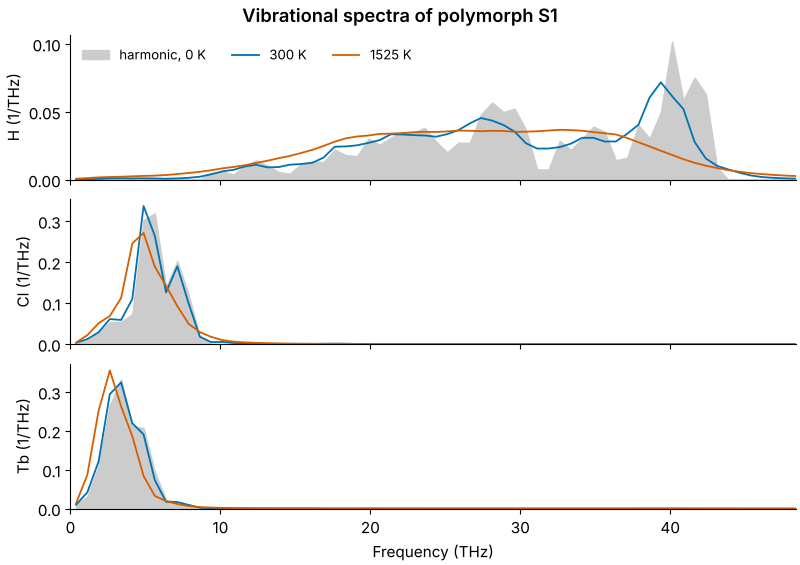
Each element's vibrational spectrum in polymorph S1, from its velocities at 300 and 1525 K, over the harmonic spectrum of the same box at 0 K (grey). Each curve has an area of 1.

Each element's mean frequency is the first moment of its spectrum before smoothing, from 0.2 THz to a quarter above the highest harmonic mode. Broad tails count in it, so it can rise while the peaks fall. The table has it in THz, with the error from the scatter between parts of the run, as a root mean square over the temperatures, and its change from the harmonic one.

| Element | Harmonic | 300 K | 600 K | 900 K | 1225 K | 1525 K |
| --- | --- | --- | --- | --- | --- | --- |
| H | 30.44 | 29.63 ± 0.07 (−2.7%) | 29.24 ± 0.07 (−3.9%) | 28.92 ± 0.07 (−5.0%) | 28.14 ± 0.07 (−7.6%) | 27.22 ± 0.07 (−10.6%) |
| Cl | 5.66 | 5.57 ± 0.03 (−1.7%) | 5.53 ± 0.03 (−2.2%) | 5.44 ± 0.03 (−3.8%) | 5.27 ± 0.03 (−6.8%) | 5.22 ± 0.03 (−7.8%) |
| Tb | 3.81 | 3.72 ± 0.02 (−2.3%) | 3.68 ± 0.02 (−3.4%) | 3.57 ± 0.02 (−6.1%) | 3.31 ± 0.02 (−13.0%) | 3.26 ± 0.02 (−14.4%) |

In the heating the potential warned, for 2% of the configurations, that its answers are less reliable.

## Ion migration in Tb2H5Cl, polymorph S1

Barriers to a vacancy's hops by the climbing-image nudged elastic band, and its diffusion by molecular dynamics, in a learned interatomic potential that is given the cell's charge. It asks whether any ion moves easily enough to conduct. Only single vacancies are followed. Interstitials, the cost of making a vacancy, its trapping by dopants, grain boundaries and electronic conduction are left out, and the nuclei are classical. Runs with vacancies were made only for H, which needn't be the most mobile ion. No barrier was checked in DFT.

### The cell

The hops below are between the numbered atoms of the cell as the potential relaxed it.

Relaxed again in the learned potential, the cell has 48 atoms, with a = 6.368, b = 6.368 and c = 16.418 Å, α = 93.7°, β = 93.7° and γ = 120.0°. Its volume is 11.913 Å³ per atom, 1.0% less than in r²SCAN+rVV10. This is the smallest cell with its shortest edges, and all directions below refer to it.

(This table is printed above, under “Molecular dynamics of Tb2H5Cl, polymorph S1”.)

### Hops of an H vacancy

Taking out one H ion leaves a cell of charge +1, by the nominal charges, and that was given to the potential. The box was 2×2×1 cells, with 192 sites and a width of 11.0 Å. All energies are differences at one charge. In P1 the cell's 30 H sites are of 30 kinds, with 1103 distinct hops of up to 6.5 Å. The shortest, and any others needed to join the sites, were calculated, 51 in all. A longer hop, or a way through another element's sites, can be easier, so the barriers below are upper bounds in that respect.

For each hop both ends were relaxed, and a band of seven images between them was relaxed with its highest image climbing to the saddle, until no nudged force was over 0.03 eV/Å. Each band follows, with the moving ion's fractional coordinates. Energies are measured from the lowest point of all the bands, which is the vacancy's lowest form and can lie between two sites. A band can settle on a ridge or fail to converge, so those that failed, and those within 0.25 eV of the highest crossing, were tried twice more from other starts. The lowest is kept.

Hop 1 takes the ion from the site of atom 9 in cell [0 0 0] to that of atom 2. At the highest image its neighbours are H at 2.13, H at 2.13, H at 2.13, Tb at 2.21, Tb at 2.21, Tb at 2.21 Å. The tries that converged had saddles at 0.398, 0.398 and 0.398 eV.

| Path (Å) | x | y | z | Energy (eV) |
| --- | --- | --- | --- | --- |
| 0.00 | 0.715 | 0.545 | 0.656 | 0.085 |
| 0.25 | 0.712 | 0.543 | 0.652 | 0.106 |
| 0.51 | 0.709 | 0.540 | 0.642 | 0.182 |
| 0.78 | 0.706 | 0.538 | 0.628 | 0.294 |
| 1.06 | 0.702 | 0.535 | 0.613 | 0.376 |
| 1.33 | 0.698 | 0.531 | 0.598 | 0.398 |
| 1.70 | 0.694 | 0.528 | 0.578 | 0.336 |
| 2.06 | 0.692 | 0.527 | 0.559 | 0.223 |
| 2.41 | 0.693 | 0.529 | 0.546 | 0.172 |

Hop 2 takes the ion from the site of atom 19 in cell [0 0 0] to that of atom 12. At the highest image its neighbours are H at 2.13, H at 2.13, H at 2.13, Tb at 2.21, Tb at 2.21, Tb at 2.21 Å. The tries that converged had saddles at 0.397, 0.397 and 0.397 eV.

| Path (Å) | x | y | z | Energy (eV) |
| --- | --- | --- | --- | --- |
| 0.00 | 0.383 | 0.889 | 0.656 | 0.083 |
| 0.34 | 0.382 | 0.888 | 0.650 | 0.118 |
| 0.67 | 0.377 | 0.882 | 0.635 | 0.241 |
| 1.01 | 0.372 | 0.874 | 0.617 | 0.361 |
| 1.35 | 0.366 | 0.866 | 0.598 | 0.397 |
| 1.64 | 0.362 | 0.859 | 0.582 | 0.358 |
| 1.92 | 0.357 | 0.851 | 0.567 | 0.275 |
| 2.20 | 0.354 | 0.843 | 0.553 | 0.196 |
| 2.48 | 0.352 | 0.838 | 0.546 | 0.172 |

Hop 3 takes the ion from the site of atom 29 in cell [1 0 0] to that of atom 22. At the highest image its neighbours are H at 2.13, H at 2.13, H at 2.13, Tb at 2.21, Tb at 2.21, Tb at 2.21 Å. The tries that converged had saddles at 0.398, 0.398 and 0.398 eV.

| Path (Å) | x | y | z | Energy (eV) |
| --- | --- | --- | --- | --- |
| 0.00 | 1.059 | 0.221 | 0.656 | 0.084 |
| 0.30 | 1.057 | 0.218 | 0.650 | 0.115 |
| 0.60 | 1.051 | 0.213 | 0.637 | 0.222 |
| 0.92 | 1.043 | 0.207 | 0.620 | 0.342 |
| 1.25 | 1.035 | 0.200 | 0.602 | 0.398 |
| 1.53 | 1.027 | 0.194 | 0.586 | 0.374 |
| 1.82 | 1.019 | 0.189 | 0.570 | 0.297 |
| 2.12 | 1.010 | 0.183 | 0.555 | 0.205 |
| 2.42 | 1.001 | 0.179 | 0.546 | 0.172 |

Hop 4 takes the ion from the site of atom 16 in cell [0 0 0] to that of atom 15. At the highest image its neighbours are H at 2.13, H at 2.13, H at 2.14, Tb at 2.20, Tb at 2.21, Tb at 2.21 Å. The tries that converged had saddles at 0.398, 0.399 and 0.399 eV.

| Path (Å) | x | y | z | Energy (eV) |
| --- | --- | --- | --- | --- |
| 0.00 | 0.314 | 0.470 | 0.453 | 0.191 |
| 0.26 | 0.313 | 0.471 | 0.447 | 0.212 |
| 0.53 | 0.310 | 0.471 | 0.434 | 0.284 |
| 0.81 | 0.305 | 0.470 | 0.418 | 0.360 |
| 1.09 | 0.301 | 0.467 | 0.402 | 0.398 |
| 1.43 | 0.295 | 0.464 | 0.384 | 0.361 |
| 1.77 | 0.289 | 0.461 | 0.365 | 0.242 |
| 2.12 | 0.284 | 0.458 | 0.350 | 0.120 |
| 2.49 | 0.282 | 0.455 | 0.344 | 0.086 |

Hop 5 takes the ion from the site of atom 6 in cell [0 0 0] to that of atom 5. At the highest image its neighbours are H at 2.13, H at 2.13, H at 2.14, Tb at 2.20, Tb at 2.21, Tb at 2.21 Å. The tries that converged had saddles at 0.398, 0.399 and 0.398 eV.

| Path (Å) | x | y | z | Energy (eV) |
| --- | --- | --- | --- | --- |
| 0.00 | 0.641 | 0.155 | 0.453 | 0.190 |
| 0.29 | 0.640 | 0.151 | 0.445 | 0.217 |
| 0.56 | 0.639 | 0.145 | 0.432 | 0.293 |
| 0.82 | 0.637 | 0.140 | 0.418 | 0.364 |
| 1.10 | 0.634 | 0.134 | 0.403 | 0.398 |
| 1.46 | 0.630 | 0.127 | 0.383 | 0.355 |
| 1.82 | 0.626 | 0.120 | 0.363 | 0.225 |
| 2.16 | 0.623 | 0.115 | 0.349 | 0.112 |
| 2.48 | 0.620 | 0.113 | 0.344 | 0.086 |

Hop 6 takes the ion from the site of atom 26 in cell [1 0 0] to that of atom 25. At the highest image its neighbours are H at 2.13, H at 2.13, H at 2.14, Tb at 2.21, Tb at 2.21, Tb at 2.21 Å. The tries that converged had saddles at 0.398, 0.398 and 0.399 eV.

| Path (Å) | x | y | z | Energy (eV) |
| --- | --- | --- | --- | --- |
| 0.00 | 0.998 | 0.828 | 0.453 | 0.191 |
| 0.27 | 0.992 | 0.823 | 0.446 | 0.216 |
| 0.54 | 0.983 | 0.815 | 0.432 | 0.290 |
| 0.81 | 0.975 | 0.808 | 0.418 | 0.363 |
| 1.08 | 0.967 | 0.801 | 0.403 | 0.398 |
| 1.43 | 0.958 | 0.792 | 0.383 | 0.359 |
| 1.79 | 0.949 | 0.783 | 0.364 | 0.233 |
| 2.13 | 0.941 | 0.776 | 0.349 | 0.115 |
| 2.47 | 0.940 | 0.775 | 0.344 | 0.085 |

Hop 7 takes the ion from the site of atom 23 in cell [−1 0 0] to that of atom 8. At the highest image its neighbours are Tb at 2.14, Tb at 2.14, H at 2.35, H at 2.36, H at 2.43, H at 2.43 Å. The tries that converged had saddles at 0.154, 0.156 and 0.155 eV.

| Path (Å) | x | y | z | Energy (eV) |
| --- | --- | --- | --- | --- |
| 0.00 | -0.015 | 0.087 | 0.262 | 0.000 |
| 0.26 | 0.014 | 0.087 | 0.263 | 0.009 |
| 0.51 | 0.046 | 0.087 | 0.262 | 0.041 |
| 0.74 | 0.076 | 0.086 | 0.261 | 0.087 |
| 0.97 | 0.105 | 0.085 | 0.257 | 0.131 |
| 1.20 | 0.134 | 0.084 | 0.252 | 0.154 |
| 1.49 | 0.169 | 0.081 | 0.244 | 0.125 |
| 1.78 | 0.199 | 0.077 | 0.234 | 0.053 |
| 2.07 | 0.218 | 0.074 | 0.225 | 0.025 |

Hop 8 takes the ion from the site of atom 13 in cell [0 −1 0] to that of atom 8. At the highest image its neighbours are Tb at 2.14, Tb at 2.14, H at 2.37, H at 2.38, H at 2.41, H at 2.41 Å. The tries that converged had saddles at 0.154, 0.154 and 0.156 eV.

| Path (Å) | x | y | z | Energy (eV) |
| --- | --- | --- | --- | --- |
| 0.00 | 0.253 | -0.181 | 0.262 | 0.000 |
| 0.29 | 0.253 | -0.147 | 0.262 | 0.013 |
| 0.60 | 0.253 | -0.107 | 0.261 | 0.061 |
| 0.91 | 0.251 | -0.066 | 0.257 | 0.126 |
| 1.23 | 0.249 | -0.026 | 0.250 | 0.154 |
| 1.42 | 0.247 | -0.003 | 0.245 | 0.133 |
| 1.61 | 0.245 | 0.018 | 0.239 | 0.087 |
| 1.82 | 0.243 | 0.038 | 0.232 | 0.041 |
| 2.04 | 0.242 | 0.051 | 0.225 | 0.025 |

Hop 9 takes the ion from the site of atom 8 in cell [0 0 0] to that of atom 3. At the highest image its neighbours are Tb at 2.14, Tb at 2.14, H at 2.35, H at 2.36, H at 2.41, H at 2.43 Å. The tries that converged had saddles at 0.154, 0.154 and 0.154 eV.

| Path (Å) | x | y | z | Energy (eV) |
| --- | --- | --- | --- | --- |
| 0.00 | 0.264 | 0.098 | 0.225 | 0.026 |
| 0.23 | 0.283 | 0.117 | 0.232 | 0.042 |
| 0.45 | 0.311 | 0.144 | 0.240 | 0.095 |
| 0.66 | 0.340 | 0.173 | 0.246 | 0.142 |
| 0.86 | 0.367 | 0.201 | 0.252 | 0.154 |
| 1.16 | 0.409 | 0.243 | 0.258 | 0.116 |
| 1.45 | 0.450 | 0.283 | 0.261 | 0.056 |
| 1.73 | 0.487 | 0.320 | 0.262 | 0.013 |
| 2.02 | 0.521 | 0.354 | 0.262 | 0.000 |

Hop 10 takes the ion from the site of atom 27 in cell [1 0 0] to that of atom 20. At the highest image its neighbours are Tb at 2.14, Tb at 2.15, H at 2.32, H at 2.35, H at 2.45, H at 2.45 Å. The tries that converged had saddles at 0.153, 0.154 and 0.153 eV.

| Path (Å) | x | y | z | Energy (eV) |
| --- | --- | --- | --- | --- |
| 0.00 | 1.014 | 0.911 | 0.738 | 0.015 |
| 0.27 | 0.987 | 0.911 | 0.737 | 0.018 |
| 0.52 | 0.958 | 0.911 | 0.737 | 0.046 |
| 0.75 | 0.928 | 0.912 | 0.738 | 0.087 |
| 0.99 | 0.898 | 0.913 | 0.741 | 0.129 |
| 1.22 | 0.868 | 0.915 | 0.746 | 0.153 |
| 1.53 | 0.832 | 0.918 | 0.754 | 0.125 |
| 1.84 | 0.800 | 0.922 | 0.764 | 0.047 |
| 2.15 | 0.781 | 0.925 | 0.774 | 0.017 |

Hop 11 takes the ion from the site of atom 20 in cell [0 −1 0] to that of atom 7. At the highest image its neighbours are Tb at 2.14, Tb at 2.15, H at 2.33, H at 2.35, H at 2.44, H at 2.44 Å. The tries that converged had saddles at 0.152, 0.152 and 0.152 eV.

| Path (Å) | x | y | z | Energy (eV) |
| --- | --- | --- | --- | --- |
| 0.00 | 0.757 | -0.054 | 0.774 | 0.015 |
| 0.22 | 0.756 | -0.043 | 0.768 | 0.027 |
| 0.45 | 0.754 | -0.022 | 0.760 | 0.077 |
| 0.69 | 0.751 | 0.005 | 0.753 | 0.134 |
| 0.93 | 0.750 | 0.034 | 0.747 | 0.152 |
| 1.22 | 0.748 | 0.070 | 0.741 | 0.121 |
| 1.50 | 0.747 | 0.108 | 0.738 | 0.067 |
| 1.80 | 0.747 | 0.146 | 0.737 | 0.025 |
| 2.10 | 0.748 | 0.180 | 0.738 | 0.014 |

Hop 12 takes the ion from the site of atom 20 in cell [0 0 0] to that of atom 17. At the highest image its neighbours are Tb at 2.14, Tb at 2.15, H at 2.32, H at 2.35, H at 2.45, H at 2.45 Å. The tries that converged had saddles at 0.151, 0.152 and 0.153 eV.

| Path (Å) | x | y | z | Energy (eV) |
| --- | --- | --- | --- | --- |
| 0.00 | 0.736 | 0.902 | 0.774 | 0.015 |
| 0.24 | 0.718 | 0.884 | 0.767 | 0.033 |
| 0.47 | 0.689 | 0.855 | 0.759 | 0.089 |
| 0.70 | 0.658 | 0.825 | 0.752 | 0.140 |
| 0.92 | 0.628 | 0.795 | 0.746 | 0.151 |
| 1.22 | 0.586 | 0.753 | 0.740 | 0.115 |
| 1.51 | 0.546 | 0.713 | 0.738 | 0.062 |
| 1.79 | 0.509 | 0.677 | 0.737 | 0.023 |
| 2.08 | 0.474 | 0.643 | 0.738 | 0.015 |

Hop 13 takes the ion from the site of atom 27 in cell [0 0 0] to that of atom 10. At the highest image its neighbours are Tb at 2.14, Tb at 2.15, H at 2.32, H at 2.35, H at 2.45, H at 2.45 Å. The tries that converged had saddles at 0.154, 0.154 and 0.154 eV.

| Path (Å) | x | y | z | Energy (eV) |
| --- | --- | --- | --- | --- |
| 0.00 | 0.077 | 0.844 | 0.738 | 0.017 |
| 0.29 | 0.077 | 0.814 | 0.737 | 0.028 |
| 0.58 | 0.078 | 0.778 | 0.738 | 0.067 |
| 0.87 | 0.079 | 0.740 | 0.740 | 0.120 |
| 1.18 | 0.082 | 0.701 | 0.746 | 0.154 |
| 1.47 | 0.085 | 0.667 | 0.754 | 0.126 |
| 1.76 | 0.088 | 0.635 | 0.763 | 0.051 |
| 2.07 | 0.091 | 0.616 | 0.771 | 0.016 |
| 2.39 | 0.093 | 0.612 | 0.774 | 0.017 |

Hop 14 takes the ion from the site of atom 17 in cell [0 0 0] to that of atom 10. At the highest image its neighbours are Tb at 2.14, Tb at 2.15, H at 2.32, H at 2.35, H at 2.45, H at 2.45 Å. The tries that converged had saddles at 0.154, 0.153 and 0.155 eV.

| Path (Å) | x | y | z | Energy (eV) |
| --- | --- | --- | --- | --- |
| 0.00 | 0.346 | 0.581 | 0.738 | 0.017 |
| 0.28 | 0.316 | 0.580 | 0.737 | 0.027 |
| 0.57 | 0.280 | 0.580 | 0.738 | 0.065 |
| 0.86 | 0.241 | 0.580 | 0.741 | 0.118 |
| 1.17 | 0.202 | 0.582 | 0.747 | 0.153 |
| 1.46 | 0.167 | 0.584 | 0.755 | 0.124 |
| 1.76 | 0.135 | 0.587 | 0.764 | 0.048 |
| 2.06 | 0.115 | 0.589 | 0.771 | 0.015 |
| 2.36 | 0.111 | 0.590 | 0.774 | 0.015 |

Hop 15 takes the ion from the site of atom 10 in cell [1 0 0] to that of atom 7. At the highest image its neighbours are Tb at 2.14, Tb at 2.15, H at 2.33, H at 2.37, H at 2.43, H at 2.43 Å. The tries that converged had saddles at 0.154, 0.155 and 0.155 eV.

| Path (Å) | x | y | z | Energy (eV) |
| --- | --- | --- | --- | --- |
| 0.00 | 1.071 | 0.572 | 0.774 | 0.015 |
| 0.33 | 1.058 | 0.559 | 0.769 | 0.020 |
| 0.67 | 1.019 | 0.519 | 0.757 | 0.096 |
| 1.01 | 0.972 | 0.472 | 0.748 | 0.154 |
| 1.24 | 0.940 | 0.440 | 0.742 | 0.144 |
| 1.49 | 0.906 | 0.406 | 0.739 | 0.106 |
| 1.74 | 0.873 | 0.371 | 0.737 | 0.063 |
| 2.00 | 0.843 | 0.341 | 0.737 | 0.031 |
| 2.27 | 0.815 | 0.312 | 0.738 | 0.020 |

Hop 16 takes the ion from the site of atom 23 in cell [0 0 0] to that of atom 18. At the highest image its neighbours are Tb at 2.14, Tb at 2.15, H at 2.32, H at 2.36, H at 2.44, H at 2.44 Å. The tries that converged had saddles at 0.163, 0.156 and 0.173 eV.

| Path (Å) | x | y | z | Energy (eV) |
| --- | --- | --- | --- | --- |
| 0.00 | 0.923 | 0.154 | 0.262 | 0.024 |
| 0.40 | 0.922 | 0.201 | 0.263 | 0.048 |
| 0.80 | 0.921 | 0.252 | 0.261 | 0.113 |
| 1.20 | 0.918 | 0.303 | 0.253 | 0.156 |
| 1.61 | 0.913 | 0.351 | 0.242 | 0.088 |
| 2.01 | 0.908 | 0.383 | 0.227 | 0.015 |
| 2.40 | 0.907 | 0.388 | 0.226 | 0.016 |
| 2.78 | 0.907 | 0.389 | 0.226 | 0.021 |
| 3.16 | 0.908 | 0.390 | 0.226 | 0.026 |

Hop 17 takes the ion from the site of atom 18 in cell [−1 0 0] to that of atom 13. At the highest image its neighbours are Tb at 2.14, Tb at 2.15, H at 2.33, H at 2.36, H at 2.44, H at 2.44 Å. The tries that converged had saddles at 0.156, 0.153 and 0.158 eV.

| Path (Å) | x | y | z | Energy (eV) |
| --- | --- | --- | --- | --- |
| 0.00 | -0.074 | 0.425 | 0.226 | 0.025 |
| 0.64 | -0.071 | 0.427 | 0.226 | 0.017 |
| 1.29 | -0.051 | 0.448 | 0.233 | 0.030 |
| 1.94 | 0.033 | 0.533 | 0.253 | 0.153 |
| 2.25 | 0.077 | 0.577 | 0.259 | 0.123 |
| 2.56 | 0.118 | 0.619 | 0.262 | 0.069 |
| 2.85 | 0.155 | 0.657 | 0.263 | 0.029 |
| 3.14 | 0.186 | 0.689 | 0.262 | 0.023 |
| 3.39 | 0.186 | 0.689 | 0.262 | 0.036 |

Hop 18 takes the ion from the site of atom 18 in cell [0 0 0] to that of atom 3. At the highest image its neighbours are Tb at 2.14, Tb at 2.15, H at 2.32, H at 2.35, H at 2.44, H at 2.45 Å. The tries that converged had saddles at 0.162, 0.174 and 0.155 eV.

| Path (Å) | x | y | z | Energy (eV) |
| --- | --- | --- | --- | --- |
| 0.00 | 0.891 | 0.409 | 0.226 | 0.025 |
| 0.36 | 0.890 | 0.409 | 0.226 | 0.020 |
| 0.72 | 0.888 | 0.409 | 0.227 | 0.015 |
| 1.09 | 0.880 | 0.410 | 0.229 | 0.017 |
| 1.47 | 0.846 | 0.414 | 0.243 | 0.098 |
| 1.86 | 0.800 | 0.417 | 0.254 | 0.155 |
| 2.26 | 0.749 | 0.419 | 0.261 | 0.110 |
| 2.65 | 0.698 | 0.419 | 0.263 | 0.047 |
| 3.04 | 0.651 | 0.418 | 0.262 | 0.024 |

Hop 19 takes the ion from the site of atom 28 in cell [0 −1 0] to that of atom 23. At the highest image its neighbours are Tb at 2.15, Tb at 2.16, H at 2.29, H at 2.33, H at 2.46, H at 2.46 Å. The tries that converged had saddles at 0.194, 0.195 and 0.194 eV.

| Path (Å) | x | y | z | Energy (eV) |
| --- | --- | --- | --- | --- |
| 0.00 | 0.590 | -0.242 | 0.226 | 0.027 |
| 0.31 | 0.594 | -0.238 | 0.226 | 0.027 |
| 0.62 | 0.619 | -0.214 | 0.237 | 0.064 |
| 0.93 | 0.657 | -0.176 | 0.247 | 0.148 |
| 1.25 | 0.700 | -0.134 | 0.256 | 0.194 |
| 1.54 | 0.742 | -0.093 | 0.261 | 0.180 |
| 1.85 | 0.784 | -0.051 | 0.263 | 0.142 |
| 2.17 | 0.822 | -0.014 | 0.263 | 0.110 |
| 2.50 | 0.856 | 0.019 | 0.262 | 0.106 |

Hop 20 takes the ion from the site of atom 28 in cell [0 0 0] to that of atom 13. At the highest image its neighbours are Tb at 2.15, Tb at 2.16, H at 2.29, H at 2.33, H at 2.46, H at 2.46 Å. The tries that converged had saddles at 0.197, 0.189 and 0.194 eV.

| Path (Å) | x | y | z | Energy (eV) |
| --- | --- | --- | --- | --- |
| 0.00 | 0.558 | 0.740 | 0.225 | 0.026 |
| 0.29 | 0.557 | 0.740 | 0.224 | 0.025 |
| 0.58 | 0.553 | 0.741 | 0.227 | 0.027 |
| 0.87 | 0.535 | 0.745 | 0.237 | 0.067 |
| 1.17 | 0.504 | 0.748 | 0.247 | 0.147 |
| 1.47 | 0.468 | 0.752 | 0.255 | 0.189 |
| 1.89 | 0.415 | 0.755 | 0.262 | 0.157 |
| 2.32 | 0.361 | 0.757 | 0.263 | 0.105 |
| 2.77 | 0.322 | 0.757 | 0.262 | 0.103 |

Hop 21 takes the ion from the site of atom 28 in cell [0 0 0] to that of atom 3. At the highest image its neighbours are Tb at 2.15, Tb at 2.17, H at 2.27, H at 2.31, H at 2.49, H at 2.50 Å. The tries that converged had saddles at 0.192, 0.197 and 0.195 eV.

| Path (Å) | x | y | z | Energy (eV) |
| --- | --- | --- | --- | --- |
| 0.00 | 0.575 | 0.725 | 0.226 | 0.025 |
| 0.44 | 0.577 | 0.715 | 0.232 | 0.038 |
| 0.87 | 0.581 | 0.674 | 0.247 | 0.142 |
| 1.29 | 0.584 | 0.625 | 0.257 | 0.192 |
| 1.55 | 0.585 | 0.591 | 0.262 | 0.172 |
| 1.80 | 0.585 | 0.557 | 0.263 | 0.141 |
| 2.05 | 0.584 | 0.525 | 0.263 | 0.115 |
| 2.31 | 0.583 | 0.501 | 0.263 | 0.098 |
| 2.58 | 0.583 | 0.484 | 0.262 | 0.106 |

Hop 22 takes the ion from the site of atom 30 in cell [0 1 0] to that of atom 27. At the highest image its neighbours are Tb at 2.16, Tb at 2.16, H at 2.28, H at 2.29, H at 2.48, H at 2.48 Å. The tries that converged had saddles at 0.208, 0.207 and 0.207 eV.

| Path (Å) | x | y | z | Energy (eV) |
| --- | --- | --- | --- | --- |
| 0.00 | 0.410 | 1.243 | 0.775 | 0.016 |
| 0.24 | 0.404 | 1.237 | 0.773 | 0.020 |
| 0.48 | 0.387 | 1.220 | 0.765 | 0.050 |
| 0.72 | 0.359 | 1.192 | 0.757 | 0.116 |
| 0.96 | 0.327 | 1.160 | 0.750 | 0.181 |
| 1.21 | 0.292 | 1.126 | 0.743 | 0.207 |
| 1.59 | 0.239 | 1.073 | 0.738 | 0.184 |
| 1.98 | 0.189 | 1.023 | 0.737 | 0.145 |
| 2.39 | 0.142 | 0.976 | 0.738 | 0.135 |

Hop 23 takes the ion from the site of atom 30 in cell [0 0 0] to that of atom 7. At the highest image its neighbours are Tb at 2.16, Tb at 2.17, H at 2.26, H at 2.27, H at 2.52, H at 2.52 Å. The tries that converged had saddles at 0.207, 0.207 and 0.207 eV.

| Path (Å) | x | y | z | Energy (eV) |
| --- | --- | --- | --- | --- |
| 0.00 | 0.440 | 0.258 | 0.775 | 0.015 |
| 0.32 | 0.449 | 0.256 | 0.770 | 0.026 |
| 0.64 | 0.472 | 0.252 | 0.758 | 0.096 |
| 0.96 | 0.508 | 0.249 | 0.749 | 0.184 |
| 1.28 | 0.547 | 0.246 | 0.741 | 0.207 |
| 1.56 | 0.582 | 0.244 | 0.737 | 0.187 |
| 1.82 | 0.616 | 0.244 | 0.736 | 0.160 |
| 2.09 | 0.649 | 0.244 | 0.737 | 0.138 |
| 2.38 | 0.683 | 0.244 | 0.738 | 0.135 |

Hop 24 takes the ion from the site of atom 30 in cell [0 0 0] to that of atom 17. At the highest image its neighbours are Tb at 2.16, Tb at 2.16, H at 2.28, H at 2.30, H at 2.48, H at 2.48 Å. The tries that converged had saddles at 0.207, 0.206 and 0.206 eV.

| Path (Å) | x | y | z | Energy (eV) |
| --- | --- | --- | --- | --- |
| 0.00 | 0.425 | 0.274 | 0.775 | 0.016 |
| 0.23 | 0.424 | 0.277 | 0.774 | 0.017 |
| 0.47 | 0.422 | 0.286 | 0.767 | 0.040 |
| 0.71 | 0.420 | 0.308 | 0.758 | 0.101 |
| 0.97 | 0.417 | 0.336 | 0.750 | 0.173 |
| 1.24 | 0.415 | 0.369 | 0.744 | 0.206 |
| 1.62 | 0.413 | 0.418 | 0.738 | 0.184 |
| 2.02 | 0.414 | 0.468 | 0.737 | 0.145 |
| 2.43 | 0.414 | 0.518 | 0.738 | 0.135 |

Hop 25 takes the ion from the site of atom 15 in cell [0 0 0] to that of atom 4. At the highest image its neighbours are Tb at 2.16, Tb at 2.16, H at 2.26, H at 2.26, H at 2.29, H at 2.30 Å.

| Path (Å) | x | y | z | Energy (eV) |
| --- | --- | --- | --- | --- |
| 0.00 | 0.280 | 0.436 | 0.337 | 0.286 |
| 0.44 | 0.280 | 0.414 | 0.336 | 0.300 |
| 0.87 | 0.278 | 0.361 | 0.334 | 0.360 |
| 1.28 | 0.278 | 0.304 | 0.335 | 0.434 |
| 1.69 | 0.279 | 0.246 | 0.339 | 0.487 |
| 2.05 | 0.282 | 0.201 | 0.348 | 0.441 |
| 2.41 | 0.286 | 0.162 | 0.358 | 0.292 |
| 2.75 | 0.290 | 0.139 | 0.370 | 0.195 |
| 3.08 | 0.291 | 0.133 | 0.375 | 0.191 |

Hop 26 takes the ion from the site of atom 5 in cell [0 0 0] to that of atom 4. At the highest image its neighbours are Tb at 2.16, Tb at 2.16, H at 2.26, H at 2.26, H at 2.29, H at 2.31 Å.

| Path (Å) | x | y | z | Energy (eV) |
| --- | --- | --- | --- | --- |
| 0.00 | 0.603 | 0.110 | 0.337 | 0.286 |
| 0.33 | 0.590 | 0.110 | 0.336 | 0.291 |
| 0.68 | 0.557 | 0.110 | 0.335 | 0.326 |
| 1.03 | 0.510 | 0.111 | 0.334 | 0.383 |
| 1.38 | 0.460 | 0.111 | 0.335 | 0.448 |
| 1.73 | 0.411 | 0.113 | 0.340 | 0.488 |
| 2.16 | 0.359 | 0.116 | 0.350 | 0.415 |
| 2.59 | 0.315 | 0.121 | 0.363 | 0.236 |
| 3.03 | 0.300 | 0.125 | 0.375 | 0.191 |

Hop 27 takes the ion from the site of atom 25 in cell [−1 −1 0] to that of atom 4. At the highest image its neighbours are Tb at 2.16, Tb at 2.17, H at 2.26, H at 2.26, H at 2.29, H at 2.30 Å.

| Path (Å) | x | y | z | Energy (eV) |
| --- | --- | --- | --- | --- |
| 0.00 | -0.045 | -0.212 | 0.337 | 0.286 |
| 0.37 | -0.032 | -0.197 | 0.336 | 0.295 |
| 0.73 | 0.005 | -0.161 | 0.335 | 0.338 |
| 1.07 | 0.051 | -0.116 | 0.334 | 0.393 |
| 1.40 | 0.099 | -0.068 | 0.335 | 0.453 |
| 1.73 | 0.146 | -0.021 | 0.339 | 0.489 |
| 2.15 | 0.206 | 0.039 | 0.349 | 0.421 |
| 2.58 | 0.258 | 0.091 | 0.363 | 0.243 |
| 3.03 | 0.282 | 0.116 | 0.375 | 0.191 |

Hop 28 takes the ion from the site of atom 11 in cell [0 0 0] to that of atom 9. At the highest image its neighbours are Tb at 2.16, Tb at 2.16, H at 2.27, H at 2.27, H at 2.30, H at 2.31 Å.

| Path (Å) | x | y | z | Energy (eV) |
| --- | --- | --- | --- | --- |
| 0.00 | 0.708 | 0.865 | 0.622 | 0.172 |
| 0.33 | 0.711 | 0.854 | 0.633 | 0.206 |
| 0.66 | 0.715 | 0.827 | 0.644 | 0.327 |
| 0.97 | 0.718 | 0.792 | 0.653 | 0.445 |
| 1.26 | 0.720 | 0.755 | 0.660 | 0.477 |
| 1.64 | 0.722 | 0.701 | 0.664 | 0.431 |
| 2.02 | 0.721 | 0.648 | 0.665 | 0.363 |
| 2.39 | 0.719 | 0.598 | 0.664 | 0.310 |
| 2.78 | 0.715 | 0.567 | 0.663 | 0.292 |

Hop 29 takes the ion from the site of atom 19 in cell [0 0 0] to that of atom 11. At the highest image its neighbours are Tb at 2.16, Tb at 2.16, H at 2.28, H at 2.28, H at 2.31, H at 2.31 Å.

| Path (Å) | x | y | z | Energy (eV) |
| --- | --- | --- | --- | --- |
| 0.00 | 0.405 | 0.893 | 0.663 | 0.290 |
| 0.41 | 0.436 | 0.891 | 0.664 | 0.310 |
| 0.81 | 0.487 | 0.889 | 0.665 | 0.368 |
| 1.20 | 0.541 | 0.888 | 0.664 | 0.438 |
| 1.59 | 0.594 | 0.885 | 0.658 | 0.475 |
| 1.91 | 0.634 | 0.883 | 0.650 | 0.419 |
| 2.22 | 0.668 | 0.880 | 0.641 | 0.285 |
| 2.53 | 0.690 | 0.876 | 0.630 | 0.189 |
| 2.82 | 0.698 | 0.874 | 0.622 | 0.172 |

Hop 30 takes the ion from the site of atom 29 in cell [1 1 0] to that of atom 11. At the highest image its neighbours are Tb at 2.16, Tb at 2.16, H at 2.28, H at 2.28, H at 2.31, H at 2.31 Å.

| Path (Å) | x | y | z | Energy (eV) |
| --- | --- | --- | --- | --- |
| 0.00 | 1.043 | 1.204 | 0.663 | 0.290 |
| 0.41 | 1.010 | 1.174 | 0.664 | 0.310 |
| 0.81 | 0.958 | 1.123 | 0.665 | 0.367 |
| 1.21 | 0.901 | 1.068 | 0.664 | 0.438 |
| 1.59 | 0.844 | 1.011 | 0.659 | 0.475 |
| 1.91 | 0.799 | 0.966 | 0.650 | 0.419 |
| 2.22 | 0.759 | 0.926 | 0.641 | 0.286 |
| 2.53 | 0.730 | 0.896 | 0.630 | 0.190 |
| 2.82 | 0.717 | 0.883 | 0.622 | 0.172 |

Hop 31 takes the ion from the site of atom 14 in cell [0 0 0] to that of atom 6. At the highest image its neighbours are Tb at 2.16, Tb at 2.17, H at 2.27, H at 2.32, H at 2.32, H at 2.47 Å. The tries that converged had saddles at 0.380, 0.378 and 0.379 eV.

| Path (Å) | x | y | z | Energy (eV) |
| --- | --- | --- | --- | --- |
| 0.00 | 0.964 | 0.463 | 0.419 | 0.088 |
| 0.39 | 0.962 | 0.461 | 0.418 | 0.081 |
| 0.79 | 0.958 | 0.457 | 0.417 | 0.080 |
| 1.20 | 0.943 | 0.443 | 0.433 | 0.139 |
| 1.63 | 0.901 | 0.402 | 0.448 | 0.307 |
| 2.06 | 0.849 | 0.350 | 0.460 | 0.378 |
| 2.68 | 0.764 | 0.268 | 0.465 | 0.318 |
| 3.30 | 0.691 | 0.201 | 0.463 | 0.291 |
| 3.92 | 0.678 | 0.192 | 0.463 | 0.309 |

Hop 32 takes the ion from the site of atom 16 in cell [1 0 0] to that of atom 14. At the highest image its neighbours are Tb at 2.16, Tb at 2.17, H at 2.28, H at 2.32, H at 2.33, H at 2.48 Å. The tries that converged had saddles at 0.379, 0.379 and 0.378 eV.

| Path (Å) | x | y | z | Energy (eV) |
| --- | --- | --- | --- | --- |
| 0.00 | 1.283 | 0.475 | 0.463 | 0.306 |
| 0.60 | 1.263 | 0.479 | 0.464 | 0.292 |
| 1.18 | 1.197 | 0.484 | 0.465 | 0.330 |
| 1.74 | 1.118 | 0.485 | 0.459 | 0.378 |
| 2.16 | 1.062 | 0.482 | 0.448 | 0.301 |
| 2.56 | 1.013 | 0.478 | 0.434 | 0.143 |
| 2.95 | 0.987 | 0.473 | 0.417 | 0.082 |
| 3.33 | 0.982 | 0.472 | 0.415 | 0.082 |
| 3.73 | 0.982 | 0.474 | 0.419 | 0.088 |

Hop 33 takes the ion from the site of atom 26 in cell [1 0 0] to that of atom 14. At the highest image its neighbours are Tb at 2.16, Tb at 2.18, H at 2.27, H at 2.32, H at 2.32, H at 2.47 Å. The tries that converged had saddles at 0.378, 0.378 and 0.378 eV.

| Path (Å) | x | y | z | Energy (eV) |
| --- | --- | --- | --- | --- |
| 0.00 | 1.000 | 0.796 | 0.463 | 0.308 |
| 0.61 | 0.997 | 0.787 | 0.463 | 0.291 |
| 1.23 | 0.992 | 0.715 | 0.465 | 0.315 |
| 1.86 | 0.987 | 0.627 | 0.460 | 0.378 |
| 2.28 | 0.982 | 0.568 | 0.449 | 0.318 |
| 2.70 | 0.977 | 0.516 | 0.435 | 0.152 |
| 3.11 | 0.972 | 0.489 | 0.420 | 0.082 |
| 3.50 | 0.971 | 0.484 | 0.420 | 0.082 |
| 3.89 | 0.971 | 0.481 | 0.418 | 0.086 |

Hop 34 takes the ion from the site of atom 21 in cell [0 0 0] to that of atom 2. At the highest image its neighbours are Tb at 2.17, Tb at 2.18, H at 2.24, H at 2.26, H at 2.29, Tb at 2.48 Å.

| Path (Å) | x | y | z | Energy (eV) |
| --- | --- | --- | --- | --- |
| 0.00 | 0.368 | 0.200 | 0.582 | 0.084 |
| 0.42 | 0.370 | 0.204 | 0.582 | 0.080 |
| 0.86 | 0.373 | 0.206 | 0.577 | 0.090 |
| 1.30 | 0.397 | 0.230 | 0.560 | 0.191 |
| 1.74 | 0.445 | 0.279 | 0.547 | 0.371 |
| 2.18 | 0.500 | 0.334 | 0.538 | 0.424 |
| 2.93 | 0.600 | 0.437 | 0.536 | 0.378 |
| 3.69 | 0.658 | 0.497 | 0.538 | 0.388 |
| 4.43 | 0.674 | 0.512 | 0.538 | 0.398 |

Hop 35 takes the ion from the site of atom 21 in cell [0 1 0] to that of atom 12. At the highest image its neighbours are Tb at 2.17, Tb at 2.17, H at 2.25, H at 2.27, H at 2.30, Tb at 2.51 Å.

| Path (Å) | x | y | z | Energy (eV) |
| --- | --- | --- | --- | --- |
| 0.00 | 0.360 | 1.187 | 0.582 | 0.083 |
| 0.53 | 0.359 | 1.183 | 0.581 | 0.082 |
| 1.06 | 0.355 | 1.164 | 0.568 | 0.121 |
| 1.59 | 0.350 | 1.103 | 0.550 | 0.325 |
| 2.10 | 0.346 | 1.031 | 0.538 | 0.421 |
| 2.76 | 0.347 | 0.944 | 0.536 | 0.372 |
| 3.43 | 0.351 | 0.878 | 0.538 | 0.370 |
| 4.08 | 0.351 | 0.864 | 0.538 | 0.393 |
| 4.72 | 0.349 | 0.848 | 0.538 | 0.400 |

Hop 36 takes the ion from the site of atom 22 in cell [−1 0 0] to that of atom 21. At the highest image its neighbours are Tb at 2.18, Tb at 2.18, H at 2.24, H at 2.25, H at 2.29, Tb at 2.46 Å.

| Path (Å) | x | y | z | Energy (eV) |
| --- | --- | --- | --- | --- |
| 0.00 | 0.010 | 0.175 | 0.538 | 0.400 |
| 0.52 | 0.025 | 0.175 | 0.538 | 0.396 |
| 1.05 | 0.047 | 0.176 | 0.537 | 0.396 |
| 1.59 | 0.111 | 0.177 | 0.536 | 0.416 |
| 2.13 | 0.187 | 0.178 | 0.537 | 0.445 |
| 2.59 | 0.253 | 0.182 | 0.546 | 0.381 |
| 3.05 | 0.313 | 0.187 | 0.560 | 0.184 |
| 3.52 | 0.345 | 0.192 | 0.576 | 0.086 |
| 3.98 | 0.354 | 0.194 | 0.582 | 0.084 |

Hop 37 takes the ion from the site of atom 24 in cell [0 0 0] to that of atom 16. At the highest image its neighbours are Tb at 2.16, Tb at 2.17, H at 2.27, H at 2.32, H at 2.32, H at 2.47 Å. The tries that converged had saddles at 0.379, 0.382 and 0.382 eV.

| Path (Å) | x | y | z | Energy (eV) |
| --- | --- | --- | --- | --- |
| 0.00 | 0.631 | 0.798 | 0.419 | 0.086 |
| 0.45 | 0.629 | 0.796 | 0.418 | 0.082 |
| 0.91 | 0.626 | 0.794 | 0.416 | 0.081 |
| 1.38 | 0.617 | 0.784 | 0.427 | 0.103 |
| 1.88 | 0.576 | 0.743 | 0.446 | 0.278 |
| 2.38 | 0.517 | 0.682 | 0.460 | 0.379 |
| 3.02 | 0.433 | 0.595 | 0.465 | 0.319 |
| 3.65 | 0.364 | 0.520 | 0.463 | 0.292 |
| 4.27 | 0.357 | 0.510 | 0.463 | 0.309 |

Hop 38 takes the ion from the site of atom 24 in cell [0 −1 0] to that of atom 6. At the highest image its neighbours are Tb at 2.16, Tb at 2.18, H at 2.27, H at 2.32, H at 2.32, H at 2.48 Å. The tries that converged had saddles at 0.381, 0.381 and 0.380 eV.

| Path (Å) | x | y | z | Energy (eV) |
| --- | --- | --- | --- | --- |
| 0.00 | 0.640 | -0.186 | 0.418 | 0.088 |
| 0.57 | 0.640 | -0.184 | 0.417 | 0.082 |
| 1.15 | 0.642 | -0.174 | 0.423 | 0.088 |
| 1.72 | 0.648 | -0.122 | 0.444 | 0.251 |
| 2.29 | 0.652 | -0.044 | 0.460 | 0.380 |
| 2.74 | 0.652 | 0.018 | 0.465 | 0.342 |
| 3.19 | 0.649 | 0.073 | 0.465 | 0.302 |
| 3.63 | 0.644 | 0.112 | 0.463 | 0.295 |
| 4.08 | 0.641 | 0.118 | 0.463 | 0.311 |

Hop 39 takes the ion from the site of atom 26 in cell [1 0 0] to that of atom 24. At the highest image its neighbours are Tb at 2.16, Tb at 2.18, H at 2.27, H at 2.32, H at 2.32, H at 2.47 Å. The tries that converged had saddles at 0.382, 0.379 and 0.383 eV.

| Path (Å) | x | y | z | Energy (eV) |
| --- | --- | --- | --- | --- |
| 0.00 | 0.965 | 0.835 | 0.463 | 0.309 |
| 0.61 | 0.952 | 0.831 | 0.463 | 0.292 |
| 1.22 | 0.880 | 0.825 | 0.465 | 0.319 |
| 1.83 | 0.792 | 0.821 | 0.460 | 0.379 |
| 2.35 | 0.720 | 0.815 | 0.446 | 0.278 |
| 2.87 | 0.664 | 0.807 | 0.426 | 0.100 |
| 3.38 | 0.649 | 0.804 | 0.415 | 0.083 |
| 3.84 | 0.649 | 0.805 | 0.419 | 0.083 |
| 4.29 | 0.647 | 0.805 | 0.419 | 0.086 |

Hop 40 takes the ion from the site of atom 9 in cell [−1 0 0] to that of atom 1. At the highest image its neighbours are Tb at 2.16, Tb at 2.16, H at 2.29, H at 2.29, H at 2.31, H at 2.31 Å.

| Path (Å) | x | y | z | Energy (eV) |
| --- | --- | --- | --- | --- |
| 0.00 | -0.263 | 0.547 | 0.664 | 0.299 |
| 0.39 | -0.225 | 0.552 | 0.664 | 0.320 |
| 0.77 | -0.173 | 0.554 | 0.665 | 0.376 |
| 1.14 | -0.121 | 0.554 | 0.664 | 0.443 |
| 1.50 | -0.072 | 0.553 | 0.658 | 0.476 |
| 1.85 | -0.029 | 0.550 | 0.649 | 0.408 |
| 2.19 | 0.007 | 0.546 | 0.638 | 0.261 |
| 2.52 | 0.027 | 0.542 | 0.626 | 0.177 |
| 2.84 | 0.031 | 0.539 | 0.618 | 0.172 |

Hop 41 takes the ion from the site of atom 19 in cell [0 0 0] to that of atom 1. At the highest image its neighbours are Tb at 2.16, Tb at 2.16, H at 2.28, H at 2.29, H at 2.31, H at 2.31 Å.

| Path (Å) | x | y | z | Energy (eV) |
| --- | --- | --- | --- | --- |
| 0.00 | 0.364 | 0.871 | 0.664 | 0.299 |
| 0.38 | 0.333 | 0.836 | 0.665 | 0.319 |
| 0.76 | 0.284 | 0.785 | 0.665 | 0.373 |
| 1.14 | 0.232 | 0.731 | 0.664 | 0.441 |
| 1.50 | 0.178 | 0.678 | 0.659 | 0.476 |
| 1.85 | 0.129 | 0.629 | 0.650 | 0.412 |
| 2.20 | 0.085 | 0.585 | 0.639 | 0.264 |
| 2.54 | 0.056 | 0.556 | 0.626 | 0.178 |
| 2.89 | 0.049 | 0.548 | 0.618 | 0.172 |

Hop 42 takes the ion from the site of atom 29 in cell [0 0 0] to that of atom 1. At the highest image its neighbours are Tb at 2.16, Tb at 2.16, H at 2.28, H at 2.28, H at 2.31, H at 2.31 Å.

| Path (Å) | x | y | z | Energy (eV) |
| --- | --- | --- | --- | --- |
| 0.00 | 0.062 | 0.244 | 0.664 | 0.300 |
| 0.36 | 0.058 | 0.275 | 0.664 | 0.319 |
| 0.73 | 0.057 | 0.323 | 0.665 | 0.371 |
| 1.10 | 0.055 | 0.374 | 0.664 | 0.438 |
| 1.47 | 0.053 | 0.425 | 0.659 | 0.478 |
| 1.79 | 0.051 | 0.464 | 0.651 | 0.431 |
| 2.11 | 0.047 | 0.500 | 0.641 | 0.295 |
| 2.45 | 0.043 | 0.524 | 0.629 | 0.188 |
| 2.80 | 0.040 | 0.531 | 0.618 | 0.172 |

Hop 43 takes the ion from the site of atom 12 in cell [0 0 0] to that of atom 1. At the highest image its neighbours are Tb at 2.16, Tb at 2.18, H at 2.27, H at 2.31, H at 2.32, H at 2.49 Å. The tries that converged had saddles at 0.382, 0.382 and 0.383 eV.

| Path (Å) | x | y | z | Energy (eV) |
| --- | --- | --- | --- | --- |
| 0.00 | 0.317 | 0.805 | 0.537 | 0.299 |
| 0.37 | 0.286 | 0.778 | 0.536 | 0.298 |
| 0.72 | 0.242 | 0.737 | 0.535 | 0.320 |
| 1.06 | 0.196 | 0.693 | 0.536 | 0.357 |
| 1.39 | 0.151 | 0.650 | 0.540 | 0.382 |
| 1.73 | 0.110 | 0.609 | 0.548 | 0.342 |
| 2.06 | 0.072 | 0.572 | 0.558 | 0.219 |
| 2.38 | 0.046 | 0.547 | 0.570 | 0.111 |
| 2.71 | 0.038 | 0.540 | 0.583 | 0.084 |

Hop 44 takes the ion from the site of atom 2 in cell [−1 0 0] to that of atom 1. At the highest image its neighbours are Tb at 2.16, Tb at 2.18, H at 2.27, H at 2.31, H at 2.32, H at 2.48 Å. The tries that converged had saddles at 0.383, 0.380 and 0.381 eV.

| Path (Å) | x | y | z | Energy (eV) |
| --- | --- | --- | --- | --- |
| 0.00 | -0.283 | 0.525 | 0.537 | 0.302 |
| 0.50 | -0.250 | 0.518 | 0.536 | 0.298 |
| 0.99 | -0.190 | 0.515 | 0.535 | 0.338 |
| 1.46 | -0.124 | 0.514 | 0.540 | 0.380 |
| 1.72 | -0.089 | 0.516 | 0.546 | 0.357 |
| 1.97 | -0.055 | 0.517 | 0.553 | 0.280 |
| 2.24 | -0.021 | 0.520 | 0.563 | 0.170 |
| 2.52 | 0.003 | 0.523 | 0.574 | 0.098 |
| 2.81 | 0.015 | 0.526 | 0.584 | 0.081 |

Hop 45 takes the ion from the site of atom 22 in cell [−1 0 0] to that of atom 1. At the highest image its neighbours are Tb at 2.16, Tb at 2.17, H at 2.27, H at 2.32, H at 2.32, H at 2.48 Å. The tries that converged had saddles at 0.384, 0.380 and 0.383 eV.

| Path (Å) | x | y | z | Energy (eV) |
| --- | --- | --- | --- | --- |
| 0.00 | 0.000 | 0.208 | 0.537 | 0.298 |
| 0.38 | 0.004 | 0.234 | 0.536 | 0.295 |
| 0.74 | 0.007 | 0.279 | 0.535 | 0.316 |
| 1.10 | 0.009 | 0.327 | 0.536 | 0.356 |
| 1.45 | 0.012 | 0.377 | 0.540 | 0.380 |
| 1.78 | 0.015 | 0.424 | 0.549 | 0.334 |
| 2.11 | 0.020 | 0.468 | 0.559 | 0.208 |
| 2.44 | 0.024 | 0.501 | 0.572 | 0.105 |
| 2.76 | 0.029 | 0.517 | 0.583 | 0.084 |

Hop 46 takes the ion from the site of atom 22 in cell [0 1 0] to that of atom 11. At the highest image its neighbours are Tb at 2.16, Tb at 2.17, H at 2.27, H at 2.31, H at 2.32, H at 2.46 Å. The tries that converged had saddles at 0.378, 0.377 and 0.380 eV.

| Path (Å) | x | y | z | Energy (eV) |
| --- | --- | --- | --- | --- |
| 0.00 | 0.960 | 1.135 | 0.536 | 0.290 |
| 0.32 | 0.933 | 1.104 | 0.536 | 0.294 |
| 0.62 | 0.898 | 1.067 | 0.535 | 0.316 |
| 0.92 | 0.860 | 1.028 | 0.536 | 0.350 |
| 1.22 | 0.821 | 0.988 | 0.540 | 0.377 |
| 1.57 | 0.777 | 0.943 | 0.549 | 0.339 |
| 1.94 | 0.737 | 0.903 | 0.561 | 0.198 |
| 2.31 | 0.713 | 0.878 | 0.576 | 0.094 |
| 2.67 | 0.709 | 0.874 | 0.589 | 0.085 |

Hop 47 takes the ion from the site of atom 11 in cell [0 0 0] to that of atom 2. At the highest image its neighbours are Tb at 2.16, Tb at 2.17, H at 2.27, H at 2.31, H at 2.31, H at 2.46 Å. The tries that converged had saddles at 0.379, 0.377 and 0.378 eV.

| Path (Å) | x | y | z | Energy (eV) |
| --- | --- | --- | --- | --- |
| 0.00 | 0.694 | 0.849 | 0.588 | 0.084 |
| 0.36 | 0.691 | 0.837 | 0.575 | 0.095 |
| 0.72 | 0.686 | 0.801 | 0.560 | 0.203 |
| 1.09 | 0.683 | 0.754 | 0.549 | 0.341 |
| 1.44 | 0.681 | 0.705 | 0.540 | 0.377 |
| 1.76 | 0.681 | 0.661 | 0.536 | 0.348 |
| 2.06 | 0.682 | 0.621 | 0.535 | 0.313 |
| 2.38 | 0.684 | 0.585 | 0.536 | 0.292 |
| 2.71 | 0.688 | 0.561 | 0.536 | 0.291 |

Hop 48 takes the ion from the site of atom 12 in cell [0 0 0] to that of atom 11. At the highest image its neighbours are Tb at 2.16, Tb at 2.17, H at 2.28, H at 2.32, H at 2.33, H at 2.47 Å. The tries that converged had saddles at 0.379, 0.379 and 0.377 eV.

| Path (Å) | x | y | z | Energy (eV) |
| --- | --- | --- | --- | --- |
| 0.00 | 0.386 | 0.837 | 0.537 | 0.290 |
| 0.46 | 0.428 | 0.841 | 0.536 | 0.295 |
| 0.92 | 0.483 | 0.843 | 0.536 | 0.339 |
| 1.36 | 0.547 | 0.846 | 0.541 | 0.377 |
| 1.70 | 0.594 | 0.850 | 0.550 | 0.326 |
| 2.03 | 0.638 | 0.854 | 0.561 | 0.198 |
| 2.37 | 0.670 | 0.859 | 0.574 | 0.099 |
| 2.70 | 0.682 | 0.863 | 0.585 | 0.080 |
| 3.02 | 0.685 | 0.864 | 0.588 | 0.084 |

Hop 49 takes the ion from the site of atom 12 in cell [0 −1 0] to that of atom 6. At the highest image its neighbours are Tb at 2.09, Tb at 2.09, H at 2.40, H at 2.41, H at 2.51, H at 2.52 Å. The tries that converged had saddles at 0.318, 0.318 and 0.322 eV.

| Path (Å) | x | y | z | Energy (eV) |
| --- | --- | --- | --- | --- |
| 0.00 | 0.383 | -0.133 | 0.533 | 0.085 |
| 0.45 | 0.416 | -0.102 | 0.526 | 0.126 |
| 0.90 | 0.459 | -0.050 | 0.513 | 0.255 |
| 1.33 | 0.503 | 0.001 | 0.500 | 0.318 |
| 1.62 | 0.531 | 0.035 | 0.491 | 0.279 |
| 1.89 | 0.558 | 0.068 | 0.482 | 0.202 |
| 2.17 | 0.585 | 0.100 | 0.474 | 0.122 |
| 2.44 | 0.607 | 0.123 | 0.469 | 0.083 |
| 2.71 | 0.609 | 0.128 | 0.467 | 0.083 |

Hop 50 takes the ion from the site of atom 23 in cell [0 0 0] to that of atom 5. At the highest image its neighbours are Tb at 2.10, Tb at 2.10, H at 2.26, H at 2.29, H at 2.56, H at 2.59 Å. The tries that converged had saddles at 0.374, 0.375 and 0.374 eV.

| Path (Å) | x | y | z | Energy (eV) |
| --- | --- | --- | --- | --- |
| 0.00 | 0.893 | 0.089 | 0.265 | 0.191 |
| 0.38 | 0.860 | 0.090 | 0.272 | 0.232 |
| 0.74 | 0.818 | 0.092 | 0.283 | 0.333 |
| 1.10 | 0.778 | 0.094 | 0.294 | 0.374 |
| 1.37 | 0.746 | 0.096 | 0.303 | 0.331 |
| 1.65 | 0.716 | 0.098 | 0.311 | 0.237 |
| 1.92 | 0.685 | 0.100 | 0.319 | 0.129 |
| 2.20 | 0.658 | 0.104 | 0.327 | 0.046 |
| 2.48 | 0.640 | 0.107 | 0.331 | 0.027 |

Hop 51 takes the ion from the site of atom 9 in cell [0 0 0] to that of atom 7. At the highest image its neighbours are Tb at 2.10, Tb at 2.10, H at 2.24, H at 2.30, H at 2.51, H at 2.62 Å. The tries that converged had saddles at 0.365, 0.365 and 0.364 eV.

| Path (Å) | x | y | z | Energy (eV) |
| --- | --- | --- | --- | --- |
| 0.00 | 0.711 | 0.520 | 0.668 | 0.016 |
| 0.36 | 0.708 | 0.490 | 0.676 | 0.058 |
| 0.71 | 0.712 | 0.453 | 0.686 | 0.187 |
| 1.07 | 0.720 | 0.415 | 0.696 | 0.317 |
| 1.42 | 0.727 | 0.377 | 0.707 | 0.364 |
| 1.69 | 0.732 | 0.347 | 0.716 | 0.327 |
| 1.96 | 0.738 | 0.319 | 0.724 | 0.251 |
| 2.23 | 0.744 | 0.292 | 0.732 | 0.187 |
| 2.50 | 0.748 | 0.276 | 0.735 | 0.172 |

A hop's forward barrier is its saddle less its start, and its backward one the saddle less its end. The last column is the furthest that any other atom ends from where it began, which is large when the hop rearranges its surroundings.

| Hop | Length (Å) | Start (eV) | Saddle (eV) | End (eV) | Forward (eV) | Back (eV) | Steps | Others move (Å) |
| --- | --- | --- | --- | --- | --- | --- | --- | --- |
| 1 | 2.08 | 0.085 | 0.398 | 0.172 | 0.313 | 0.225 | 43 | 0.56 |
| 2 | 2.08 | 0.083 | 0.397 | 0.172 | 0.314 | 0.225 | 46 | 0.56 |
| 3 | 2.08 | 0.084 | 0.398 | 0.172 | 0.313 | 0.226 | 44 | 0.55 |
| 4 | 2.08 | 0.191 | 0.398 | 0.086 | 0.208 | 0.312 | 48 | 0.56 |
| 5 | 2.08 | 0.190 | 0.398 | 0.086 | 0.208 | 0.312 | 43 | 0.55 |
| 6 | 2.08 | 0.191 | 0.398 | 0.085 | 0.207 | 0.313 | 46 | 0.56 |
| 7 | 2.24 | 0.000 | 0.154 | 0.025 | 0.154 | 0.129 | 42 | 0.40 |
| 8 | 2.24 | 0.000 | 0.154 | 0.025 | 0.154 | 0.129 | 54 | 0.39 |
| 9 | 2.24 | 0.026 | 0.154 | 0.000 | 0.128 | 0.153 | 45 | 0.39 |
| 10 | 2.24 | 0.015 | 0.153 | 0.017 | 0.138 | 0.136 | 46 | 0.39 |
| 11 | 2.24 | 0.015 | 0.152 | 0.014 | 0.137 | 0.138 | 41 | 0.41 |
| 12 | 2.24 | 0.015 | 0.151 | 0.015 | 0.137 | 0.136 | 42 | 0.39 |
| 13 | 2.24 | 0.017 | 0.154 | 0.017 | 0.137 | 0.137 | 67 | 0.44 |
| 14 | 2.24 | 0.017 | 0.153 | 0.015 | 0.136 | 0.137 | 59 | 0.44 |
| 15 | 2.24 | 0.015 | 0.154 | 0.020 | 0.139 | 0.135 | 43 | 0.44 |
| 16 | 2.25 | 0.024 | 0.156 | 0.026 | 0.132 | 0.130 | 58 | 0.44 |
| 17 | 2.25 | 0.025 | 0.153 | 0.036 | 0.128 | 0.117 | 106 | 0.45 |
| 18 | 2.25 | 0.025 | 0.155 | 0.024 | 0.130 | 0.131 | 64 | 0.45 |
| 19 | 2.25 | 0.027 | 0.194 | 0.106 | 0.167 | 0.088 | 47 | 0.45 |
| 20 | 2.25 | 0.026 | 0.189 | 0.103 | 0.162 | 0.086 | 62 | 0.46 |
| 21 | 2.25 | 0.025 | 0.192 | 0.106 | 0.168 | 0.086 | 74 | 0.45 |
| 22 | 2.26 | 0.016 | 0.207 | 0.135 | 0.191 | 0.072 | 61 | 0.44 |
| 23 | 2.26 | 0.015 | 0.207 | 0.135 | 0.191 | 0.072 | 44 | 0.44 |
| 24 | 2.26 | 0.016 | 0.206 | 0.135 | 0.190 | 0.071 | 63 | 0.43 |
| 25 | 2.31 | 0.286 | 0.487 | 0.191 | 0.201 | 0.296 | 53 | 0.34 |
| 26 | 2.31 | 0.286 | 0.488 | 0.191 | 0.203 | 0.298 | 50 | 0.34 |
| 27 | 2.31 | 0.286 | 0.489 | 0.191 | 0.203 | 0.299 | 48 | 0.34 |
| 28 | 2.33 | 0.172 | 0.477 | 0.292 | 0.305 | 0.185 | 41 | 0.31 |
| 29 | 2.33 | 0.290 | 0.475 | 0.172 | 0.186 | 0.303 | 48 | 0.29 |
| 30 | 2.33 | 0.290 | 0.475 | 0.172 | 0.185 | 0.303 | 48 | 0.29 |
| 31 | 2.35 | 0.088 | 0.378 | 0.309 | 0.290 | 0.070 | 82 | 0.40 |
| 32 | 2.35 | 0.306 | 0.378 | 0.088 | 0.073 | 0.291 | 66 | 0.40 |
| 33 | 2.35 | 0.308 | 0.378 | 0.086 | 0.070 | 0.291 | 81 | 0.37 |
| 34 | 2.35 | 0.084 | 0.424 | 0.398 | 0.339 | 0.026 | 70 | 0.41 |
| 35 | 2.35 | 0.083 | 0.421 | 0.400 | 0.338 | 0.022 | 64 | 0.42 |
| 36 | 2.35 | 0.400 | 0.445 | 0.084 | 0.045 | 0.361 | 46 | 0.43 |
| 37 | 2.35 | 0.086 | 0.379 | 0.309 | 0.293 | 0.069 | 61 | 0.46 |
| 38 | 2.35 | 0.088 | 0.380 | 0.311 | 0.292 | 0.069 | 63 | 0.47 |
| 39 | 2.35 | 0.309 | 0.379 | 0.086 | 0.069 | 0.292 | 72 | 0.46 |
| 40 | 2.36 | 0.299 | 0.476 | 0.172 | 0.176 | 0.304 | 48 | 0.28 |
| 41 | 2.36 | 0.299 | 0.476 | 0.172 | 0.177 | 0.303 | 44 | 0.28 |
| 42 | 2.36 | 0.300 | 0.478 | 0.172 | 0.178 | 0.306 | 45 | 0.29 |
| 43 | 2.37 | 0.299 | 0.382 | 0.084 | 0.083 | 0.298 | 41 | 0.36 |
| 44 | 2.37 | 0.302 | 0.380 | 0.081 | 0.078 | 0.299 | 49 | 0.40 |
| 45 | 2.37 | 0.298 | 0.380 | 0.084 | 0.082 | 0.296 | 37 | 0.35 |
| 46 | 2.40 | 0.290 | 0.377 | 0.085 | 0.087 | 0.292 | 43 | 0.31 |
| 47 | 2.40 | 0.084 | 0.377 | 0.291 | 0.292 | 0.085 | 42 | 0.31 |
| 48 | 2.40 | 0.290 | 0.377 | 0.084 | 0.087 | 0.293 | 91 | 0.31 |
| 49 | 2.42 | 0.085 | 0.318 | 0.083 | 0.233 | 0.235 | 55 | 0.51 |
| 50 | 2.42 | 0.191 | 0.374 | 0.027 | 0.183 | 0.347 | 56 | 0.40 |
| 51 | 2.42 | 0.016 | 0.364 | 0.172 | 0.348 | 0.192 | 57 | 0.39 |

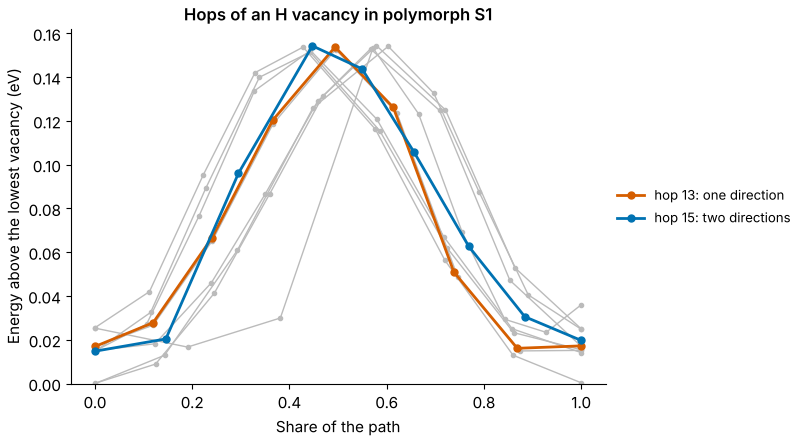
The energy along the ten lowest hops of an H vacancy in polymorph S1, with a point for each image of the band. The coloured ones are those that first open a way across the crystal.

The ends also give a vacancy's energy on each kind of site. Where the lowest and highest differ, the vacancy can relax in more than one way.

| Atoms | Lowest end (eV) | Highest end (eV) |
| --- | --- | --- |
| 8 | 0.000 | 0.000 |
| 20 | 0.014 | 0.015 |
| 17 | 0.015 | 0.016 |
| 7 | 0.015 | 0.016 |
| 27 | 0.016 | 0.017 |
| 10 | 0.017 | 0.020 |
| 18 | 0.024 | 0.036 |
| 3 | 0.025 | 0.026 |
| 13 | 0.025 | 0.026 |
| 23 | 0.025 | 0.027 |
| 2 | 0.081 | 0.085 |
| 12 | 0.083 | 0.084 |
| 22 | 0.084 | 0.085 |
| 6 | 0.085 | 0.088 |
| 26 | 0.085 | 0.086 |
| 16 | 0.086 | 0.088 |
| 28 | 0.103 | 0.106 |
| 30 | 0.135 | 0.135 |
| 29 | 0.172 | 0.172 |
| 9 | 0.172 | 0.172 |
| 19 | 0.172 | 0.172 |
| 5 | 0.190 | 0.191 |
| 25 | 0.191 | 0.191 |
| 15 | 0.191 | 0.191 |
| 4 | 0.286 | 0.286 |
| 11 | 0.290 | 0.292 |
| 1 | 0.298 | 0.302 |
| 14 | 0.306 | 0.309 |
| 24 | 0.309 | 0.311 |
| 21 | 0.398 | 0.400 |

An easy hop may only rattle a vacancy between two sites. So the hops and their copies under the symmetry were added in order of their saddles, until they joined a site to its own image in another cell. That saddle, measured from the lowest vacancy, is the barrier to crossing the crystal.

| Crosses | Barrier (eV) | Set by hop |
| --- | --- | --- |
| along [1 0 0] | 0.154 | 13 |
| within the (0 0 1) planes | 0.154 | 15 |

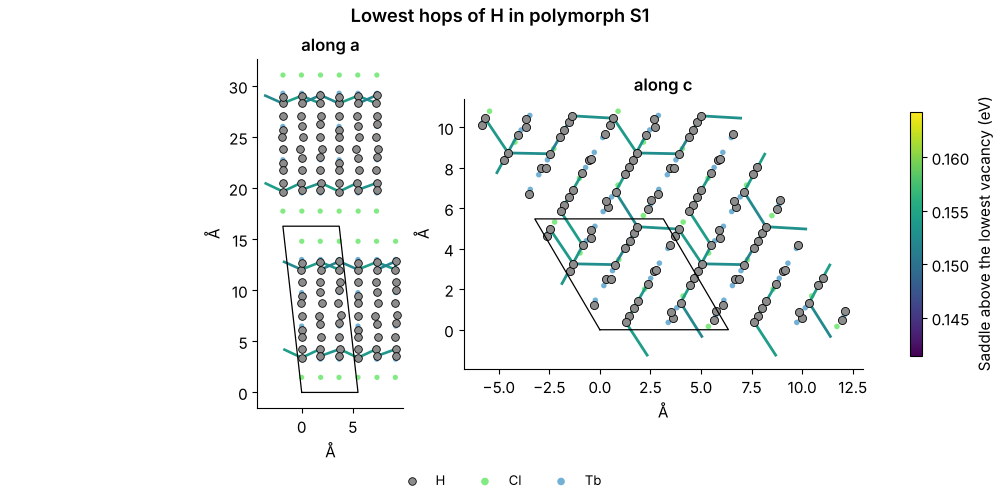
The H sites of polymorph S1 (outlined) and the hops between them whose saddles lie at most 0.15 eV above the lowest vacancy, drawn as straight lines and coloured by that height. They cross the crystal within the (0 0 1) planes. The black outline is the smallest cell (a, b, c = 6.37, 6.37, 16.42 Å; α, β, γ = 94°, 94°, 120°), whose axes needn't be the conventional cell's. Hops that overlap in projection may lie at different depths.

A vacancy's strain and charge reach its images, so the limiting hops were found again in 3×3×1 cells (432 sites, 16.3 Å wide). The largest of the changes in a hop's forward barrier, its backward barrier and its saddle's height above the band's lowest point is taken as the error, or 0.01 eV if it's less.

| Hop | The band's energies in the larger box (eV) | Forward and back there (eV) | In the first box (eV) |
| --- | --- | --- | --- |
| 13 | 0.000, -0.016, 0.013, 0.078, 0.115, 0.077, 0.001, -0.022, -0.018 | 0.115, 0.133 | 0.137, 0.137 |
| 15 | 0.000, 0.002, 0.085, 0.135, 0.098, 0.042, 0.008, 0.007, 0.020 | 0.135, 0.115 | 0.139, 0.135 |

An H vacancy crosses the crystal along [1 0 0] over 0.15 ± 0.02 eV and within the (0 0 1) planes over 0.15 ± 0.02 eV. The error is the change in the limiting hop's own barrier in a larger box,
  though a way in more directions may need an earlier row's hop too, and share its error. It leaves out any change in that hop's height above the lowest vacancy, and the potential's own error. No chain of the hops tried crosses it in the third direction.

With no vacancies put in, the molecular dynamics of the perfect crystal resolved a D for H at 1225 and 1525 K (only as an upper limit at 1225 K). At 1525 K it was 1.5 × 10⁻⁵ cm²/s, with 224 of 270 atoms beyond 2 Å and 34 beyond 6 Å. Of the other atoms 0% went beyond 2 Å.

### Hops of a Tb vacancy

Taking out one Tb ion leaves a cell of charge -3, by the nominal charges, and that was given to the potential. The box was 2×2×1 cells, with 192 sites and a width of 11.0 Å. All energies are differences at one charge. In P1 the cell's 12 Tb sites are of 12 kinds, with 171 distinct hops of up to 6.5 Å. The shortest, and any others needed to join the sites, were calculated, 39 in all. A longer hop, or a way through another element's sites, can be easier, so the barriers below are upper bounds in that respect.

For each hop both ends were relaxed, and a band of seven images between them was relaxed with its highest image climbing to the saddle, until no nudged force was over 0.03 eV/Å. Each band follows, with the moving ion's fractional coordinates. Energies are measured from the lowest point of all the bands, which is the vacancy's lowest form and can lie between two sites. A band can settle on a ridge or fail to converge, so those that failed, and those within 0.25 eV of the highest crossing, were tried twice more from other starts. The lowest is kept.

Hop 1 takes the ion from the site of atom 48 in cell [−1 1 0] to that of atom 44. At the highest image its neighbours are H at 2.00, H at 2.12, H at 2.15, H at 2.22, H at 2.23, H at 2.35 Å. The tries that converged had saddles at 2.471, 2.471 and 2.471 eV.

| Path (Å) | x | y | z | Energy (eV) |
| --- | --- | --- | --- | --- |
| 0.00 | -0.028 | 1.124 | 0.399 | 0.002 |
| 0.64 | -0.019 | 1.122 | 0.399 | 0.046 |
| 1.30 | 0.005 | 1.111 | 0.401 | 0.408 |
| 1.97 | 0.053 | 1.085 | 0.409 | 1.235 |
| 2.66 | 0.117 | 1.047 | 0.422 | 2.242 |
| 3.36 | 0.182 | 1.007 | 0.433 | 2.471 |
| 4.37 | 0.236 | 0.907 | 0.414 | 1.667 |
| 5.38 | 0.279 | 0.833 | 0.401 | 0.298 |
| 6.38 | 0.291 | 0.806 | 0.399 | 0.003 |

Hop 2 takes the ion from the site of atom 48 in cell [−1 0 0] to that of atom 40. At the highest image its neighbours are H at 2.00, H at 2.12, H at 2.15, H at 2.22, H at 2.22, H at 2.36 Å. The tries that converged had saddles at 2.472, 2.475 and 2.472 eV.

| Path (Å) | x | y | z | Energy (eV) |
| --- | --- | --- | --- | --- |
| 0.00 | -0.019 | 0.141 | 0.399 | 0.002 |
| 0.77 | 0.003 | 0.147 | 0.399 | 0.135 |
| 1.56 | 0.070 | 0.173 | 0.405 | 0.854 |
| 2.36 | 0.188 | 0.225 | 0.419 | 2.090 |
| 3.18 | 0.316 | 0.280 | 0.432 | 2.472 |
| 3.96 | 0.430 | 0.346 | 0.419 | 2.052 |
| 4.74 | 0.535 | 0.406 | 0.405 | 0.848 |
| 5.55 | 0.598 | 0.445 | 0.399 | 0.125 |
| 6.37 | 0.618 | 0.460 | 0.399 | 0.002 |

Hop 3 takes the ion from the site of atom 44 in cell [0 −1 0] to that of atom 40. At the highest image its neighbours are H at 2.00, H at 2.12, H at 2.15, H at 2.22, H at 2.22, H at 2.36 Å. The tries that converged had saddles at 2.472, 2.472 and 2.472 eV.

| Path (Å) | x | y | z | Energy (eV) |
| --- | --- | --- | --- | --- |
| 0.00 | 0.309 | -0.186 | 0.399 | 0.003 |
| 0.63 | 0.310 | -0.175 | 0.399 | 0.049 |
| 1.28 | 0.323 | -0.139 | 0.401 | 0.408 |
| 1.96 | 0.355 | -0.062 | 0.409 | 1.245 |
| 2.65 | 0.401 | 0.044 | 0.422 | 2.254 |
| 3.34 | 0.447 | 0.151 | 0.432 | 2.472 |
| 4.35 | 0.535 | 0.301 | 0.414 | 1.654 |
| 5.35 | 0.600 | 0.413 | 0.401 | 0.299 |
| 6.35 | 0.626 | 0.451 | 0.399 | 0.002 |

Hop 4 takes the ion from the site of atom 46 in cell [−1 −1 0] to that of atom 42. At the highest image its neighbours are H at 2.00, H at 2.11, H at 2.33, H at 2.45, H at 2.46, Cl at 2.59 Å. The tries that converged had saddles at 2.649, 2.654 and 2.672 eV.

| Path (Å) | x | y | z | Energy (eV) |
| --- | --- | --- | --- | --- |
| 0.00 | -0.095 | -0.252 | 0.199 | 0.125 |
| 0.96 | -0.088 | -0.243 | 0.202 | 0.193 |
| 1.94 | -0.056 | -0.188 | 0.202 | 0.797 |
| 2.94 | 0.015 | -0.055 | 0.202 | 2.332 |
| 3.96 | 0.083 | 0.097 | 0.207 | 2.649 |
| 4.88 | 0.154 | 0.226 | 0.202 | 2.059 |
| 5.80 | 0.205 | 0.339 | 0.202 | 0.652 |
| 6.72 | 0.223 | 0.381 | 0.202 | 0.184 |
| 7.64 | 0.224 | 0.385 | 0.199 | 0.124 |

Hop 5 takes the ion from the site of atom 42 in cell [0 0 0] to that of atom 38. At the highest image its neighbours are H at 2.00, H at 2.10, H at 2.37, H at 2.39, H at 2.51, Cl at 2.59 Å. The tries that converged had saddles at 2.669, 2.669 and 2.612 eV.

| Path (Å) | x | y | z | Energy (eV) |
| --- | --- | --- | --- | --- |
| 0.00 | 0.241 | 0.394 | 0.200 | 0.125 |
| 1.09 | 0.243 | 0.392 | 0.201 | 0.161 |
| 2.18 | 0.259 | 0.369 | 0.203 | 0.547 |
| 3.24 | 0.319 | 0.297 | 0.202 | 2.129 |
| 4.29 | 0.409 | 0.232 | 0.207 | 2.612 |
| 5.32 | 0.474 | 0.148 | 0.202 | 2.034 |
| 6.36 | 0.541 | 0.093 | 0.203 | 0.504 |
| 7.40 | 0.559 | 0.077 | 0.201 | 0.160 |
| 8.45 | 0.560 | 0.075 | 0.199 | 0.125 |

Hop 6 takes the ion from the site of atom 41 in cell [0 0 0] to that of atom 37. At the highest image its neighbours are H at 2.01, H at 2.14, H at 2.19, H at 2.23, H at 2.24, H at 2.36 Å. The tries that converged had saddles at 2.488, 2.491 and 2.488 eV.

| Path (Å) | x | y | z | Energy (eV) |
| --- | --- | --- | --- | --- |
| 0.00 | 0.377 | 0.529 | 0.599 | 0.050 |
| 0.82 | 0.383 | 0.518 | 0.599 | 0.150 |
| 1.65 | 0.407 | 0.481 | 0.604 | 0.808 |
| 2.50 | 0.462 | 0.418 | 0.616 | 2.042 |
| 3.36 | 0.522 | 0.348 | 0.630 | 2.488 |
| 4.14 | 0.585 | 0.293 | 0.616 | 2.011 |
| 4.93 | 0.644 | 0.241 | 0.604 | 0.883 |
| 5.74 | 0.682 | 0.217 | 0.599 | 0.191 |
| 6.57 | 0.693 | 0.209 | 0.599 | 0.049 |

Hop 7 takes the ion from the site of atom 46 in cell [−1 −1 0] to that of atom 38. At the highest image its neighbours are H at 1.99, H at 2.11, H at 2.37, H at 2.40, Cl at 2.59, H at 2.60 Å.

| Path (Å) | x | y | z | Energy (eV) |
| --- | --- | --- | --- | --- |
| 0.00 | -0.086 | -0.262 | 0.199 | 0.125 |
| 1.19 | -0.062 | -0.247 | 0.203 | 0.342 |
| 2.38 | 0.064 | -0.179 | 0.202 | 1.934 |
| 3.57 | 0.242 | -0.094 | 0.207 | 2.671 |
| 4.31 | 0.346 | -0.034 | 0.203 | 2.415 |
| 5.04 | 0.447 | 0.015 | 0.202 | 1.360 |
| 5.78 | 0.520 | 0.046 | 0.203 | 0.461 |
| 6.52 | 0.546 | 0.056 | 0.202 | 0.175 |
| 7.26 | 0.551 | 0.056 | 0.200 | 0.125 |

Hop 8 takes the ion from the site of atom 45 in cell [0 −1 0] to that of atom 37. At the highest image its neighbours are H at 2.01, H at 2.14, H at 2.19, H at 2.23, H at 2.24, H at 2.36 Å. The tries that converged had saddles at 2.490, 2.490 and 2.509 eV.

| Path (Å) | x | y | z | Energy (eV) |
| --- | --- | --- | --- | --- |
| 0.00 | 0.047 | -0.128 | 0.599 | 0.050 |
| 0.80 | 0.067 | -0.117 | 0.599 | 0.161 |
| 1.62 | 0.130 | -0.077 | 0.604 | 0.827 |
| 2.45 | 0.250 | -0.007 | 0.616 | 2.042 |
| 3.30 | 0.384 | 0.072 | 0.630 | 2.490 |
| 4.12 | 0.503 | 0.120 | 0.616 | 1.977 |
| 4.95 | 0.612 | 0.164 | 0.603 | 0.795 |
| 5.79 | 0.670 | 0.184 | 0.599 | 0.142 |
| 6.65 | 0.686 | 0.189 | 0.600 | 0.050 |

Hop 9 takes the ion from the site of atom 45 in cell [0 −1 0] to that of atom 41. At the highest image its neighbours are H at 2.01, H at 2.14, H at 2.19, H at 2.23, H at 2.24, H at 2.38 Å. The tries that converged had saddles at 2.492, 2.508 and 2.509 eV.

| Path (Å) | x | y | z | Energy (eV) |
| --- | --- | --- | --- | --- |
| 0.00 | 0.037 | -0.120 | 0.599 | 0.050 |
| 0.83 | 0.051 | -0.098 | 0.599 | 0.183 |
| 1.66 | 0.093 | -0.033 | 0.604 | 0.889 |
| 2.47 | 0.162 | 0.085 | 0.616 | 2.062 |
| 3.28 | 0.236 | 0.211 | 0.630 | 2.492 |
| 4.08 | 0.284 | 0.329 | 0.616 | 2.027 |
| 4.88 | 0.329 | 0.436 | 0.604 | 0.887 |
| 5.68 | 0.349 | 0.496 | 0.599 | 0.198 |
| 6.48 | 0.357 | 0.518 | 0.599 | 0.050 |

Hop 13 takes the ion from the site of atom 47 in cell [1 1 0] to that of atom 39. At the highest image its neighbours are H at 2.01, H at 2.10, H at 2.37, H at 2.41, H at 2.48, Cl at 2.59 Å.

| Path (Å) | x | y | z | Energy (eV) |
| --- | --- | --- | --- | --- |
| 0.00 | 1.095 | 1.252 | 0.800 | 0.145 |
| 1.00 | 1.090 | 1.246 | 0.798 | 0.153 |
| 1.99 | 1.058 | 1.193 | 0.798 | 0.661 |
| 2.98 | 0.989 | 1.064 | 0.798 | 2.170 |
| 3.97 | 0.926 | 0.916 | 0.793 | 2.573 |
| 4.89 | 0.854 | 0.786 | 0.799 | 2.140 |
| 5.83 | 0.800 | 0.667 | 0.798 | 0.689 |
| 6.77 | 0.777 | 0.618 | 0.798 | 0.161 |
| 7.71 | 0.776 | 0.613 | 0.800 | 0.146 |

Hop 14 takes the ion from the site of atom 43 in cell [0 0 0] to that of atom 39. At the highest image its neighbours are H at 2.00, H at 2.10, H at 2.36, H at 2.41, H at 2.49, Cl at 2.59 Å.

| Path (Å) | x | y | z | Energy (eV) |
| --- | --- | --- | --- | --- |
| 0.00 | 0.438 | 0.924 | 0.800 | 0.144 |
| 0.95 | 0.442 | 0.920 | 0.798 | 0.172 |
| 1.88 | 0.470 | 0.897 | 0.798 | 0.740 |
| 2.79 | 0.534 | 0.843 | 0.798 | 2.164 |
| 3.70 | 0.589 | 0.769 | 0.793 | 2.586 |
| 4.66 | 0.672 | 0.711 | 0.798 | 2.229 |
| 5.61 | 0.732 | 0.644 | 0.798 | 0.772 |
| 6.57 | 0.755 | 0.609 | 0.798 | 0.171 |
| 7.55 | 0.757 | 0.604 | 0.800 | 0.145 |

Hop 15 takes the ion from the site of atom 47 in cell [1 1 0] to that of atom 43. At the highest image its neighbours are H at 2.02, H at 2.10, H at 2.33, H at 2.40, H at 2.43, Cl at 2.58 Å. The tries that converged had saddles at 2.526 and 2.599 eV.

| Path (Å) | x | y | z | Energy (eV) |
| --- | --- | --- | --- | --- |
| 0.00 | 1.086 | 1.262 | 0.800 | 0.146 |
| 0.96 | 1.086 | 1.264 | 0.799 | 0.144 |
| 1.92 | 1.086 | 1.263 | 0.799 | 0.123 |
| 2.88 | 1.049 | 1.242 | 0.797 | 0.442 |
| 3.84 | 0.937 | 1.180 | 0.798 | 1.889 |
| 4.83 | 0.795 | 1.112 | 0.793 | 2.526 |
| 6.36 | 0.564 | 0.990 | 0.797 | 1.346 |
| 7.90 | 0.448 | 0.943 | 0.799 | 0.131 |
| 9.43 | 0.448 | 0.943 | 0.800 | 0.145 |

Hop 16 takes the ion from the site of atom 43 in cell [1 0 0] to that of atom 39. At the highest image its neighbours are H at 2.02, H at 2.10, H at 2.36, H at 2.38, H at 2.52, Cl at 2.59 Å. The tries that converged had saddles at 2.516 and 2.533 eV.

| Path (Å) | x | y | z | Energy (eV) |
| --- | --- | --- | --- | --- |
| 0.00 | 1.419 | 0.929 | 0.799 | 0.145 |
| 0.86 | 1.418 | 0.930 | 0.799 | 0.128 |
| 1.71 | 1.400 | 0.915 | 0.797 | 0.218 |
| 2.55 | 1.326 | 0.869 | 0.798 | 1.039 |
| 3.37 | 1.211 | 0.811 | 0.797 | 2.254 |
| 4.19 | 1.091 | 0.763 | 0.793 | 2.516 |
| 5.48 | 0.905 | 0.667 | 0.798 | 1.620 |
| 6.76 | 0.789 | 0.614 | 0.797 | 0.153 |
| 8.04 | 0.779 | 0.610 | 0.799 | 0.145 |

Hop 17 takes the ion from the site of atom 47 in cell [1 0 0] to that of atom 39. At the highest image its neighbours are H at 2.03, H at 2.09, H at 2.32, H at 2.39, H at 2.43, Cl at 2.59 Å.

| Path (Å) | x | y | z | Energy (eV) |
| --- | --- | --- | --- | --- |
| 0.00 | 1.090 | 0.269 | 0.799 | 0.145 |
| 1.01 | 1.088 | 0.268 | 0.799 | 0.122 |
| 2.01 | 1.072 | 0.287 | 0.797 | 0.428 |
| 3.00 | 1.023 | 0.351 | 0.798 | 1.886 |
| 3.96 | 0.948 | 0.412 | 0.793 | 2.516 |
| 5.01 | 0.882 | 0.504 | 0.798 | 2.199 |
| 6.06 | 0.807 | 0.569 | 0.798 | 0.625 |
| 7.12 | 0.770 | 0.588 | 0.798 | 0.122 |
| 8.18 | 0.771 | 0.589 | 0.799 | 0.144 |

Hop 18 takes the ion from the site of atom 47 in cell [0 0 0] to that of atom 43. At the highest image its neighbours are H at 2.02, H at 2.10, H at 2.36, H at 2.37, H at 2.50, Cl at 2.58 Å. The tries that converged had saddles at 2.523, 2.522 and 2.524 eV.

| Path (Å) | x | y | z | Energy (eV) |
| --- | --- | --- | --- | --- |
| 0.00 | 0.110 | 0.281 | 0.799 | 0.146 |
| 1.08 | 0.110 | 0.279 | 0.800 | 0.134 |
| 2.15 | 0.123 | 0.321 | 0.798 | 0.435 |
| 3.21 | 0.181 | 0.452 | 0.798 | 1.984 |
| 4.25 | 0.270 | 0.605 | 0.793 | 2.522 |
| 5.28 | 0.338 | 0.754 | 0.798 | 2.043 |
| 6.30 | 0.407 | 0.879 | 0.797 | 0.473 |
| 7.32 | 0.430 | 0.919 | 0.800 | 0.124 |
| 8.34 | 0.430 | 0.920 | 0.799 | 0.145 |

Hop 19 takes the ion from the site of atom 47 in cell [0 1 0] to that of atom 43. At the highest image its neighbours are H at 2.02, H at 2.09, H at 2.35, H at 2.41, H at 2.49, Cl at 2.59 Å. The tries that converged had saddles at 2.519, 2.510 and 2.517 eV.

| Path (Å) | x | y | z | Energy (eV) |
| --- | --- | --- | --- | --- |
| 0.00 | 0.102 | 1.256 | 0.798 | 0.146 |
| 0.65 | 0.112 | 1.249 | 0.797 | 0.238 |
| 1.31 | 0.140 | 1.230 | 0.798 | 0.800 |
| 1.97 | 0.186 | 1.192 | 0.799 | 1.858 |
| 2.64 | 0.231 | 1.141 | 0.796 | 2.495 |
| 3.30 | 0.266 | 1.085 | 0.793 | 2.510 |
| 4.30 | 0.354 | 1.027 | 0.798 | 1.924 |
| 5.29 | 0.407 | 0.961 | 0.797 | 0.469 |
| 6.28 | 0.422 | 0.936 | 0.798 | 0.145 |

Hop 20 takes the ion from the site of atom 47 in cell [0 0 0] to that of atom 39. At the highest image its neighbours are H at 2.03, H at 2.10, H at 2.31, H at 2.42, H at 2.46, Cl at 2.59 Å. The tries that converged had saddles at 2.519, 2.527 and 2.526 eV.

| Path (Å) | x | y | z | Energy (eV) |
| --- | --- | --- | --- | --- |
| 0.00 | 0.113 | 0.276 | 0.798 | 0.145 |
| 0.74 | 0.132 | 0.282 | 0.797 | 0.280 |
| 1.49 | 0.198 | 0.308 | 0.798 | 1.057 |
| 2.22 | 0.297 | 0.357 | 0.798 | 2.174 |
| 2.95 | 0.397 | 0.418 | 0.793 | 2.519 |
| 3.80 | 0.520 | 0.472 | 0.797 | 2.475 |
| 4.64 | 0.639 | 0.531 | 0.798 | 1.436 |
| 5.46 | 0.724 | 0.580 | 0.797 | 0.352 |
| 6.29 | 0.752 | 0.596 | 0.798 | 0.146 |

Hop 21 takes the ion from the site of atom 43 in cell [0 −1 0] to that of atom 39. At the highest image its neighbours are H at 2.02, H at 2.09, H at 2.36, H at 2.37, H at 2.50, Cl at 2.59 Å. The tries that converged had saddles at 2.525 and 2.520 eV.

| Path (Å) | x | y | z | Energy (eV) |
| --- | --- | --- | --- | --- |
| 0.00 | 0.443 | -0.054 | 0.798 | 0.145 |
| 0.61 | 0.448 | -0.040 | 0.796 | 0.218 |
| 1.23 | 0.464 | 0.000 | 0.797 | 0.676 |
| 1.87 | 0.498 | 0.077 | 0.798 | 1.664 |
| 2.52 | 0.545 | 0.169 | 0.796 | 2.434 |
| 3.18 | 0.600 | 0.260 | 0.792 | 2.520 |
| 4.20 | 0.664 | 0.411 | 0.798 | 2.085 |
| 5.21 | 0.733 | 0.539 | 0.797 | 0.547 |
| 6.22 | 0.763 | 0.585 | 0.798 | 0.146 |

Hop 22 takes the ion from the site of atom 46 in cell [0 −1 0] to that of atom 38. At the highest image its neighbours are H at 2.02, H at 2.10, H at 2.36, H at 2.36, H at 2.48, Cl at 2.59 Å. The tries that converged had saddles at 2.513, 2.517 and 2.516 eV.

| Path (Å) | x | y | z | Energy (eV) |
| --- | --- | --- | --- | --- |
| 0.00 | 0.897 | -0.256 | 0.201 | 0.124 |
| 0.59 | 0.888 | -0.250 | 0.203 | 0.209 |
| 1.20 | 0.864 | -0.233 | 0.202 | 0.676 |
| 1.82 | 0.821 | -0.201 | 0.202 | 1.656 |
| 2.46 | 0.778 | -0.155 | 0.204 | 2.418 |
| 3.11 | 0.743 | -0.100 | 0.207 | 2.513 |
| 4.12 | 0.654 | -0.040 | 0.202 | 2.079 |
| 5.12 | 0.595 | 0.030 | 0.202 | 0.561 |
| 6.11 | 0.577 | 0.063 | 0.201 | 0.124 |

Hop 23 takes the ion from the site of atom 42 in cell [0 −1 0] to that of atom 38. At the highest image its neighbours are H at 2.02, H at 2.10, H at 2.34, H at 2.40, H at 2.55, H at 2.56 Å. The tries that converged had saddles at 2.511, 2.520 and 2.511 eV.

| Path (Å) | x | y | z | Energy (eV) |
| --- | --- | --- | --- | --- |
| 0.00 | 0.238 | -0.585 | 0.201 | 0.124 |
| 0.97 | 0.268 | -0.540 | 0.202 | 0.514 |
| 1.95 | 0.334 | -0.418 | 0.202 | 1.971 |
| 2.93 | 0.393 | -0.273 | 0.207 | 2.511 |
| 3.61 | 0.448 | -0.183 | 0.204 | 2.474 |
| 4.28 | 0.496 | -0.089 | 0.202 | 1.794 |
| 4.93 | 0.532 | -0.007 | 0.202 | 0.746 |
| 5.57 | 0.551 | 0.038 | 0.203 | 0.216 |
| 6.18 | 0.556 | 0.053 | 0.201 | 0.125 |

Hop 24 takes the ion from the site of atom 46 in cell [0 0 0] to that of atom 42. At the highest image its neighbours are H at 2.02, H at 2.10, H at 2.37, H at 2.38, H at 2.48, Cl at 2.59 Å. The tries that converged had saddles at 2.523, 2.524 and 2.518 eV.

| Path (Å) | x | y | z | Energy (eV) |
| --- | --- | --- | --- | --- |
| 0.00 | 0.886 | 0.723 | 0.201 | 0.125 |
| 0.62 | 0.874 | 0.721 | 0.203 | 0.215 |
| 1.24 | 0.828 | 0.705 | 0.202 | 0.682 |
| 1.89 | 0.748 | 0.671 | 0.202 | 1.634 |
| 2.54 | 0.655 | 0.620 | 0.204 | 2.402 |
| 3.20 | 0.562 | 0.561 | 0.207 | 2.518 |
| 4.22 | 0.415 | 0.494 | 0.202 | 2.073 |
| 5.22 | 0.291 | 0.427 | 0.203 | 0.517 |
| 6.23 | 0.246 | 0.402 | 0.202 | 0.125 |

Hop 25 takes the ion from the site of atom 46 in cell [−1 0 0] to that of atom 42. At the highest image its neighbours are H at 2.03, H at 2.10, H at 2.32, H at 2.45, H at 2.47, Cl at 2.59 Å. The tries that converged had saddles at 2.503, 2.517 and 2.518 eV.

| Path (Å) | x | y | z | Energy (eV) |
| --- | --- | --- | --- | --- |
| 0.00 | -0.089 | 0.731 | 0.201 | 0.125 |
| 0.70 | -0.085 | 0.725 | 0.203 | 0.163 |
| 1.41 | -0.068 | 0.703 | 0.202 | 0.616 |
| 2.12 | -0.030 | 0.653 | 0.201 | 1.735 |
| 2.86 | 0.024 | 0.603 | 0.204 | 2.489 |
| 3.60 | 0.085 | 0.560 | 0.207 | 2.503 |
| 4.60 | 0.142 | 0.473 | 0.202 | 1.794 |
| 5.62 | 0.208 | 0.422 | 0.202 | 0.375 |
| 6.65 | 0.229 | 0.410 | 0.201 | 0.124 |

Hop 26 takes the ion from the site of atom 42 in cell [1 0 0] to that of atom 38. At the highest image its neighbours are H at 2.02, H at 2.10, H at 2.33, H at 2.45, H at 2.48, Cl at 2.59 Å. The tries that converged had saddles at 2.515, 2.506 and 2.521 eV.

| Path (Å) | x | y | z | Energy (eV) |
| --- | --- | --- | --- | --- |
| 0.00 | 1.220 | 0.389 | 0.201 | 0.125 |
| 0.68 | 1.209 | 0.385 | 0.203 | 0.187 |
| 1.37 | 1.164 | 0.366 | 0.202 | 0.705 |
| 2.06 | 1.077 | 0.327 | 0.201 | 1.814 |
| 2.77 | 0.976 | 0.276 | 0.204 | 2.496 |
| 3.49 | 0.878 | 0.220 | 0.207 | 2.506 |
| 4.46 | 0.736 | 0.161 | 0.202 | 1.829 |
| 5.45 | 0.619 | 0.096 | 0.202 | 0.420 |
| 6.46 | 0.581 | 0.070 | 0.201 | 0.125 |

Hop 27 takes the ion from the site of atom 46 in cell [0 0 0] to that of atom 38. At the highest image its neighbours are H at 2.03, H at 2.09, H at 2.31, H at 2.37, H at 2.46, Cl at 2.58 Å. The tries that converged had saddles at 2.522, 2.528 and 2.524 eV.

| Path (Å) | x | y | z | Energy (eV) |
| --- | --- | --- | --- | --- |
| 0.00 | 0.889 | 0.718 | 0.201 | 0.125 |
| 0.85 | 0.884 | 0.698 | 0.203 | 0.260 |
| 1.71 | 0.850 | 0.612 | 0.202 | 1.243 |
| 2.58 | 0.786 | 0.487 | 0.203 | 2.412 |
| 3.47 | 0.714 | 0.358 | 0.207 | 2.522 |
| 4.22 | 0.665 | 0.252 | 0.202 | 2.120 |
| 4.97 | 0.612 | 0.153 | 0.202 | 0.922 |
| 5.75 | 0.579 | 0.096 | 0.203 | 0.210 |
| 6.54 | 0.569 | 0.080 | 0.201 | 0.125 |

Hop 30 takes the ion from the site of atom 48 in cell [0 1 0] to that of atom 40. At the highest image its neighbours are H at 2.02, H at 2.13, H at 2.19, H at 2.24, H at 2.24, H at 2.34 Å.

| Path (Å) | x | y | z | Energy (eV) |
| --- | --- | --- | --- | --- |
| 0.00 | 0.967 | 1.122 | 0.400 | 0.002 |
| 0.90 | 0.959 | 1.108 | 0.401 | 0.097 |
| 1.79 | 0.922 | 1.054 | 0.397 | 0.691 |
| 2.66 | 0.849 | 0.934 | 0.385 | 1.938 |
| 3.53 | 0.767 | 0.798 | 0.369 | 2.505 |
| 4.37 | 0.717 | 0.674 | 0.384 | 2.068 |
| 5.21 | 0.670 | 0.561 | 0.396 | 0.803 |
| 6.05 | 0.647 | 0.498 | 0.401 | 0.127 |
| 6.89 | 0.642 | 0.480 | 0.401 | 0.001 |

Hop 34 takes the ion from the site of atom 48 in cell [0 0 0] to that of atom 40. At the highest image its neighbours are H at 2.02, H at 2.13, H at 2.19, H at 2.24, H at 2.26, H at 2.34 Å.

| Path (Å) | x | y | z | Energy (eV) |
| --- | --- | --- | --- | --- |
| 0.00 | 0.958 | 0.137 | 0.401 | 0.003 |
| 0.85 | 0.954 | 0.155 | 0.402 | 0.116 |
| 1.68 | 0.929 | 0.197 | 0.397 | 0.796 |
| 2.51 | 0.874 | 0.256 | 0.385 | 2.076 |
| 3.31 | 0.817 | 0.323 | 0.369 | 2.530 |
| 4.20 | 0.740 | 0.379 | 0.384 | 2.002 |
| 5.08 | 0.671 | 0.429 | 0.397 | 0.717 |
| 5.97 | 0.634 | 0.447 | 0.400 | 0.098 |
| 6.85 | 0.632 | 0.455 | 0.400 | 0.000 |

Hop 37 takes the ion from the site of atom 48 in cell [0 1 0] to that of atom 46. At the highest image its neighbours are H at 2.02, H at 2.11, H at 2.18, H at 2.18, H at 2.19, H at 2.22 Å. The tries that converged had saddles at 1.963, 1.978 and 1.962 eV.

| Path (Å) | x | y | z | Energy (eV) |
| --- | --- | --- | --- | --- |
| 0.00 | 0.965 | 1.122 | 0.396 | 0.124 |
| 0.97 | 0.965 | 1.120 | 0.393 | 0.154 |
| 1.93 | 0.957 | 1.086 | 0.372 | 0.560 |
| 2.89 | 0.942 | 1.014 | 0.337 | 1.284 |
| 3.85 | 0.923 | 0.915 | 0.305 | 1.962 |
| 4.86 | 0.918 | 0.825 | 0.265 | 1.082 |
| 5.88 | 0.907 | 0.766 | 0.221 | 0.305 |
| 6.90 | 0.904 | 0.746 | 0.206 | 0.041 |
| 7.94 | 0.903 | 0.740 | 0.203 | 0.002 |

Hop 38 takes the ion from the site of atom 47 in cell [0 1 0] to that of atom 45. At the highest image its neighbours are H at 2.02, H at 2.11, H at 2.17, H at 2.18, H at 2.19, H at 2.22 Å. The tries that converged had saddles at 1.982, 1.979 and 1.980 eV.

| Path (Å) | x | y | z | Energy (eV) |
| --- | --- | --- | --- | --- |
| 0.00 | 0.097 | 1.260 | 0.797 | 0.049 |
| 1.32 | 0.096 | 1.261 | 0.797 | 0.007 |
| 2.64 | 0.095 | 1.249 | 0.791 | 0.093 |
| 3.94 | 0.084 | 1.194 | 0.748 | 0.833 |
| 5.23 | 0.080 | 1.086 | 0.695 | 1.979 |
| 6.33 | 0.055 | 0.973 | 0.659 | 1.165 |
| 7.45 | 0.037 | 0.898 | 0.618 | 0.354 |
| 8.58 | 0.034 | 0.877 | 0.605 | 0.123 |
| 9.73 | 0.035 | 0.877 | 0.604 | 0.145 |

Hop 39 takes the ion from the site of atom 41 in cell [0 0 0] to that of atom 40. At the highest image its neighbours are H at 2.10, H at 2.11, H at 2.17, H at 2.19, H at 2.19, H at 2.20 Å. The tries that converged had saddles at 1.954, 1.955 and 1.951 eV.

| Path (Å) | x | y | z | Energy (eV) |
| --- | --- | --- | --- | --- |
| 0.00 | 0.374 | 0.533 | 0.596 | 0.002 |
| 0.88 | 0.376 | 0.533 | 0.595 | 0.085 |
| 1.74 | 0.381 | 0.530 | 0.589 | 0.280 |
| 2.60 | 0.400 | 0.522 | 0.565 | 0.709 |
| 3.45 | 0.441 | 0.509 | 0.532 | 1.336 |
| 4.30 | 0.499 | 0.493 | 0.500 | 1.951 |
| 5.73 | 0.594 | 0.483 | 0.446 | 0.780 |
| 7.17 | 0.623 | 0.468 | 0.407 | 0.092 |
| 8.62 | 0.626 | 0.464 | 0.403 | 0.050 |

A hop's forward barrier is its saddle less its start, and its backward one the saddle less its end. The last column is the furthest that any other atom ends from where it began, which is large when the hop rearranges its surroundings.

| Hop | Length (Å) | Start (eV) | Saddle (eV) | End (eV) | Forward (eV) | Back (eV) | Steps | Others move (Å) |
| --- | --- | --- | --- | --- | --- | --- | --- | --- |
| 1 | 3.65 | 0.002 | 2.471 | 0.003 | 2.469 | 2.468 | 111 | 0.53 |
| 2 | 3.65 | 0.002 | 2.472 | 0.002 | 2.470 | 2.470 | 178 | 0.54 |
| 3 | 3.65 | 0.003 | 2.472 | 0.002 | 2.469 | 2.470 | 179 | 0.53 |
| 4 | 3.67 | 0.125 | 2.649 | 0.124 | 2.524 | 2.525 | 90 | 0.47 |
| 5 | 3.67 | 0.125 | 2.612 | 0.125 | 2.487 | 2.487 | 135 | 0.48 |
| 6 | 3.67 | 0.050 | 2.488 | 0.049 | 2.437 | 2.438 | 129 | 0.56 |
| 7 | 3.67 | 0.125 | 2.671 | 0.125 | 2.546 | 2.547 | 81 | 0.47 |
| 8 | 3.67 | 0.050 | 2.490 | 0.050 | 2.440 | 2.440 | 155 | 0.57 |
| 9 | 3.67 | 0.050 | 2.492 | 0.050 | 2.441 | 2.441 | 53 | 0.57 |
| 10 | 3.67 | did not converge |  |  |  |  |  |  |
| 11 | 3.67 | did not converge |  |  |  |  |  |  |
| 12 | 3.67 | did not converge |  |  |  |  |  |  |
| 13 | 3.67 | 0.145 | 2.573 | 0.146 | 2.428 | 2.427 | 75 | 0.50 |
| 14 | 3.67 | 0.144 | 2.586 | 0.145 | 2.441 | 2.441 | 74 | 0.50 |
| 15 | 3.67 | 0.146 | 2.526 | 0.145 | 2.380 | 2.381 | 134 | 0.50 |
| 16 | 3.68 | 0.145 | 2.516 | 0.145 | 2.371 | 2.371 | 165 | 0.50 |
| 17 | 3.68 | 0.145 | 2.516 | 0.144 | 2.371 | 2.372 | 379 | 0.50 |
| 18 | 3.68 | 0.146 | 2.522 | 0.145 | 2.377 | 2.377 | 101 | 0.50 |
| 19 | 3.68 | 0.146 | 2.510 | 0.145 | 2.365 | 2.365 | 223 | 0.51 |
| 20 | 3.68 | 0.145 | 2.519 | 0.146 | 2.373 | 2.373 | 187 | 0.51 |
| 21 | 3.68 | 0.145 | 2.520 | 0.146 | 2.376 | 2.375 | 152 | 0.51 |
| 22 | 3.68 | 0.124 | 2.513 | 0.124 | 2.389 | 2.389 | 157 | 0.48 |
| 23 | 3.68 | 0.124 | 2.511 | 0.125 | 2.387 | 2.386 | 214 | 0.48 |
| 24 | 3.68 | 0.125 | 2.518 | 0.125 | 2.393 | 2.393 | 65 | 0.49 |
| 25 | 3.68 | 0.125 | 2.503 | 0.124 | 2.378 | 2.379 | 373 | 0.49 |
| 26 | 3.68 | 0.125 | 2.506 | 0.125 | 2.382 | 2.382 | 237 | 0.48 |
| 27 | 3.68 | 0.125 | 2.522 | 0.125 | 2.397 | 2.397 | 250 | 0.48 |
| 28 | 3.69 | did not converge |  |  |  |  |  |  |
| 29 | 3.69 | did not converge |  |  |  |  |  |  |
| 30 | 3.69 | 0.002 | 2.505 | 0.001 | 2.503 | 2.504 | 76 | 0.58 |
| 31 | 3.69 | did not converge |  |  |  |  |  |  |
| 32 | 3.69 | did not converge |  |  |  |  |  |  |
| 33 | 3.69 | did not converge |  |  |  |  |  |  |
| 34 | 3.69 | 0.003 | 2.530 | 0.000 | 2.527 | 2.530 | 50 | 0.56 |
| 35 | 3.69 | did not converge |  |  |  |  |  |  |
| 36 | 3.69 | did not converge |  |  |  |  |  |  |
| 37 | 3.87 | 0.124 | 1.962 | 0.002 | 1.838 | 1.960 | 78 | 0.43 |
| 38 | 3.87 | 0.049 | 1.979 | 0.145 | 1.930 | 1.834 | 90 | 0.39 |
| 39 | 3.89 | 0.002 | 1.951 | 0.050 | 1.949 | 1.902 | 90 | 0.33 |

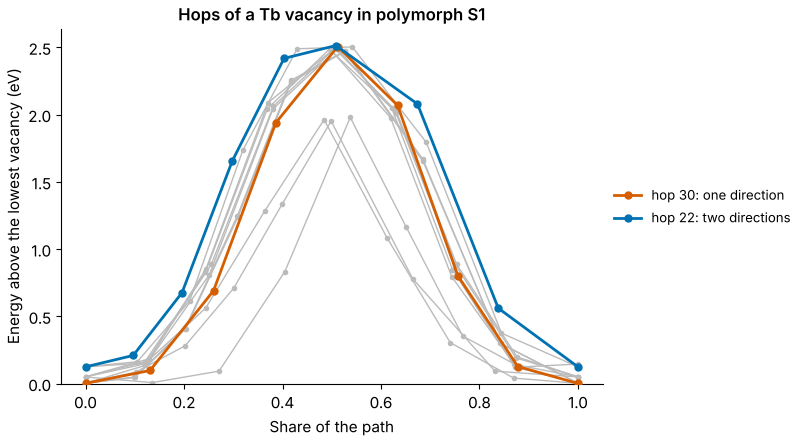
The energy along the ten lowest hops of a Tb vacancy in polymorph S1, and 2 more that open a way across, with a point for each image of the band. The coloured ones are those that first open a way across the crystal.

The ends also give a vacancy's energy on each kind of site. Where the lowest and highest differ, the vacancy can relax in more than one way.

| Atoms | Lowest end (eV) | Highest end (eV) |
| --- | --- | --- |
| 48 | 0.000 | 0.003 |
| 40 | 0.002 | 0.003 |
| 44 | 0.002 | 0.002 |
| 45 | 0.049 | 0.050 |
| 41 | 0.049 | 0.050 |
| 37 | 0.050 | 0.050 |
| 46 | 0.124 | 0.125 |
| 38 | 0.124 | 0.125 |
| 42 | 0.125 | 0.125 |
| 47 | 0.144 | 0.146 |
| 39 | 0.144 | 0.145 |
| 43 | 0.145 | 0.146 |

An easy hop may only rattle a vacancy between two sites. So the hops and their copies under the symmetry were added in order of their saddles, until they joined a site to its own image in another cell. That saddle, measured from the lowest vacancy, is the barrier to crossing the crystal.

| Crosses | Barrier (eV) | Set by hop |
| --- | --- | --- |
| along [1 1 0] | 2.505 | 30 |
| within the (0 0 1) planes | 2.513 | 22 |

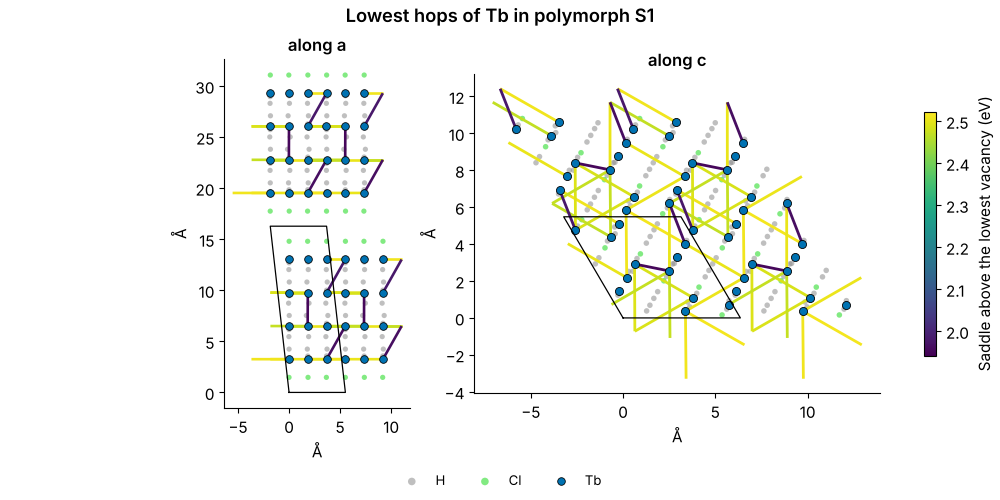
The Tb sites of polymorph S1 (outlined) and the hops between them whose saddles lie at most 2.51 eV above the lowest vacancy, drawn as straight lines and coloured by that height. They cross the crystal within the (0 0 1) planes. The black outline is the smallest cell (a, b, c = 6.37, 6.37, 16.42 Å; α, β, γ = 94°, 94°, 120°), whose axes needn't be the conventional cell's. Hops that overlap in projection may lie at different depths.

A vacancy's strain and charge reach its images, so the limiting hops were found again in 3×3×1 cells (432 sites, 16.3 Å wide). The largest of the changes in a hop's forward barrier, its backward barrier and its saddle's height above the band's lowest point is taken as the error, or 0.01 eV if it's less.

| Hop | The band's energies in the larger box (eV) | Forward and back there (eV) | In the first box (eV) |
| --- | --- | --- | --- |
| 22 | 0.000, 0.078, 0.461, 1.307, 2.085, 2.250, 1.934, 0.446, 0.000 | 2.250, 2.250 | 2.389, 2.389 |
| 30 | 0.000, 0.125, 0.775, 1.914, 2.412, 1.916, 0.746, 0.120, 0.000 | 2.412, 2.412 | 2.503, 2.504 |

A Tb vacancy crosses the crystal along [1 1 0] over 2.50 ± 0.09 eV and within the (0 0 1) planes over 2.51 ± 0.14 eV. The error is the change in the limiting hop's own barrier in a larger box,
  though a way in more directions may need an earlier row's hop too, and share its error. It leaves out any change in that hop's height above the lowest vacancy, and the potential's own error. No chain of the hops tried crosses it in the third direction. Of the 39 bands, 10 did not converge and are left out, so an easier way may exist.

With no vacancies put in, no diffusion of Tb through the framework was resolved in 20 ps at up to 1525 K.

### Hops of a Cl vacancy

Taking out one Cl ion leaves a cell of charge +1, by the nominal charges, and that was given to the potential. The box was 2×2×1 cells, with 192 sites and a width of 11.0 Å. All energies are differences at one charge. In P1 the cell's 6 Cl sites are of 6 kinds, with 72 distinct hops of up to 6.5 Å. The shortest, and any others needed to join the sites, were calculated, 20 in all. A longer hop, or a way through another element's sites, can be easier, so the barriers below are upper bounds in that respect.

For each hop both ends were relaxed, and a band of seven images between them was relaxed with its highest image climbing to the saddle, until no nudged force was over 0.03 eV/Å. Each band follows, with the moving ion's fractional coordinates. Energies are measured from the lowest point of all the bands, which is the vacancy's lowest form and can lie between two sites. A band can settle on a ridge or fail to converge, so those that failed, and those within 0.25 eV of the highest crossing, were tried twice more from other starts. The lowest is kept.

Hop 1 takes the ion from the site of atom 34 in cell [0 0 −1] to that of atom 31. At the highest image its neighbours are Cl at 3.30, Cl at 3.31, Cl at 3.31, Cl at 3.32, H at 3.46, H at 3.48 Å.

| Path (Å) | x | y | z | Energy (eV) |
| --- | --- | --- | --- | --- |
| 0.00 | 0.469 | 0.632 | -0.090 | 0.005 |
| 0.59 | 0.473 | 0.609 | -0.081 | 0.095 |
| 1.19 | 0.480 | 0.558 | -0.062 | 0.579 |
| 1.78 | 0.491 | 0.521 | -0.032 | 1.422 |
| 2.37 | 0.503 | 0.500 | 0.000 | 1.908 |
| 2.95 | 0.514 | 0.480 | 0.032 | 1.415 |
| 3.52 | 0.523 | 0.443 | 0.061 | 0.593 |
| 4.11 | 0.529 | 0.391 | 0.081 | 0.100 |
| 4.70 | 0.533 | 0.368 | 0.090 | 0.000 |

Hop 2 takes the ion from the site of atom 32 in cell [0 0 −1] to that of atom 31. At the highest image its neighbours are Cl at 3.30, Cl at 3.30, Cl at 3.32, Cl at 3.32, H at 3.45, H at 3.49 Å.

| Path (Å) | x | y | z | Energy (eV) |
| --- | --- | --- | --- | --- |
| 0.00 | 0.800 | 0.304 | -0.090 | 0.005 |
| 0.60 | 0.778 | 0.308 | -0.082 | 0.092 |
| 1.20 | 0.726 | 0.316 | -0.062 | 0.578 |
| 1.79 | 0.690 | 0.328 | -0.032 | 1.428 |
| 2.38 | 0.669 | 0.340 | 0.000 | 1.910 |
| 2.96 | 0.648 | 0.351 | 0.032 | 1.413 |
| 3.53 | 0.611 | 0.357 | 0.061 | 0.596 |
| 4.12 | 0.559 | 0.363 | 0.081 | 0.101 |
| 4.71 | 0.534 | 0.366 | 0.090 | 0.001 |

Hop 3 takes the ion from the site of atom 33 in cell [1 0 1] to that of atom 32. At the highest image its neighbours are Cl at 3.32, Cl at 3.32, Cl at 3.32, Cl at 3.33, H at 3.41, H at 3.46 Å.

| Path (Å) | x | y | z | Energy (eV) |
| --- | --- | --- | --- | --- |
| 0.00 | 1.195 | 0.691 | 1.089 | 0.000 |
| 0.60 | 1.164 | 0.662 | 1.081 | 0.097 |
| 1.19 | 1.099 | 0.597 | 1.061 | 0.589 |
| 1.78 | 1.044 | 0.542 | 1.032 | 1.413 |
| 2.36 | 1.001 | 0.500 | 1.000 | 1.899 |
| 2.96 | 0.955 | 0.455 | 0.967 | 1.394 |
| 3.56 | 0.895 | 0.396 | 0.937 | 0.555 |
| 4.16 | 0.830 | 0.332 | 0.918 | 0.085 |
| 4.75 | 0.803 | 0.306 | 0.910 | 0.007 |

Hop 4 takes the ion from the site of atom 34 in cell [0 0 −1] to that of atom 33. At the highest image its neighbours are Cl at 3.30, Cl at 3.30, Cl at 3.33, Cl at 3.34, H at 3.39, H at 3.48 Å.

| Path (Å) | x | y | z | Energy (eV) |
| --- | --- | --- | --- | --- |
| 0.00 | 0.467 | 0.634 | -0.090 | 0.007 |
| 0.59 | 0.444 | 0.637 | -0.081 | 0.099 |
| 1.18 | 0.391 | 0.642 | -0.062 | 0.590 |
| 1.76 | 0.352 | 0.648 | -0.033 | 1.411 |
| 2.34 | 0.330 | 0.658 | -0.001 | 1.913 |
| 2.92 | 0.309 | 0.669 | 0.031 | 1.447 |
| 3.51 | 0.274 | 0.681 | 0.060 | 0.606 |
| 4.10 | 0.223 | 0.689 | 0.081 | 0.101 |
| 4.69 | 0.198 | 0.693 | 0.089 | 0.000 |

Hop 5 takes the ion from the site of atom 35 in cell [0 1 1] to that of atom 34. At the highest image its neighbours are Cl at 3.32, Cl at 3.32, Cl at 3.32, Cl at 3.34, H at 3.36, H at 3.49 Å.

| Path (Å) | x | y | z | Energy (eV) |
| --- | --- | --- | --- | --- |
| 0.00 | 0.857 | 1.028 | 1.089 | 0.001 |
| 0.59 | 0.831 | 1.001 | 1.081 | 0.081 |
| 1.18 | 0.767 | 0.936 | 1.062 | 0.548 |
| 1.78 | 0.709 | 0.879 | 1.032 | 1.392 |
| 2.38 | 0.665 | 0.834 | 0.999 | 1.900 |
| 2.96 | 0.622 | 0.790 | 0.967 | 1.419 |
| 3.55 | 0.566 | 0.732 | 0.939 | 0.600 |
| 4.14 | 0.500 | 0.666 | 0.919 | 0.100 |
| 4.75 | 0.471 | 0.635 | 0.910 | 0.008 |

Hop 6 takes the ion from the site of atom 36 in cell [0 −1 −1] to that of atom 31. At the highest image its neighbours are Cl at 3.32, Cl at 3.32, H at 3.32, Cl at 3.33, Cl at 3.34, H at 3.50 Å.

| Path (Å) | x | y | z | Energy (eV) |
| --- | --- | --- | --- | --- |
| 0.00 | 0.141 | -0.027 | -0.090 | 0.005 |
| 0.59 | 0.167 | -0.001 | -0.082 | 0.080 |
| 1.19 | 0.231 | 0.063 | -0.063 | 0.540 |
| 1.79 | 0.289 | 0.121 | -0.033 | 1.387 |
| 2.40 | 0.334 | 0.166 | 0.001 | 1.901 |
| 2.97 | 0.377 | 0.209 | 0.032 | 1.433 |
| 3.54 | 0.433 | 0.266 | 0.060 | 0.624 |
| 4.13 | 0.499 | 0.332 | 0.080 | 0.110 |
| 4.73 | 0.530 | 0.364 | 0.090 | 0.005 |

Hop 7 takes the ion from the site of atom 35 in cell [0 0 1] to that of atom 32. At the highest image its neighbours are Cl at 3.31, Cl at 3.31, Cl at 3.33, Cl at 3.34, H at 3.35, H at 3.46 Å.

| Path (Å) | x | y | z | Energy (eV) |
| --- | --- | --- | --- | --- |
| 0.00 | 0.860 | 0.030 | 1.089 | 0.001 |
| 0.59 | 0.856 | 0.055 | 1.081 | 0.101 |
| 1.17 | 0.849 | 0.106 | 1.061 | 0.593 |
| 1.75 | 0.838 | 0.141 | 1.032 | 1.420 |
| 2.33 | 0.827 | 0.162 | 1.000 | 1.915 |
| 2.91 | 0.817 | 0.185 | 0.968 | 1.448 |
| 3.50 | 0.810 | 0.224 | 0.939 | 0.614 |
| 4.09 | 0.805 | 0.279 | 0.919 | 0.099 |
| 4.69 | 0.802 | 0.303 | 0.910 | 0.008 |

Hop 8 takes the ion from the site of atom 34 in cell [0 0 0] to that of atom 32. At the highest image its neighbours are Tb at 2.53, H at 2.75, Cl at 3.04, Cl at 3.07, Tb at 3.08, Tb at 3.11 Å. The tries that converged had saddles at 1.017, 1.017 and 1.018 eV.

| Path (Å) | x | y | z | Energy (eV) |
| --- | --- | --- | --- | --- |
| 0.00 | 0.477 | 0.639 | 0.910 | 0.001 |
| 0.57 | 0.491 | 0.601 | 0.910 | 0.110 |
| 1.15 | 0.514 | 0.538 | 0.913 | 0.483 |
| 1.73 | 0.543 | 0.472 | 0.914 | 0.862 |
| 2.30 | 0.583 | 0.413 | 0.912 | 1.017 |
| 2.87 | 0.643 | 0.375 | 0.914 | 0.843 |
| 3.43 | 0.707 | 0.347 | 0.913 | 0.469 |
| 3.98 | 0.769 | 0.326 | 0.910 | 0.113 |
| 4.54 | 0.807 | 0.312 | 0.910 | 0.001 |

Hop 9 takes the ion from the site of atom 36 in cell [0 −1 0] to that of atom 32. At the highest image its neighbours are Tb at 2.53, H at 2.75, Cl at 3.04, Cl at 3.08, Tb at 3.09, Tb at 3.11 Å. The tries that converged had saddles at 1.016, 1.015 and 1.015 eV.

| Path (Å) | x | y | z | Energy (eV) |
| --- | --- | --- | --- | --- |
| 0.00 | 0.142 | -0.034 | 0.910 | 0.002 |
| 0.57 | 0.197 | 0.007 | 0.910 | 0.122 |
| 1.13 | 0.282 | 0.071 | 0.914 | 0.485 |
| 1.68 | 0.372 | 0.133 | 0.914 | 0.848 |
| 2.23 | 0.467 | 0.191 | 0.913 | 1.015 |
| 2.79 | 0.566 | 0.231 | 0.914 | 0.865 |
| 3.36 | 0.660 | 0.261 | 0.914 | 0.495 |
| 3.93 | 0.744 | 0.282 | 0.910 | 0.128 |
| 4.49 | 0.798 | 0.296 | 0.909 | 0.006 |

Hop 10 takes the ion from the site of atom 36 in cell [0 −1 0] to that of atom 34. At the highest image its neighbours are Tb at 2.53, H at 2.75, Cl at 3.04, Cl at 3.08, Tb at 3.10, Tb at 3.10 Å. The tries that converged had saddles at 1.016, 1.016 and 1.015 eV.

| Path (Å) | x | y | z | Energy (eV) |
| --- | --- | --- | --- | --- |
| 0.00 | 0.134 | -0.026 | 0.910 | 0.000 |
| 0.56 | 0.171 | 0.024 | 0.910 | 0.102 |
| 1.13 | 0.235 | 0.110 | 0.914 | 0.461 |
| 1.71 | 0.300 | 0.205 | 0.914 | 0.843 |
| 2.29 | 0.360 | 0.305 | 0.913 | 1.015 |
| 2.85 | 0.398 | 0.402 | 0.914 | 0.856 |
| 3.41 | 0.427 | 0.494 | 0.913 | 0.486 |
| 3.98 | 0.447 | 0.579 | 0.910 | 0.117 |
| 4.56 | 0.460 | 0.630 | 0.909 | 0.005 |

Hop 11 takes the ion from the site of atom 36 in cell [0 0 −1] to that of atom 33. At the highest image its neighbours are Cl at 3.32, Cl at 3.32, H at 3.33, Cl at 3.33, Cl at 3.34, H at 3.41 Å.

| Path (Å) | x | y | z | Energy (eV) |
| --- | --- | --- | --- | --- |
| 0.00 | 0.140 | 0.970 | -0.090 | 0.006 |
| 0.60 | 0.143 | 0.944 | -0.080 | 0.113 |
| 1.18 | 0.150 | 0.892 | -0.060 | 0.631 |
| 1.76 | 0.161 | 0.857 | -0.031 | 1.452 |
| 2.32 | 0.171 | 0.836 | 0.000 | 1.918 |
| 2.91 | 0.181 | 0.812 | 0.032 | 1.435 |
| 3.50 | 0.189 | 0.772 | 0.061 | 0.602 |
| 4.09 | 0.194 | 0.719 | 0.081 | 0.097 |
| 4.67 | 0.196 | 0.694 | 0.090 | 0.005 |

Hop 12 takes the ion from the site of atom 33 in cell [0 0 0] to that of atom 31. At the highest image its neighbours are Tb at 2.54, H at 2.75, Cl at 3.04, Cl at 3.08, Tb at 3.09, Tb at 3.10 Å. The tries that converged had saddles at 1.019, 1.020 and 1.019 eV.

| Path (Å) | x | y | z | Energy (eV) |
| --- | --- | --- | --- | --- |
| 0.00 | 0.192 | 0.686 | 0.090 | 0.005 |
| 0.55 | 0.228 | 0.673 | 0.090 | 0.108 |
| 1.10 | 0.290 | 0.653 | 0.087 | 0.460 |
| 1.67 | 0.355 | 0.625 | 0.086 | 0.841 |
| 2.25 | 0.418 | 0.587 | 0.088 | 1.019 |
| 2.81 | 0.457 | 0.530 | 0.086 | 0.875 |
| 3.37 | 0.487 | 0.466 | 0.086 | 0.514 |
| 3.95 | 0.510 | 0.403 | 0.089 | 0.136 |
| 4.54 | 0.525 | 0.362 | 0.090 | 0.007 |

Hop 13 takes the ion from the site of atom 35 in cell [0 1 0] to that of atom 33. At the highest image its neighbours are Tb at 2.54, H at 2.75, Cl at 3.04, Cl at 3.08, Tb at 3.08, Tb at 3.11 Å. The tries that converged had saddles at 1.018, 1.017 and 1.018 eV.

| Path (Å) | x | y | z | Energy (eV) |
| --- | --- | --- | --- | --- |
| 0.00 | 0.856 | 1.034 | 0.090 | 0.007 |
| 0.58 | 0.800 | 0.992 | 0.090 | 0.135 |
| 1.15 | 0.713 | 0.926 | 0.086 | 0.512 |
| 1.71 | 0.621 | 0.862 | 0.086 | 0.875 |
| 2.27 | 0.526 | 0.804 | 0.088 | 1.017 |
| 2.84 | 0.426 | 0.764 | 0.086 | 0.845 |
| 3.41 | 0.332 | 0.734 | 0.087 | 0.473 |
| 3.97 | 0.250 | 0.714 | 0.090 | 0.118 |
| 4.53 | 0.200 | 0.701 | 0.090 | 0.009 |

Hop 14 takes the ion from the site of atom 35 in cell [0 1 0] to that of atom 31. At the highest image its neighbours are Tb at 2.54, H at 2.75, Cl at 3.04, Cl at 3.08, Tb at 3.09, Tb at 3.10 Å. The tries that converged had saddles at 1.019, 1.019 and 1.019 eV.

| Path (Å) | x | y | z | Energy (eV) |
| --- | --- | --- | --- | --- |
| 0.00 | 0.865 | 1.026 | 0.090 | 0.004 |
| 0.56 | 0.828 | 0.976 | 0.089 | 0.106 |
| 1.13 | 0.765 | 0.891 | 0.086 | 0.465 |
| 1.72 | 0.699 | 0.795 | 0.086 | 0.850 |
| 2.31 | 0.638 | 0.693 | 0.087 | 1.019 |
| 2.86 | 0.602 | 0.597 | 0.086 | 0.862 |
| 3.42 | 0.574 | 0.507 | 0.086 | 0.500 |
| 3.98 | 0.555 | 0.424 | 0.089 | 0.132 |
| 4.55 | 0.541 | 0.369 | 0.090 | 0.008 |

Hop 15 takes the ion from the site of atom 35 in cell [0 0 0] to that of atom 31. At the highest image its neighbours are Tb at 2.54, H at 2.75, Cl at 3.03, Tb at 3.08, Cl at 3.08, Tb at 3.09 Å. The tries that converged had saddles at 1.026, 1.026 and 1.026 eV.

| Path (Å) | x | y | z | Energy (eV) |
| --- | --- | --- | --- | --- |
| 0.00 | 0.852 | 0.024 | 0.090 | 0.005 |
| 0.60 | 0.839 | 0.060 | 0.090 | 0.109 |
| 1.19 | 0.818 | 0.126 | 0.087 | 0.487 |
| 1.77 | 0.790 | 0.193 | 0.086 | 0.869 |
| 2.35 | 0.752 | 0.254 | 0.088 | 1.026 |
| 2.94 | 0.690 | 0.294 | 0.086 | 0.849 |
| 3.52 | 0.624 | 0.324 | 0.087 | 0.464 |
| 4.10 | 0.562 | 0.347 | 0.090 | 0.106 |
| 4.67 | 0.527 | 0.358 | 0.090 | 0.008 |

Hop 16 takes the ion from the site of atom 33 in cell [1 0 0] to that of atom 31. At the highest image its neighbours are Tb at 2.54, H at 2.75, Cl at 3.03, Tb at 3.08, Cl at 3.08, Tb at 3.09 Å. The tries that converged had saddles at 1.025, 1.024 and 1.024 eV.

| Path (Å) | x | y | z | Energy (eV) |
| --- | --- | --- | --- | --- |
| 0.00 | 1.194 | 0.699 | 0.090 | 0.005 |
| 0.61 | 1.149 | 0.665 | 0.090 | 0.100 |
| 1.22 | 1.059 | 0.598 | 0.087 | 0.474 |
| 1.81 | 0.962 | 0.531 | 0.086 | 0.860 |
| 2.39 | 0.861 | 0.471 | 0.088 | 1.024 |
| 2.97 | 0.760 | 0.433 | 0.086 | 0.857 |
| 3.56 | 0.665 | 0.405 | 0.087 | 0.466 |
| 4.16 | 0.578 | 0.386 | 0.090 | 0.094 |
| 4.77 | 0.535 | 0.374 | 0.090 | 0.007 |

Hop 17 takes the ion from the site of atom 35 in cell [−1 0 0] to that of atom 33. At the highest image its neighbours are Tb at 2.54, H at 2.75, Cl at 3.04, Cl at 3.09, Tb at 3.09, Tb at 3.09 Å. The tries that converged had saddles at 1.029, 1.025 and 1.024 eV.

| Path (Å) | x | y | z | Energy (eV) |
| --- | --- | --- | --- | --- |
| 0.00 | -0.132 | 0.032 | 0.090 | 0.007 |
| 0.58 | -0.120 | 0.078 | 0.090 | 0.102 |
| 1.16 | -0.099 | 0.162 | 0.087 | 0.462 |
| 1.75 | -0.068 | 0.259 | 0.086 | 0.850 |
| 2.35 | -0.026 | 0.363 | 0.088 | 1.024 |
| 2.92 | 0.034 | 0.461 | 0.086 | 0.862 |
| 3.50 | 0.101 | 0.556 | 0.087 | 0.476 |
| 4.10 | 0.169 | 0.645 | 0.090 | 0.102 |
| 4.70 | 0.203 | 0.691 | 0.090 | 0.008 |

Hop 18 takes the ion from the site of atom 36 in cell [1 −1 −1] to that of atom 35. At the highest image its neighbours are H at 3.33, Cl at 3.33, Cl at 3.33, Cl at 3.34, Cl at 3.35, H at 3.37 Å.

| Path (Å) | x | y | z | Energy (eV) |
| --- | --- | --- | --- | --- |
| 0.00 | 1.138 | -0.029 | -0.090 | 0.008 |
| 0.60 | 1.117 | -0.026 | -0.082 | 0.087 |
| 1.20 | 1.064 | -0.019 | -0.062 | 0.574 |
| 1.80 | 1.024 | -0.009 | -0.033 | 1.418 |
| 2.41 | 1.000 | 0.002 | 0.000 | 1.920 |
| 2.98 | 0.978 | 0.012 | 0.032 | 1.440 |
| 3.56 | 0.940 | 0.020 | 0.061 | 0.620 |
| 4.16 | 0.887 | 0.026 | 0.081 | 0.102 |
| 4.75 | 0.861 | 0.029 | 0.089 | 0.005 |

Hop 19 takes the ion from the site of atom 36 in cell [0 0 0] to that of atom 34. At the highest image its neighbours are Tb at 2.54, H at 2.75, Cl at 3.04, Cl at 3.08, Tb at 3.09, Tb at 3.09 Å. The tries that converged had saddles at 1.038, 1.032 and 1.054 eV.

| Path (Å) | x | y | z | Energy (eV) |
| --- | --- | --- | --- | --- |
| 0.00 | 0.147 | 0.978 | 0.910 | 0.001 |
| 0.74 | 0.150 | 0.974 | 0.910 | 0.005 |
| 1.49 | 0.169 | 0.916 | 0.912 | 0.231 |
| 2.24 | 0.201 | 0.830 | 0.914 | 0.757 |
| 3.00 | 0.247 | 0.747 | 0.913 | 1.032 |
| 3.74 | 0.326 | 0.699 | 0.914 | 0.777 |
| 4.48 | 0.409 | 0.664 | 0.912 | 0.264 |
| 5.25 | 0.470 | 0.643 | 0.910 | 0.011 |
| 6.02 | 0.477 | 0.641 | 0.909 | 0.004 |

Hop 20 takes the ion from the site of atom 36 in cell [1 0 0] to that of atom 32. At the highest image its neighbours are Tb at 2.54, H at 2.75, Cl at 3.04, Cl at 3.08, Tb at 3.09, Tb at 3.10 Å. The tries that converged had saddles at 1.037, 1.036 and 1.038 eV.

| Path (Å) | x | y | z | Energy (eV) |
| --- | --- | --- | --- | --- |
| 0.00 | 1.131 | 0.972 | 0.910 | 0.000 |
| 0.72 | 1.127 | 0.954 | 0.910 | 0.018 |
| 1.43 | 1.107 | 0.871 | 0.912 | 0.311 |
| 2.14 | 1.074 | 0.758 | 0.914 | 0.800 |
| 2.86 | 1.025 | 0.635 | 0.912 | 1.036 |
| 3.57 | 0.948 | 0.513 | 0.914 | 0.783 |
| 4.28 | 0.865 | 0.399 | 0.912 | 0.284 |
| 5.00 | 0.801 | 0.316 | 0.909 | 0.015 |
| 5.73 | 0.795 | 0.305 | 0.909 | 0.005 |

A hop's forward barrier is its saddle less its start, and its backward one the saddle less its end. The last column is the furthest that any other atom ends from where it began, which is large when the hop rearranges its surroundings.

| Hop | Length (Å) | Start (eV) | Saddle (eV) | End (eV) | Forward (eV) | Back (eV) | Steps | Others move (Å) |
| --- | --- | --- | --- | --- | --- | --- | --- | --- |
| 1 | 3.62 | 0.005 | 1.908 | 0.000 | 1.903 | 1.908 | 40 | 0.31 |
| 2 | 3.62 | 0.005 | 1.910 | 0.001 | 1.904 | 1.909 | 41 | 0.30 |
| 3 | 3.63 | 0.000 | 1.899 | 0.007 | 1.899 | 1.892 | 52 | 0.31 |
| 4 | 3.63 | 0.007 | 1.913 | 0.000 | 1.906 | 1.913 | 43 | 0.31 |
| 5 | 3.63 | 0.001 | 1.900 | 0.008 | 1.898 | 1.892 | 54 | 0.31 |
| 6 | 3.64 | 0.005 | 1.901 | 0.005 | 1.895 | 1.896 | 54 | 0.30 |
| 7 | 3.64 | 0.001 | 1.915 | 0.008 | 1.914 | 1.907 | 44 | 0.31 |
| 8 | 3.65 | 0.001 | 1.017 | 0.001 | 1.016 | 1.016 | 47 | 0.36 |
| 9 | 3.65 | 0.002 | 1.015 | 0.006 | 1.013 | 1.009 | 50 | 0.34 |
| 10 | 3.65 | 0.000 | 1.015 | 0.005 | 1.015 | 1.011 | 58 | 0.38 |
| 11 | 3.65 | 0.006 | 1.918 | 0.005 | 1.912 | 1.914 | 53 | 0.32 |
| 12 | 3.65 | 0.005 | 1.019 | 0.007 | 1.014 | 1.012 | 54 | 0.35 |
| 13 | 3.65 | 0.007 | 1.017 | 0.009 | 1.010 | 1.009 | 57 | 0.34 |
| 14 | 3.65 | 0.004 | 1.019 | 0.008 | 1.014 | 1.010 | 52 | 0.35 |
| 15 | 3.66 | 0.005 | 1.026 | 0.008 | 1.021 | 1.017 | 58 | 0.34 |
| 16 | 3.66 | 0.005 | 1.024 | 0.007 | 1.019 | 1.017 | 59 | 0.34 |
| 17 | 3.66 | 0.007 | 1.024 | 0.008 | 1.017 | 1.016 | 62 | 0.38 |
| 18 | 3.66 | 0.008 | 1.920 | 0.005 | 1.911 | 1.915 | 54 | 0.30 |
| 19 | 3.68 | 0.001 | 1.032 | 0.004 | 1.030 | 1.027 | 101 | 0.35 |
| 20 | 3.68 | 0.000 | 1.036 | 0.005 | 1.035 | 1.030 | 82 | 0.36 |

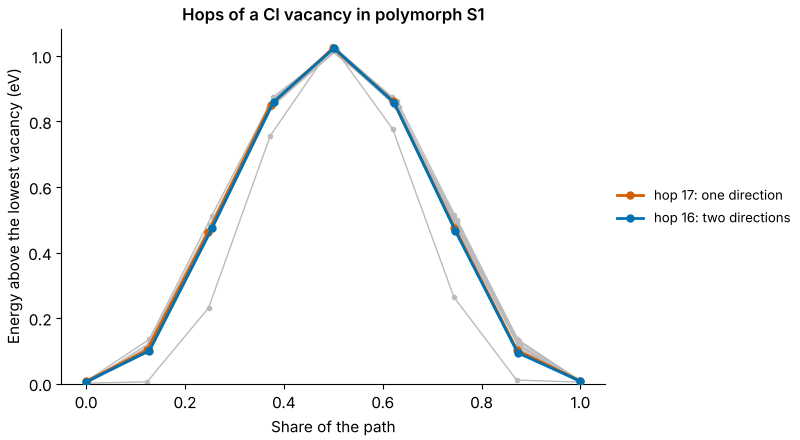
The energy along the ten lowest hops of a Cl vacancy in polymorph S1, with a point for each image of the band. The coloured ones are those that first open a way across the crystal.

The ends also give a vacancy's energy on each kind of site. Where the lowest and highest differ, the vacancy can relax in more than one way.

| Atoms | Lowest end (eV) | Highest end (eV) |
| --- | --- | --- |
| 34 | 0.000 | 0.001 |
| 32 | 0.000 | 0.002 |
| 31 | 0.004 | 0.005 |
| 36 | 0.004 | 0.006 |
| 33 | 0.006 | 0.007 |
| 35 | 0.008 | 0.009 |

An easy hop may only rattle a vacancy between two sites. So the hops and their copies under the symmetry were added in order of their saddles, until they joined a site to its own image in another cell. That saddle, measured from the lowest vacancy, is the barrier to crossing the crystal.

| Crosses | Barrier (eV) | Set by hop |
| --- | --- | --- |
| along [1 1 0] | 1.024 | 17 |
| within the (0 0 1) planes | 1.024 | 16 |

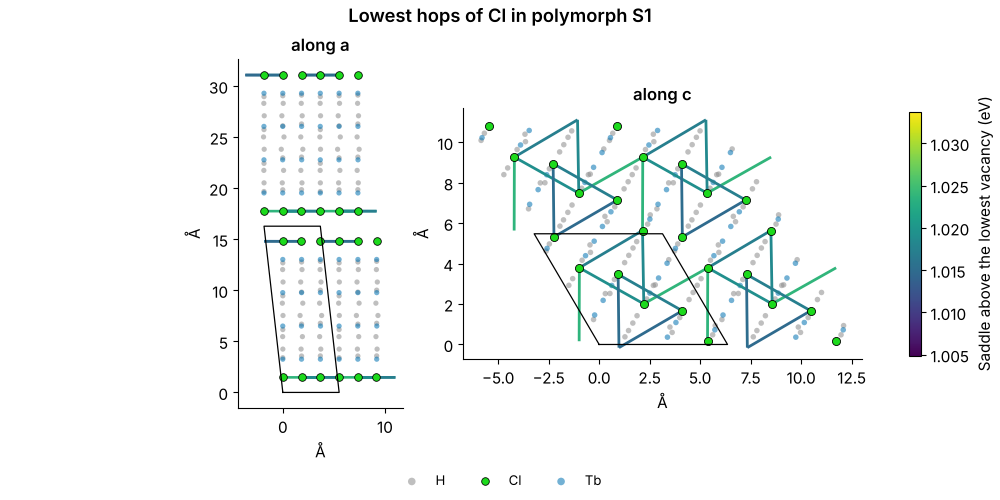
The Cl sites of polymorph S1 (outlined) and the hops between them whose saddles lie at most 1.02 eV above the lowest vacancy, drawn as straight lines and coloured by that height. They cross the crystal within the (0 0 1) planes. The black outline is the smallest cell (a, b, c = 6.37, 6.37, 16.42 Å; α, β, γ = 94°, 94°, 120°), whose axes needn't be the conventional cell's. Hops that overlap in projection may lie at different depths.

A vacancy's strain and charge reach its images, so the limiting hops were found again in 3×3×1 cells (432 sites, 16.3 Å wide). The largest of the changes in a hop's forward barrier, its backward barrier and its saddle's height above the band's lowest point is taken as the error, or 0.01 eV if it's less.

| Hop | The band's energies in the larger box (eV) | Forward and back there (eV) | In the first box (eV) |
| --- | --- | --- | --- |
| 16 | 0.000, 0.113, 0.487, 0.863, 1.018, 0.844, 0.463, 0.104, 0.003 | 1.018, 1.015 | 1.019, 1.017 |
| 17 | 0.000, 0.112, 0.489, 0.864, 1.014, 0.836, 0.457, 0.103, 0.002 | 1.014, 1.012 | 1.017, 1.016 |

A Cl vacancy crosses the crystal along [1 1 0] over 1.02 ± 0.01 eV and within the (0 0 1) planes over 1.02 ± 0.01 eV. The error is the change in the limiting hop's own barrier in a larger box,
  though a way in more directions may need an earlier row's hop too, and share its error. It leaves out any change in that hop's height above the lowest vacancy, and the potential's own error. No chain of the hops tried crosses it in the third direction.

With no vacancies put in, no diffusion of Cl through the framework was resolved in 20 ps at up to 1525 K.

### Diffusion of H with vacancies

A perfect crystal this small has no vacancies, so 5 of its 270 H ions were taken out, the first at random and the rest far from it, and the cell was given a charge of +5. That stands for a doped sample whose dopants don't trap the vacancies. Each run had the lattice of the perfect crystal at its temperature, settled for 5 ps and was followed for 60 ps. D is a sixth of the slope of the mean squared displacement, between a tenth and four tenths of the run, with an error from resampling the ions. A hop is a move of over 1.8 Å in 2 ps. A run counts if under a tenth of the other atoms ended over 2 Å from where they began, and either D is over three times its error with ten ions beyond 2 Å, or over twice its error with five beyond 6 Å.

| Time (ps) | 300 K (Å²) | 610 K (Å²) | 910 K (Å²) | 1220 K (Å²) | 1520 K (Å²) |
| --- | --- | --- | --- | --- | --- |
| 0.1 | 0.081 | 0.175 | 0.291 | 0.425 | 0.705 |
| 0.2 | 0.094 | 0.204 | 0.348 | 0.519 | 0.958 |
| 0.3 | 0.090 | 0.209 | 0.371 | 0.568 | 1.157 |
| 0.5 | 0.091 | 0.217 | 0.407 | 0.641 | 1.501 |
| 0.8 | 0.090 | 0.238 | 0.464 | 0.762 | 2.020 |
| 1.3 | 0.097 | 0.269 | 0.560 | 0.984 | 2.905 |
| 2.2 | 0.099 | 0.310 | 0.724 | 1.376 | 4.503 |
| 3.6 | 0.109 | 0.380 | 0.968 | 1.947 | 7.003 |
| 6.0 | 0.119 | 0.493 | 1.388 | 2.955 | 11.225 |
| 9.0 | 0.128 | 0.636 | 1.902 | 4.223 | 16.487 |
| 12.0 | 0.145 | 0.770 | 2.429 | 5.536 | 21.660 |
| 15.0 | 0.153 | 0.912 | 2.932 | 6.923 | 26.924 |
| 18.0 | 0.162 | 1.061 | 3.503 | 8.286 | 32.300 |
| 21.0 | 0.168 | 1.187 | 4.029 | 9.646 | 37.552 |
| 24.0 | 0.186 | 1.358 | 4.614 | 10.975 | 42.753 |

The Nernst–Einstein conductivity is σ = n q² D / kT, which takes the ions to move independently. The second conductivity uses the displacement of all the ions together over 5 ps, which includes their correlations but is noisier, and counts hops that are later undone. Where under two ions went beyond 6 Å, the motion may be only local, and both are upper limits.

| T (K) | Hops | Ions beyond 2 Å | Beyond 6 Å | Other atoms moved (%) | D (cm²/s) | Principal values of D (cm²/s) | σ, independent (S/cm) | σ, together (S/cm) |
| --- | --- | --- | --- | --- | --- | --- | --- | --- |
| 300 | 2 | 6 | 0 | 0 | not resolved |  |  |  |
| 610 | 100 | 70 | 0 | 0 | at most 7.91e-7 ± 1.05e-7 | 1.14e-6, 1.01e-6, 2.19e-7 | 1.20e-1 | 2.20e-1 ± 4.37e-2 |
| 910 | 379 | 187 | 9 | 0 | 2.98e-6 ± 1.87e-7 | 3.90e-6, 3.51e-6, 1.52e-6 | 2.97e-1 | 5.22e-1 ± 1.41e-1 |
| 1220 | 829 | 250 | 69 | 0 | 7.47e-6 ± 4.05e-7 | 9.43e-6, 8.45e-6, 4.53e-6 | 5.44e-1 | 7.80e-1 ± 2.01e-1 |
| 1520 | 2538 | 263 | 192 | 0 | 2.92e-5 ± 2.71e-6 | 4.08e-5, 2.95e-5, 1.74e-5 | 1.66e0 | 1.39e0 ± 2.42e-1 |

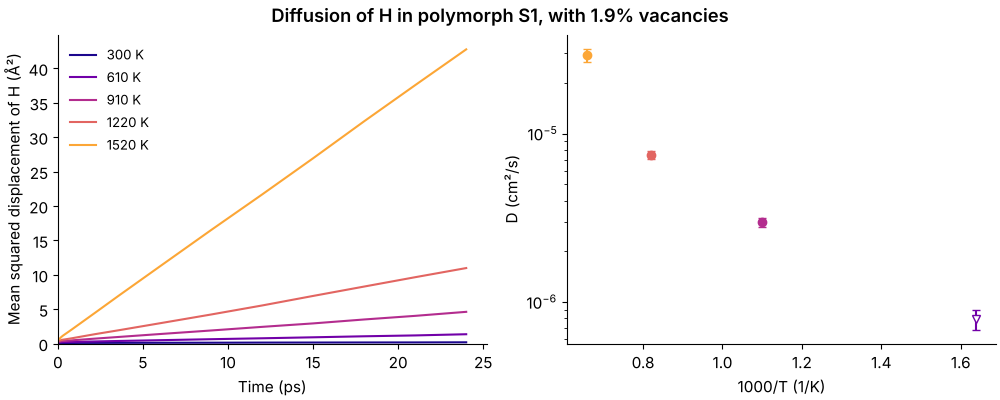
The mean squared displacement of H in polymorph S1 with 1.9% of its sites empty, and its diffusion coefficient against inverse temperature in the runs with a resolved D and an intact framework. Open triangles are upper limits, from runs in which under two ions went 6 Å, and no line is fitted to them.

At 1520 K the slope is 1.754 Å²/ps, so D = 1.754/6 Å²/ps = 2.92 × 10⁻⁵ cm²/s. There n = 265/5693 Å³ = 4.65 × 10²² cm⁻³, q = e and kT = 0.1310 eV. So σ = 4.65 × 10²² × 1.602 × 10⁻¹⁹ × 2.92 × 10⁻⁵ / 0.1310 = 1.66 S/cm.

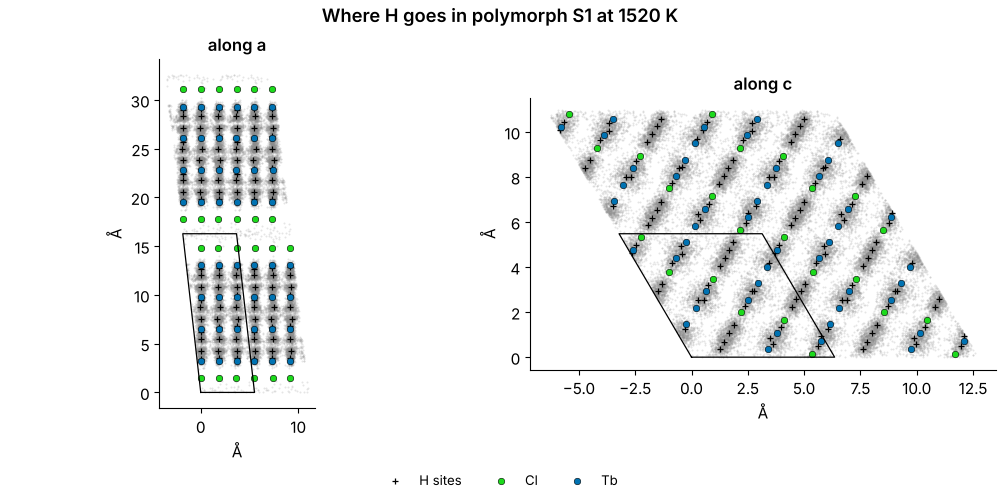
The positions that H took in polymorph S1 at 1520 K (small dots), from 40 frames folded into one cell and repeated. Crosses are its sites at rest, and circles the other atoms.

With 5 vacancies on 270 H sites (1.9%), H has a D of 2.9 × 10⁻⁵ cm²/s at 1520 K, which by Nernst and Einstein is a conductivity of 1.7 S/cm. The runs don't lie on one Arrhenius line, so no activation energy is given. The number of vacancies was chosen and not calculated. The perfect crystal's D at 1525 K is 1.51 × 10⁻⁵/2.92 × 10⁻⁵ = 52% of that with vacancies at 1520 K. So there much of the motion needs no vacancy put in, and a colder crystal need not follow the same trend.

At 1520 K the least principal value of D is 43% of the greatest, so the ions cross the crystal in all three directions, by ways for which there is no converged band.

## Field gradients at the nuclei of Tb2H5Cl, polymorph S1

A nucleus with a spin above 1/2 isn't spherical, so its energy depends on its direction in the gradient of the electric field at its site. That gradient is a traceless tensor, zero at a cubic site, and comes mostly from the atom's own p and d electrons close to the nucleus. It is therefore a sensitive mark of how a site is bonded. Its principal values are ordered so that |Vxx| ≤ |Vyy| ≤ |Vzz|, and it is described by Vzz and the asymmetry η = |Vxx − Vyy|/|Vzz|. The sign of Vzz means little where η is near 1.

VASP finds the tensor from the all-electron density that the PAW method rebuilds inside each atom. The structures are held as they were relaxed in r²SCAN+rVV10, and the dispersion term, which hardly touches the density, is left out here. Each run is made in r²SCAN and again in LAK, a meta-GGA of another design, and the difference is the error bar. Each functional has its own zero of total energy, so the two energies can't be compared. The bar shows how far a value hangs on the functional, and leaves out the error of the structure, vibrations and spin–orbit coupling. Like atoms' values are averaged. A gradient under 0.005×10²¹ V/m² is within the numerical noise, and gets no η or coupling.

The coupling C_Q = eQVzz/h sets the levels of H = h C_Q [3Iz² − I(I + 1) + η(Ix² − Iy²)]/(4I(2I − 1)), whose transitions in no magnetic field are the lines of quadrupole resonance. Nuclear constants, which are inputs: ²H, spin 1, Q = 2.858 mb; ³⁵Cl, spin 3/2, Q = -81.7 mb.

Polymorph S1 has the space group P1 and 48 atoms in its cell. Taken as metals: TbH3. The 4f shell of Tb is frozen in the core, without spin.

For reference, TbH3 and TbH2Cl are relaxed in the same way and put through the same calculation. They made up the lowest mixture of competing phases at 0 K in the learned potential of the structure search. DFT may favour another mixture, so a sample that split could hold other phases, with other spectra.

Values at Tb are in VASP's tables but aren't used, since they hang on shells that this calculation treats poorly.

### Tb2H5Cl, polymorph S1

Within 0.02 Å its space group is P1, and its cell of 48 atoms has these vectors in Å, which fix x, y and z: a₁ = (6.3850, 0.0001, -0.0008); a₂ = (3.1926, 5.5298, 0.0004); a₃ = (1.0719, 1.8481, 16.3644). Each atom's number in VASP's tables for this cell (a supercell has its own), its site and its fractional coordinates are:

```
  1 H1    0.49987 0.46626 0.60168
  2 H2    0.84666 0.45914 0.53656
  3 H3    0.83584 0.59419 0.26130
  4 H4    0.83334 0.87584 0.37380
  5 H5    0.48348 0.88514 0.33500
  6 H6    0.53447 0.84293 0.46283
  7 H7    0.48480 0.76373 0.73823
  8 H8    0.83338 0.93272 0.20386
  9 H9    0.82466 0.46765 0.66474
 10 H10   0.49979 0.40579 0.78256
 11 H11   0.16653 0.12690 0.61962
 12 H12   0.47107 0.17022 0.53656
 13 H13   0.51408 0.23025 0.26129
 14 H14   0.49999 0.52797 0.41724
 15 H15   0.18691 0.53904 0.33500
 16 H16   0.13520 0.54720 0.46284
 17 H17   0.17178 0.40576 0.73824
 18 H18   0.50005 0.59324 0.22224
 19 H19   0.52242 0.09774 0.66474
 20 H20   0.16644 0.06887 0.79331
 21 H21   0.83321 0.80721 0.57873
 22 H22   0.18202 0.83484 0.53655
 23 H23   0.15024 0.91592 0.26126
 24 H24   0.16667 0.19508 0.41588
 25 H25   0.82966 0.24239 0.33501
 26 H26   0.83023 0.14788 0.46286
 27 H27   0.84278 0.09247 0.73829
 28 H28   0.16671 0.26055 0.22034
 29 H29   0.15247 0.76996 0.66474
 30 H30   0.83313 0.74061 0.77803
 31 Cl1   0.83284 0.63086 0.09115
 32 Cl2   0.50529 0.69296 0.90863
 33 Cl3   0.49381 0.31063 0.09111
 34 Cl4   0.16485 0.36910 0.90865
 35 Cl5   0.17355 0.96997 0.09098
 36 Cl6   0.82911 0.02862 0.90884
 37 Tb1   0.50037 0.80184 0.60064
 38 Tb2   0.50232 0.93432 0.19959
 39 Tb3   0.83481 0.39811 0.80011
 40 Tb4   0.83270 0.53806 0.39880
 41 Tb5   0.16412 0.46707 0.60065
 42 Tb6   0.16425 0.60312 0.19959
 43 Tb7   0.49800 0.06668 0.80011
 44 Tb8   0.50388 0.19753 0.39880
 45 Tb9   0.83509 0.13081 0.60066
 46 Tb10  0.83355 0.26501 0.19960
 47 Tb11  0.16655 0.73494 0.80011
 48 Tb12  0.16340 0.86687 0.39881
```

| Site | Atoms in the cell | Neighbours (within 1.2 times either atom's nearest, as they are or scaled by covalent radii, with no atom but hydrogen between; a cation among anions lists only those) |
| --- | --- | --- |
| H1 | 1 | 3 Tb at 2.14 Å; 6 H at 2.38–2.38 Å |
| H2 | 1 | 7 H at 2.12–2.51 Å; 4 Tb at 2.26–2.50 Å |
| H3 | 1 | 6 H at 2.24–2.47 Å; 4 Tb at 2.25–2.46 Å; 1 Cl at 2.79 Å |
| H4 | 1 | 3 Tb at 2.14 Å; 6 H at 2.33–2.41 Å |
| H5 | 1 | 7 H at 2.12–2.47 Å; 4 Tb at 2.22–2.43 Å |
| H6 | 1 | 7 H at 2.12–2.51 Å; 4 Tb at 2.26–2.58 Å |
| H7 | 1 | 6 H at 2.24–2.49 Å; 4 Tb at 2.25–2.44 Å; 1 Cl at 2.79 Å |
| H8 | 1 | 3 Tb at 2.11 Å; 3 H at 2.24 Å; 3 Cl at 2.85 Å |
| H9 | 1 | 7 H at 2.12–2.49 Å; 4 Tb at 2.22–2.49 Å |
| H10 | 1 | 3 Tb at 2.15 Å; 3 H at 2.26 Å; 3 Cl at 2.96 Å |
| H11 | 1 | 3 Tb at 2.15 Å; 6 H at 2.35–2.41 Å |
| H12 | 1 | 7 H at 2.12–2.51 Å; 4 Tb at 2.26–2.50 Å |
| H13 | 1 | 6 H at 2.24–2.47 Å; 4 Tb at 2.25–2.46 Å; 1 Cl at 2.79 Å |
| H14 | 1 | 3 Tb at 2.16 Å; 6 H at 2.35–2.46 Å |
| H15 | 1 | 7 H at 2.12–2.47 Å; 4 Tb at 2.22–2.43 Å |
| H16 | 1 | 7 H at 2.12–2.51 Å; 4 Tb at 2.26–2.58 Å |
| H17 | 1 | 6 H at 2.24–2.49 Å; 4 Tb at 2.25–2.44 Å; 1 Cl at 2.79 Å |
| H18 | 1 | 3 Tb at 2.17 Å; 3 H at 2.28 Å; 3 Cl at 3.01 Å |
| H19 | 1 | 7 H at 2.12–2.49 Å; 4 Tb at 2.22–2.49 Å |
| H20 | 1 | 3 Tb at 2.12 Å; 3 H at 2.24 Å; 3 Cl at 2.87 Å |
| H21 | 1 | 3 Tb at 2.15 Å; 6 H at 2.37–2.46 Å |
| H22 | 1 | 7 H at 2.12–2.51 Å; 4 Tb at 2.26–2.50 Å |
| H23 | 1 | 6 H at 2.24–2.47 Å; 4 Tb at 2.25–2.46 Å; 1 Cl at 2.79 Å |
| H24 | 1 | 3 Tb at 2.16 Å; 6 H at 2.38–2.47 Å |
| H25 | 1 | 7 H at 2.12–2.47 Å; 4 Tb at 2.22–2.43 Å |
| H26 | 1 | 7 H at 2.12–2.51 Å; 4 Tb at 2.26–2.58 Å |
| H27 | 1 | 6 H at 2.24–2.49 Å; 4 Tb at 2.25–2.44 Å; 1 Cl at 2.79 Å |
| H28 | 1 | 3 Tb at 2.16 Å; 3 H at 2.27 Å; 3 Cl at 2.99 Å |
| H29 | 1 | 7 H at 2.12–2.49 Å; 4 Tb at 2.22–2.49 Å |
| H30 | 1 | 3 Tb at 2.16 Å; 3 H at 2.29 Å; 3 Cl at 3.00 Å |
| Cl1 | 1 | 3 Tb at 2.75–2.78 Å; 4 H at 2.79–3.01 Å |
| Cl2 | 1 | 3 Tb at 2.76–2.78 Å; 4 H at 2.79–3.00 Å |
| Cl3 | 1 | 3 Tb at 2.75–2.78 Å; 4 H at 2.79–3.01 Å |
| Cl4 | 1 | 3 Tb at 2.76–2.79 Å; 4 H at 2.79–3.00 Å |
| Cl5 | 1 | 3 Tb at 2.75–2.78 Å; 4 H at 2.79–3.01 Å |
| Cl6 | 1 | 3 Tb at 2.76–2.79 Å; 4 H at 2.79–3.00 Å |
| Tb1 | 1 | 11 H at 2.14–2.50 Å |
| Tb2 | 1 | 7 H at 2.11–2.46 Å; 3 Cl at 2.75–2.78 Å |
| Tb3 | 1 | 7 H at 2.12–2.44 Å; 3 Cl at 2.76–2.79 Å |
| Tb4 | 1 | 11 H at 2.14–2.58 Å |
| Tb5 | 1 | 11 H at 2.14–2.50 Å |
| Tb6 | 1 | 7 H at 2.11–2.46 Å; 3 Cl at 2.75–2.78 Å |
| Tb7 | 1 | 7 H at 2.12–2.44 Å; 3 Cl at 2.76–2.79 Å |
| Tb8 | 1 | 11 H at 2.14–2.58 Å |
| Tb9 | 1 | 11 H at 2.14–2.50 Å |
| Tb10 | 1 | 7 H at 2.11–2.46 Å; 3 Cl at 2.75–2.78 Å |
| Tb11 | 1 | 7 H at 2.12–2.44 Å; 3 Cl at 2.76–2.78 Å |
| Tb12 | 1 | 11 H at 2.14–2.58 Å |

The main run is in r²SCAN, on a 4×4×2 mesh of k-points. Its settings, its last cycles and its gradients are:

```
ENCUT = 600
LASPH = True
EDIFF = 9.6e-06
ISMEAR = 0
SIGMA = 0.03
METAGGA = R2SCAN
LEFG = True

       N       E                     dE             d eps       ncg     rms          rms(c)
DAV:   6    -0.565705890368E+03    0.11755E-03   -0.15385E-03  6264   0.115E-01    0.664E-02
DAV:   7    -0.565705887834E+03    0.25339E-05   -0.15880E-04  5968   0.305E-02    0.190E-02
DAV:   8    -0.565705886527E+03    0.13068E-05   -0.60988E-06  3776   0.102E-02
   1 F= -.56570589E+03 E0= -.56570589E+03  d E =-.415918E-17

Electric field gradients (V/A^2)
---------------------------------------------------------------------
 ion       V_xx      V_yy      V_zz      V_xy      V_xz      V_yz
---------------------------------------------------------------------
   1       2.935     2.941    -5.876    -0.002    -0.003    -0.002
   2      -0.737    -0.719     1.456     0.997    -0.087    -1.079
   3      -0.473    -1.418     1.891    -0.604    -0.403    -0.448
   4       2.734     2.740    -5.474    -0.002    -0.002    -0.001
   5      -0.223    -1.485     1.709    -0.147    -0.776    -0.140
   6      -2.146     0.675     1.470    -0.135    -1.266     0.187
   7      -0.453    -1.438     1.891     0.416    -0.448     0.330
   8       3.088     3.093    -6.180    -0.003    -0.002     0.001
   9      -0.731    -1.039     1.770    -0.775    -0.124    -0.878
  10       2.628     2.630    -5.258    -0.004    -0.002    -0.001
  11       2.791     2.798    -5.589    -0.002    -0.003    -0.001
  12      -1.589     0.132     1.457    -0.515    -0.889     0.616
  13      -0.662    -1.228     1.889     0.712    -0.185     0.570
  14       2.684     2.690    -5.375    -0.005    -0.002    -0.001
  15      -1.299    -0.411     1.709    -0.472     0.509    -0.600
  16      -0.144    -1.325     1.469     1.283     0.473    -1.190
  17      -0.838    -1.051     1.889    -0.636    -0.058    -0.551
  18       2.433     2.437    -4.870    -0.004    -0.002    -0.001
  19      -0.293    -1.473     1.766     0.516    -0.700     0.546
  20       3.018     3.024    -6.042    -0.004    -0.002    -0.000
  21       2.718     2.718    -5.436    -0.004    -0.002    -0.001
  22       0.144    -1.605     1.461    -0.497     0.980     0.465
  23      -1.700    -0.181     1.881    -0.110     0.584    -0.124
  24       2.681     2.681    -5.362    -0.000    -0.002     0.001
  25      -1.044    -0.663     1.706     0.616     0.267     0.740
  26       0.082    -1.554     1.473    -1.162     0.794     1.003
  27      -1.546    -0.336     1.881     0.216     0.505     0.220
  28       2.501     2.503    -5.004    -0.000    -0.003    -0.001
  29      -1.633    -0.133     1.766     0.245     0.823     0.331
  30       2.473     2.475    -4.948     0.001    -0.002    -0.000
  31      -0.859     0.102     0.757     0.329    -0.985    -1.633
  32      -1.151     0.274     0.878    -0.227    -1.267     0.920
  33      -0.498    -0.432     0.930    -0.596    -0.910     1.690
  34      -0.293    -0.648     0.942     0.730    -0.143    -1.555
  35      -0.131    -1.235     1.366     0.252     1.942    -0.028
  36      -0.244    -1.381     1.625    -0.514     1.449     0.675
  37     -32.992   -21.001    53.993     2.387   -10.286     5.024
  38     -35.620   -29.043    64.663    -0.734   -10.918    -1.803
  39     -31.230   -34.954    66.184     0.917     0.960    -9.734
  40     -16.858   -30.109    46.967    -2.323    -5.628   -10.017
  41     -21.991   -31.960    53.950     3.950     0.651   -11.475
  42     -31.358   -33.321    64.680     3.532     6.772    -9.251
  43     -34.387   -31.751    66.138     1.278    -8.188     3.590
  44     -24.873   -22.140    47.014     6.928    -5.851     9.764
  45     -26.249   -27.907    54.156    -6.260     9.564     6.296
  46     -29.958   -34.751    64.709    -2.822     4.104    10.796
  47     -33.571   -32.620    66.191    -2.254     7.133     6.016
  48     -28.921   -18.256    47.177    -4.612    11.423     0.035
```

For an error bar it is repeated in LAK, on a 4×4×2 mesh of k-points. Its settings, its last cycles and its gradients are:

```
ENCUT = 600
LASPH = True
EDIFF = 9.6e-06
ISMEAR = 0
SIGMA = 0.03
METAGGA = LAK
LEFG = True

       N       E                     dE             d eps       ncg     rms          rms(c)
DAV:  13     0.458221176762E+03    0.15649E-04   -0.63078E-06  3166   0.676E-03    0.482E-02
DAV:  14     0.458221192062E+03    0.15301E-04   -0.11160E-05  3414   0.889E-03    0.206E-02
DAV:  15     0.458221197738E+03    0.56759E-05   -0.74194E-06  3166   0.728E-03
   1 F= 0.45822120E+03 E0= 0.45822120E+03  d E =-.471338E-21

Electric field gradients (V/A^2)
---------------------------------------------------------------------
 ion       V_xx      V_yy      V_zz      V_xy      V_xz      V_yz
---------------------------------------------------------------------
   1       2.995     3.003    -5.998    -0.003    -0.002    -0.000
   2      -0.742    -0.720     1.462     1.019    -0.101    -1.117
   3      -0.482    -1.452     1.934    -0.621    -0.410    -0.459
   4       2.794     2.802    -5.596    -0.003     0.000     0.002
   5      -0.207    -1.513     1.720    -0.148    -0.805    -0.145
   6      -2.175     0.704     1.471    -0.137    -1.299     0.194
   7      -0.461    -1.471     1.932     0.427    -0.460     0.334
   8       3.165     3.172    -6.336    -0.004    -0.001     0.001
   9      -0.733    -1.043     1.775    -0.795    -0.123    -0.905
  10       2.684     2.688    -5.372    -0.005    -0.000     0.002
  11       2.851     2.859    -5.710    -0.003    -0.002     0.001
  12      -1.606     0.147     1.460    -0.528    -0.916     0.645
  13      -0.676    -1.256     1.933     0.731    -0.190     0.581
  14       2.737     2.743    -5.480    -0.006    -0.001     0.002
  15      -1.315    -0.403     1.718    -0.489     0.525    -0.624
  16      -0.132    -1.339     1.471     1.312     0.481    -1.221
  17      -0.855    -1.074     1.930    -0.653    -0.057    -0.564
  18       2.486     2.492    -4.978    -0.004    -0.001    -0.000
  19      -0.279    -1.495     1.773     0.529    -0.723     0.556
  20       3.088     3.096    -6.183    -0.005    -0.001     0.002
  21       2.773     2.776    -5.549    -0.006    -0.002     0.000
  22       0.162    -1.627     1.465    -0.503     1.018     0.471
  23      -1.741    -0.182     1.923    -0.114     0.596    -0.125
  24       2.730     2.733    -5.463    -0.001     0.000     0.004
  25      -1.056    -0.661     1.717     0.636     0.278     0.764
  26       0.097    -1.571     1.474    -1.186     0.816     1.025
  27      -1.582    -0.340     1.922     0.221     0.514     0.227
  28       2.551     2.555    -5.106    -0.001    -0.002    -0.000
  29      -1.652    -0.121     1.772     0.256     0.844     0.344
  30       2.527     2.531    -5.058    -0.001    -0.001     0.000
  31      -0.508     0.411     0.096     0.357    -1.064    -1.705
  32      -0.782     0.572     0.210    -0.218    -1.367     0.975
  33      -0.247    -0.030     0.277    -0.609    -0.944     1.797
  34       0.028    -0.301     0.273     0.740    -0.146    -1.647
  35       0.225    -0.967     0.742     0.252     2.055    -0.069
  36       0.077    -1.108     1.030    -0.463     1.544     0.719
  37     -37.577   -24.195    61.772     2.199   -11.513     5.945
  38     -40.094   -36.546    76.640    -0.926   -11.807    -1.944
  39     -37.691   -40.744    78.434    -0.263     1.249   -10.465
  40     -19.860   -33.911    53.771    -1.591    -7.029   -11.108
  41     -25.829   -36.006    61.835     4.598     0.371   -13.002
  42     -38.227   -38.425    76.652     2.355     7.265   -10.099
  43     -39.218   -39.147    78.365     1.497    -8.804     3.616
  44     -29.222   -24.563    53.785     6.800    -6.154    11.527
  45     -29.711   -32.365    62.075    -6.762    11.024     6.909
  46     -36.497   -40.237    76.734    -1.613     4.473    11.721
  47     -40.509   -37.958    78.468    -1.500     7.444     6.706
  48     -31.732   -22.237    53.970    -5.277    13.101    -0.676
```

At Cl5, atom 35 of the table, the tensor's principal values are -1.10, -1.60 and 2.70 V/Å². As 1 V/Å² is 10²⁰ V/m², Vzz = 0.270×10²¹ V/m², and η = |-0.110 − (-0.160)|/0.270 = 0.19. Its coupling is C_Q = eQVzz/h = 0.02418 × (-81.7) × (0.270) = -0.534 MHz.

| Site | Atoms | Vzz (10²¹ V/m²) | η |
| --- | --- | --- | --- |
| H1 | 1 | -0.588 ± 0.012 | 0.00 ± <0.01 |
| H2 | 1 | +0.199 ± 0.004 | 0.90 ± 0.01 |
| H3 | 1 | +0.199 ± 0.004 | 0.81 ± <0.01 |
| H4 | 1 | -0.547 ± 0.012 | 0.00 ± <0.01 |
| H5 | 1 | +0.198 ± 0.003 | 0.53 ± <0.01 |
| H6 | 1 | -0.255 ± 0.005 | 0.50 ± 0.01 |
| H7 | 1 | +0.199 ± 0.004 | 0.66 ± <0.01 |
| H8 | 1 | -0.618 ± 0.016 | 0.00 ± <0.01 |
| H9 | 1 | +0.203 ± 0.002 | 0.82 ± 0.01 |
| H10 | 1 | -0.526 ± 0.011 | 0.00 ± <0.01 |
| H11 | 1 | -0.559 ± 0.012 | 0.00 ± <0.01 |
| H12 | 1 | +0.199 ± 0.004 | 0.90 ± 0.01 |
| H13 | 1 | +0.199 ± 0.005 | 0.81 ± <0.01 |
| H14 | 1 | -0.538 ± 0.010 | 0.00 ± <0.01 |
| H15 | 1 | +0.198 ± 0.003 | 0.53 ± <0.01 |
| H16 | 1 | -0.254 ± 0.005 | 0.50 ± 0.01 |
| H17 | 1 | +0.199 ± 0.004 | 0.66 ± <0.01 |
| H18 | 1 | -0.487 ± 0.011 | 0.00 ± <0.01 |
| H19 | 1 | +0.202 ± 0.002 | 0.81 ± 0.01 |
| H20 | 1 | -0.604 ± 0.014 | 0.00 ± <0.01 |
| H21 | 1 | -0.544 ± 0.011 | 0.00 ± <0.01 |
| H22 | 1 | +0.199 ± 0.004 | 0.90 ± 0.01 |
| H23 | 1 | +0.198 ± 0.004 | 0.81 ± <0.01 |
| H24 | 1 | -0.536 ± 0.010 | 0.00 ± <0.01 |
| H25 | 1 | +0.198 ± 0.003 | 0.53 ± 0.01 |
| H26 | 1 | -0.255 ± 0.004 | 0.50 ± 0.01 |
| H27 | 1 | +0.198 ± 0.004 | 0.66 ± <0.01 |
| H28 | 1 | -0.500 ± 0.010 | 0.00 ± <0.01 |
| H29 | 1 | +0.202 ± 0.002 | 0.82 ± 0.01 |
| H30 | 1 | -0.495 ± 0.011 | 0.00 ± <0.01 |
| Cl1 | 1 | +0.239 ± 0.007 | 0.30 ± 0.22 |
| Cl2 | 1 | +0.199 ± 0.014 | 0.79 ± 0.16 |
| Cl3 | 1 | +0.247 ± 0.008 | 0.27 ± 0.16 |
| Cl4 | 1 | +0.201 ± 0.015 | 0.80 ± 0.16 |
| Cl5 | 1 | +0.270 ± 0.014 | 0.19 ± 0.12 |
| Cl6 | 1 | +0.245 ± 0.025 | 0.65 ± 0.08 |

| Site | Nucleus | C_Q (MHz) | Lines with no applied or hyperfine field (MHz) |
| --- | --- | --- | --- |
| H1 | ²H | -0.041 ± 0.001 | 0.030, 0.030 |
| H2 | ²H | +0.014 ± <0.001 | 0.007, 0.013 |
| H3 | ²H | +0.014 ± <0.001 | 0.008, 0.013 |
| H4 | ²H | -0.038 ± 0.001 | 0.028, 0.028 |
| H5 | ²H | +0.014 ± <0.001 | 0.008, 0.012 |
| H6 | ²H | -0.018 ± <0.001 | 0.011, 0.015 |
| H7 | ²H | +0.014 ± <0.001 | 0.008, 0.013 |
| H8 | ²H | -0.043 ± 0.001 | 0.032, 0.032 |
| H9 | ²H | +0.014 ± <0.001 | 0.008, 0.013 |
| H10 | ²H | -0.036 ± 0.001 | 0.027, 0.027 |
| H11 | ²H | -0.039 ± 0.001 | 0.029, 0.029 |
| H12 | ²H | +0.014 ± <0.001 | 0.007, 0.013 |
| H13 | ²H | +0.014 ± <0.001 | 0.008, 0.013 |
| H14 | ²H | -0.037 ± 0.001 | 0.028, 0.028 |
| H15 | ²H | +0.014 ± <0.001 | 0.008, 0.012 |
| H16 | ²H | -0.018 ± <0.001 | 0.011, 0.015 |
| H17 | ²H | +0.014 ± <0.001 | 0.008, 0.013 |
| H18 | ²H | -0.034 ± 0.001 | 0.025, 0.025 |
| H19 | ²H | +0.014 ± <0.001 | 0.008, 0.013 |
| H20 | ²H | -0.042 ± 0.001 | 0.031, 0.031 |
| H21 | ²H | -0.038 ± 0.001 | 0.028, 0.028 |
| H22 | ²H | +0.014 ± <0.001 | 0.007, 0.013 |
| H23 | ²H | +0.014 ± <0.001 | 0.007, 0.013 |
| H24 | ²H | -0.037 ± 0.001 | 0.028, 0.028 |
| H25 | ²H | +0.014 ± <0.001 | 0.008, 0.012 |
| H26 | ²H | -0.018 ± <0.001 | 0.011, 0.015 |
| H27 | ²H | +0.014 ± <0.001 | 0.008, 0.013 |
| H28 | ²H | -0.035 ± 0.001 | 0.026, 0.026 |
| H29 | ²H | +0.014 ± <0.001 | 0.008, 0.013 |
| H30 | ²H | -0.034 ± 0.001 | 0.026, 0.026 |
| Cl1 | ³⁵Cl | -0.472 ± 0.014 | 0.239 |
| Cl2 | ³⁵Cl | -0.393 ± 0.027 | 0.216 |
| Cl3 | ³⁵Cl | -0.488 ± 0.015 | 0.247 |
| Cl4 | ³⁵Cl | -0.397 ± 0.030 | 0.218 |
| Cl5 | ³⁵Cl | -0.534 ± 0.028 | 0.268 |
| Cl6 | ³⁵Cl | -0.484 ± 0.049 | 0.258 |

### TbH3, a competing phase

Within 0.02 Å its space group is P63cm, and its cell of 24 atoms has these vectors in Å, which fix x, y and z: a₁ = (6.3413, 0.0000, 0.0000); a₂ = (-3.1707, 5.4917, 0.0000); a₃ = (0.0000, 0.0000, 6.6231). Each atom's number in VASP's tables for this cell (a supercell has its own), its site and its fractional coordinates are:

```
  1 H1    0.35694 0.00000 0.58820
  2 H1    0.00000 0.35694 0.58820
  3 H1    0.64306 0.64306 0.58820
  4 H2    0.00000 0.00000 0.68121
  5 H3    0.66667 0.33333 0.79440
  6 H3    0.33333 0.66667 0.79440
  7 H4    0.69936 0.69935 0.90675
  8 H4    0.30065 0.00000 0.90675
  9 H4    0.00000 0.30064 0.90675
 10 H1    0.35694 0.35694 0.08821
 11 H1    0.00000 0.64306 0.08821
 12 H1    0.64306 0.00000 0.08821
 13 H2    0.00000 0.00000 0.18121
 14 H3    0.66667 0.33333 0.29440
 15 H3    0.33333 0.66667 0.29440
 16 H4    0.69936 0.00000 0.40675
 17 H4    0.30065 0.30064 0.40675
 18 H4    0.00000 0.69935 0.40675
 19 Tb1   0.67052 0.00000 0.74708
 20 Tb1   0.00000 0.67052 0.74708
 21 Tb1   0.32948 0.32948 0.74708
 22 Tb1   0.32948 0.00000 0.24708
 23 Tb1   0.67052 0.67052 0.24708
 24 Tb1   0.00000 0.32948 0.24708
```

| Site | Atoms in the cell | Neighbours (within 1.2 times either atom's nearest, as they are or scaled by covalent radii, with no atom but hydrogen between; a cation among anions lists only those) |
| --- | --- | --- |
| H1 | 6 | 7 H at 2.14–2.48 Å; 4 Tb at 2.25–2.42 Å |
| H2 | 2 | 3 Tb at 2.13 Å; 6 H at 2.35–2.42 Å |
| H3 | 4 | 3 Tb at 2.15 Å; 6 H at 2.35–2.46 Å |
| H4 | 6 | 7 H at 2.14–2.48 Å; 4 Tb at 2.26–2.57 Å |
| Tb1 | 6 | 11 H at 2.13–2.57 Å |

The main run is in r²SCAN, on a 8×8×6 mesh of k-points. Its settings, its last cycles and its gradients are:

```
ENCUT = 600
LASPH = True
EDIFF = 4.8e-06
ISMEAR = 0
SIGMA = 0.1
METAGGA = R2SCAN
LEFG = True

       N       E                     dE             d eps       ncg     rms          rms(c)
DAV:   4    -0.266850868558E+03   -0.13533E-03   -0.47321E-04  5664   0.100E-01    0.110E-01
DAV:   5    -0.266850822148E+03    0.46410E-04   -0.28918E-04  5656   0.619E-02    0.484E-02
DAV:   6    -0.266850819843E+03    0.23050E-05   -0.26662E-05  5368   0.225E-02
   1 F= -.26685082E+03 E0= -.26685068E+03  d E =-.278274E-03

Electric field gradients (V/A^2)
---------------------------------------------------------------------
 ion       V_xx      V_yy      V_zz      V_xy      V_xz      V_yz
---------------------------------------------------------------------
   1       0.173    -1.530     1.357     0.002     0.995     0.000
   2      -1.106    -0.251     1.357    -0.736    -0.497     0.862
   3      -1.106    -0.252     1.358     0.740    -0.497    -0.861
   4       2.768     2.771    -5.539     0.003     0.000     0.000
   5       2.732     2.733    -5.465     0.000     0.000     0.000
   6       2.732     2.732    -5.465     0.000     0.000     0.000
   7      -0.042    -1.459     1.501    -1.227    -0.624    -1.081
   8      -2.174     0.673     1.501     0.003     1.248     0.000
   9      -0.042    -1.459     1.501     1.234    -0.624     1.081
  10      -1.106    -0.252     1.358     0.740     0.497     0.862
  11      -1.106    -0.251     1.357    -0.736     0.498    -0.861
  12       0.173    -1.530     1.357     0.002    -0.995     0.000
  13       2.768     2.771    -5.539     0.003     0.000     0.000
  14       2.732     2.732    -5.465     0.000     0.000     0.000
  15       2.732     2.733    -5.465     0.000     0.000     0.000
  16      -2.174     0.673     1.501     0.003    -1.248     0.000
  17      -0.042    -1.459     1.501    -1.227     0.624     1.081
  18      -0.042    -1.459     1.501     1.234     0.624    -1.081
  19     -41.764   -18.628    60.392    -0.000   -14.762     0.000
  20     -24.412   -35.980    60.392    10.018     7.381   -12.784
  21     -24.412   -35.980    60.392   -10.018     7.381    12.785
  22     -41.764   -18.629    60.393     0.001    14.762    -0.000
  23     -24.413   -35.980    60.393   -10.018    -7.381   -12.785
  24     -24.413   -35.980    60.393    10.018    -7.381    12.784
```

For an error bar it is repeated in LAK, on a 8×8×6 mesh of k-points. Its settings, its last cycles and its gradients are:

```
ENCUT = 600
LASPH = True
EDIFF = 4.8e-06
ISMEAR = 0
SIGMA = 0.1
METAGGA = LAK
LEFG = True

       N       E                     dE             d eps       ncg     rms          rms(c)
DAV:   8     0.225063221604E+03    0.55427E-04   -0.22127E-05  4960   0.215E-02    0.187E-01
DAV:   9     0.225063240335E+03    0.18732E-04   -0.24842E-04  5648   0.589E-02    0.133E-01
DAV:  10     0.225063241852E+03    0.15171E-05   -0.30590E-05  5176   0.227E-02
   1 F= 0.22506324E+03 E0= 0.22506324E+03  d E =-.437933E-05

Electric field gradients (V/A^2)
---------------------------------------------------------------------
 ion       V_xx      V_yy      V_zz      V_xy      V_xz      V_yz
---------------------------------------------------------------------
   1       0.191    -1.562     1.371     0.002     1.037     0.000
   2      -1.126    -0.245     1.371    -0.758    -0.519     0.899
   3      -1.126    -0.246     1.372     0.762    -0.519    -0.898
   4       2.822     2.826    -5.648     0.003     0.000     0.000
   5       2.780     2.781    -5.561     0.000     0.000     0.000
   6       2.780     2.781    -5.561     0.000     0.000     0.000
   7      -0.033    -1.481     1.514    -1.254    -0.640    -1.108
   8      -2.211     0.697     1.514     0.003     1.279     0.000
   9      -0.033    -1.481     1.514     1.261    -0.640     1.108
  10      -1.126    -0.246     1.372     0.762     0.519     0.899
  11      -1.126    -0.245     1.371    -0.758     0.519    -0.898
  12       0.191    -1.562     1.371     0.002    -1.037     0.000
  13       2.822     2.826    -5.648     0.003     0.000     0.000
  14       2.780     2.781    -5.561     0.000     0.000     0.000
  15       2.780     2.781    -5.561     0.000     0.000     0.000
  16      -2.211     0.697     1.514     0.004    -1.279     0.000
  17      -0.033    -1.481     1.514    -1.254     0.640     1.108
  18      -0.033    -1.481     1.514     1.261     0.640    -1.108
  19     -45.938   -21.980    67.918    -0.000   -16.013     0.000
  20     -27.969   -39.948    67.918    10.374     8.006   -13.867
  21     -27.969   -39.948    67.917   -10.374     8.007    13.868
  22     -45.937   -21.981    67.918     0.001    16.013    -0.000
  23     -27.970   -39.948    67.918   -10.373    -8.007   -13.868
  24     -27.970   -39.948    67.918    10.374    -8.006    13.867
```

At H2, atom 4 of the table, the tensor's principal values are 2.77, 2.77 and -5.54 V/Å². As 1 V/Å² is 10²⁰ V/m², Vzz = -0.554×10²¹ V/m², and η = |0.277 − (0.277)|/0.554 = 0.00. Its coupling is C_Q = eQVzz/h = 0.02418 × (2.858) × (-0.554) = -0.038 MHz.

| Site | Atoms | Vzz (10²¹ V/m²) | η |
| --- | --- | --- | --- |
| H1 | 6 | +0.192 ± 0.005 | 0.59 ± 0.01 |
| H2 | 2 | -0.554 ± 0.011 | 0.00 ± <0.01 |
| H3 | 4 | -0.546 ± 0.010 | 0.00 ± <0.01 |
| H4 | 6 | -0.256 ± 0.005 | 0.48 ± 0.01 |

| Site | Nucleus | C_Q (MHz) | Lines with no applied or hyperfine field (MHz) |
| --- | --- | --- | --- |
| H1 | ²H | +0.013 ± <0.001 | 0.008, 0.012 |
| H2 | ²H | -0.038 ± 0.001 | 0.029, 0.029 |
| H3 | ²H | -0.038 ± 0.001 | 0.028, 0.028 |
| H4 | ²H | -0.018 ± <0.001 | 0.011, 0.015 |

### TbH2Cl, a competing phase

Within 0.02 Å its space group is R-3m, and its cell of 8 atoms has these vectors in Å, which fix x, y and z: a₁ = (-1.8532, 3.2098, 0.0000); a₂ = (1.8532, 3.2098, 0.0000); a₃ = (0.0000, 2.1399, -9.7436). Each atom's number in VASP's tables for this cell (a supercell has its own), its site and its fractional coordinates are:

```
  1 H1    0.18708 0.18708 0.43876
  2 H1    0.81292 0.81292 0.56124
  3 H2    0.45223 0.45223 0.64330
  4 H2    0.54777 0.54777 0.35670
  5 Cl1   0.28243 0.28243 0.15270
  6 Cl1   0.71757 0.71757 0.84730
  7 Tb1   0.11134 0.11134 0.66598
  8 Tb1   0.88866 0.88866 0.33402
```

| Site | Atoms in the cell | Neighbours (within 1.2 times either atom's nearest, as they are or scaled by covalent radii, with no atom but hydrogen between; a cation among anions lists only those) |
| --- | --- | --- |
| H1 | 2 | 4 Tb at 2.21–2.37 Å; 6 H at 2.28–2.45 Å; 1 Cl at 2.79 Å |
| H2 | 2 | 3 Tb at 2.15 Å; 3 H at 2.28 Å; 3 Cl at 2.92 Å |
| Cl1 | 2 | 3 Tb at 2.77 Å; 4 H at 2.79–2.92 Å |
| Tb1 | 2 | 7 H at 2.15–2.37 Å; 3 Cl at 2.77 Å |

The main run is in r²SCAN, on a 7×7×3 mesh of k-points. Its settings, its last cycles and its gradients are:

```
ENCUT = 600
LASPH = True
EDIFF = 1.6e-06
ISMEAR = 0
SIGMA = 0.03
METAGGA = R2SCAN
LEFG = True

       N       E                     dE             d eps       ncg     rms          rms(c)
DAV:   5    -0.996277175577E+02   -0.40583E-04   -0.45633E-04  3024   0.114E-01    0.468E-02
DAV:   6    -0.996277134004E+02    0.41573E-05   -0.53976E-05  2878   0.476E-02    0.148E-02
DAV:   7    -0.996277124201E+02    0.98027E-06   -0.76048E-06  2904   0.178E-02
   1 F= -.99627712E+02 E0= -.99627712E+02  d E =-.909437E-26

Electric field gradients (V/A^2)
---------------------------------------------------------------------
 ion       V_xx      V_yy      V_zz      V_xy      V_xz      V_yz
---------------------------------------------------------------------
   1      -1.128    -1.127     2.254     0.000    -0.000     0.000
   2      -1.128    -1.127     2.254     0.000    -0.000     0.000
   3       2.729     2.726    -5.455    -0.000    -0.000     0.000
   4       2.729     2.726    -5.455    -0.000     0.000     0.000
   5      -0.036    -0.035     0.071     0.000    -0.000    -0.001
   6      -0.036    -0.035     0.071     0.000    -0.000    -0.001
   7     -30.896   -30.896    61.791    -0.000     0.000    -0.000
   8     -30.896   -30.896    61.791    -0.000     0.000    -0.000
```

For an error bar it is repeated in LAK, on a 7×7×3 mesh of k-points. Its settings, its last cycles and its gradients are:

```
ENCUT = 600
LASPH = True
EDIFF = 1.6e-06
ISMEAR = 0
SIGMA = 0.03
METAGGA = LAK
LEFG = True

       N       E                     dE             d eps       ncg     rms          rms(c)
DAV:   8     0.777048684032E+02   -0.16551E-04   -0.14414E-05  2678   0.268E-02    0.124E-02
DAV:   9     0.777048705763E+02    0.21731E-05   -0.40773E-06  2390   0.143E-02    0.267E-03
DAV:  10     0.777048697892E+02   -0.78708E-06   -0.10442E-06  1416   0.718E-03
   1 F= 0.77704870E+02 E0= 0.77704870E+02  d E =-.547717E-14

Electric field gradients (V/A^2)
---------------------------------------------------------------------
 ion       V_xx      V_yy      V_zz      V_xy      V_xz      V_yz
---------------------------------------------------------------------
   1      -1.148    -1.147     2.296     0.000    -0.000     0.000
   2      -1.148    -1.147     2.296     0.000    -0.000     0.000
   3       2.797     2.794    -5.591    -0.000    -0.000     0.000
   4       2.797     2.794    -5.591    -0.000    -0.000     0.000
   5       0.362     0.363    -0.725     0.000     0.000    -0.001
   6       0.362     0.363    -0.725    -0.000    -0.000    -0.001
   7     -37.481   -37.481    74.961    -0.000    -0.000    -0.000
   8     -37.481   -37.481    74.961    -0.000     0.000    -0.000
```

At Cl1, atom 5 of the table, the tensor's principal values are -0.04, -0.04 and 0.07 V/Å². As 1 V/Å² is 10²⁰ V/m², Vzz = 0.007×10²¹ V/m², and η = |-0.004 − (-0.004)|/0.007 = 0.01. Its coupling is C_Q = eQVzz/h = 0.02418 × (-81.7) × (0.007) = -0.014 MHz.

| Site | Atoms | Vzz (10²¹ V/m²) | η |
| --- | --- | --- | --- |
| H1 | 2 | +0.225 ± 0.004 | 0.00 ± <0.01 |
| H2 | 2 | -0.545 ± 0.014 | 0.00 ± <0.01 |
| Cl1 | 2 | +0.007 ± 0.080 | 0.01 ± 0.01 |

| Site | Nucleus | C_Q (MHz) | Lines with no applied or hyperfine field (MHz) |
| --- | --- | --- | --- |
| H1 | ²H | +0.016 ± <0.001 | 0.012, 0.012 |
| H2 | ²H | -0.038 ± 0.001 | 0.028, 0.028 |
| Cl1 | ³⁵Cl | -0.014 ± 0.157 | 0.007 |

### Pictures

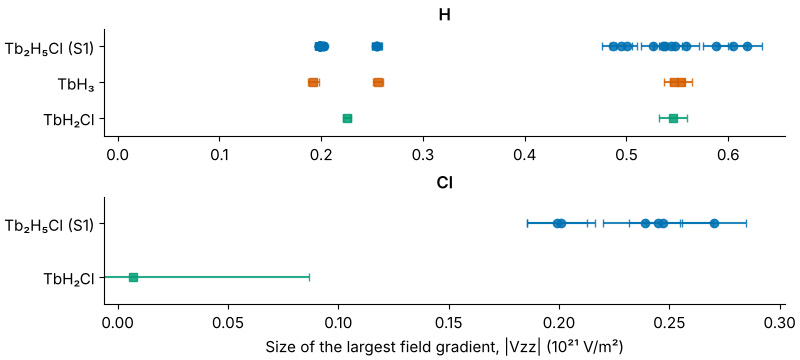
The size of the largest principal field gradient, |Vzz|, at each site of Tb2H5Cl (S1), as circles, and of its competing phases, as squares, in VASP's r²SCAN. A bar is the change to LAK. Each element has its own scale.

Each is the whole time from the start to the converged result. Like runs can differ several times over from one machine to another.

```
```

## Core-level photoemission of Tb2H5Cl, polymorph S1

A core electron's binding energy is the cost of taking it out, and has two parts. The first is the depth of its level in the ground state, which follows the electrostatic potential at the atom. The second is the energy that the other electrons gain as they screen the hole. The second's change between crystals can outweigh the first's, so both are calculated. What the hole adds to the depth is E(hole) − E(ground) + the level in that supercell + the images' correction, or in a metal less the Fermi level in place of that correction. Softer PAW files move the zero of all levels, so a supercell's level differs from that in the crystal's own cell.

The depths come from the crystal's own cell, in r²SCAN at a cutoff of 500 eV, on the structure that r²SCAN+rVV10 relaxed. They are repeated in LAK, a meta-GGA of another design, for an error bar. A level includes exchange and correlation, and feels the potential over its own shell, so its shifts differ from shell to shell, and from those of the electrostatic potential at the core. The holes are made one at a time in supercells, in the same functional at 450 eV with the atoms held, and with softer PAW files for the atoms that only screen. They are made on sites that are picked to differ in depth and in neighbours, and each other site takes the screening of the one that is most like it in both.

Every energy with a hole holds a constant of that atom's PAW file, so the sums below aren't binding energies, and only their differences between crystals or sites have meaning. Each crystal's energies are counted from its own valence top, or from its Fermi level if it has no gap. A spectrometer counts from the Fermi level, whose place in a gap depends on the sample, so a measurement would shift all of one insulator's lines together, and their spacings are the safer test. Spin–orbit partners, multiplets and satellites aren't calculated.

Polymorph S1 has the space group P1 and 48 atoms in its cell. Taken as metals: TbH3. The 4f shell of Tb is frozen in the core, without spin.

For reference, TbH3 and TbH2Cl are relaxed in the same way and put through the same calculation. They made up the lowest mixture of competing phases at 0 K in the learned potential of the structure search. DFT may favour another mixture, so a sample that split could hold other phases, with other spectra.

### Tb2H5Cl, polymorph S1

Within 0.02 Å its space group is P1, and its cell of 48 atoms has these vectors in Å, which fix x, y and z: a₁ = (6.3850, 0.0001, -0.0008); a₂ = (3.1926, 5.5298, 0.0004); a₃ = (1.0719, 1.8481, 16.3644). Each atom's number in VASP's tables for this cell (a supercell has its own), its site and its fractional coordinates are:

(This output is printed above, under “Field gradients at the nuclei of Tb2H5Cl, polymorph S1”.)

(This table is printed above, under “Field gradients at the nuclei of Tb2H5Cl, polymorph S1”.)

The ground state in r²SCAN, on a 4×4×2 mesh, where the highest filled level is at 2.6221 and the lowest empty one at 3.3237 eV. Its core levels, by atom, are:

```
       N       E                     dE             d eps       ncg     rms          rms(c)
DAV:   8    -0.565565694752E+03    0.13785E-05   -0.53018E-06  3544   0.673E-03
   1 F= -.56556569E+03 E0= -.56556569E+03  d E =-.617750E-17

the core state eigenenergies are
   1-
   2-
   3-
   4-
   5-
   6-
   7-
   8-
   9-
  10-
  11-
  12-
  13-
  14-
  15-
  16-
  17-
  18-
  19-
  20-
  21-
  22-
  23-
  24-
  25-
  26-
  27-
  28-
  29-
  30-
  31-  1s  -2776.0824  2s   -254.1323  2p   -193.0203
  32-  1s  -2776.0550  2s   -254.1048  2p   -192.9928
  33-  1s  -2776.0833  2s   -254.1330  2p   -193.0210
  34-  1s  -2776.0550  2s   -254.1047  2p   -192.9927
  35-  1s  -2776.0848  2s   -254.1338  2p   -193.0219
  36-  1s  -2776.0574  2s   -254.1060  2p   -192.9941
  37-  1s -52006.0187  2s  -8654.6908  2p  -7697.7822  3s  -1934.3887  3p  -1638.0849
       3d  -1252.8753  4s   -390.7663  4p   -292.3312  4d   -156.6984  4f     -8.1653
       5s    -46.9651
  38-  1s -52006.0394  2s  -8654.7108  2p  -7697.8023  3s  -1934.4082  3p  -1638.1044
       3d  -1252.8948  4s   -390.7849  4p   -292.3497  4d   -156.7166  4f     -8.1845
       5s    -46.9838
  39-  1s -52006.0077  2s  -8654.6791  2p  -7697.7706  3s  -1934.3763  3p  -1638.0726
       3d  -1252.8630  4s   -390.7528  4p   -292.3176  4d   -156.6845  4f     -8.1521
       5s    -46.9510
  40-  1s -52006.0291  2s  -8654.7013  2p  -7697.7928  3s  -1934.3996  3p  -1638.0959
       3d  -1252.8862  4s   -390.7780  4p   -292.3429  4d   -156.7102  4f     -8.1778
       5s    -46.9787
  41-  1s -52006.0187  2s  -8654.6909  2p  -7697.7823  3s  -1934.3887  3p  -1638.0850
       3d  -1252.8753  4s   -390.7664  4p   -292.3313  4d   -156.6984  4f     -8.1653
       5s    -46.9651
  42-  1s -52006.0392  2s  -8654.7106  2p  -7697.8021  3s  -1934.4080  3p  -1638.1043
       3d  -1252.8947  4s   -390.7848  4p   -292.3495  4d   -156.7165  4f     -8.1843
       5s    -46.9836
  43-  1s -52006.0077  2s  -8654.6791  2p  -7697.7706  3s  -1934.3763  3p  -1638.0725
       3d  -1252.8630  4s   -390.7527  4p   -292.3175  4d   -156.6844  4f     -8.1520
       5s    -46.9508
  44-  1s -52006.0294  2s  -8654.7016  2p  -7697.7930  3s  -1934.3999  3p  -1638.0961
       3d  -1252.8864  4s   -390.7782  4p   -292.3431  4d   -156.7104  4f     -8.1780
       5s    -46.9789
  45-  1s -52006.0194  2s  -8654.6916  2p  -7697.7830  3s  -1934.3894  3p  -1638.0857
       3d  -1252.8760  4s   -390.7670  4p   -292.3319  4d   -156.6991  4f     -8.1659
       5s    -46.9656
  46-  1s -52006.0395  2s  -8654.7109  2p  -7697.8024  3s  -1934.4083  3p  -1638.1046
       3d  -1252.8950  4s   -390.7851  4p   -292.3498  4d   -156.7167  4f     -8.1846
       5s    -46.9839
  47-  1s -52006.0076  2s  -8654.6790  2p  -7697.7705  3s  -1934.3762  3p  -1638.0724
       3d  -1252.8628  4s   -390.7527  4p   -292.3174  4d   -156.6843  4f     -8.1519
       5s    -46.9507
  48-  1s -52006.0296  2s  -8654.7018  2p  -7697.7933  3s  -1934.4001  3p  -1638.0964
       3d  -1252.8866  4s   -390.7785  4p   -292.3434  4d   -156.7106  4f     -8.1782
       5s    -46.9791
```

The ground state in LAK, on a 4×4×2 mesh, where the highest filled level is at 2.6234 and the lowest empty one at 3.6225 eV. Its core levels, by atom, are:

```
       N       E                     dE             d eps       ncg     rms          rms(c)
DAV:  13     0.458292830134E+03   -0.90611E-05   -0.17306E-05  4184   0.125E-02
   1 F= 0.45829283E+03 E0= 0.45829283E+03  d E =-.199483E-21

the core state eigenenergies are
   1-
   2-
   3-
   4-
   5-
   6-
   7-
   8-
   9-
  10-
  11-
  12-
  13-
  14-
  15-
  16-
  17-
  18-
  19-
  20-
  21-
  22-
  23-
  24-
  25-
  26-
  27-
  28-
  29-
  30-
  31-  1s  -2780.7907  2s   -256.6841  2p   -195.4224
  32-  1s  -2780.7612  2s   -256.6551  2p   -195.3934
  33-  1s  -2780.7920  2s   -256.6851  2p   -195.4234
  34-  1s  -2780.7615  2s   -256.6552  2p   -195.3935
  35-  1s  -2780.7953  2s   -256.6874  2p   -195.4258
  36-  1s  -2780.7663  2s   -256.6585  2p   -195.3969
  37-  1s -52035.8437  2s  -8672.0897  2p  -7716.7036  3s  -1941.4745  3p  -1645.5401
       3d  -1261.5329  4s   -394.3928  4p   -295.9137  4d   -160.0348  4f    -10.1703
       5s    -47.5587
  38-  1s -52035.8529  2s  -8672.0990  2p  -7716.7129  3s  -1941.4842  3p  -1645.5498
       3d  -1261.5426  4s   -394.4029  4p   -295.9238  4d   -160.0448  4f    -10.1821
       5s    -47.5734
  39-  1s -52035.8178  2s  -8672.0640  2p  -7716.6780  3s  -1941.4493  3p  -1645.5149
       3d  -1261.5077  4s   -394.3681  4p   -295.8890  4d   -160.0101  4f    -10.1474
       5s    -47.5387
  40-  1s -52035.8576  2s  -8672.1035  2p  -7716.7174  3s  -1941.4886  3p  -1645.5542
       3d  -1261.5470  4s   -394.4074  4p   -295.9283  4d   -160.0495  4f    -10.1855
       5s    -47.5748
  41-  1s -52035.8436  2s  -8672.0896  2p  -7716.7035  3s  -1941.4744  3p  -1645.5400
       3d  -1261.5328  4s   -394.3928  4p   -295.9137  4d   -160.0348  4f    -10.1703
       5s    -47.5588
  42-  1s -52035.8526  2s  -8672.0987  2p  -7716.7126  3s  -1941.4839  3p  -1645.5495
       3d  -1261.5423  4s   -394.4027  4p   -295.9235  4d   -160.0446  4f    -10.1819
       5s    -47.5732
  43-  1s -52035.8177  2s  -8672.0639  2p  -7716.6778  3s  -1941.4491  3p  -1645.5147
       3d  -1261.5075  4s   -394.3679  4p   -295.8888  4d   -160.0099  4f    -10.1472
       5s    -47.5385
  44-  1s -52035.8578  2s  -8672.1037  2p  -7716.7176  3s  -1941.4888  3p  -1645.5544
       3d  -1261.5472  4s   -394.4076  4p   -295.9285  4d   -160.0496  4f    -10.1856
       5s    -47.5748
  45-  1s -52035.8444  2s  -8672.0904  2p  -7716.7043  3s  -1941.4752  3p  -1645.5408
       3d  -1261.5336  4s   -394.3935  4p   -295.9144  4d   -160.0355  4f    -10.1710
       5s    -47.5593
  46-  1s -52035.8531  2s  -8672.0992  2p  -7716.7132  3s  -1941.4844  3p  -1645.5500
       3d  -1261.5428  4s   -394.4031  4p   -295.9240  4d   -160.0451  4f    -10.1824
       5s    -47.5736
  47-  1s -52035.8178  2s  -8672.0640  2p  -7716.6779  3s  -1941.4492  3p  -1645.5148
       3d  -1261.5076  4s   -394.3680  4p   -295.8889  4d   -160.0100  4f    -10.1473
       5s    -47.5386
  48-  1s -52035.8579  2s  -8672.1038  2p  -7716.7178  3s  -1941.4890  3p  -1645.5545
       3d  -1261.5473  4s   -394.4077  4p   -295.9286  4d   -160.0498  4f    -10.1858
       5s    -47.5750
```

A level's depth is the highest filled level less its own energy:

| Site | Shell | Depth in r²SCAN (eV) | Depth in LAK (eV) |
| --- | --- | --- | --- |
| Cl1 | 2p | 195.642 | 198.046 |
| Cl2 | 2p | 195.615 | 198.017 |
| Cl3 | 2p | 195.643 | 198.047 |
| Cl4 | 2p | 195.615 | 198.017 |
| Cl5 | 2p | 195.644 | 198.049 |
| Cl6 | 2p | 195.616 | 198.020 |
| Tb1 | 3d | 1255.497 | 1264.156 |
| Tb2 | 3d | 1255.517 | 1264.166 |
| Tb3 | 3d | 1255.485 | 1264.131 |
| Tb4 | 3d | 1255.508 | 1264.170 |
| Tb5 | 3d | 1255.497 | 1264.156 |
| Tb6 | 3d | 1255.517 | 1264.166 |
| Tb7 | 3d | 1255.485 | 1264.131 |
| Tb8 | 3d | 1255.509 | 1264.171 |
| Tb9 | 3d | 1255.498 | 1264.157 |
| Tb10 | 3d | 1255.517 | 1264.166 |
| Tb11 | 3d | 1255.485 | 1264.131 |
| Tb12 | 3d | 1255.509 | 1264.171 |

Its holes are made in a supercell of 144 atoms, in which a hole's images lie at least 11.1 Å away. The electron leaves the cell, whose charge a uniform background cancels.

The charge's images are screened by the electrons' permittivity, which r²SCAN gives, for independent particles and at zero frequency, as:

```
  frequency dependent      REAL DIELECTRIC FUNCTION (independent particle, no local field effects) density-density
     E(ev)        X           Y           Z
  ------------------------------------------------
    0.000000    5.993448    5.993814    5.189293
```

Only the diagonal is shown and used.

With it, Ewald's sum for a point charge in this supercell gives 0.267 eV, which the images have taken off the hole's energy and is added back.

A hole in Cl1's 2p shell, on a 3×3×2 mesh. The settings with the hole are below, and then the last cycles without it and with it.

```
ENCUT = 450
LREAL = Auto
NBANDS = 292
ISMEAR = 0
SIGMA = 0.03
METAGGA = R2SCAN
ICORELEVEL = 2
CLNT = 2
CLN = 2
CLL = 1
CLZ = 1
NELECT = 540.0

       N       E                     dE             d eps       ncg     rms          rms(c)
DAV:   7    -0.169711014646E+04   -0.76648E-04   -0.19912E-03  5200   0.861E-02    0.704E-02
DAV:   8    -0.169711010418E+04    0.42284E-04   -0.19549E-04  3328   0.301E-02
   1 F= -.16971101E+04 E0= -.16971101E+04  d E =-.716058E-14
the core state eigenenergies are
  91-  1s  -2776.0131  2s   -254.0634  2p   -192.9514

       N       E                     dE             d eps       ncg     rms          rms(c)
DAV:  14    -0.178470825859E+04    0.32138E-03   -0.87687E-04  5424   0.520E-02    0.389E-01
DAV:  15    -0.178470820672E+04    0.51875E-04   -0.50299E-04  5384   0.721E-02
   1 F= -.17847082E+04 E0= -.17847082E+04  d E =-.248990E-13
```

VASP's list of core levels for the supercell without the hole has it at -192.9514 eV. So the hole adds (-1784.708) − (-1697.110) + (-192.951) + 0.267 = -280.282 eV to the level's depth.

A hole in Tb4's 3d shell, on a 3×3×2 mesh. The settings with the hole are below, and then the last cycles without it and with it.

```
ENCUT = 450
LREAL = Auto
NBANDS = 292
ISMEAR = 0
SIGMA = 0.03
METAGGA = R2SCAN
ICORELEVEL = 2
CLNT = 3
CLN = 3
CLL = 2
CLZ = 1
NELECT = 540.0

       N       E                     dE             d eps       ncg     rms          rms(c)
DAV:   7    -0.169711344926E+04   -0.61904E-04   -0.18729E-03  5176   0.837E-02    0.702E-02
DAV:   8    -0.169711340586E+04    0.43401E-04   -0.19760E-04  3328   0.301E-02
   1 F= -.16971134E+04 E0= -.16971134E+04  d E =-.428941E-13
the core state eigenenergies are
 109-  1s -52005.9523  2s  -8654.6247  2p  -7697.7161  3s  -1934.3232  3p  -1638.0195
       3d  -1252.8097  4s   -390.7019  4p   -292.2669  4d   -156.6342  4f     -8.1019
       5s    -46.9033

       N       E                     dE             d eps       ncg     rms          rms(c)
DAV:  16    -0.169080527963E+04    0.12231E-02   -0.38139E-03  5656   0.980E-02    0.644E-01
DAV:  17    -0.169080535122E+04   -0.71586E-04   -0.36546E-04  4152   0.371E-02
   1 F= -.16908054E+04 E0= -.16908054E+04  d E =-.227523E-11
```

VASP's list of core levels for the supercell without the hole has it at -1252.8097 eV. So the hole adds (-1690.805) − (-1697.113) + (-1252.810) + 0.267 = -1246.234 eV to the level's depth.

A hole in Tb11's 3d shell, on a 3×3×2 mesh. The settings with the hole are below, and then the last cycles without it and with it.

```
ENCUT = 450
LREAL = Auto
NBANDS = 292
ISMEAR = 0
SIGMA = 0.03
METAGGA = R2SCAN
ICORELEVEL = 2
CLNT = 3
CLN = 3
CLL = 2
CLZ = 1
NELECT = 540.0

       N       E                     dE             d eps       ncg     rms          rms(c)
DAV:   7    -0.169711344926E+04   -0.61904E-04   -0.18729E-03  5176   0.837E-02    0.702E-02
DAV:   8    -0.169711340586E+04    0.43402E-04   -0.19760E-04  3328   0.301E-02
   1 F= -.16971134E+04 E0= -.16971134E+04  d E =-.428941E-13
the core state eigenenergies are
 109-  1s -52005.9308  2s  -8654.6022  2p  -7697.6937  3s  -1934.2995  3p  -1637.9958
       3d  -1252.7862  4s   -390.6761  4p   -292.2408  4d   -156.6077  4f     -8.0753
       5s    -46.8743

       N       E                     dE             d eps       ncg     rms          rms(c)
DAV:  13    -0.169073976958E+04   -0.98169E-04   -0.32715E-03  5760   0.101E-01    0.283E-01
DAV:  14    -0.169073979843E+04   -0.28851E-04   -0.27981E-04  3928   0.299E-02
   1 F= -.16907398E+04 E0= -.16907398E+04  d E =-.866934E-19
```

VASP's list of core levels for the supercell without the hole has it at -1252.7862 eV. So the hole adds (-1690.740) − (-1697.113) + (-1252.786) + 0.267 = -1246.145 eV to the level's depth.

| Site | Depth (eV) | Hole taken from | What it adds (eV) | Sum (eV) |
| --- | --- | --- | --- | --- |
| Cl1 | 195.642 | Cl1 | -280.282 | -84.640 |
| Cl2 | 195.615 | Cl1 | -280.282 | -84.667 |
| Cl3 | 195.643 | Cl1 | -280.282 | -84.639 |
| Cl4 | 195.615 | Cl1 | -280.282 | -84.667 |
| Cl5 | 195.644 | Cl1 | -280.282 | -84.638 |
| Cl6 | 195.616 | Cl1 | -280.282 | -84.666 |
| Tb1 | 1255.497 | Tb4 | -1246.234 | 9.263 |
| Tb2 | 1255.517 | Tb11 | -1246.145 | 9.372 |
| Tb3 | 1255.485 | Tb11 | -1246.145 | 9.340 |
| Tb4 | 1255.508 | Tb4 | -1246.234 | 9.274 |
| Tb5 | 1255.497 | Tb4 | -1246.234 | 9.263 |
| Tb6 | 1255.517 | Tb11 | -1246.145 | 9.372 |
| Tb7 | 1255.485 | Tb11 | -1246.145 | 9.340 |
| Tb8 | 1255.509 | Tb4 | -1246.234 | 9.274 |
| Tb9 | 1255.498 | Tb4 | -1246.234 | 9.264 |
| Tb10 | 1255.517 | Tb11 | -1246.145 | 9.372 |
| Tb11 | 1255.485 | Tb11 | -1246.145 | 9.340 |
| Tb12 | 1255.509 | Tb4 | -1246.234 | 9.274 |

### TbH3, a competing phase

Within 0.02 Å its space group is P63cm, and its cell of 24 atoms has these vectors in Å, which fix x, y and z: a₁ = (6.3413, 0.0000, 0.0000); a₂ = (-3.1707, 5.4917, 0.0000); a₃ = (0.0000, 0.0000, 6.6231). Each atom's number in VASP's tables for this cell (a supercell has its own), its site and its fractional coordinates are:

(This output is printed above, under “Field gradients at the nuclei of Tb2H5Cl, polymorph S1”.)

(This table is printed above, under “Field gradients at the nuclei of Tb2H5Cl, polymorph S1”.)

The ground state in r²SCAN, on a 6×6×5 mesh, where the Fermi level is at 2.6245 eV. Its core levels, by atom, are:

```
       N       E                     dE             d eps       ncg     rms          rms(c)
DAV:   6    -0.266793079182E+03    0.14685E-05   -0.24486E-05  2776   0.212E-02
   1 F= -.26679308E+03 E0= -.26679280E+03  d E =-.566807E-03

the core state eigenenergies are
   1-
   2-
   3-
   4-
   5-
   6-
   7-
   8-
   9-
  10-
  11-
  12-
  13-
  14-
  15-
  16-
  17-
  18-
  19-  1s -52005.9407  2s  -8654.6143  2p  -7697.7055  3s  -1934.3161  3p  -1638.0123
       3d  -1252.8022  4s   -390.7001  4p   -292.2655  4d   -156.6335  4f     -8.1062
       5s    -46.9159
  20-  1s -52005.9407  2s  -8654.6143  2p  -7697.7055  3s  -1934.3161  3p  -1638.0123
       3d  -1252.8022  4s   -390.7001  4p   -292.2655  4d   -156.6335  4f     -8.1062
       5s    -46.9159
  21-  1s -52005.9407  2s  -8654.6143  2p  -7697.7055  3s  -1934.3161  3p  -1638.0123
       3d  -1252.8022  4s   -390.7001  4p   -292.2655  4d   -156.6335  4f     -8.1062
       5s    -46.9159
  22-  1s -52005.9407  2s  -8654.6143  2p  -7697.7055  3s  -1934.3161  3p  -1638.0123
       3d  -1252.8022  4s   -390.7001  4p   -292.2655  4d   -156.6335  4f     -8.1062
       5s    -46.9158
  23-  1s -52005.9407  2s  -8654.6143  2p  -7697.7055  3s  -1934.3161  3p  -1638.0123
       3d  -1252.8022  4s   -390.7001  4p   -292.2655  4d   -156.6335  4f     -8.1062
       5s    -46.9158
  24-  1s -52005.9407  2s  -8654.6143  2p  -7697.7055  3s  -1934.3161  3p  -1638.0123
       3d  -1252.8022  4s   -390.7001  4p   -292.2655  4d   -156.6335  4f     -8.1062
       5s    -46.9158
```

The ground state in LAK, on a 6×6×5 mesh, where the Fermi level is at 2.8370 eV. Its core levels, by atom, are:

```
       N       E                     dE             d eps       ncg     rms          rms(c)
DAV:  13     0.225112121786E+03   -0.13825E-06   -0.62278E-07  1412   0.366E-03
   1 F= 0.22511212E+03 E0= 0.22511213E+03  d E =-.982374E-05

the core state eigenenergies are
   1-
   2-
   3-
   4-
   5-
   6-
   7-
   8-
   9-
  10-
  11-
  12-
  13-
  14-
  15-
  16-
  17-
  18-
  19-  1s -52035.7012  2s  -8671.9495  2p  -7716.5631  3s  -1941.3392  3p  -1645.4048
       3d  -1261.3970  4s   -394.2654  4p   -295.7869  4d   -159.9092  4f    -10.0518
       5s    -47.4538
  20-  1s -52035.7012  2s  -8671.9495  2p  -7716.5631  3s  -1941.3392  3p  -1645.4048
       3d  -1261.3970  4s   -394.2654  4p   -295.7869  4d   -159.9092  4f    -10.0518
       5s    -47.4538
  21-  1s -52035.7012  2s  -8671.9495  2p  -7716.5631  3s  -1941.3392  3p  -1645.4048
       3d  -1261.3970  4s   -394.2654  4p   -295.7869  4d   -159.9092  4f    -10.0518
       5s    -47.4538
  22-  1s -52035.7012  2s  -8671.9495  2p  -7716.5631  3s  -1941.3392  3p  -1645.4048
       3d  -1261.3970  4s   -394.2654  4p   -295.7869  4d   -159.9092  4f    -10.0518
       5s    -47.4538
  23-  1s -52035.7012  2s  -8671.9495  2p  -7716.5631  3s  -1941.3392  3p  -1645.4048
       3d  -1261.3970  4s   -394.2654  4p   -295.7869  4d   -159.9092  4f    -10.0518
       5s    -47.4538
  24-  1s -52035.7012  2s  -8671.9495  2p  -7716.5631  3s  -1941.3392  3p  -1645.4048
       3d  -1261.3970  4s   -394.2654  4p   -295.7869  4d   -159.9092  4f    -10.0518
       5s    -47.4538
```

A level's depth is the Fermi level less its own energy:

| Site | Shell | Depth in r²SCAN (eV) | Depth in LAK (eV) |
| --- | --- | --- | --- |
| Tb1 | 3d | 1255.427 | 1264.234 |

Its holes are made in a supercell of 72 atoms, in which a hole's images lie at least 9.2 Å away. It has no gap, so the electron stays in the cell, at the Fermi level.

A hole in Tb1's 3d shell, on a 4×4×4 mesh. The settings with the hole are below, and then the last cycles without it and with it.

```
ENCUT = 450
LREAL = Auto
NBANDS = 141
ISMEAR = 0
SIGMA = 0.1
METAGGA = R2SCAN
ICORELEVEL = 2
CLNT = 2
CLN = 3
CLL = 2
CLZ = 1
NELECT = 217.0

       N       E                     dE             d eps       ncg     rms          rms(c)
DAV:   5    -0.800609275609E+03    0.19582E-03   -0.15548E-03  7600   0.834E-02    0.488E-02
DAV:   6    -0.800609247719E+03    0.27891E-04   -0.10200E-04  4688   0.270E-02
   1 F= -.80060925E+03 E0= -.80060847E+03  d E =-.155035E-02
the core state eigenenergies are
  55-  1s -52005.9404  2s  -8654.6142  2p  -7697.7054  3s  -1934.3162  3p  -1638.0125
       3d  -1252.8022  4s   -390.7005  4p   -292.2660  4d   -156.6341  4f     -8.1069
       5s    -46.9170

       N       E                     dE             d eps       ncg     rms          rms(c)
DAV:  12    -0.791399451654E+03    0.10751E-03   -0.65460E-04  7072   0.685E-02    0.261E-01
DAV:  13    -0.791399485852E+03   -0.34198E-04   -0.19919E-04  6840   0.391E-02
   1 F= -.79139949E+03 E0= -.79138653E+03  d E =-.259071E-01
```

VASP's list of core levels for the supercell without the hole has it at -1252.8022 eV, and that run has its Fermi level at 2.6211 eV. So the hole adds (-791.387) − (-800.608) + (-1252.802) − (2.621) = -1246.201 eV to the level's depth.

| Site | Depth (eV) | Hole taken from | What it adds (eV) | Sum (eV) |
| --- | --- | --- | --- | --- |
| Tb1 | 1255.427 | Tb1 | -1246.201 | 9.225 |

### TbH2Cl, a competing phase

Within 0.02 Å its space group is R-3m, and its cell of 8 atoms has these vectors in Å, which fix x, y and z: a₁ = (-1.8532, 3.2098, 0.0000); a₂ = (1.8532, 3.2098, 0.0000); a₃ = (0.0000, 2.1399, -9.7436). Each atom's number in VASP's tables for this cell (a supercell has its own), its site and its fractional coordinates are:

```
  1 H1    0.18708 0.18708 0.43876
  2 H1    0.81292 0.81292 0.56124
  3 H2    0.45223 0.45223 0.64330
  4 H2    0.54777 0.54777 0.35670
  5 Cl1   0.28243 0.28243 0.15270
  6 Cl1   0.71757 0.71757 0.84730
  7 Tb1   0.11134 0.11134 0.66598
  8 Tb1   0.88866 0.88866 0.33402
```

(This table is printed above, under “Field gradients at the nuclei of Tb2H5Cl, polymorph S1”.)

The ground state in r²SCAN, on a 7×7×3 mesh, where the highest filled level is at 2.6956 and the lowest empty one at 4.8459 eV. Its core levels, by atom, are:

```
       N       E                     dE             d eps       ncg     rms          rms(c)
DAV:   8    -0.995996468902E+02   -0.44212E-06   -0.15364E-06  1838   0.874E-03
   1 F= -.99599647E+02 E0= -.99599647E+02  d E =-.172048E-24

the core state eigenenergies are
   1-
   2-
   3-
   4-
   5-  1s  -2776.0879  2s   -254.1365  2p   -193.0246
   6-  1s  -2776.0879  2s   -254.1365  2p   -193.0246
   7-  1s -52006.1163  2s  -8654.7866  2p  -7697.8784  3s  -1934.4806  3p  -1638.1769
       3d  -1252.9677  4s   -390.8518  4p   -292.4161  4d   -156.7823  4f     -8.2449
       5s    -47.0353
   8-  1s -52006.1163  2s  -8654.7866  2p  -7697.8784  3s  -1934.4806  3p  -1638.1769
       3d  -1252.9677  4s   -390.8518  4p   -292.4161  4d   -156.7823  4f     -8.2449
       5s    -47.0353
```

The ground state in LAK, on a 7×7×3 mesh, where the highest filled level is at 2.6668 and the lowest empty one at 5.1004 eV. Its core levels, by atom, are:

```
       N       E                     dE             d eps       ncg     rms          rms(c)
DAV:   9     0.777130959618E+02    0.11936E-05   -0.91377E-07  1918   0.627E-03
   1 F= 0.77713096E+02 E0= 0.77713096E+02  d E =-.124537E-13

the core state eigenenergies are
   1-
   2-
   3-
   4-
   5-  1s  -2780.8282  2s   -256.7224  2p   -195.4607
   6-  1s  -2780.8282  2s   -256.7224  2p   -195.4607
   7-  1s -52035.9596  2s  -8672.2045  2p  -7716.8187  3s  -1941.5864  3p  -1645.6520
       3d  -1261.6452  4s   -394.4999  4p   -296.0203  4d   -160.1407  4f    -10.2728
       5s    -47.6544
   8-  1s -52035.9596  2s  -8672.2045  2p  -7716.8187  3s  -1941.5864  3p  -1645.6520
       3d  -1261.6452  4s   -394.4999  4p   -296.0203  4d   -160.1407  4f    -10.2728
       5s    -47.6544
```

A level's depth is the highest filled level less its own energy:

| Site | Shell | Depth in r²SCAN (eV) | Depth in LAK (eV) |
| --- | --- | --- | --- |
| Cl1 | 2p | 195.720 | 198.127 |
| Tb1 | 3d | 1255.663 | 1264.312 |

Its holes are made in a supercell of 56 atoms, in which a hole's images lie at least 9.8 Å away. The electron leaves the cell, whose charge a uniform background cancels.

The charge's images are screened by the electrons' permittivity, which r²SCAN gives, for independent particles and at zero frequency, as:

```
  frequency dependent      REAL DIELECTRIC FUNCTION (independent particle, no local field effects) density-density
     E(ev)        X           Y           Z          XY          YZ          ZX
  --------------------------------------------------------------------------------------------------------------
    0.000000    5.390730    5.390730    4.369897    0.000000    0.000000   -0.000000
```

With it, Ewald's sum for a point charge in this supercell gives 0.436 eV, which the images have taken off the hole's energy and is added back.

A hole in Cl1's 2p shell, on a 2×2×2 mesh. The settings with the hole are below, and then the last cycles without it and with it.

```
ENCUT = 450
LREAL = Auto
NBANDS = 135
ISMEAR = 0
SIGMA = 0.03
METAGGA = R2SCAN
ICORELEVEL = 2
CLNT = 2
CLN = 2
CLL = 1
CLZ = 1
NELECT = 252.0

       N       E                     dE             d eps       ncg     rms          rms(c)
DAV:   7    -0.697304147901E+03   -0.11781E-04   -0.63816E-04  1008   0.669E-02    0.691E-02
DAV:   8    -0.697304142695E+03    0.52059E-05   -0.15093E-04   760   0.300E-02
   1 F= -.69730414E+03 E0= -.69730414E+03  d E =-.252452E-18
the core state eigenenergies are
  29-  1s  -2775.9756  2s   -254.0243  2p   -192.9124

       N       E                     dE             d eps       ncg     rms          rms(c)
DAV:  14    -0.785091151853E+03    0.50752E-04   -0.10787E-03  1064   0.827E-02    0.269E-01
DAV:  15    -0.785091098878E+03    0.52975E-04   -0.30385E-04  1000   0.456E-02
   1 F= -.78509110E+03 E0= -.78509110E+03  d E =-.123345E-15
```

VASP's list of core levels for the supercell without the hole has it at -192.9124 eV. So the hole adds (-785.091) − (-697.304) + (-192.912) + 0.436 = -280.264 eV to the level's depth.

A hole in Tb1's 3d shell, on a 2×2×2 mesh. The settings with the hole are below, and then the last cycles without it and with it.

```
ENCUT = 450
LREAL = Auto
NBANDS = 135
ISMEAR = 0
SIGMA = 0.03
METAGGA = R2SCAN
ICORELEVEL = 2
CLNT = 3
CLN = 3
CLL = 2
CLZ = 1
NELECT = 252.0

       N       E                     dE             d eps       ncg     rms          rms(c)
DAV:   7    -0.697307084263E+03   -0.14250E-04   -0.58534E-04  1016   0.636E-02    0.689E-02
DAV:   8    -0.697307075825E+03    0.84378E-05   -0.14141E-04   720   0.297E-02
   1 F= -.69730708E+03 E0= -.69730708E+03  d E =-.233321E-18
the core state eigenenergies are
  43-  1s -52005.9911  2s  -8654.6616  2p  -7697.7533  3s  -1934.3555  3p  -1638.0517
       3d  -1252.8426  4s   -390.7266  4p   -292.2908  4d   -156.6570  4f     -8.1194
       5s    -46.9095

       N       E                     dE             d eps       ncg     rms          rms(c)
DAV:   9    -0.690964121389E+03   -0.49307E-03   -0.63914E-03  1288   0.204E-01    0.145E+00
DAV:  10    -0.690964114116E+03    0.72727E-05   -0.41426E-04  1064   0.679E-02
   1 F= -.69096411E+03 E0= -.69096411E+03  d E =-.254925E-21
```

VASP's list of core levels for the supercell without the hole has it at -1252.8426 eV. So the hole adds (-690.964) − (-697.307) + (-1252.843) + 0.436 = -1246.064 eV to the level's depth.

| Site | Depth (eV) | Hole taken from | What it adds (eV) | Sum (eV) |
| --- | --- | --- | --- | --- |
| Cl1 | 195.720 | Cl1 | -280.264 | -84.543 |
| Tb1 | 1255.663 | Tb1 | -1246.064 | 9.599 |

### Shifts

The mean of Cl's sums in TbH2Cl, weighted by atoms, is -84.543 eV. So Cl1's line lies at -84.640 − (-84.543) = -0.10 eV from it. The column without the hole is the same difference of the depths alone, and the error bar is how much that changes in LAK.

| Element | Reference | Mean of its sums (eV) |
| --- | --- | --- |
| Cl | TbH2Cl | -84.543 |
| Tb | TbH3 | 9.225 |

| Line | Phase | Site | Atoms | Reference | Shift (eV) | That shell's level, without the hole (eV) | Own hole |
| --- | --- | --- | --- | --- | --- | --- | --- |
| Cl 2p | S1 | Cl1 | 1 | TbH2Cl | -0.10 ± <0.01 | -0.08 | yes |
| Cl 2p | S1 | Cl2 | 1 | TbH2Cl | -0.12 ± 0.01 | -0.11 | no |
| Cl 2p | S1 | Cl3 | 1 | TbH2Cl | -0.10 ± <0.01 | -0.08 | no |
| Cl 2p | S1 | Cl4 | 1 | TbH2Cl | -0.12 ± 0.01 | -0.11 | no |
| Cl 2p | S1 | Cl5 | 1 | TbH2Cl | -0.09 ± <0.01 | -0.08 | no |
| Cl 2p | S1 | Cl6 | 1 | TbH2Cl | -0.12 ± <0.01 | -0.10 | no |
| Tb 3d | S1 | Tb1 | 1 | TbH3 | +0.04 ± 0.15 | +0.07 | no |
| Tb 3d | S1 | Tb2 | 1 | TbH3 | +0.15 ± 0.16 | +0.09 | no |
| Tb 3d | S1 | Tb3 | 1 | TbH3 | +0.11 ± 0.16 | +0.06 | no |
| Tb 3d | S1 | Tb4 | 1 | TbH3 | +0.05 ± 0.15 | +0.08 | yes |
| Tb 3d | S1 | Tb5 | 1 | TbH3 | +0.04 ± 0.15 | +0.07 | no |
| Tb 3d | S1 | Tb6 | 1 | TbH3 | +0.15 ± 0.16 | +0.09 | no |
| Tb 3d | S1 | Tb7 | 1 | TbH3 | +0.11 ± 0.16 | +0.06 | no |
| Tb 3d | S1 | Tb8 | 1 | TbH3 | +0.05 ± 0.15 | +0.08 | no |
| Tb 3d | S1 | Tb9 | 1 | TbH3 | +0.04 ± 0.15 | +0.07 | no |
| Tb 3d | S1 | Tb10 | 1 | TbH3 | +0.15 ± 0.16 | +0.09 | no |
| Tb 3d | S1 | Tb11 | 1 | TbH3 | +0.11 ± 0.16 | +0.06 | yes |
| Tb 3d | S1 | Tb12 | 1 | TbH3 | +0.05 ± 0.15 | +0.08 | no |
| Tb 3d | TbH2Cl | Tb1 | 2 | TbH3 | +0.37 ± 0.16 | +0.24 | yes |

The spacing of two elements' lines needs no valence top, and no correction for images while both holes stay compact, so its change from a competing phase is the surer mark. Its error bar is how much the same change, taken from the depths alone, differs in LAK.

| Lines | Phase | Competing phase | Difference of the mean sums (eV) | The same in the competing phase (eV) | Change (eV) |
| --- | --- | --- | --- | --- | --- |
| Tb 3d − Cl 2p | S1 | TbH2Cl | 93.965 | 94.143 | -0.18 ± 0.01 |

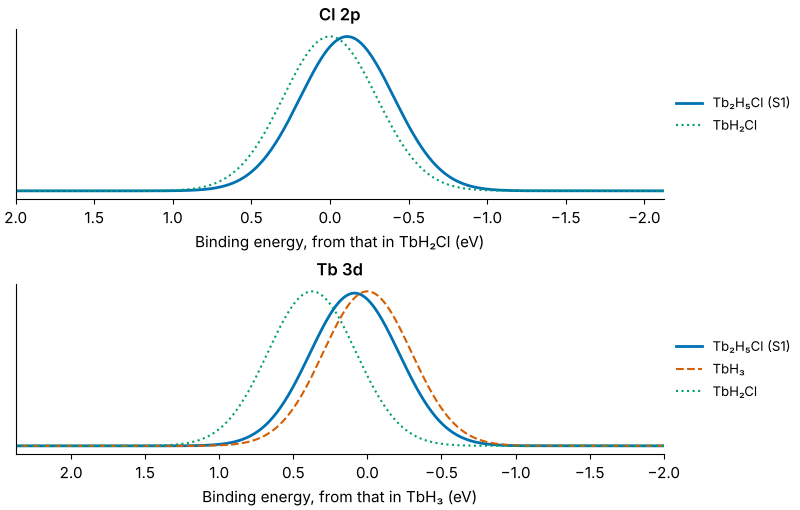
The core-level photoemission lines of Tb2H5Cl (S1) and of its competing phases, with a core hole, in r²SCAN. Each crystal's energies are counted from its own valence top, or Fermi level if it has no gap, so unless both are metals, an offset between two crystals' lines includes the difference between those zeros. Each panel's zero is the mean line of the phase that its axis names. Lines are drawn 0.7 eV wide, without spin–orbit partners or satellites.

Each is the whole time from the start to the converged result. Like runs can differ several times over from one machine to another.

```
```

## Valence photoemission of Tb2H5Cl, polymorph S1

An X-ray ejects a valence electron from close to a nucleus, where its orbital is much as in the free atom. So the spectrum is the density of filled states, with each element's s, p, d and f parts weighted by that atomic shell's cross-section: I(E) = Σ (σ/s) × D(E), with s the share that is explained below. The weights fall at different rates as the photons harden, so two photon energies tell the orbitals apart.

The states are from r²SCAN, at a cutoff of 500 eV, on the structure that r²SCAN+rVV10 relaxed, and are repeated in LAK, a meta-GGA of another design, for an error bar. Their energies are Kohn–Sham levels, which put localised bands at too small a binding energy. Spin–orbit splitting, satellites, lifetimes and the angle of emission are left out. Spectra are broadened to 0.6 eV at half height.

A cross-section is for a whole electron, while D(E) counts only the part of each state that lies inside the atoms' spheres. So each cross-section is divided by the share of the free atom's orbital that lies inside the same sphere. That is rough where the share is small, as for a cation's empty outer shells.

Nothing bound by more than 34 eV is shown. The line of Tb 4f is missing too, since that shell is frozen, though it would lie among these bands and could be the tallest.

Polymorph S1 has the space group P1 and 48 atoms in its cell. Taken as metals: TbH3. The 4f shell of Tb is frozen in the core, without spin.

For reference, TbH3 and TbH2Cl are relaxed in the same way and put through the same calculation. They made up the lowest mixture of competing phases at 0 K in the learned potential of the structure search. DFT may favour another mixture, so a sample that split could hold other phases, with other spectra.

The cross-sections are calculated for free atoms in their ground configurations, in the Hartree–Fock–Slater model, without relativity. For each electron of a shell l they are σ = (4π²αω/3)[l R(l − 1)² + (l + 1) R(l + 1)²]/(2l + 1), with R the radial dipole integral to the continuum. Each orbital is given the cross-section of the element's outermost shell of that kind. Where the filled s or p shell beneath is in the valence too, states within 6 eV of that deep band's peak are given the deep shell's cross-section instead. A d or f part with no such shell in the valence is mostly the neighbours' tails, and gets no weight.

| Shell | Level in the free atom (eV) | Barns per electron at 1.5 keV | Barns per electron at 6 keV | Radius set for the sphere (Å) | Share inside it |
| --- | --- | --- | --- | --- | --- |
| H 1s | -13.6 | 2.94 | 0.0263 | 0.6 | 0.396 |
| Cl 3s | -24.7 | 1230 | 44.4 | 1.1 | 0.851 |
| Cl 3p | -12.3 | 378 | 3.89 | 1.1 | 0.719 |
| Tb 6s | -5.0 | 166 | 12.1 | 1.45 | 0.127 |
| Tb 6p | -2.9 | 72.5 | 4.23 | 1.45 | 0.0319 |
| Tb 5p | -28.4 | 1830 | 107 | 1.45 | 0.965 |
| Tb 5d | -4.4 | 706 | 16.5 | 1.45 | 0.62 |

### Tb2H5Cl, polymorph S1

In r²SCAN, on a 5×5×2 mesh, the highest filled level is at 2.8374 eV. The settings and the last cycles are below, and then, as a sample of VASP's projections, those of the highest filled band at the first k-point. The atoms are 30 H, 6 Cl, 12 Tb, in that order.

```
ENCUT = 500
ISMEAR = 0
SIGMA = 0.03
METAGGA = R2SCAN
LORBIT = 1
RWIGS = 0.6 1.1 1.45

       N       E                     dE             d eps       ncg     rms          rms(c)
DAV:   6    -0.565602994559E+03    0.41327E-04   -0.13549E-03  8168   0.107E-01    0.729E-02
DAV:   7    -0.565602977056E+03    0.17504E-04   -0.10127E-04  6448   0.314E-02
   1 F= -.56560298E+03 E0= -.56560298E+03  d E =-.310927E-17

band    90 # energy    2.83460956 # occ.  2.00000000
ion      s     py     pz     px    dxy    dyz    dz2    dxz  x2-y2    tot
    1  0.000  0.000  0.000  0.000  0.000  0.000  0.000  0.000  0.000  0.000
    2  0.010  0.000  0.000  0.000  0.000  0.000  0.000  0.000  0.000  0.010
    3  0.024  0.000  0.000  0.000  0.000  0.000  0.000  0.000  0.000  0.024
    4  0.001  0.000  0.000  0.000  0.000  0.000  0.000  0.000  0.000  0.001
    5  0.009  0.000  0.000  0.000  0.000  0.000  0.000  0.000  0.000  0.009
    6  0.013  0.000  0.000  0.000  0.000  0.000  0.000  0.000  0.000  0.013
    7  0.035  0.000  0.000  0.000  0.000  0.000  0.000  0.000  0.000  0.035
    8  0.015  0.000  0.000  0.000  0.000  0.000  0.000  0.000  0.000  0.015
    9  0.014  0.000  0.000  0.000  0.000  0.000  0.000  0.000  0.000  0.014
   10  0.018  0.000  0.000  0.000  0.000  0.000  0.000  0.000  0.000  0.018
   11  0.000  0.000  0.000  0.000  0.000  0.000  0.000  0.000  0.000  0.000
   12  0.010  0.000  0.000  0.000  0.000  0.000  0.000  0.000  0.000  0.010
   13  0.024  0.000  0.000  0.000  0.000  0.000  0.000  0.000  0.000  0.024
   14  0.000  0.000  0.000  0.000  0.000  0.000  0.000  0.000  0.000  0.000
   15  0.009  0.000  0.000  0.000  0.000  0.000  0.000  0.000  0.000  0.009
   16  0.013  0.000  0.000  0.000  0.000  0.000  0.000  0.000  0.000  0.013
   17  0.035  0.000  0.000  0.000  0.000  0.000  0.000  0.000  0.000  0.035
   18  0.009  0.000  0.000  0.000  0.000  0.000  0.000  0.000  0.000  0.009
   19  0.014  0.000  0.000  0.000  0.000  0.000  0.000  0.000  0.000  0.014
   20  0.023  0.000  0.000  0.000  0.000  0.000  0.000  0.000  0.000  0.023
   21  0.002  0.000  0.000  0.000  0.000  0.000  0.000  0.000  0.000  0.002
   22  0.011  0.000  0.000  0.000  0.000  0.000  0.000  0.000  0.000  0.011
   23  0.024  0.000  0.000  0.000  0.000  0.000  0.000  0.000  0.000  0.024
   24  0.000  0.000  0.000  0.000  0.000  0.000  0.000  0.000  0.000  0.000
   25  0.009  0.000  0.000  0.000  0.000  0.000  0.000  0.000  0.000  0.009
   26  0.013  0.000  0.000  0.000  0.000  0.000  0.000  0.000  0.000  0.013
   27  0.035  0.000  0.000  0.000  0.000  0.000  0.000  0.000  0.000  0.035
   28  0.012  0.000  0.000  0.000  0.000  0.000  0.000  0.000  0.000  0.012
   29  0.014  0.000  0.000  0.000  0.000  0.000  0.000  0.000  0.000  0.014
   30  0.013  0.000  0.000  0.000  0.000  0.000  0.000  0.000  0.000  0.013
   31  0.000  0.000  0.000  0.000  0.000  0.000  0.000  0.000  0.000  0.001
   32  0.000  0.000  0.000  0.001  0.000  0.000  0.000  0.000  0.000  0.001
   33  0.000  0.001  0.000  0.000  0.000  0.000  0.000  0.000  0.000  0.001
   34  0.000  0.001  0.000  0.000  0.000  0.000  0.000  0.000  0.000  0.001
   35  0.000  0.000  0.000  0.001  0.000  0.000  0.000  0.000  0.000  0.001
   36  0.000  0.000  0.000  0.001  0.000  0.000  0.000  0.000  0.000  0.002
   37  0.000  0.000  0.000  0.000  0.000  0.000  0.001  0.000  0.000  0.002
   38  0.000  0.000  0.000  0.000  0.000  0.000  0.000  0.001  0.000  0.003
   39  0.001  0.000  0.000  0.000  0.001  0.002  0.000  0.000  0.000  0.004
   40  0.000  0.000  0.000  0.000  0.000  0.001  0.000  0.000  0.000  0.002
   41  0.000  0.000  0.000  0.000  0.000  0.000  0.001  0.000  0.000  0.002
   42  0.000  0.000  0.000  0.000  0.000  0.001  0.000  0.001  0.000  0.003
   43  0.001  0.000  0.000  0.000  0.000  0.000  0.000  0.001  0.001  0.003
   44  0.000  0.000  0.000  0.000  0.000  0.000  0.000  0.001  0.000  0.002
   45  0.000  0.000  0.000  0.000  0.000  0.000  0.001  0.000  0.000  0.002
   46  0.000  0.000  0.000  0.000  0.000  0.001  0.000  0.000  0.000  0.003
   47  0.001  0.000  0.000  0.000  0.000  0.001  0.000  0.001  0.001  0.003
   48  0.000  0.000  0.000  0.000  0.000  0.000  0.000  0.000  0.000  0.002
tot    0.409  0.003  0.001  0.003  0.002  0.006  0.006  0.006  0.002  0.440
```

In LAK, on a 5×5×2 mesh, the highest filled level is at 2.8342 eV. The settings and the last cycles are below, and then, as a sample of VASP's projections, those of the highest filled band at the first k-point. The atoms are 30 H, 6 Cl, 12 Tb, in that order.

```
ENCUT = 500
ISMEAR = 0
SIGMA = 0.03
METAGGA = LAK
LORBIT = 1
RWIGS = 0.6 1.1 1.45

       N       E                     dE             d eps       ncg     rms          rms(c)
DAV:   7     0.458315732966E+03   -0.80067E-03   -0.14355E-02  8728   0.264E-01    0.374E-01
DAV:   8     0.458315771813E+03    0.38847E-04   -0.33472E-04  8088   0.552E-02
   1 F= 0.45831577E+03 E0= 0.45831577E+03  d E =-.317263E-24

band    90 # energy    2.83169796 # occ.  2.00000000
ion      s     py     pz     px    dxy    dyz    dz2    dxz  x2-y2    tot
    1  0.000  0.000  0.000  0.000  0.000  0.000  0.000  0.000  0.000  0.000
    2  0.010  0.000  0.000  0.000  0.000  0.000  0.000  0.000  0.000  0.010
    3  0.024  0.000  0.000  0.000  0.000  0.000  0.000  0.000  0.000  0.024
    4  0.001  0.000  0.000  0.000  0.000  0.000  0.000  0.000  0.000  0.001
    5  0.009  0.000  0.000  0.000  0.000  0.000  0.000  0.000  0.000  0.009
    6  0.013  0.000  0.000  0.000  0.000  0.000  0.000  0.000  0.000  0.013
    7  0.035  0.000  0.000  0.000  0.000  0.000  0.000  0.000  0.000  0.035
    8  0.014  0.000  0.000  0.000  0.000  0.000  0.000  0.000  0.000  0.014
    9  0.014  0.000  0.000  0.000  0.000  0.000  0.000  0.000  0.000  0.014
   10  0.018  0.000  0.000  0.000  0.000  0.000  0.000  0.000  0.000  0.018
   11  0.000  0.000  0.000  0.000  0.000  0.000  0.000  0.000  0.000  0.000
   12  0.010  0.000  0.000  0.000  0.000  0.000  0.000  0.000  0.000  0.010
   13  0.024  0.000  0.000  0.000  0.000  0.000  0.000  0.000  0.000  0.024
   14  0.000  0.000  0.000  0.000  0.000  0.000  0.000  0.000  0.000  0.000
   15  0.009  0.000  0.000  0.000  0.000  0.000  0.000  0.000  0.000  0.009
   16  0.013  0.000  0.000  0.000  0.000  0.000  0.000  0.000  0.000  0.013
   17  0.035  0.000  0.000  0.000  0.000  0.000  0.000  0.000  0.000  0.035
   18  0.009  0.000  0.000  0.000  0.000  0.000  0.000  0.000  0.000  0.009
   19  0.014  0.000  0.000  0.000  0.000  0.000  0.000  0.000  0.000  0.014
   20  0.023  0.000  0.000  0.000  0.000  0.000  0.000  0.000  0.000  0.023
   21  0.002  0.000  0.000  0.000  0.000  0.000  0.000  0.000  0.000  0.002
   22  0.010  0.000  0.000  0.000  0.000  0.000  0.000  0.000  0.000  0.010
   23  0.024  0.000  0.000  0.000  0.000  0.000  0.000  0.000  0.000  0.024
   24  0.000  0.000  0.000  0.000  0.000  0.000  0.000  0.000  0.000  0.000
   25  0.009  0.000  0.000  0.000  0.000  0.000  0.000  0.000  0.000  0.009
   26  0.013  0.000  0.000  0.000  0.000  0.000  0.000  0.000  0.000  0.013
   27  0.035  0.000  0.000  0.000  0.000  0.000  0.000  0.000  0.000  0.035
   28  0.012  0.000  0.000  0.000  0.000  0.000  0.000  0.000  0.000  0.012
   29  0.014  0.000  0.000  0.000  0.000  0.000  0.000  0.000  0.000  0.014
   30  0.013  0.000  0.000  0.000  0.000  0.000  0.000  0.000  0.000  0.013
   31  0.000  0.000  0.000  0.000  0.000  0.000  0.000  0.000  0.000  0.001
   32  0.000  0.000  0.000  0.000  0.000  0.000  0.000  0.000  0.000  0.001
   33  0.000  0.001  0.000  0.000  0.000  0.000  0.000  0.000  0.000  0.001
   34  0.000  0.001  0.000  0.000  0.000  0.000  0.000  0.000  0.000  0.001
   35  0.000  0.000  0.000  0.001  0.000  0.000  0.000  0.000  0.000  0.001
   36  0.000  0.000  0.000  0.001  0.000  0.000  0.000  0.000  0.000  0.001
   37  0.000  0.000  0.000  0.000  0.000  0.000  0.001  0.000  0.000  0.001
   38  0.000  0.000  0.000  0.000  0.000  0.000  0.000  0.001  0.000  0.002
   39  0.001  0.000  0.000  0.000  0.001  0.002  0.000  0.000  0.000  0.003
   40  0.000  0.000  0.000  0.000  0.000  0.001  0.000  0.000  0.000  0.001
   41  0.000  0.000  0.000  0.000  0.000  0.000  0.001  0.000  0.000  0.001
   42  0.000  0.000  0.000  0.000  0.000  0.001  0.000  0.000  0.000  0.002
   43  0.001  0.000  0.000  0.000  0.000  0.000  0.000  0.001  0.001  0.003
   44  0.000  0.000  0.000  0.000  0.000  0.000  0.000  0.001  0.000  0.001
   45  0.000  0.000  0.000  0.000  0.000  0.000  0.001  0.000  0.000  0.001
   46  0.000  0.000  0.000  0.000  0.000  0.001  0.000  0.000  0.000  0.002
   47  0.001  0.000  0.000  0.000  0.000  0.001  0.000  0.001  0.000  0.003
   48  0.000  0.000  0.000  0.000  0.000  0.000  0.000  0.000  0.000  0.001
tot    0.411  0.003  0.001  0.003  0.002  0.005  0.006  0.005  0.002  0.438
```

The filled states of r²SCAN, per eV and atom, summed from VASP's projections with a Gaussian of standard deviation 0.15 eV, and the two spectra in barns per eV and atom, are below. Rows with next to no filled states are left out.

| Binding energy (eV) | H s | Cl s | Cl p | Tb s | Tb p | Tb d | At 1.5 keV | At 6 keV |
| --- | --- | --- | --- | --- | --- | --- | --- | --- |
| 0.2 | 0.002 | 0.000 | 0.000 | 0.000 | 0.000 | 0.000 | 0.621 | 0.0164 |
| 0.4 | 0.003 | 0.000 | 0.000 | 0.000 | 0.000 | 0.001 | 1.46 | 0.0363 |
| 0.6 | 0.007 | 0.000 | 0.000 | 0.000 | 0.000 | 0.002 | 2.72 | 0.0662 |
| 0.8 | 0.009 | 0.000 | 0.001 | 0.000 | 0.000 | 0.003 | 3.86 | 0.0937 |
| 1.0 | 0.008 | 0.000 | 0.001 | 0.000 | 0.000 | 0.004 | 4.75 | 0.116 |
| 1.2 | 0.008 | 0.000 | 0.001 | 0.000 | 0.000 | 0.004 | 5.94 | 0.145 |
| 1.4 | 0.011 | 0.000 | 0.001 | 0.000 | 0.000 | 0.005 | 8.28 | 0.202 |
| 1.6 | 0.019 | 0.000 | 0.002 | 0.000 | 0.000 | 0.010 | 11.3 | 0.277 |
| 1.8 | 0.019 | 0.000 | 0.002 | 0.000 | 0.000 | 0.010 | 14 | 0.343 |
| 2.0 | 0.016 | 0.000 | 0.003 | 0.000 | 0.000 | 0.009 | 18.4 | 0.451 |
| 2.2 | 0.031 | 0.000 | 0.007 | 0.000 | 0.001 | 0.018 | 27.1 | 0.663 |
| 2.4 | 0.043 | 0.000 | 0.012 | 0.000 | 0.001 | 0.025 | 39.1 | 0.966 |
| 2.6 | 0.047 | 0.000 | 0.018 | 0.000 | 0.002 | 0.028 | 57.3 | 1.46 |
| 2.8 | 0.073 | 0.000 | 0.034 | 0.001 | 0.005 | 0.044 | 87.9 | 2.33 |
| 3.0 | 0.114 | 0.000 | 0.058 | 0.001 | 0.011 | 0.065 | 128 | 3.47 |
| 3.2 | 0.130 | 0.000 | 0.081 | 0.001 | 0.016 | 0.073 | 172 | 4.58 |
| 3.4 | 0.140 | 0.000 | 0.152 | 0.001 | 0.019 | 0.082 | 219 | 5.53 |
| 3.6 | 0.131 | 0.001 | 0.256 | 0.001 | 0.021 | 0.082 | 256 | 6.17 |
| 3.8 | 0.114 | 0.001 | 0.279 | 0.001 | 0.024 | 0.071 | 261 | 6.28 |
| 4.0 | 0.101 | 0.001 | 0.218 | 0.001 | 0.024 | 0.059 | 234 | 5.77 |
| 4.2 | 0.073 | 0.001 | 0.171 | 0.002 | 0.019 | 0.044 | 196 | 4.91 |
| 4.4 | 0.048 | 0.001 | 0.160 | 0.002 | 0.015 | 0.031 | 165 | 4.15 |
| 4.6 | 0.049 | 0.001 | 0.141 | 0.002 | 0.014 | 0.032 | 143 | 3.67 |
| 4.8 | 0.047 | 0.001 | 0.103 | 0.004 | 0.011 | 0.028 | 126 | 3.33 |
| 5.0 | 0.043 | 0.001 | 0.104 | 0.005 | 0.011 | 0.023 | 113 | 3.13 |
| 5.2 | 0.039 | 0.000 | 0.096 | 0.007 | 0.010 | 0.019 | 101 | 2.96 |
| 5.4 | 0.038 | 0.000 | 0.070 | 0.009 | 0.008 | 0.015 | 87.5 | 2.78 |
| 5.6 | 0.039 | 0.001 | 0.050 | 0.010 | 0.007 | 0.014 | 74.8 | 2.61 |
| 5.8 | 0.041 | 0.001 | 0.039 | 0.012 | 0.006 | 0.014 | 63 | 2.41 |
| 6.0 | 0.034 | 0.001 | 0.021 | 0.010 | 0.006 | 0.009 | 50.6 | 2.13 |
| 6.2 | 0.032 | 0.001 | 0.012 | 0.010 | 0.005 | 0.006 | 39 | 1.8 |
| 6.4 | 0.022 | 0.001 | 0.007 | 0.007 | 0.003 | 0.004 | 30 | 1.49 |
| 6.6 | 0.021 | 0.001 | 0.005 | 0.008 | 0.003 | 0.003 | 24.4 | 1.28 |
| 6.8 | 0.021 | 0.001 | 0.004 | 0.008 | 0.003 | 0.002 | 19.6 | 1.08 |
| 7.0 | 0.009 | 0.000 | 0.002 | 0.004 | 0.001 | 0.001 | 14.3 | 0.813 |
| 7.2 | 0.010 | 0.000 | 0.001 | 0.004 | 0.001 | 0.000 | 11.4 | 0.681 |
| 7.4 | 0.014 | 0.000 | 0.001 | 0.006 | 0.002 | 0.000 | 10.3 | 0.634 |
| 7.6 | 0.008 | 0.000 | 0.001 | 0.003 | 0.001 | 0.000 | 7.84 | 0.49 |
| 7.8 | 0.004 | 0.000 | 0.000 | 0.002 | 0.000 | 0.000 | 5.2 | 0.333 |
| 8.0 | 0.006 | 0.000 | 0.000 | 0.003 | 0.000 | 0.000 | 3.81 | 0.251 |
| 8.2 | 0.003 | 0.000 | 0.000 | 0.002 | 0.000 | 0.000 | 2.57 | 0.171 |
| 8.4 | 0.001 | 0.000 | 0.000 | 0.000 | 0.000 | 0.000 | 1.2 | 0.0801 |
| 15.8 | 0.000 | 0.005 | 0.000 | 0.000 | 0.000 | 0.000 | 74.8 | 2.76 |
| 16.0 | 0.000 | 0.099 | 0.000 | 0.000 | 0.003 | 0.001 | 224 | 8.26 |
| 16.2 | 0.000 | 0.363 | 0.001 | 0.001 | 0.010 | 0.002 | 380 | 14 |
| 16.4 | 0.000 | 0.327 | 0.001 | 0.001 | 0.010 | 0.002 | 375 | 13.9 |
| 16.6 | 0.000 | 0.106 | 0.000 | 0.001 | 0.003 | 0.000 | 222 | 8.22 |
| 16.8 | 0.000 | 0.015 | 0.000 | 0.000 | 0.001 | 0.000 | 80.9 | 3 |
| 17.0 | 0.000 | 0.001 | 0.000 | 0.000 | 0.000 | 0.000 | 18.5 | 0.689 |
| 22.4 | 0.000 | 0.000 | 0.000 | 0.000 | 0.005 | 0.000 | 232 | 13.5 |
| 22.6 | 0.000 | 0.000 | 0.000 | 0.000 | 0.156 | 0.000 | 946 | 55.1 |
| 22.8 | 0.000 | 0.000 | 0.000 | 0.000 | 1.171 | 0.000 | 2290 | 133 |
| 23.0 | 0.002 | 0.002 | 0.001 | 0.000 | 2.431 | 0.000 | 3410 | 199 |
| 23.2 | 0.005 | 0.005 | 0.001 | 0.000 | 2.090 | 0.000 | 3260 | 190 |
| 23.4 | 0.004 | 0.003 | 0.000 | 0.000 | 0.996 | 0.000 | 2050 | 120 |
| 23.6 | 0.001 | 0.001 | 0.000 | 0.000 | 0.170 | 0.000 | 844 | 49.2 |
| 23.8 | 0.000 | 0.000 | 0.000 | 0.000 | 0.007 | 0.000 | 217 | 12.7 |

The peaks at 1.5 keV are below. A peak's place in LAK is the energy that has the same share of the electrons above it.

| Phase | Binding energy (eV) | In LAK (eV) | Height (b/eV per atom) | Made of |
| --- | --- | --- | --- | --- |
| S1 | 3.7 ± 0.1 | 3.6 | 263 | Cl p 48%, Tb d 32%, Tb p 19% |
| S1 | 16.3 ± 0.1 | 16.4 | 404 | Cl s 95% |
| S1 | 23.1 ± 0.2 | 22.9 | 3520 | Tb p 100% |

### TbH3, a competing phase

In r²SCAN, on a 7×7×6 mesh, the Fermi level is at 2.6244 eV. The settings and the last cycles are below, and then, as a sample of VASP's projections, those of the highest filled band at the first k-point. The atoms are 18 H, 6 Tb, in that order.

```
ENCUT = 500
ISMEAR = 0
SIGMA = 0.1
METAGGA = R2SCAN
LORBIT = 1
RWIGS = 0.6 1.45

       N       E                     dE             d eps       ncg     rms          rms(c)
DAV:   5    -0.266793337193E+03    0.52007E-04   -0.27241E-04  4488   0.594E-02    0.466E-02
DAV:   6    -0.266793335531E+03    0.16620E-05   -0.24358E-05  2648   0.218E-02
   1 F= -.26679334E+03 E0= -.26679316E+03  d E =-.352005E-03

band    36 # energy    2.59302508 # occ.  1.34272424
ion      s     py     pz     px    dxy    dyz    dz2    dxz  x2-y2    tot
    1  0.034  0.000  0.000  0.000  0.000  0.000  0.000  0.000  0.000  0.034
    2  0.034  0.000  0.000  0.000  0.000  0.000  0.000  0.000  0.000  0.034
    3  0.034  0.000  0.000  0.000  0.000  0.000  0.000  0.000  0.000  0.034
    4  0.002  0.000  0.000  0.000  0.000  0.000  0.000  0.000  0.000  0.002
    5  0.000  0.000  0.000  0.000  0.000  0.000  0.000  0.000  0.000  0.001
    6  0.000  0.000  0.000  0.000  0.000  0.000  0.000  0.000  0.000  0.001
    7  0.035  0.000  0.000  0.000  0.000  0.000  0.000  0.000  0.000  0.035
    8  0.035  0.000  0.000  0.000  0.000  0.000  0.000  0.000  0.000  0.035
    9  0.035  0.000  0.000  0.000  0.000  0.000  0.000  0.000  0.000  0.035
   10  0.034  0.000  0.000  0.000  0.000  0.000  0.000  0.000  0.000  0.034
   11  0.034  0.000  0.000  0.000  0.000  0.000  0.000  0.000  0.000  0.034
   12  0.034  0.000  0.000  0.000  0.000  0.000  0.000  0.000  0.000  0.034
   13  0.002  0.000  0.000  0.000  0.000  0.000  0.000  0.000  0.000  0.002
   14  0.000  0.000  0.000  0.000  0.000  0.000  0.000  0.000  0.000  0.001
   15  0.000  0.000  0.000  0.000  0.000  0.000  0.000  0.000  0.000  0.001
   16  0.035  0.000  0.000  0.000  0.000  0.000  0.000  0.000  0.000  0.035
   17  0.035  0.000  0.000  0.000  0.000  0.000  0.000  0.000  0.000  0.035
   18  0.035  0.000  0.000  0.000  0.000  0.000  0.000  0.000  0.000  0.035
   19  0.000  0.000  0.000  0.001  0.000  0.000  0.000  0.000  0.000  0.002
   20  0.000  0.001  0.000  0.000  0.000  0.000  0.000  0.000  0.000  0.002
   21  0.000  0.001  0.000  0.000  0.000  0.000  0.000  0.000  0.000  0.002
   22  0.000  0.000  0.000  0.001  0.000  0.000  0.000  0.000  0.000  0.002
   23  0.000  0.001  0.000  0.000  0.000  0.000  0.000  0.000  0.000  0.002
   24  0.000  0.001  0.000  0.000  0.000  0.000  0.000  0.000  0.000  0.002
tot    0.422  0.002  0.003  0.002  0.001  0.001  0.000  0.001  0.001  0.434
```

In LAK, on a 7×7×6 mesh, the Fermi level is at 2.8373 eV. The settings and the last cycles are below, and then, as a sample of VASP's projections, those of the highest filled band at the first k-point. The atoms are 18 H, 6 Tb, in that order.

```
ENCUT = 500
ISMEAR = 0
SIGMA = 0.1
METAGGA = LAK
LORBIT = 1
RWIGS = 0.6 1.45

       N       E                     dE             d eps       ncg     rms          rms(c)
DAV:   9     0.225111822401E+03    0.17460E-04   -0.26070E-04  4528   0.580E-02    0.137E-01
DAV:  10     0.225111828950E+03    0.65495E-05   -0.29925E-05  2776   0.230E-02
   1 F= 0.22511183E+03 E0= 0.22511183E+03  d E =-.622588E-05

band    36 # energy    2.63429901 # occ.  1.99590872
ion      s     py     pz     px    dxy    dyz    dz2    dxz  x2-y2    tot
    1  0.034  0.000  0.000  0.000  0.000  0.000  0.000  0.000  0.000  0.034
    2  0.034  0.000  0.000  0.000  0.000  0.000  0.000  0.000  0.000  0.034
    3  0.034  0.000  0.000  0.000  0.000  0.000  0.000  0.000  0.000  0.034
    4  0.002  0.000  0.000  0.000  0.000  0.000  0.000  0.000  0.000  0.002
    5  0.000  0.000  0.000  0.000  0.000  0.000  0.000  0.000  0.000  0.001
    6  0.000  0.000  0.000  0.000  0.000  0.000  0.000  0.000  0.000  0.001
    7  0.035  0.000  0.000  0.000  0.000  0.000  0.000  0.000  0.000  0.035
    8  0.035  0.000  0.000  0.000  0.000  0.000  0.000  0.000  0.000  0.035
    9  0.035  0.000  0.000  0.000  0.000  0.000  0.000  0.000  0.000  0.035
   10  0.034  0.000  0.000  0.000  0.000  0.000  0.000  0.000  0.000  0.034
   11  0.034  0.000  0.000  0.000  0.000  0.000  0.000  0.000  0.000  0.034
   12  0.034  0.000  0.000  0.000  0.000  0.000  0.000  0.000  0.000  0.034
   13  0.002  0.000  0.000  0.000  0.000  0.000  0.000  0.000  0.000  0.002
   14  0.000  0.000  0.000  0.000  0.000  0.000  0.000  0.000  0.000  0.001
   15  0.000  0.000  0.000  0.000  0.000  0.000  0.000  0.000  0.000  0.001
   16  0.035  0.000  0.000  0.000  0.000  0.000  0.000  0.000  0.000  0.035
   17  0.035  0.000  0.000  0.000  0.000  0.000  0.000  0.000  0.000  0.035
   18  0.035  0.000  0.000  0.000  0.000  0.000  0.000  0.000  0.000  0.035
   19  0.000  0.000  0.000  0.001  0.000  0.000  0.000  0.000  0.000  0.002
   20  0.000  0.001  0.000  0.000  0.000  0.000  0.000  0.000  0.000  0.002
   21  0.000  0.001  0.000  0.000  0.000  0.000  0.000  0.000  0.000  0.002
   22  0.000  0.000  0.000  0.001  0.000  0.000  0.000  0.000  0.000  0.002
   23  0.000  0.001  0.000  0.000  0.000  0.000  0.000  0.000  0.000  0.002
   24  0.000  0.001  0.000  0.000  0.000  0.000  0.000  0.000  0.000  0.002
tot    0.421  0.002  0.003  0.002  0.001  0.001  0.000  0.001  0.001  0.432
```

The filled states of r²SCAN, per eV and atom, summed from VASP's projections with a Gaussian of standard deviation 0.15 eV, and the two spectra in barns per eV and atom, are below. Rows with next to no filled states are left out.

| Binding energy (eV) | H s | Tb s | Tb p | Tb d | At 1.5 keV | At 6 keV |
| --- | --- | --- | --- | --- | --- | --- |
| 0.2 | 0.002 | 0.000 | 0.000 | 0.000 | 0.445 | 0.0122 |
| 0.4 | 0.003 | 0.000 | 0.000 | 0.000 | 0.869 | 0.0229 |
| 0.6 | 0.005 | 0.000 | 0.000 | 0.001 | 1.5 | 0.0384 |
| 0.8 | 0.006 | 0.000 | 0.000 | 0.002 | 2.38 | 0.0596 |
| 1.0 | 0.008 | 0.000 | 0.000 | 0.003 | 3.68 | 0.0913 |
| 1.2 | 0.011 | 0.000 | 0.000 | 0.005 | 5.37 | 0.134 |
| 1.4 | 0.013 | 0.000 | 0.000 | 0.005 | 7.62 | 0.192 |
| 1.6 | 0.017 | 0.000 | 0.000 | 0.008 | 11 | 0.281 |
| 1.8 | 0.024 | 0.000 | 0.000 | 0.013 | 15.5 | 0.401 |
| 2.0 | 0.031 | 0.000 | 0.001 | 0.016 | 20.1 | 0.531 |
| 2.2 | 0.034 | 0.000 | 0.001 | 0.019 | 25.1 | 0.676 |
| 2.4 | 0.039 | 0.000 | 0.001 | 0.023 | 32.4 | 0.9 |
| 2.6 | 0.054 | 0.001 | 0.002 | 0.032 | 44.6 | 1.3 |
| 2.8 | 0.066 | 0.001 | 0.004 | 0.039 | 65.6 | 2.06 |
| 3.0 | 0.109 | 0.001 | 0.011 | 0.060 | 96.1 | 3.21 |
| 3.2 | 0.156 | 0.002 | 0.019 | 0.083 | 123 | 4.23 |
| 3.4 | 0.151 | 0.001 | 0.019 | 0.080 | 135 | 4.68 |
| 3.6 | 0.143 | 0.001 | 0.018 | 0.077 | 138 | 4.9 |
| 3.8 | 0.156 | 0.001 | 0.023 | 0.080 | 143 | 5.26 |
| 4.0 | 0.159 | 0.001 | 0.029 | 0.075 | 139 | 5.36 |
| 4.2 | 0.124 | 0.002 | 0.027 | 0.052 | 116 | 4.67 |
| 4.4 | 0.071 | 0.001 | 0.016 | 0.028 | 85.4 | 3.51 |
| 4.6 | 0.060 | 0.002 | 0.010 | 0.029 | 65.8 | 2.68 |
| 4.8 | 0.060 | 0.004 | 0.009 | 0.030 | 57.4 | 2.35 |
| 5.0 | 0.051 | 0.006 | 0.008 | 0.021 | 51.9 | 2.24 |
| 5.2 | 0.048 | 0.007 | 0.008 | 0.016 | 47.6 | 2.2 |
| 5.4 | 0.045 | 0.008 | 0.008 | 0.013 | 45.1 | 2.2 |
| 5.6 | 0.047 | 0.009 | 0.008 | 0.013 | 42.8 | 2.17 |
| 5.8 | 0.041 | 0.009 | 0.007 | 0.010 | 38.8 | 2.04 |
| 6.0 | 0.034 | 0.009 | 0.006 | 0.006 | 34 | 1.85 |
| 6.2 | 0.032 | 0.009 | 0.006 | 0.005 | 29.6 | 1.67 |
| 6.4 | 0.025 | 0.008 | 0.004 | 0.004 | 25.5 | 1.47 |
| 6.6 | 0.024 | 0.008 | 0.004 | 0.003 | 21.9 | 1.3 |
| 6.8 | 0.019 | 0.007 | 0.003 | 0.002 | 18.6 | 1.13 |
| 7.0 | 0.017 | 0.006 | 0.003 | 0.001 | 15.6 | 0.973 |
| 7.2 | 0.014 | 0.005 | 0.002 | 0.001 | 12.9 | 0.827 |
| 7.4 | 0.012 | 0.005 | 0.002 | 0.000 | 10.9 | 0.71 |
| 7.6 | 0.011 | 0.005 | 0.001 | 0.000 | 9.06 | 0.6 |
| 7.8 | 0.008 | 0.003 | 0.001 | 0.000 | 7.22 | 0.485 |
| 8.0 | 0.008 | 0.004 | 0.001 | 0.000 | 5.61 | 0.383 |
| 8.2 | 0.005 | 0.002 | 0.000 | 0.000 | 4.02 | 0.278 |
| 8.4 | 0.003 | 0.002 | 0.000 | 0.000 | 2.42 | 0.169 |
| 8.6 | 0.001 | 0.001 | 0.000 | 0.000 | 1.13 | 0.0795 |
| 22.4 | 0.000 | 0.000 | 0.015 | 0.000 | 369 | 21.5 |
| 22.6 | 0.000 | 0.000 | 0.321 | 0.000 | 1290 | 75.4 |
| 22.8 | 0.001 | 0.000 | 1.651 | 0.000 | 2700 | 157 |
| 23.0 | 0.004 | 0.000 | 2.477 | 0.000 | 3500 | 204 |
| 23.2 | 0.007 | 0.000 | 1.768 | 0.000 | 2960 | 172 |
| 23.4 | 0.004 | 0.000 | 0.717 | 0.000 | 1670 | 97.5 |
| 23.6 | 0.001 | 0.000 | 0.091 | 0.000 | 620 | 36.1 |
| 23.8 | 0.000 | 0.000 | 0.003 | 0.000 | 143 | 8.33 |

The peaks at 1.5 keV are below. A peak's place in LAK is the energy that has the same share of the electrons above it.

| Phase | Binding energy (eV) | In LAK (eV) | Height (b/eV per atom) | Made of |
| --- | --- | --- | --- | --- |
| TbH3 | 3.8 ± 0.1 | 3.9 | 143 | Tb d 61%, Tb p 37% |
| TbH3 | 23.0 ± <0.1 | 23.0 | 3500 | Tb p 100% |

### TbH2Cl, a competing phase

In r²SCAN, on a 9×9×3 mesh, the highest filled level is at 3.0546 eV. The settings and the last cycles are below, and then, as a sample of VASP's projections, those of the highest filled band at the first k-point. The atoms are 4 H, 2 Cl, 2 Tb, in that order.

```
ENCUT = 500
ISMEAR = 0
SIGMA = 0.03
METAGGA = R2SCAN
LORBIT = 1
RWIGS = 0.6 1.1 1.45

       N       E                     dE             d eps       ncg     rms          rms(c)
DAV:   5    -0.996124589503E+02   -0.45347E-04   -0.58236E-04  3952   0.121E-01    0.483E-02
DAV:   6    -0.996124568117E+02    0.21385E-05   -0.67689E-05  3732   0.525E-02
   1 F= -.99612457E+02 E0= -.99612457E+02  d E =-.391438E-17

band    18 # energy    3.05411694 # occ.  2.00000000
ion      s     py     pz     px    dxy    dyz    dz2    dxz  x2-y2    tot
    1  0.126  0.000  0.000  0.000  0.000  0.000  0.000  0.000  0.000  0.126
    2  0.126  0.000  0.000  0.000  0.000  0.000  0.000  0.000  0.000  0.126
    3  0.075  0.000  0.000  0.000  0.000  0.000  0.000  0.000  0.000  0.075
    4  0.075  0.000  0.000  0.000  0.000  0.000  0.000  0.000  0.000  0.075
    5  0.002  0.000  0.001  0.000  0.000  0.000  0.001  0.000  0.000  0.005
    6  0.002  0.000  0.001  0.000  0.000  0.000  0.001  0.000  0.000  0.005
    7  0.007  0.000  0.000  0.000  0.000  0.000  0.007  0.000  0.000  0.015
    8  0.007  0.000  0.000  0.000  0.000  0.000  0.007  0.000  0.000  0.015
tot    0.420  0.000  0.002  0.000  0.000  0.000  0.017  0.000  0.000  0.440
```

In LAK, on a 9×9×3 mesh, the highest filled level is at 3.0222 eV. The settings and the last cycles are below, and then, as a sample of VASP's projections, those of the highest filled band at the first k-point. The atoms are 4 H, 2 Cl, 2 Tb, in that order.

```
ENCUT = 500
ISMEAR = 0
SIGMA = 0.03
METAGGA = LAK
LORBIT = 1
RWIGS = 0.6 1.1 1.45

       N       E                     dE             d eps       ncg     rms          rms(c)
DAV:   8     0.777190833752E+02   -0.33220E-04   -0.48250E-05  3312   0.461E-02    0.255E-02
DAV:   9     0.777190894862E+02    0.61110E-05   -0.10082E-05  2392   0.234E-02
   1 F= 0.77719089E+02 E0= 0.77719089E+02  d E =-.662364E-25

band    18 # energy    3.02173616 # occ.  2.00000000
ion      s     py     pz     px    dxy    dyz    dz2    dxz  x2-y2    tot
    1  0.127  0.000  0.000  0.000  0.000  0.000  0.000  0.000  0.000  0.127
    2  0.127  0.000  0.000  0.000  0.000  0.000  0.000  0.000  0.000  0.127
    3  0.075  0.000  0.000  0.000  0.000  0.000  0.000  0.000  0.000  0.075
    4  0.075  0.000  0.000  0.000  0.000  0.000  0.000  0.000  0.000  0.075
    5  0.002  0.000  0.001  0.000  0.000  0.000  0.001  0.000  0.000  0.004
    6  0.002  0.000  0.001  0.000  0.000  0.000  0.001  0.000  0.000  0.004
    7  0.007  0.000  0.000  0.000  0.000  0.000  0.006  0.000  0.000  0.013
    8  0.007  0.000  0.000  0.000  0.000  0.000  0.006  0.000  0.000  0.013
tot    0.422  0.000  0.002  0.000  0.000  0.000  0.015  0.000  0.000  0.439
```

The filled states of r²SCAN, per eV and atom, summed from VASP's projections with a Gaussian of standard deviation 0.15 eV, and the two spectra in barns per eV and atom, are below. Rows with next to no filled states are left out.

| Binding energy (eV) | H s | Cl s | Cl p | Tb s | Tb p | Tb d | At 1.5 keV | At 6 keV |
| --- | --- | --- | --- | --- | --- | --- | --- | --- |
| 0.4 | 0.001 | 0.000 | 0.000 | 0.000 | 0.000 | 0.000 | 1.68 | 0.0438 |
| 0.6 | 0.008 | 0.000 | 0.001 | 0.000 | 0.000 | 0.003 | 3.78 | 0.0963 |
| 0.8 | 0.015 | 0.000 | 0.002 | 0.000 | 0.000 | 0.006 | 4.81 | 0.122 |
| 1.0 | 0.005 | 0.000 | 0.001 | 0.000 | 0.000 | 0.002 | 3.67 | 0.0926 |
| 1.2 | 0.001 | 0.000 | 0.000 | 0.000 | 0.000 | 0.000 | 3.25 | 0.0797 |
| 1.4 | 0.006 | 0.000 | 0.001 | 0.000 | 0.000 | 0.003 | 6.04 | 0.146 |
| 1.6 | 0.015 | 0.000 | 0.004 | 0.000 | 0.000 | 0.009 | 10.3 | 0.247 |
| 1.8 | 0.017 | 0.000 | 0.005 | 0.000 | 0.000 | 0.010 | 13.1 | 0.312 |
| 2.0 | 0.014 | 0.000 | 0.005 | 0.000 | 0.000 | 0.008 | 15.8 | 0.371 |
| 2.2 | 0.019 | 0.000 | 0.008 | 0.000 | 0.000 | 0.011 | 22.8 | 0.532 |
| 2.4 | 0.036 | 0.000 | 0.016 | 0.000 | 0.001 | 0.021 | 35.4 | 0.83 |
| 2.6 | 0.039 | 0.000 | 0.023 | 0.001 | 0.002 | 0.024 | 55.8 | 1.31 |
| 2.8 | 0.056 | 0.000 | 0.053 | 0.001 | 0.004 | 0.034 | 92.7 | 2.19 |
| 3.0 | 0.097 | 0.001 | 0.115 | 0.001 | 0.010 | 0.056 | 145 | 3.39 |
| 3.2 | 0.122 | 0.001 | 0.165 | 0.001 | 0.013 | 0.074 | 200 | 4.51 |
| 3.4 | 0.121 | 0.001 | 0.217 | 0.000 | 0.013 | 0.078 | 263 | 5.58 |
| 3.6 | 0.119 | 0.001 | 0.402 | 0.000 | 0.021 | 0.082 | 333 | 6.72 |
| 3.8 | 0.089 | 0.001 | 0.550 | 0.000 | 0.024 | 0.070 | 373 | 7.26 |
| 4.0 | 0.062 | 0.001 | 0.483 | 0.001 | 0.021 | 0.056 | 354 | 6.75 |
| 4.2 | 0.041 | 0.001 | 0.380 | 0.002 | 0.014 | 0.045 | 305 | 5.81 |
| 4.4 | 0.028 | 0.002 | 0.332 | 0.002 | 0.014 | 0.035 | 266 | 5.26 |
| 4.6 | 0.041 | 0.003 | 0.319 | 0.002 | 0.020 | 0.038 | 238 | 4.98 |
| 4.8 | 0.036 | 0.002 | 0.224 | 0.003 | 0.014 | 0.030 | 204 | 4.47 |
| 5.0 | 0.028 | 0.001 | 0.197 | 0.004 | 0.012 | 0.022 | 177 | 3.98 |
| 5.2 | 0.025 | 0.001 | 0.202 | 0.006 | 0.011 | 0.020 | 164 | 3.84 |
| 5.4 | 0.035 | 0.001 | 0.193 | 0.011 | 0.011 | 0.023 | 150 | 3.72 |
| 5.6 | 0.031 | 0.001 | 0.126 | 0.010 | 0.008 | 0.018 | 123 | 3.32 |
| 5.8 | 0.035 | 0.001 | 0.072 | 0.012 | 0.005 | 0.015 | 93.8 | 2.84 |
| 6.0 | 0.038 | 0.001 | 0.058 | 0.013 | 0.005 | 0.014 | 71.1 | 2.41 |
| 6.2 | 0.024 | 0.001 | 0.025 | 0.008 | 0.003 | 0.007 | 52.7 | 1.99 |
| 6.4 | 0.030 | 0.001 | 0.020 | 0.011 | 0.004 | 0.006 | 39.6 | 1.67 |
| 6.6 | 0.020 | 0.001 | 0.011 | 0.007 | 0.003 | 0.003 | 28.7 | 1.31 |
| 6.8 | 0.010 | 0.001 | 0.004 | 0.004 | 0.002 | 0.001 | 20.4 | 1.01 |
| 7.0 | 0.016 | 0.001 | 0.006 | 0.007 | 0.003 | 0.001 | 17 | 0.89 |
| 7.2 | 0.011 | 0.001 | 0.004 | 0.005 | 0.002 | 0.001 | 14.6 | 0.784 |
| 7.4 | 0.010 | 0.001 | 0.003 | 0.004 | 0.001 | 0.000 | 11.6 | 0.627 |
| 7.6 | 0.008 | 0.001 | 0.003 | 0.003 | 0.001 | 0.000 | 7.91 | 0.43 |
| 7.8 | 0.002 | 0.000 | 0.001 | 0.001 | 0.000 | 0.000 | 3.93 | 0.214 |
| 15.8 | 0.000 | 0.001 | 0.000 | 0.000 | 0.000 | 0.000 | 72.7 | 2.68 |
| 16.0 | 0.000 | 0.061 | 0.000 | 0.000 | 0.002 | 0.000 | 287 | 10.6 |
| 16.2 | 0.000 | 0.477 | 0.001 | 0.001 | 0.013 | 0.003 | 638 | 23.5 |
| 16.4 | 0.000 | 0.811 | 0.002 | 0.002 | 0.023 | 0.005 | 811 | 30 |
| 16.6 | 0.000 | 0.394 | 0.001 | 0.001 | 0.012 | 0.002 | 604 | 22.4 |
| 16.8 | 0.000 | 0.081 | 0.000 | 0.000 | 0.003 | 0.000 | 272 | 10.1 |
| 17.0 | 0.000 | 0.006 | 0.000 | 0.000 | 0.000 | 0.000 | 75.8 | 2.82 |
| 22.6 | 0.000 | 0.000 | 0.000 | 0.000 | 0.014 | 0.000 | 355 | 20.7 |
| 22.8 | 0.000 | 0.000 | 0.000 | 0.000 | 0.308 | 0.000 | 1260 | 73.3 |
| 23.0 | 0.001 | 0.002 | 0.001 | 0.000 | 1.580 | 0.000 | 2680 | 156 |
| 23.2 | 0.003 | 0.007 | 0.002 | 0.000 | 2.521 | 0.000 | 3540 | 206 |
| 23.4 | 0.005 | 0.009 | 0.002 | 0.000 | 1.861 | 0.000 | 3020 | 176 |
| 23.6 | 0.003 | 0.004 | 0.001 | 0.000 | 0.654 | 0.000 | 1670 | 97.1 |
| 23.8 | 0.000 | 0.000 | 0.000 | 0.000 | 0.068 | 0.000 | 587 | 34.1 |
| 24.0 | 0.000 | 0.000 | 0.000 | 0.000 | 0.002 | 0.000 | 126 | 7.34 |

The peaks at 1.5 keV are below. A peak's place in LAK is the energy that has the same share of the electrons above it.

| Phase | Binding energy (eV) | In LAK (eV) | Height (b/eV per atom) | Made of |
| --- | --- | --- | --- | --- |
| TbH2Cl | 3.8 ± 0.1 | 3.7 | 373 | Cl p 65%, Tb d 21%, Tb p 13% |
| TbH2Cl | 16.4 ± 0.1 | 16.5 | 811 | Cl s 95% |
| TbH2Cl | 23.2 ± 0.2 | 23.0 | 3540 | Tb p 100% |

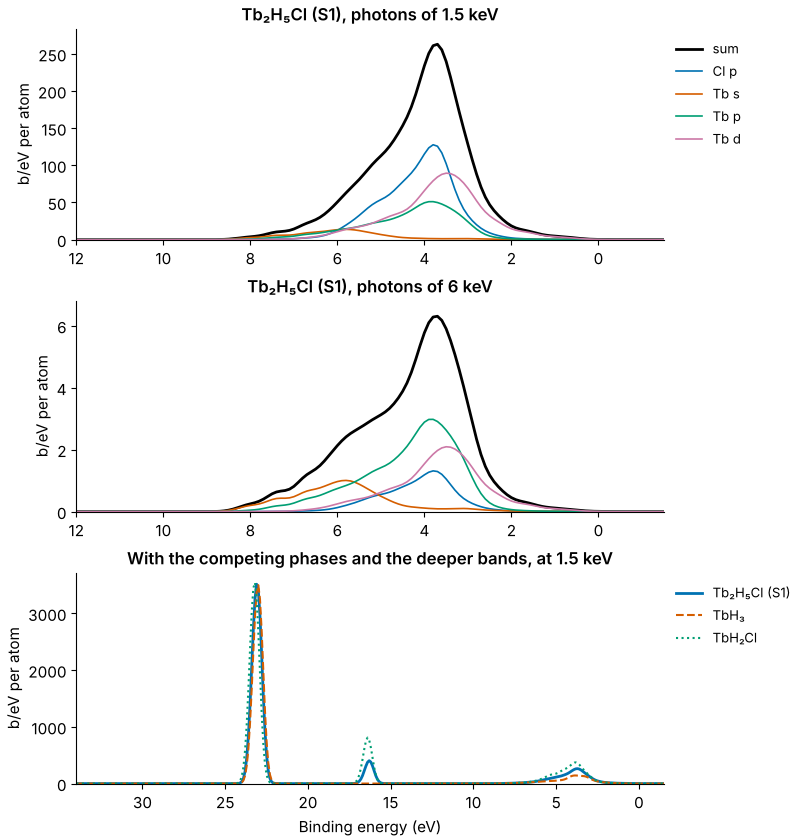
The valence photoemission of Tb2H5Cl (S1) in r²SCAN without spin–orbit coupling, by orbital at two photon energies, and beside its competing phases. Each crystal's energies are counted from its own valence top, or Fermi level if it has no gap, and lines are drawn 0.6 eV wide. The first two panels are scaled to the upper band, so a deeper peak may run off them.

Each is the whole time from the start to the converged result. Like runs can differ several times over from one machine to another.

```
```

## Surface energies, cleavage and equilibrium shape of Tb₂H₅Cl, polymorph S1

### Set-up

The slabs are cut from polymorph S1, as DFT relaxed it. Miller indices refer to the conventional P1 cell with a = 6.385, b = 6.385 and c = 16.503 Å, α = 93.7°, β = 93.7° and γ = 120.0°, and have three indices.

A face's energy γ is what it costs to make a unit of its area, found from a slab with two faces: γ = (E_slab − N e_crystal)/2A, where the slab has N atoms and A is the area of one side. It sets which faces a crystal shows, where it cleaves, and how much small particles or thin films pay for their surface.

The many faces and cuts are ranked first in PET-OMat, an open machine-learned potential trained on PBE and PBE+U, with the D3 dispersion correction added. The faces tried are the lattice's densest planes and those whose planes of atoms lie furthest apart. Each is cut between every two planes of atoms, through a plane whose atoms can be shared between the two sides, and along the path that breaks the weakest bonds, which needn't be flat. Every slab has the crystal's own composition. The lowest cuts are relaxed with their middle held, first in their own symmetry and then after a random shake of 0.1 Å.

### The ranking in PET-OMat

| Face | Spacing of lattice planes (Å) | Widest empty space between planes of atoms (Å) | Faces of its kind, with their opposites |
| --- | --- | --- | --- |
| (001) | 16.36 | 2.98 | 2 |
| (1 −1 0) | 5.53 | 1.60 | 2 |
| (010) | 5.50 | 0.34 | 2 |
| (100) | 5.50 | 0.39 | 2 |
| (1 0 −1) | 5.39 | 0.58 | 2 |
| (0 1 −1) | 5.39 | 0.52 | 2 |
| (−1 1 1) | 5.24 | 0.44 | 2 |
| (1 −1 1) | 5.24 | 0.46 | 2 |
| (011) | 5.04 | 0.31 | 2 |
| (101) | 5.04 | 0.29 | 2 |
| (3 0 −1) | 1.84 | 1.48 | 2 |
| (0 3 −1) | 1.84 | 1.48 | 2 |
| (012) | 4.34 | 0.61 | 2 |

(3 0 −1) and (0 3 −1) gave no usable slab, being too large or rejected as below.

For the cuts that were relaxed the program returned the following, with energies in J/m². Each relaxation has at most 90 steps, and a shake is kept only if it gains over 0.02 J/m² and 4%. A result is rejected if an atom moves over 3 Å, atoms come too close, the slab swells by 2.4 Å or its surface energy falls below −0.03 J/m², which may also drop a real reconstruction. Broken bonds are counted for one surface cell, whose area is given. A bond's cutoff is put in the widest gap among that pair's distances in the crystal, between 1.15 and 1.4 times the shortest, which gives 3.51 Å for Tb–Cl and 2.77 Å for Tb–H.

| Face | Atoms | Area (Å²) | Like sides | Broken bonds | Largest move (Å) | As cut | Relaxed | Shaken |
| --- | --- | --- | --- | --- | --- | --- | --- | --- |
| (001) | 48 | 35.3 | no | none | 0.01 | 0.139 | 0.139 | 0.139 |
| (010) | 96 | 105.2 | no | 4 Tb–Cl, 20 Tb–H | 0.31 | 1.318 | 1.140 | 1.140 |
| (1 0 −1) | 96 | 107.1 | no | 4 Tb–Cl, 20 Tb–H | 0.29 | 1.301 | 1.141 | 1.141 |
| (0 1 −1) | 96 | 107.1 | no | 4 Tb–Cl, 20 Tb–H | 0.30 | 1.302 | 1.141 | 1.141 |
| (100) | 96 | 105.2 | no | 4 Tb–Cl, 20 Tb–H | 0.32 | 1.320 | 1.142 | 1.142 |
| (011) | 96 | 114.6 | no | 4 Tb–Cl, 20 Tb–H | 0.34 | 1.240 | 1.143 | 1.143 |
| (1 −1 0) | 96 | 104.5 | no | 20 Tb–H, 4 Tb–Cl | 0.32 | 1.325 | 1.144 | 1.144 |
| (010) | 96 | 105.2 | no | 4 Tb–Cl, 20 Tb–H | 0.35 | 1.345 | 1.145 | 1.145 |
| (101) | 96 | 114.6 | no | 4 Tb–Cl, 20 Tb–H | 0.34 | 1.245 | 1.145 | 1.145 |
| (100) | 96 | 105.2 | no | 4 Tb–Cl, 20 Tb–H | 0.36 | 1.345 | 1.146 | 1.146 |
| (010) | 96 | 105.2 | no | 4 Tb–Cl, 20 Tb–H | 0.37 | 1.334 | 1.146 | 1.146 |
| (100) | 96 | 105.2 | no | 4 Tb–Cl, 20 Tb–H | 0.37 | 1.334 | 1.146 | 1.146 |
| (1 −1 0) | 96 | 104.5 | no | 20 Tb–H, 4 Tb–Cl | 0.37 | 1.350 | 1.147 | 1.147 |
| (1 −1 0) | 96 | 104.5 | no | 20 Tb–H, 4 Tb–Cl | 0.38 | 1.340 | 1.148 | 1.148 |
| (−1 1 1) | 96 | 110.3 | no | 4 Tb–Cl, 20 Tb–H | 0.51 | 1.277 | 1.154 | 1.154 |
| (1 −1 1) | 96 | 110.3 | no | 4 Tb–Cl, 20 Tb–H | 0.30 | 1.279 | 1.159 | 1.159 |
| (−1 1 1) | 96 | 110.3 | no | 24 Tb–H, 4 Tb–Cl | 2.82 | 1.597 | 1.169 | 1.163 |
| (010) | 192 | 210.3 | no | 9 Tb–Cl, 40 Tb–H | 2.88 | 1.385 | 1.184 (cut to 40 steps, as more were rejected) | rejected |
| (1 0 −1) | 96 | 107.1 | no | 22 Tb–H, 4 Tb–Cl | 0.74 | 1.423 | 1.186 | 1.186 |
| (100) | 192 | 210.3 | no | 9 Tb–Cl, 40 Tb–H | 2.78 | 1.387 | 1.186 (cut to 40 steps, as more were rejected) | rejected |
| (0 1 −1) | 192 | 214.2 | no | 44 Tb–H, 8 Tb–Cl | 0.58 | 1.384 | 1.187 | 1.187 |
| (0 1 −1) | 96 | 107.1 | no | 22 Tb–H, 4 Tb–Cl | 0.58 | 1.384 | 1.187 | 1.187 |
| (1 0 −1) | 192 | 214.2 | no | 44 Tb–H, 8 Tb–Cl | 0.70 | 1.385 | 1.190 | 1.190 |
| (1 0 −1) | 96 | 107.1 | no | 22 Tb–H, 4 Tb–Cl | 0.70 | 1.385 | 1.190 | 1.190 |
| (1 −1 0) | 192 | 209.0 | no | 42 Tb–H, 8 Tb–Cl | 2.23 | 1.428 | 1.212 | 1.211 |
| (0 1 −1) | 192 | 214.2 | no | 44 Tb–H, 8 Tb–Cl | 0.61 | 1.445 | 1.226 | 1.226 |
| (1 −1 1) | 96 | 110.3 | no | 24 Tb–H, 4 Tb–Cl | 2.98 | 1.590 | 1.253 | 1.253 |
| (1 −1 1) | 192 | 220.6 | no | 48 Tb–H, 8 Tb–Cl | 2.98 | 1.590 | 1.253 | 1.253 |
| (012) | 144 | 133.1 | no | 30 Tb–H, 4 Tb–Cl | 1.34 | 1.548 | 1.263 | 1.263 |
| (011) | 96 | 114.6 | no | 24 Tb–H, 5 Tb–Cl | 2.86 | 1.677 | 1.276 | 1.276 |
| (−1 1 1) | 192 | 220.6 | no | 44 Tb–H, 12 Tb–Cl | 1.70 | 1.560 | 1.280 | 1.280 |
| (−1 1 1) | 96 | 110.3 | no | 22 Tb–H, 6 Tb–Cl | 1.70 | 1.560 | 1.280 | 1.280 |
| (101) | 96 | 114.6 | no | 24 Tb–H, 5 Tb–Cl | 2.90 | 1.692 | 1.286 | 1.286 |
| (1 −1 1) | 96 | 110.3 | no | 24 Tb–H, 4 Tb–Cl | 1.68 | 1.592 | 1.287 | 1.287 |
| (012) | 144 | 133.1 | no | 28 Tb–H, 6 Tb–Cl | 1.66 | 1.684 | 1.299 | 1.299 |
| (011) | 96 | 114.6 | no | 24 Tb–H, 5 Tb–Cl | 2.82 | 1.683 | 1.300 (cut to 40 steps, as more were rejected) | rejected |
| (101) | 96 | 114.6 | no | 24 Tb–H, 5 Tb–Cl | 2.11 | 1.683 | 1.306 | 1.306 |
| (101) | 96 | 114.6 | no | 5 Tb–Cl, 24 Tb–H | 2.37 | 1.677 | 1.306 (cut to 40 steps, as more were rejected) | rejected |
| (011) | 192 | 229.2 | no | 48 Tb–H, 10 Tb–Cl | 2.50 | 1.685 | 1.309 (cut to 40 steps, as more were rejected) | rejected |

A face's best cut is its lowest, though a tie within 5% goes to one with like sides, and then to the one with fewest atoms.

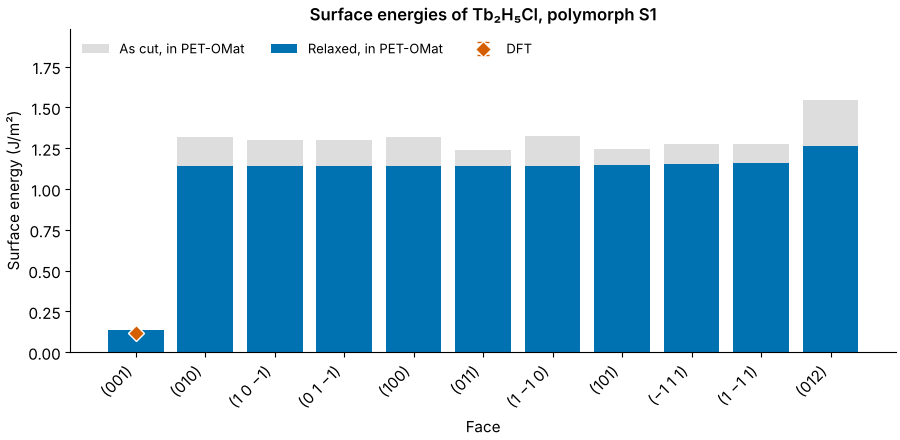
The energy of each face's best cut, before and after relaxing in PET-OMat, and in DFT for the faces that were run there, with their numerical errors where those are larger than the markers.

### The equilibrium shape

By Wulff's construction, the shape of least surface energy for its volume has each face at a distance from the centre in proportion to its γ. A face whose plane lies outside the others' doesn't appear. Where a slab's sides differ, both get their mean energy.

| Face | γ (J/m²) | Share of the area |
| --- | --- | --- |
| (001) | 0.139 | 80% |
| (010) | 1.140 | 5% |
| (1 0 −1) | 1.141 | 2% |
| (0 1 −1) | 1.141 | 2% |
| (100) | 1.142 | 5% |
| (011) | 1.143 | none |
| (1 −1 0) | 1.144 | 7% |
| (101) | 1.145 | none |
| (−1 1 1) | 1.154 | none |
| (1 −1 1) | 1.159 | none |
| (012) | 1.263 | none |

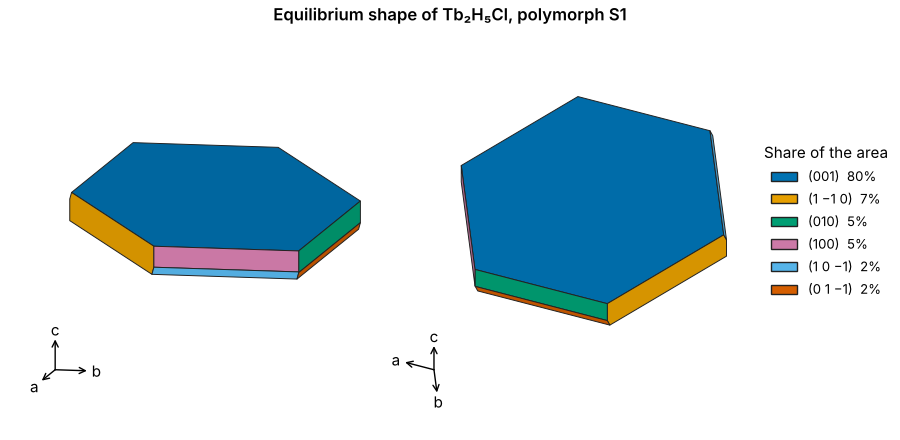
The equilibrium shape by Wulff's construction from PET-OMat's surface energies, seen from two directions. Faces that symmetry makes equal share a colour with their opposites, and the arrows are the cell's edges. It lacks (3 0 −1), (0 3 −1), which gave no usable slab.

The mean over the area is Σ share × γ = 0.337 J/m², and the faces' spread about it is 119% of that. With the distances in units of γ, the shape has an area of 11.19 and a volume of 1.257, so its shape factor A/V^(2/3) is 9.61, against (36π)^(1/3) = 4.84 for a sphere. The crystal has 12.04 Å³ an atom, so a particle whose volume is that of a cube of side L has a surface energy per atom of 21.03 meV/Å² × 9.61 × 12.04 Å³/L, which is 49 meV for 5 nm, 12 meV for 20 nm and 2 meV for 100 nm.

### Slabs in DFT

The face (001) is calculated in r²SCAN+rVV10, in VASP with a 600 eV cutoff. Each run starts from PET-OMat's slab. After each DFT point, the next geometry is the least of PET-OMat's energy with its slope corrected to DFT's forces, within 0.2 Å.

#### The (001) face

The slab has 48 atoms in 1 repeat of the crystal, and as cut is 13.4 Å thick between its outermost atoms, with 15.4 Å of vacuum. Its surface cell is 6.385 by 6.385 Å at 120.0°, with an area of 35.31 Å², and its k-mesh is 4×4×1. The cut breaks no bond of the crystal's first shells. For speed the projectors are applied in real space, here and in the crystal's run. Its two sides differ, so a dipole correction is applied, and the energy is the mean of the two. The 24 atoms nearest the middle are held.

The crystal itself is calculated first, in a cell with the same surface vectors and a 4×4×2 mesh, so that errors of the mesh cancel. VASP printed:

```
  FREE ENERGIE OF THE ION-ELECTRON SYSTEM (eV)
  ---------------------------------------------------
  free  energy   TOTEN  =      -561.13868004 eV

  energy  without entropy=     -561.13868004  energy(sigma->0) =     -561.13868004

 POSITION                                       TOTAL-FORCE (eV/Angst)
 -----------------------------------------------------------------------------------
      0.00894      5.54210      9.84750        -0.000303     -0.000395     -0.007426
      2.13082      5.38226      8.78194         0.004344     -0.008879     -0.002768
      2.19843      5.61971      4.27746        -0.005686     -0.005006      0.001013
      0.00934      1.85554      6.11834         0.000317      0.000179      0.006268
      4.14869      1.83519      5.48356        -0.000955      0.004841      0.004165
      4.47629      1.83833      7.57540         0.005378     -0.002181     -0.001395
      4.20098      1.90995     12.08201         0.002993     -0.006488     -0.001432
      0.00941      1.85561      3.33745         0.000062      0.000084      0.008274
      2.15466      5.66648     10.87939        -0.003622     -0.003593     -0.006913
      0.00894      5.54242     12.80743         0.000165      0.000092     -0.002643
      3.20137      3.69874     10.14116         0.000023     -0.000278      0.006543
      5.19531      3.78457      8.78181        -0.010376     -0.000378     -0.002125
     -1.01799      3.60718      4.27730        -0.000658      0.008630      0.001000
      0.00941      5.54209      6.82936         0.000268     -0.000428      0.002873
     -2.04222      5.45113      5.48351        -0.004101     -0.004505      0.004423
     -2.20959      5.73281      7.57557         0.000354      0.006327     -0.001705
      4.25209      5.46023     12.08218         0.001054      0.003213     -0.001046
      0.00953      5.54212      3.63817         0.000103     -0.000648      0.000958
      5.42891      3.62098     10.87935        -0.001165      0.006056     -0.006917
      3.20133      3.69923     12.98336         0.000112     -0.000174     -0.004743
      6.39374      1.85527      9.47189         0.000818      0.000720     -0.001792
      2.27896      1.93001      8.78176         0.005161      0.007540     -0.002489
      2.04036      1.86894      4.27671         0.007923     -0.001508      0.001007
      3.20197      3.69876      6.80702        -0.000360      0.000772     -0.004756
      1.11462      3.81068      5.48362         0.004919     -0.002351      0.004355
      0.95330      3.52466      7.57588        -0.005120     -0.002901     -0.002475
      1.15127      3.72794     12.08311        -0.005397     -0.000053     -0.001373
      3.20200      3.69896      3.60715        -0.000135     -0.000238      0.002833
      2.02023      1.80840     10.87937         0.005425     -0.000600     -0.007226
      6.39378      1.85573     12.73330         0.000034      0.000017     -0.001987
      2.11428      5.50761      1.49303         0.001934      0.000606      0.000437
      4.28813      1.83395     14.87047         0.000910      0.000663     -0.001538
     -1.07289      3.73673      1.49232        -0.000574     -0.004691     -0.000129
      4.27313      5.57285     14.87081         0.001519      0.002034     -0.002052
      2.17952      1.85271      1.49025        -0.003312      0.001908     -0.000381
      1.04260      3.69048     14.87404         0.000422      0.001483     -0.002692
      4.27479      1.86607      9.83045        -0.017711      0.011701      0.017563
      4.28115      1.85655      3.26762        -0.012989     -0.002085     -0.014123
      2.14231      5.53245     13.09465        -0.000502      0.007194      0.010109
      2.14627      5.56373      6.52752         0.004489     -0.003781     -0.003867
      4.25168      5.54468      9.83071        -0.000503     -0.019371      0.014342
     -2.12723      5.55487      3.26759         0.007663     -0.009803     -0.012087
      5.31864      3.69970     13.09470         0.007226     -0.004632      0.010905
     -1.04041      3.68070      6.52757        -0.004075     -0.001222     -0.005187
      1.07734      3.68528      9.83075         0.019765      0.010258      0.013990
      1.06681      3.68524      3.26772         0.004323      0.010640     -0.012939
      2.14321      1.86524     13.09470        -0.007994     -0.004061      0.009933
      2.11492      1.85220      6.52765        -0.002167      0.005289     -0.004787
 -----------------------------------------------------------------------------------
    total drift:                               -0.006084      0.005185     -0.002971
```

Its 48 atoms have −561.1387 eV, or −11.69039 eV each, and its largest force is 0.028 eV/Å. Those leftover forces are taken off the slab's, and the work that they do is added back to its energy, so that only the face moves the atoms.

The slab's point 1:

```
       N       E                     dE             d eps       ncg     rms          rms(c)
DAV:   1    -0.560606369444E+03   -0.56061E+03   -0.29285E-05  2952   0.254E-02    0.203E-01
DAV:   2    -0.560606510412E+03   -0.14097E-03   -0.51331E-05  2760   0.190E-02    0.163E-01
DAV:   3    -0.560607287693E+03   -0.77728E-03   -0.10236E-03  2896   0.616E-02    0.363E-02
DAV:   4    -0.560607264566E+03    0.23127E-04   -0.88482E-05  3056   0.278E-02    0.251E-02
DAV:   5    -0.560607467364E+03   -0.20280E-03   -0.42395E-05  2928   0.171E-02    0.147E-02
DAV:   6    -0.560607718545E+03   -0.25118E-03   -0.31560E-05  2968   0.155E-02    0.974E-03
DAV:   7    -0.560608088943E+03   -0.37040E-03   -0.77134E-05  3096   0.233E-02    0.849E-03
DAV:   8    -0.560608205428E+03   -0.11648E-03   -0.35323E-05  3272   0.146E-02    0.926E-03
DAV:   9    -0.560608318329E+03   -0.11290E-03   -0.80940E-05  3096   0.180E-02    0.826E-03
DAV:  10    -0.560608328632E+03   -0.10303E-04   -0.57001E-06  2784   0.704E-03
   1 F= -.56060833E+03 E0= -.56060833E+03  d E =-.162930E-14

  FREE ENERGIE OF THE ION-ELECTRON SYSTEM (eV)
  ---------------------------------------------------
  free  energy   TOTEN  =      -560.60832863 eV

  energy  without entropy=     -560.60832863  energy(sigma->0) =     -560.60832863

 dipolmoment           0.000000      0.000000      0.012344 electrons x Angstroem

 POSITION                                       TOTAL-FORCE (eV/Angst)
 -----------------------------------------------------------------------------------
      0.00910      1.85564      9.54027         0.000172      0.000180      0.006874
      3.20165      3.69890      9.80989         0.000133      0.000165      0.000884
      3.20157      0.01238      9.84120         0.000105      0.000143     -0.001112
      2.04004      1.86933     10.47881         0.008303     -0.002353     -0.014267
     -1.01818      3.60771     10.47881        -0.002017      0.008429     -0.014273
      5.39047      0.08990     10.47881        -0.006091     -0.005828     -0.014240
     -2.04271      5.45087     11.68332        -0.004173     -0.003613      0.006579
      4.14850      1.83508     11.68332        -0.001022      0.005538      0.006557
      1.11415      3.81076     11.68332         0.005332     -0.001809      0.006590
      0.00910      1.85564     12.31810        -0.000060     -0.000095      0.006351
      3.20165      3.69890     13.00677        -0.000121     -0.000027     -0.006102
      3.20157      0.01238     13.02911        -0.000029     -0.000097      0.001472
      4.47636      1.83860     13.77537         0.005585     -0.002776     -0.006272
      0.98271      0.20328     13.77537        -0.000290      0.006242     -0.006267
      0.95326      3.52505     13.77537        -0.005095     -0.003377     -0.006246
      2.27907      1.92975     14.98159         0.005002      0.008286     -0.005695
     -1.19002      3.78450     14.98159        -0.009546      0.000291     -0.005682
      2.13089      5.38245     14.98159         0.004684     -0.008329     -0.005650
      0.00910      1.85564     15.67165         0.000152      0.000147     -0.003519
      3.20157      0.01238     16.04726         0.000174      0.000195     -0.009939
      3.20165      3.69890     16.34091         0.000226      0.000090      0.003236
     -0.95585      3.62130     17.07912        -0.001494      0.005317     -0.013640
      2.02065      1.80855     17.07912         0.005374     -0.001176     -0.013624
      5.34753      0.13708     17.07912        -0.003672     -0.003860     -0.013658
      4.20140      1.90879     18.27966         0.002746     -0.004349      0.011446
     -2.13299      5.45983     18.27966         0.002488      0.004587      0.011404
      1.15153      3.72809     18.27966        -0.005120     -0.000084      0.011480
      0.00910      1.85564     18.92964        -0.000078     -0.000067     -0.000687
      3.20157      0.01238     19.00408        -0.000070     -0.000054     -0.001003
      3.20165      3.69890     19.17928        -0.000116     -0.000040     -0.002903
      2.17925      1.85253      7.68436        -0.001672      0.001134      0.047715
     -1.07324      3.73667      7.68436        -0.000782     -0.000056      0.049077
      2.11392      5.50751      7.68436         0.002590     -0.000548      0.047478
      4.28868      1.83364     21.07892        -0.000268     -0.001316     -0.053995
      1.08084      0.04322     21.07892         0.000819      0.000711     -0.055681
      1.04281      3.69008     21.07892        -0.000819     -0.000071     -0.054233
      1.06512      0.02466      9.46873         0.008081     -0.008925     -0.051142
      4.28047      1.85654      9.46873        -0.011432      0.000364     -0.050114
      1.06674      3.68573      9.46873         0.003506      0.008493     -0.049571
      5.33841      0.03390     12.72733         0.004265     -0.003161      0.010868
     -1.04064      3.68079     12.72733        -0.004616     -0.000309      0.010474
      2.11456      1.85224     12.72733         0.000562      0.005538      0.010485
      4.27514      1.86622     16.03039        -0.017865      0.012275      0.017532
      1.05939      0.01520     16.03039        -0.001833     -0.021771      0.018513
      1.07780      3.68551     16.03039         0.017565      0.007535      0.017919
      5.33485      0.00273     19.29399         0.001714      0.005862      0.052896
     -1.06586      3.69945     19.29399         0.006007     -0.004455      0.052073
      2.14333      1.86475     19.29399        -0.007306     -0.002979      0.051610
 -----------------------------------------------------------------------------------
    total drift:                               -0.002233     -0.002386      0.002419
```

The slab's point 2, which is its lowest:

```
       N       E                     dE             d eps       ncg     rms          rms(c)
DAV:   1    -0.560605833760E+03   -0.56061E+03   -0.43070E-01  3008   0.118E+00    0.297E-01
DAV:   2    -0.560609477308E+03   -0.36435E-02   -0.28534E-02  3568   0.400E-01    0.245E-01
DAV:   3    -0.560609429427E+03    0.47881E-04   -0.43481E-04  3448   0.577E-02    0.201E-01
DAV:   4    -0.560609338579E+03    0.90849E-04   -0.44767E-04  3096   0.606E-02    0.669E-02
DAV:   5    -0.560609378875E+03   -0.40296E-04   -0.25038E-04  3552   0.344E-02    0.269E-02
DAV:   6    -0.560609374278E+03    0.45970E-05   -0.12487E-05  1968   0.106E-02
   1 F= -.56060937E+03 E0= -.56060937E+03  d E =-.144202E-14

  FREE ENERGIE OF THE ION-ELECTRON SYSTEM (eV)
  ---------------------------------------------------
  free  energy   TOTEN  =      -560.60937428 eV

  energy  without entropy=     -560.60937428  energy(sigma->0) =     -560.60937428

 dipolmoment           0.000000      0.000000      0.012046 electrons x Angstroem

 POSITION                                       TOTAL-FORCE (eV/Angst)
 -----------------------------------------------------------------------------------
      0.00910      1.85564      9.53965         0.000201      0.000182      0.008473
      3.20165      3.69890      9.80895         0.000174      0.000162      0.003165
      3.20157      0.01238      9.84026         0.000142      0.000136      0.001311
      2.04012      1.86932     10.47601         0.008641     -0.002552      0.004557
     -1.01821      3.60778     10.47601        -0.001963      0.008768      0.004582
      5.39042      0.08983     10.47601        -0.006385     -0.005980      0.004601
     -2.04271      5.45087     11.68332        -0.004413     -0.003362      0.004978
      4.14850      1.83508     11.68332        -0.000635      0.005636      0.004959
      1.11415      3.81076     11.68332         0.005273     -0.002170      0.004993
      0.00910      1.85564     12.31810        -0.000036     -0.000097      0.006839
      3.20165      3.69890     13.00677        -0.000094     -0.000028     -0.006061
      3.20157      0.01238     13.02911         0.000001     -0.000101      0.001457
      4.47636      1.83860     13.77537         0.005590     -0.002758     -0.005627
      0.98271      0.20328     13.77537        -0.000267      0.006211     -0.005621
      0.95326      3.52505     13.77537        -0.005038     -0.003371     -0.005611
      2.27907      1.92975     14.98159         0.004981      0.008185     -0.006584
     -1.19002      3.78450     14.98159        -0.009404      0.000291     -0.006564
      2.13089      5.38245     14.98159         0.004650     -0.008236     -0.006541
      0.00910      1.85564     15.67165         0.000180      0.000147     -0.003356
      3.20157      0.01238     16.04726         0.000203      0.000192     -0.010009
      3.20165      3.69890     16.34091         0.000258      0.000088      0.002878
     -0.95585      3.62130     17.07912        -0.001650      0.005484     -0.011852
      2.02065      1.80855     17.07912         0.005638     -0.001103     -0.011828
      5.34753      0.13708     17.07912        -0.003696     -0.004107     -0.011862
      4.20139      1.90894     18.28204         0.003136     -0.004880     -0.005102
     -2.13312      5.45974     18.28204         0.002782      0.005156     -0.005164
      1.15167      3.72802     18.28204        -0.005757     -0.000093     -0.005114
      0.00910      1.85564     18.93049        -0.000045     -0.000078     -0.002264
      3.20157      0.01238     19.00522        -0.000043     -0.000072     -0.003826
      3.20165      3.69890     19.18015        -0.000084     -0.000044     -0.005052
      2.17970      1.85241      7.68970        -0.003019      0.001777      0.007648
     -1.07336      3.73711      7.68970        -0.000289     -0.002749      0.008212
      2.11360      5.50718      7.68970         0.002912      0.000972      0.007628
      4.28861      1.83351     21.07292        -0.000378     -0.000829     -0.009705
      1.08099      0.04322     21.07292         0.001086      0.000320     -0.009292
      1.04273      3.69020     21.07292        -0.000480      0.000392     -0.010216
      1.06504      0.02477      9.46801         0.007932     -0.009123     -0.012408
      4.28060      1.85655      9.46801        -0.011713     -0.000042     -0.011249
      1.06669      3.68562      9.46801         0.003241      0.008625     -0.011039
      5.33841      0.03390     12.72733         0.004655     -0.002947      0.003488
     -1.04064      3.68079     12.72733        -0.004572     -0.000745      0.003094
      2.11456      1.85224     12.72733         0.000219      0.005751      0.003102
      4.27514      1.86622     16.03039        -0.018226      0.012497      0.024484
      1.05939      0.01520     16.03039        -0.001785     -0.022228      0.025455
      1.07780      3.68551     16.03039         0.017970      0.007762      0.024858
      5.33498      0.00268     19.29480         0.000769      0.005432      0.008031
     -1.06597      3.69937     19.29480         0.005850     -0.002955      0.006927
      2.14332      1.86489     19.29480        -0.006511     -0.003513      0.006229
 -----------------------------------------------------------------------------------
    total drift:                               -0.003617     -0.002259     -0.004161
```

For each point the relaxation's driver returned the following. Its force is the largest on a free atom, after the crystal's are taken off.

| Point | Energy (eV) | Work added back (eV) | Largest force (eV/Å) | Surface energy (J/m²) | Expected further fall (J/m²) | Electronic cycles |
| --- | --- | --- | --- | --- | --- | --- |
| 1 | −560.6083 | 0.0000 | 0.054 | 0.1203 | 0.0002 | 10 |
| 2 | −560.6094 | 0.0001 | 0.009 | 0.1201 | 0.0000 | 6 |

At the lowest point, γ = (E_slab + W − N e_crystal)/2A = (−560.6094 + (0.0001) − 48 × (−11.69039))/(2 × 35.31) = 0.00750 eV/Å², or 0.120 J/m². PET-OMat gave 0.139. The largest force on a held atom is 0.03 eV/Å. The relaxation ends here, since the forces on free atoms are under 0.04 eV/Å.

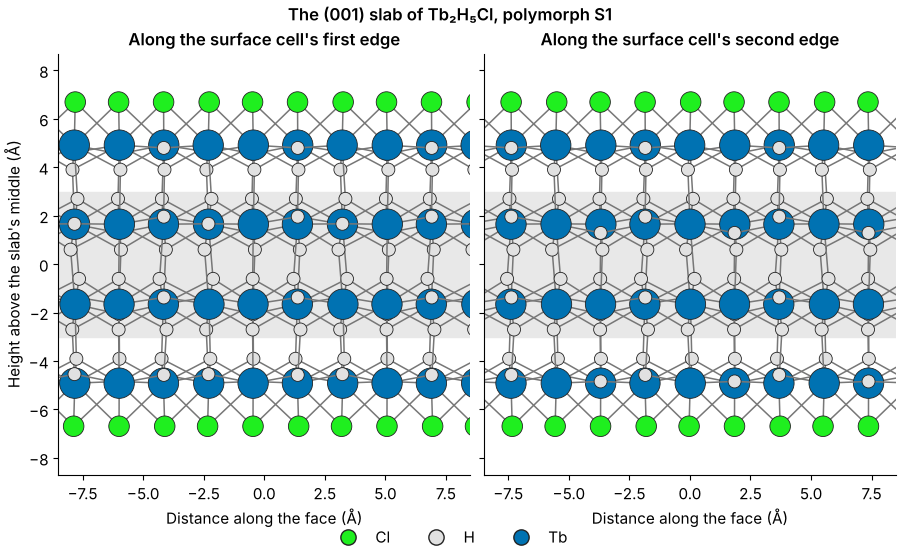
The (001) slab at its lowest point in DFT, seen edge on from two directions, with vacuum above and below. The grey band spans the atoms that were held where the crystal has them.

To test the thickness, the same cut is relaxed in PET-OMat with more repeats and a deeper skin of free atoms, in the cut's own symmetry. It returned:

| Atoms | Thickness (Å) | Energy (eV) | Crystal's energy per atom (eV) | γ (J/m²) |
| --- | --- | --- | --- | --- |
| 48 | 13.38 | −218.4930 | −4.564656 | 0.1385 |
| 96 | 29.75 | −437.5966 | −4.564656 | 0.1385 |
| 144 | 46.11 | −656.7004 | −4.564656 | 0.1384 |

To test the mesh, the first point is run again on 6×6×1, with the crystal on 6×6×2. The crystal's energy and then the slab's:

```
  FREE ENERGIE OF THE ION-ELECTRON SYSTEM (eV)
  ---------------------------------------------------
  free  energy   TOTEN  =      -561.14139763 eV

  energy  without entropy=     -561.14139763  energy(sigma->0) =     -561.14139763

  FREE ENERGIE OF THE ION-ELECTRON SYSTEM (eV)
  ---------------------------------------------------
  free  energy   TOTEN  =      -560.61118430 eV

  energy  without entropy=     -560.61118430  energy(sigma->0) =     -560.61118430
```

With 0.0000 eV of work added back, they give 0.1203 J/m² against 0.1203, a change of 0.0000.

Once relaxed it has Cl outermost. The atom that moved most is Cl 33, by 0.00 Å. The atoms are numbered in the order of VASP's output. In the table x and y lie in the face and z is the height above the slab's middle, all in Å. The move is from the atom's place in the crystal, and a positive outward move is away from the middle. Neighbours are counted out to the bonds' cutoffs.

| Atom | x | y | z | Move | Outward | Neighbours in the crystal, as cut and relaxed |
| --- | --- | --- | --- | --- | --- | --- |
| H 1 | 0.009 | 1.856 | −4.842 | 0.002 | −0.002 | 3, 3, 3 |
| H 2 | 3.202 | 3.699 | −4.573 | 0.002 | −0.002 | 3, 3, 3 |
| H 3 | 3.202 | 0.012 | −4.542 | 0.002 | −0.002 | 3, 3, 3 |
| H 4 | 2.040 | 1.869 | −3.906 | 0.001 | 0.000 | 4, 4, 4 |
| H 5 | −1.018 | 3.608 | −3.906 | 0.001 | +0.001 | 4, 4, 4 |
| H 6 | 5.390 | 0.090 | −3.906 | 0.001 | +0.001 | 4, 4, 4 |
| H 7 | −2.043 | 5.451 | −2.699 | held |  | 4, 4, 4 |
| H 8 | 4.149 | 1.835 | −2.699 | held |  | 4, 4, 4 |
| H 9 | 1.114 | 3.811 | −2.699 | held |  | 4, 4, 4 |
| H 10 | 0.009 | 1.856 | −2.064 | held |  | 3, 3, 3 |
| H 11 | 3.202 | 3.699 | −1.375 | held |  | 3, 3, 3 |
| H 12 | 3.202 | 0.012 | −1.353 | held |  | 3, 3, 3 |
| H 13 | 4.476 | 1.839 | −0.607 | held |  | 4, 4, 4 |
| H 14 | 0.983 | 0.203 | −0.607 | held |  | 4, 4, 4 |
| H 15 | 0.953 | 3.525 | −0.607 | held |  | 4, 4, 4 |
| H 16 | 2.279 | 1.930 | 0.600 | held |  | 4, 4, 4 |
| H 17 | −1.190 | 3.784 | 0.600 | held |  | 4, 4, 4 |
| H 18 | 2.131 | 5.382 | 0.600 | held |  | 4, 4, 4 |
| H 19 | 0.009 | 1.856 | 1.290 | held |  | 3, 3, 3 |
| H 20 | 3.202 | 0.012 | 1.665 | held |  | 3, 3, 3 |
| H 21 | 3.202 | 3.699 | 1.959 | held |  | 3, 3, 3 |
| H 22 | −0.956 | 3.621 | 2.697 | held |  | 4, 4, 4 |
| H 23 | 2.021 | 1.809 | 2.697 | held |  | 4, 4, 4 |
| H 24 | 5.348 | 0.137 | 2.697 | held |  | 4, 4, 4 |
| H 25 | 4.201 | 1.909 | 3.900 | 0.001 | 0.000 | 4, 4, 4 |
| H 26 | −2.133 | 5.460 | 3.900 | 0.001 | 0.000 | 4, 4, 4 |
| H 27 | 1.152 | 3.728 | 3.900 | 0.001 | −0.001 | 4, 4, 4 |
| H 28 | 0.009 | 1.856 | 4.549 | 0.003 | −0.003 | 3, 3, 3 |
| H 29 | 3.202 | 0.012 | 4.623 | 0.002 | −0.002 | 3, 3, 3 |
| H 30 | 3.202 | 3.699 | 4.798 | 0.003 | −0.003 | 3, 3, 3 |
| Cl 31 | 2.180 | 1.852 | −6.692 | 0.000 | 0.000 | 3, 3, 3 |
| Cl 32 | −1.073 | 3.737 | −6.692 | 0.002 | +0.002 | 3, 3, 3 |
| Cl 33 | 2.114 | 5.507 | −6.692 | 0.003 | +0.003 | 3, 3, 3 |
| Cl 34 | 4.289 | 1.834 | 6.691 | 0.003 | +0.003 | 3, 3, 3 |
| Cl 35 | 1.081 | 0.043 | 6.691 | 0.002 | +0.002 | 3, 3, 3 |
| Cl 36 | 1.043 | 3.690 | 6.691 | 0.001 | −0.001 | 3, 3, 3 |
| Tb 37 | 1.065 | 0.025 | −4.914 | 0.001 | −0.001 | 10, 10, 10 |
| Tb 38 | 4.281 | 1.857 | −4.914 | 0.001 | −0.001 | 10, 10, 10 |
| Tb 39 | 1.067 | 3.686 | −4.914 | 0.001 | −0.001 | 10, 10, 10 |
| Tb 40 | 5.338 | 0.034 | −1.655 | held |  | 11, 11, 11 |
| Tb 41 | −1.041 | 3.681 | −1.655 | held |  | 11, 11, 11 |
| Tb 42 | 2.115 | 1.852 | −1.655 | held |  | 11, 11, 11 |
| Tb 43 | 4.275 | 1.866 | 1.648 | held |  | 11, 11, 11 |
| Tb 44 | 1.059 | 0.015 | 1.648 | held |  | 11, 11, 11 |
| Tb 45 | 1.078 | 3.686 | 1.648 | held |  | 11, 11, 11 |
| Tb 46 | 5.335 | 0.003 | 4.913 | 0.000 | 0.000 | 10, 10, 10 |
| Tb 47 | −1.066 | 3.699 | 4.913 | 0.001 | 0.000 | 10, 10, 10 |
| Tb 48 | 2.143 | 1.865 | 4.913 | 0.001 | 0.000 | 10, 10, 10 |

These are the cut slab's bonds that have an atom within 2 Å of the outermost ones, with the same pairs of atoms after relaxing.

| Bond | Count | Mean and range as cut (Å) | Relaxed (Å) |
| --- | --- | --- | --- |
| Tb–Cl | 18 | 2.773 (2.75 to 2.79) | 2.774 (2.75 to 2.79) |
| Tb–H | 42 | 2.247 (2.11 to 2.46) | 2.247 (2.11 to 2.46) |

The surface stress f is the face's pull on the crystal along it. VASP printed these stresses for the slab's lowest point and then for the crystal, where a negative one is tension. x and y are those of the coordinates above, in which the surface cell's edges are (6.385, 0.000) and (−3.192, 5.530) Å.

```
  Direction    XX          YY          ZZ          XY          YZ          ZX
  in kB      -1.47495    -1.51672    -1.34343    -0.02173     0.00147     0.00315

  Direction    XX          YY          ZZ          XY          YZ          ZX
  in kB      -2.59188    -2.56014    -2.80730    -0.00083    -0.01720     0.01395
```

With the slab's cell of 1015.6 Å³, and the 577.8 Å³ that its atoms fill in the crystal, f = −0.01 (σ_slab V_slab − σ_crystal V_crystal)/2A in N/m. So f_xx = −0.01 × (−1.475 × 1015.6 − (−2.592) × 577.8)/(2 × 35.31) = 0.00 N/m, and likewise f_yy = 0.01 and f_xy = 0.00. Its principal values are 0.00 and 0.01 N/m. A positive value means that the face would shrink, and each is the mean of the slab's two sides.

At point 1, one step from the lowest, the slab's stress was:

```
  Direction    XX          YY          ZZ          XY          YZ          ZX
  in kB      -1.81389    -1.85391    -2.13474    -0.02033     0.00190     0.00433
```

That step changes a principal value by at most 0.05 N/m.

At the starting geometry the slab's stress and the crystal's on the finer mesh were:

```
  Direction    XX          YY          ZZ          XY          YZ          ZX
  in kB      -1.82454    -1.86462    -2.10484    -0.02039     0.00188     0.00430

  Direction    XX          YY          ZZ          XY          YZ          ZX
  in kB      -2.57874    -2.54654    -2.82858    -0.00037    -0.01688     0.01422
```

There f_xx, f_yy and f_xy are 0.05, 0.06 and 0.00 N/m on the usual mesh, and 0.05, 0.06 and 0.00 on the finer. The largest change of a principal value is 0.00 N/m.

The error bar of this face's principal stresses, in N/m, is 0.049 for the last step and 0.003 for the mesh, which combine as √(0.049² + 0.003²) = 0.049. It leaves out the thickness and the held atoms.

By Tersoff and Hamann's rule, an STM's current follows the density of the states between the Fermi level and the bias, at the tip. The tip is set to follow the density that those states have on average 2.5 Å above the outermost atom, or 8 times their largest near 5 Å if that is more. From VASP's partial densities the program returned:

| States | Window on the slab's zero (eV) | Levels in it | Density followed (e/Å³) | Lowest and highest tip (Å) | Corrugation (Å) |
| --- | --- | --- | --- | --- | --- |
| filled | −1.29 to −0.78 | 2 | 4.58e−07 | 0.40 and 2.38 | at least 1.98 |
| empty | −0.13 to 0.38 | 4 | 4.29e−07 | 2.14 and 2.67 | 0.53 |

The tip is kept between −2.0 and 5 Å. An image that rests on few levels depends on the k-mesh. Narrow numerical spikes, at 7 grid points, were replaced by the median around them. A crystal with a gap would have to be doped, or be a thin film on a conductor, to be imaged.

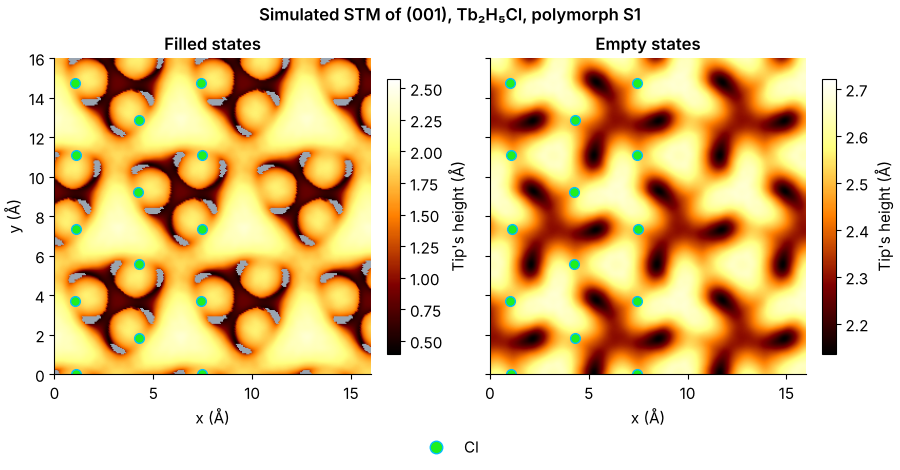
The (001) slab's upper side in a simulated constant-current STM, from its filled and empty states within 0.5 eV of the gap. Heights are from the outermost atom, and the atoms within 1.2 Å of that are marked in the left half. In the grey areas the tip came within 1.5 Å of an atom, or within 0.15 Å of its lowest allowed height, before it reached that current, and gaps of under about 1 Å between such areas are grey too.

### What the slabs give

| Face | DFT (J/m²) | PET-OMat (J/m²) | Ratio | 2γ in DFT (meV/Å²) |
| --- | --- | --- | --- | --- |
| (001) | 0.120 | 0.139 | 0.87 | 15.0 |

The errors of (001) in J/m² are 0.000 for further relaxation, 0.000 for the thickness and 0.000 for the mesh, which combine as √(0.000² + 0.000² + 0.000²) = 0.000 (rounded up to 0.01). The error bars cover further relaxation, the thickness and the mesh. They don't cover the functional's own error.

The least work that parts the crystal along (001) is that of making two faces, 2γ = 0.240 J/m². A real crack takes more. Since that cut breaks no bond of the first shells, it is also the energy of peeling thick flakes apart there.

### Result

The one face calculated in r²SCAN+rVV10, (001), has 0.12 ± 0.01 J/m², with Cl outermost. Its cut breaks no bond of the crystal's first shells. Making two such faces takes 2γ = 0.24 J/m², or 15 meV/Å². PET-OMat gives 0.14 for it. The error bars cover further relaxation, the thickness and the mesh. They don't cover the functional's own error. In PET-OMat the 11 faces run from 0.14 to 1.26 J/m².

By PET-OMat's energies the equilibrium crystal has the most area on (001) (80% of its area), (1 −1 0) (7%) and (010) (5%), with a mean of 0.34 J/m².

### Limits

The faces are clean, in vacuum and at 0 K, and have the crystal's own composition. A rearrangement that one shake missed, a reconstruction in a larger cell, another termination or adsorbed molecules could lower them. The two sides of (001) differ, so its energy is their mean. The shape lacks (3 0 −1) and (0 3 −1), which gave no usable slab and might take a share of it. The 4f shell of Tb is frozen in the core, without spin. On the crystal as DFT relaxed it, the largest force was 0.42 eV/Å in PET-MAD and 0.12 in PET-OMat.
